# Simulated properties of CrGaPRu3O9, polymorph S34 (part 1 of 3)

The nominal charges in CrGaPRu3O9 are Cr +3, Ga +3, P +3, Ru +3 and O -2. A structure search gave the polymorphs and their orderings their names. “The learned potential” is the interatomic potential of that search. PET-MAD and PET-OMat are open learned potentials, and are named wherever they're used. Our DFT code, like VASP, is a plane-wave DFT code. r²SCAN+EpsX is a hybrid whose share of exact exchange is set by the crystal's calculated ε∞. These logs supplement a report on the compound, whose other calculations supply the inputs that aren't derived here.

S34, an ordered state, as relaxed in r²SCAN+rVV10 with no U, in fractional coordinates:
P1; a 5.738, b 7.000, c 8.786, α 70.3, β 80.0, γ 66.2
Cr 0.686 0.983 0.173
Cr 0.157 0.011 0.181
Ga 0.832 0.501 0.502
Ga 0.321 0.539 0.508
P 0.426 0.049 0.844
P 0.366 0.064 0.484
Ru 0.645 0.492 0.185
Ru 0.547 0.470 0.845
Ru 0.979 0.491 0.849
Ru 0.199 0.497 0.175
Ru 0.762 0.007 0.535
Ru 0.083 0.983 0.817
O 0.974 0.987 0.036
O 0.877 0.991 0.321
O 0.204 0.333 0.431
O 0.308 0.680 0.266
O 0.825 0.651 0.258
O 0.665 0.335 0.447
O 0.386 0.004 0.326
O 0.450 0.007 0.026
O 0.894 0.304 0.755
O 0.972 0.655 0.591
O 0.512 0.633 0.597
O 0.345 0.319 0.770
O 0.707 0.987 0.771
O 0.142 0.994 0.583
O 0.541 0.311 0.094
O 0.641 0.645 0.943
O 0.182 0.643 0.918
O 0.017 0.337 0.104
Cr has 6 O at 1.87–2.03 Å; Ga has 5 or 6 O at 1.87–2.18 Å; P has 3 O at 1.55–1.67 Å; Ru has 5 or 6 O at 1.91–2.26 Å; P–Ru contacts of 2.24–2.26 Å; Ru–Ru contacts of 2.55–2.56 Å.
By those neighbours, the Cr polyhedra share edges with one another and form chains; the Ga polyhedra share edges with one another and form chains; no two P share an anion; the Ru polyhedra share corners and edges with one another and form a three-dimensional network. All the bonds between cations and anions together form a three-dimensional network.

A calculation below may use another cell or other axes, or relax the structure again.

## Magnetism of CrGaPRu3O9, polymorph S34

These runs look for the magnetic ground state. They fix a Hubbard U, try several fillings of the open shells, and go on to compare spin orders where there are any to compare.

Starting structure, polymorph S34, as r²SCAN+rVV10 relaxed it
atoms  volume (Å³ an atom)
30     10.121

Our DFT code, linear response in r²SCAN+U, polymorph S34, in a first state, with U in = Cr 4.0 eV, Ru 4.0 eV, cell repeated 2×1×1
Crystal: 60 atoms, lattice volume = 607.290 Å³
Cr (atom 20 and its equivalents): n₀ = 4.2242, χ₀ = -0.2039 eV⁻¹, χ = -0.1156 eV⁻¹, U = 3.742 eV
Cr (atom 21 and its equivalents): n₀ = 4.2258, χ₀ = -0.2013 eV⁻¹, χ = -0.1153 eV⁻¹, U = 3.703 eV
Ru (atom 24 and its equivalents): n₀ = 6.4009, χ₀ = -0.3158 eV⁻¹, χ = -0.1393 eV⁻¹, U = 3.978 eV
Ru (atom 25 and its equivalents): n₀ = 6.3446, χ₀ = -0.3419 eV⁻¹, χ = -0.1458 eV⁻¹, U = 3.834 eV
Ru (atom 26 and its equivalents): n₀ = 6.1717, χ₀ = -0.3086 eV⁻¹, χ = -0.1395 eV⁻¹, U = 3.819 eV
Ru (atom 27 and its equivalents): n₀ = 6.0247, χ₀ = -0.2395 eV⁻¹, χ = -0.1444 eV⁻¹, U = 2.670 eV
Ru (atom 28 and its equivalents): n₀ = 6.5876, χ₀ = -0.2865 eV⁻¹, χ = -0.1353 eV⁻¹, U = 3.900 eV
Ru (atom 29 and its equivalents): n₀ = 6.5970, χ₀ = -0.2902 eV⁻¹, χ = -0.1350 eV⁻¹, U = 3.955 eV

Our DFT code, linear response in r²SCAN+U, polymorph S34, in the lowest state of the search below, with U in = Cr 3.72 eV, Ru 3.69 eV, cell repeated 2×1×1
Crystal: 60 atoms, lattice volume = 607.290 Å³
Cr (atom 20 and its equivalents): n₀ = 4.2204, χ₀ = -0.2029 eV⁻¹, χ = -0.1155 eV⁻¹, U = 3.725 eV
Cr (atom 21 and its equivalents): n₀ = 4.2247, χ₀ = -0.2024 eV⁻¹, χ = -0.1153 eV⁻¹, U = 3.727 eV
Ru (atom 24 and its equivalents): n₀ = 6.5207, χ₀ = -0.4528 eV⁻¹, χ = -0.1510 eV⁻¹, U = 4.225 eV
Ru (atom 25 and its equivalents): n₀ = 6.5560, χ₀ = -0.4375 eV⁻¹, χ = -0.1491 eV⁻¹, U = 4.254 eV
Ru (atom 26 and its equivalents): n₀ = 6.5476, χ₀ = -0.4289 eV⁻¹, χ = -0.1488 eV⁻¹, U = 4.223 eV
Ru (atom 27 and its equivalents): n₀ = 6.5455, χ₀ = -0.4284 eV⁻¹, χ = -0.1488 eV⁻¹, U = 4.189 eV
Ru (atom 28 and its equivalents): n₀ = 6.5858, χ₀ = -0.2895 eV⁻¹, χ = -0.1362 eV⁻¹, U = 3.889 eV
Ru (atom 29 and its equivalents): n₀ = 6.5816, χ₀ = -0.2996 eV⁻¹, χ = -0.1372 eV⁻¹, U = 3.941 eV

U by element, polymorph S34. The U used comes from the state before the last search, as the mean over that element's sites, and the last column is how far it moves when recalculated in that search's lowest state
element  U used (eV)  from             change (eV)
Cr       3.72         linear response  0.01
Ru       3.69         linear response  0.43

Occupation-matrix control in r²SCAN+U, polymorph S34, Cr with 3 electrons: 12 of 12 starts converged (the shell has 10 high-spin fillings), and the lowest 10 are listed
start                  above lowest (eV an ion)  gap (eV)  moments (μB)
↑ xz yz, ↓ yz          0.0000                    0.52      O |m| 0.00 to 0.14 Cr +2.37,+0.83 Ru |m| 0.60 to 2.16
↑ xz yz xy, ↓ none     0.5129                    0.30      O |m| 0.00 to 0.20 Cr +2.39,+2.39 Ru |m| 0.66 to 2.97
↑ z2 xz yz, ↓ none     0.5129                    0.29      O |m| 0.00 to 0.20 Cr +2.39,+2.39 Ru |m| 0.66 to 2.97
↑ z2 xz xy, ↓ none     0.5129                    0.29      O |m| 0.00 to 0.20 Cr +2.39,+2.39 Ru |m| 0.66 to 2.97
↑ z2 yz xy, ↓ none     0.5129                    0.27      O |m| 0.00 to 0.20 Cr +2.39,+2.39 Ru |m| 0.66 to 2.97
↑ xz yz x2-y2, ↓ none  0.5129                    0.28      O |m| 0.00 to 0.20 Cr +2.39,+2.39 Ru |m| 0.66 to 2.97
↑ xz x2-y2 xy, ↓ none  0.5129                    0.29      O |m| 0.00 to 0.20 Cr +2.39,+2.39 Ru |m| 0.66 to 2.97
↑ yz x2-y2 xy, ↓ none  0.5129                    0.29      O |m| 0.00 to 0.20 Cr +2.39,+2.39 Ru |m| 0.66 to 2.97
↑ z2 xz x2-y2, ↓ none  0.5129                    0.29      O |m| 0.00 to 0.20 Cr +2.39,+2.39 Ru |m| 0.66 to 2.97
↑ z2 yz x2-y2, ↓ none  0.5129                    0.27      O |m| 0.00 to 0.20 Cr +2.39,+2.39 Ru |m| 0.66 to 2.97

Occupation-matrix control in r²SCAN+U, polymorph S34, Ru with 5 electrons: 5 of 5 starts converged (the shell has 1 high-spin filling), and the lowest 5 are listed
start                        above lowest (eV an ion)  gap (eV)  moments (μB)
↑ xz yz xy, ↓ yz xy          0.0000                    1.80      O |m| 0.00 to 0.10 Cr +2.37,+2.37 Ru |m| 0.51 to 0.84
↑ xz yz xy, ↓ xz xy          0.0000                    1.80      O |m| 0.00 to 0.10 Cr +2.37,+2.37 Ru |m| 0.51 to 0.84
↑ z2 xz yz xy, ↓ yz          0.3586                    0.58      O |m| 0.00 to 0.14 Cr +2.37,+2.38 Ru |m| 0.66 to 1.88
↑ z2 xz yz xy, ↓ xy          0.5770                    0.57      O |m| 0.00 to 0.14 Cr +2.38,+2.38 Ru |m| 0.66 to 2.06
↑ z2 xz yz x2-y2 xy, ↓ none  0.7443                    0.29      O |m| 0.00 to 0.20 Cr +2.39,+2.39 Ru |m| 0.66 to 2.97

U-ramping in r²SCAN+U, polymorph S34
share of U  E (eV)        gap (eV)
0           -61442.51582  0.376
0.1         -61440.46119  0.545
0.2         -61438.43268  0.71
0.4         -61434.4424   0.948
0.6         -61430.52897  1.09
0.8         -61426.68349  1.212
1           -61422.90071  1.315

The routes to the ground state at that U, polymorph S34. Each is named for its start, which the run is free to leave. The fillings tried have the nominal charge's count of electrons, or one within an electron of it. Where none of them beat the state that the search began with, an element's lowest filling is that state's
route                          E (eV)        gap (eV)  moments (μB)
lowest of all                  -61423.41969  2.006     Cr +2.36,+2.36 Ru +0.51,+0.45,-0.44,-0.49,-0.60,-0.61
each element's lowest filling  -61421.47048  1.798     O |m| 0.00 to 0.10 Cr +2.37,+0.82 Ru +0.84,+0.80,+0.50,+0.53,+0.65,+0.65
Our code's search              -61423.41969  2.006     Cr +2.36,+2.36 Ru +0.51,+0.45,-0.44,-0.49,-0.60,-0.61
U-ramping                      -61422.90071  1.315     Cr +2.36,+2.36 Ru +0.02,+0.01,+0.00,+0.02,+0.64,+0.64

Unlike fillings after relaxation of the cell and atoms in r²SCAN+U+D4, polymorph S34. The spin orders are calculated on filling 1
state                      atoms  volume (Å³ an atom)  space group  E (eV)        gap (eV)  moments (μB)
filling 1                  30     10.278               P1           -61426.703    1.387     Cr +2.37,+2.37 Ru +0.02,-0.00,+0.01,+0.02,+0.64,+0.65
filling 2 (stopped short)  30     10.943               P1           -61424.07472  0.964     O |m| 0.00 to 0.19 Cr +2.43,+2.40 Ru +0.84,+1.98,+2.06,+3.20,+0.69,+0.71

The primitive cell to which the supercells and wavevectors below refer, and its spins, polymorph S34
a =   5.7680  -0.0058  -0.0066  (Å; length 5.768)
b =   2.8376   6.4319  -0.0166  (Å; length 7.030)
c =   1.5229   2.5386   8.3007  (Å; length 8.813)
element  fractional position   moment (μB)
Cr       0.6868 0.9810 0.1739  +2.37
Cr       0.1574 0.0117 0.1808  +2.37
Ru       0.7669 0.0083 0.5341  +0.64
Ru       0.0777 0.9829 0.8192  +0.65
The search's lowest state had opposed moments. At least one of them, on Ru, is too small in this relaxed state to count among these spins, so every order below may lie above a state that keeps it.

Collinear spin orders in r²SCAN+U, polymorph S34: the lowest 14 of 42, each against parallel spins in its own supercell (rows of the matrix on the primitive cell)
supercell    spins     above parallel (meV a primitive cell)  gap (eV)
101/011/002  uuuddddu  -183.473                               1.42
101/010/002  udddduuu  -183.191                               1.45
110/020/001  uuuudddd  -182.986                               1.48
200/010/001  udduduud  -182.860                               1.45
100/020/001  ududdudu  -170.628                               1.45
100/010/001  uudd      -170.490                               1.43
100/011/002  uduududd  -170.039                               1.41
100/010/002  uududdud  -169.827                               1.40
100/010/001  udud      -116.846                               1.42
100/020/001  uudddduu  -116.722                               1.44
100/010/002  uduududd  -116.415                               1.41
100/011/002  uududdud  -115.925                               1.41
101/011/002  udududdu  -110.946                               1.42
110/020/001  uduuuddd  -110.820                               1.48

The order that is called the lowest from here on, polymorph S34
uuuddddu in 101/011/002

Heisenberg fit, E = −Σ J s·s′ over pairs of unit spins within 7.0 Å, polymorph S34: 42 orders, rms energy 112.255 meV, rms miss of an order that is left out 2.353 meV
pair   distance (Å)  pairs a cell  J (meV)  error (meV)
Cr–Cr  2.82–2.82     1             -6.311   0.316
Cr–Cr  2.96–2.97     1             -6.893   0.270
Cr–Cr  5.77–5.77     2             -0.009   0.180
Cr–Cr  6.22–6.22     1             0.468    0.242
Cr–Cr  6.65–6.65     1             0.009    0.215
Cr–Ru  3.36–3.38     2             -19.965  0.152
Cr–Ru  3.52–3.53     2             -22.101  0.152
Cr–Ru  5.07–5.08     2             -0.466   0.151
Cr–Ru  5.51–5.52     2             -0.060   0.150
Cr–Ru  5.66–5.67     2             0.117    0.150
Cr–Ru  6.15–6.16     2             -0.115   0.147
Cr–Ru  6.37–6.38     2             0.040    0.144
Cr–Ru  6.40–6.41     2             -0.060   0.144
Cr–Ru  6.47–6.49     2             -0.011   0.142
Ru–Ru  3.25–3.25     1             -0.303   0.269
Ru–Ru  4.36–4.36     1             0.223    0.269
Ru–Ru  5.77–5.77     2             -0.070   0.177
Ru–Ru  6.29–6.29     1             0.365    0.282
Ru–Ru  6.37–6.37     1             -0.102   0.235

Our DFT code, HSE06, polymorph S34, the lowest order, run in supercell 101/011/002
Crystal: 60 atoms, lattice volume = 616.705 Å³
Magnetization: 0.0000 μB (268.0000 up, 268.0000 down)
Absolute magnetization: 16.5745 μB (∫|ρ↑−ρ↓|, with the PAW one-centre terms)
E sigma→0 (E₀):  -122647.184475 eV

Our DFT code, HSE06, polymorph S34, a rival (uudd in 100/010/001), run in supercell 101/011/002
Crystal: 60 atoms, lattice volume = 616.705 Å³
Magnetization: 8.0000 μB (272.0000 up, 264.0000 down)
Absolute magnetization: 16.6492 μB (∫|ρ↑−ρ↓|, with the PAW one-centre terms)
E sigma→0 (E₀):  -122647.131502 eV

That rival above the lowest order, polymorph S34. It is the closest among the orders that fit one supercell with the lowest, kept their moments before the hybrid and differ from it in the fitted pairs' alignments. The hybrid's difference is rounded to a hundredth of a meV
functional  meV a primitive cell
r²SCAN+U    12.983
HSE06       26.490
other orders that lie below that rival in r²SCAN+U and weren't run in HSE06: 4, the nearest within 0.282 meV of the lowest

Classical Monte Carlo on the fitted couplings, without anisotropy, polymorph S34. The order parameter m is the root of the spins' share in their strongest wavevector, and the other columns are the largest cell's. χ is from the net moment's mean square with nothing subtracted, so in a cell with a net moment it grows with the cell
T (K)  m, 576 spins  m, 1536 spins  m, 3840 spins  C (k_B a spin)  χ (μB/T a spin)  net moment / saturation  wavevector
6.24   0.890         0.868          0.881          0.97            0.00498          0.004                    0.5 0 0.5
8.28   0.852         0.813          0.846          0.99            0.00468          0.004                    0.5 0 0.5
10.2   0.743         0.787          0.799          1.07            0.00494          0.005                    0.5 0 0.5
13.6   0.700         0.681          0.722          1.17            0.00487          0.005                    0.5 0 0.5
18     0.560         0.478          0.584          0.86            0.0047           0.006                    0.5 0 0.5
22.3   0.399         0.328          0.246          1.15            0.0052           0.007                    0.5 0.1 0.5
29.6   0.331         0.220          0.149          1.05            0.00585          0.009                    0.5 0 0.5
39.3   0.259         0.176          0.118          1.02            0.00528          0.010                    0.5 0 0.375

Peaks in that Monte Carlo, polymorph S34
spins  peak of m's variance (K)  maximum of smoothed C (K)  its height (k_B a spin)
576    17.24                     19.4                       1.17
1536   18.42                     19.4                       1.19
3840   19.96                     22.3                       1.20
peak of m's variance for 8 sets of couplings drawn from the fit's errors, each cooled through half as many temperatures, 576 spins (K): 24.49, 27.93, 24.95, 9.19, 21.66, 15.43, 7.81, 19.44
their standard deviation (K): 7.43
m at the lowest temperature (2 K), from the smallest cell to the largest: 0.963, 0.964, 0.961
the largest cell's strongest wavevector at the 25 temperatures below the peak: 0.5 0 0.5 at 25
its highest m there: 0.961

The lowest order after its own relaxation in r²SCAN+U+D4, polymorph S34. A supercell has its own k-mesh, so this energy doesn't compare with the primitive cell's
state         atoms  volume (Å³ an atom)  space group  E (eV)         gap (eV)  moments (μB)
lowest order  60     10.266               P1           -122853.76608  1.403     Cr +2.36,+2.36,-2.36,-2.36 Ru |m| 0.00 to 0.61



Our DFT code, the lowest of the runs with spin–orbit coupling, polymorph S34. Fully relativistic potentials give this energy a zero of its own.
r²SCAN+U gives a shell that isn't half full too little orbital moment, in an f shell by several times, so its orbital and total moments here are unreliable
Magnetization: |M| = 0.0000 μB,  M = (+0.0000, -0.0000, -0.0000) μB
E sigma→0 (E₀):  -122752.937474 eV
--- Hubbard shell moments (per corrected site; Tr N in electrons; μ in μ_B) ---
  shell 0 (Cr): Tr N=4.2232  μ_S=(+0.2831, +1.7220, -2.2854)  μ_L=(-0.0029, -0.0101, +0.0203)  μ=(+0.2802, +1.7118, -2.2651)
  shell 1 (Cr): Tr N=4.2274  μ_S=(+0.2831, +1.7199, -2.2833)  μ_L=(-0.0024, -0.0098, +0.0206)  μ=(+0.2807, +1.7100, -2.2627)
  shell 2 (Ru): Tr N=6.5063  μ_S=(-0.0004, -0.0016, +0.0073)  μ_L=(+0.0000, +0.0025, +0.0002)  μ=(-0.0004, +0.0008, +0.0075)
  shell 3 (Ru): Tr N=6.5465  μ_S=(-0.0004, +0.0006, +0.0000)  μ_L=(-0.0007, -0.0004, -0.0005)  μ=(-0.0010, +0.0001, -0.0005)
  shell 4 (Ru): Tr N=6.5432  μ_S=(+0.0015, +0.0082, -0.0073)  μ_L=(+0.0016, +0.0009, -0.0003)  μ=(+0.0031, +0.0091, -0.0075)
  (the other shells' lines are left out)

Our DFT code, high-frequency dielectric tensor by linear response in HSE06, polymorph S34, and the hybrid's share of exact exchange
  7.147   -0.132   -0.089
 -0.132    5.530    0.352
 -0.089    0.352    5.956
3 / trace = 3 / 18.634 = 0.161
Our DFT code warned that the k-mesh looks too coarse for this response.

On the structure relaxed in r2SCAN+EpsX+D4, polymorph S34 (60 atoms, P1, 10.029 Å³ an atom). The gaps are between the points of a coarse k-mesh, and so are upper limits
method and order                E (eV)         gap (eV)  net moment (μB)  moments (μB)
r2SCAN+EpsX+D4, lowest order    -122867.5563   2.002     0.0              Cr +2.31,+2.31,-2.31,-2.31 Ru |m| 0.00 to 0.57
r2SCAN+EpsX+D4, parallel spins  -122866.92857  1.953     16.0             O |m| 0.00 to 0.11 Cr +2.33,+2.33,+2.33,+2.33 Ru |m| 0.00 to 0.61
HSE06+D4, lowest order          -122664.59317  1.829     0.0              Cr +2.31,+2.30,-2.31,-2.30 Ru |m| 0.00 to 0.56

The lowest order's own cell after that relaxation, and its moments over 0.3 μB, polymorph S34
a =  -2.8978   6.4041  -0.0075  (Å; length 7.029)
b =  -1.2823  -3.8618   8.2388  (Å; length 9.189)
c =   8.5130   6.3941   0.0053  (Å; length 10.647)
element  fractional position   moment (μB)
Cr       0.2347 0.1730 0.9211  +2.31
Cr       0.0169 0.1815 0.1748  +2.31
Ru       0.8896 0.5315 0.6516  +0.56
Ru       0.8619 0.8213 0.9434  -0.57
Cr       0.7347 0.1730 0.4210  -2.31
Cr       0.5169 0.1815 0.6748  -2.31
Ru       0.3896 0.5315 0.1516  -0.56
Ru       0.3619 0.8213 0.4434  +0.57

### Limits

An order is the lowest only among the collinear ones that were tried, and on the one state of the open shells that they started from. Any temperature is for classical spins with fitted couplings. For an open f shell that isn't half filled, those leave out the shell's large anisotropy, and the temperature is no prediction.

## Charges and bonding of CrGaPRu3O9 in polymorph S34

It is one ordered structure, in space group P1.

Bader's analysis divides space at the surfaces across which the electron density has no gradient, so that each nucleus has a basin. The basins were found in the density of all electrons, rebuilt from the projector-augmented waves, with the weights of Yu and Trinkle in critic2. The smooth valence density was then added up in them, since a grid can't resolve the cusps at the nuclei.

The cell has 30 atoms, and these vectors in Å, which fix the axes x, y and z and all fractional coordinates: a₁ = (5.7376, -0.0011, -0.0024); a₂ = (2.8279, 6.4033, 0.0070); a₃ = (1.5229, 2.5554, 8.2667). The density is that of r²SCAN+rVV10 in VASP at 600 eV, on a 3×3×2 mesh of k-points, and is tabulated on a grid of 96×120×150 points. A Hubbard U − J of 2.3 eV on the d shell of Cr and 1.2 eV on the d shell of Ru is added, as calculated in VASP for polymorph F2 (for Cr chosen within the range tried to match HSE06's moment; for Ru chosen within the range tried to match half of HSE06's gap), and the structure is kept as it was relaxed, without a U and with the relaxation's own spins. The spins are in the lowest collinear order that was found for a cell of 30 atoms, with opposed sublattices.

```
       N       E                     dE             d eps       ncg     rms          rms(c)
DAV:   1     0.710811025959E+04    0.71081E+04   -0.13820E+05  6832   0.244E+03
DAV:   2     0.930999132011E+03   -0.61771E+04   -0.59521E+04  7616   0.124E+03
DAV:   3    -0.344046236239E+03   -0.12750E+04   -0.11966E+04 11624   0.555E+02
DAV:   4    -0.504136411753E+03   -0.16009E+03   -0.15061E+03 13032   0.235E+02
DAV:   5    -0.521112317006E+03   -0.16976E+02   -0.15447E+02 12136   0.556E+01
DAV:   6    -0.524772345782E+03   -0.36600E+01   -0.33649E+01 13088   0.256E+01    0.548E+01
DAV:   7    -0.364425045398E+03    0.16035E+03   -0.12480E+02 11816   0.890E+01    0.299E+01
DAV:   8    -0.361300760693E+03    0.31243E+01   -0.46138E+01 12416   0.462E+01    0.211E+01
DAV:   9    -0.362675749641E+03   -0.13750E+01   -0.96878E+00 12200   0.233E+01    0.169E+01
DAV:  10    -0.364136152082E+03   -0.14604E+01   -0.22309E+00 12096   0.141E+01    0.988E+00
DAV:  11    -0.364471114741E+03   -0.33496E+00   -0.14296E+00 12736   0.843E+00    0.411E+00
DAV:  12    -0.364705028651E+03   -0.23391E+00   -0.51192E-01 12240   0.943E+00    0.215E+00
DAV:  13    -0.364709761876E+03   -0.47332E-02   -0.10268E-01 12040   0.274E+00    0.108E+00
DAV:  14    -0.364706431553E+03    0.33303E-02   -0.24686E-02 12504   0.206E+00    0.937E-01
DAV:  15    -0.364706472061E+03   -0.40508E-04   -0.55381E-03 12664   0.562E-01    0.951E-01
DAV:  16    -0.364706518738E+03   -0.46676E-04   -0.98441E-04 12080   0.152E-01    0.109E+00
DAV:  17    -0.364706235592E+03    0.28315E-03   -0.38481E-03 11504   0.607E-01    0.554E-01
DAV:  18    -0.364706199330E+03    0.36263E-04   -0.10321E-03 12280   0.192E-01    0.487E-01
DAV:  19    -0.364706127086E+03    0.72243E-04   -0.34363E-04 11256   0.152E-01    0.473E-01
DAV:  20    -0.364706045950E+03    0.81136E-04   -0.11240E-04  8288   0.688E-02    0.414E-01
DAV:  21    -0.364705862120E+03    0.18383E-03   -0.84056E-05  7624   0.566E-02    0.272E-01
DAV:  22    -0.364705755111E+03    0.10701E-03   -0.50867E-05  6872   0.519E-02    0.185E-01
DAV:  23    -0.364705701906E+03    0.53205E-04   -0.16027E-05  5536   0.432E-02    0.139E-01
DAV:  24    -0.364705632743E+03    0.69163E-04   -0.10226E-05  5232   0.379E-02    0.795E-02
DAV:  25    -0.364705595701E+03    0.37041E-04   -0.75130E-06  5216   0.370E-02    0.459E-02
DAV:  26    -0.364705561769E+03    0.33932E-04   -0.69639E-06  4952   0.349E-02    0.143E-02
DAV:  27    -0.364705551334E+03    0.10435E-04   -0.59703E-06  4848   0.357E-02    0.597E-03
DAV:  28    -0.364705541702E+03    0.96323E-05   -0.55173E-06  4688   0.314E-02    0.207E-03
DAV:  29    -0.364705542489E+03   -0.78668E-06   -0.47019E-06  4512   0.315E-02
   1 F= -.36470554E+03 E0= -.36470554E+03  d E =-.280566E-14  mag=     4.0000
```

This is critic2's table, with the atoms in order of atomic number. Volumes are in bohr³, each of 0.14818 Å³. The last column has the valence electrons in each basin, and the columns cp, ncp and mult, which label the sites, aren't used. Nor are Pop and Lap, the sums of the whole density and its Laplacian, which the cusps spoil.

```
* Integrated atomic properties
# Integrable properties 1 to 4
# Id   cp   ncp   Name  Z   mult     Volume            Pop             Lap          electrons
  1    1    1      O    8   --   6.97859672E+01  9.08031713E+00  6.40174087E-01  7.10470742E+00
  2    2    2      O    8   --   6.96074962E+01  9.15073832E+00  2.97071756E+00  7.10810945E+00
  3    3    3      O    8   --   7.21812599E+01  9.38018850E+00 -5.10076118E-02  7.38780056E+00
  4    4    4      O    8   --   6.81845334E+01  9.08848090E+00 -4.24631657E-01  7.09831438E+00
  5    5    5      O    8   --   7.32589436E+01  9.18463661E+00  1.54991857E+00  7.16307230E+00
  6    6    6      O    8   --   7.15676648E+01  9.20512123E+00 -1.38253530E+00  7.16402216E+00
  7    7    7      O    8   --   7.42582956E+01  9.47337586E+00 -8.08967570E-01  7.46340876E+00
  8    8    8      O    8   --   7.31230341E+01  9.51405732E+00 -5.48073409E-01  7.45529194E+00
  9    9    9      O    8   --   6.43246013E+01  9.00414451E+00  9.36651008E-01  7.01287379E+00
  10   10   10     O    8   --   7.31818871E+01  9.16032861E+00 -8.37990657E-01  7.17588515E+00
  11   11   11     O    8   --   7.42929595E+01  9.19142313E+00  3.82297294E-02  7.18532983E+00
  12   12   12     O    8   --   6.99025405E+01  9.33944266E+00  4.96151022E-01  7.34512761E+00
  13   13   13     O    8   --   7.32691287E+01  9.36944361E+00  6.55396815E-01  7.36476944E+00
  14   14   14     O    8   --   7.40101487E+01  9.35887351E+00  1.71794325E-01  7.36921042E+00
  15   15   15     O    8   --   6.28854740E+01  9.03289325E+00  2.59591720E-01  7.01626392E+00
  16   16   16     O    8   --   6.49414748E+01  8.88606846E+00 -7.75690728E-02  6.91015010E+00
  17   17   17     O    8   --   6.86352025E+01  9.01702783E+00 -1.42497565E-02  7.02973820E+00
  18   18   18     O    8   --   6.81574549E+01  9.06214161E+00  1.19650265E+00  7.08394599E+00
  19   19   19     P    15  --   4.52697572E+01  1.23564302E+01 -1.85043400E+00  2.46352493E+00
  20   20   20     P    15  --   4.60021840E+01  1.22984313E+01  3.78415351E-02  2.46644958E+00
  21   21   21     Cr   24  --   4.96056690E+01  2.38947670E+01 -1.53240978E+00  1.20746139E+01
  22   22   22     Cr   24  --   4.93055049E+01  2.18756250E+01  3.26016799E-02  1.20769490E+01
  23   23   23     Ga   31  --   5.11400240E+01  2.87381929E+01  1.99084449E+00  1.10710250E+01
  24   24   24     Ga   31  --   5.26137317E+01  2.86225216E+01  2.60805711E-01  1.10802343E+01
  25   25   25     Ru   44  --   7.93253762E+01  4.39134104E+01  5.97127914E-01  1.45013381E+01
  26   26   26     Ru   44  --   8.10149609E+01  4.11020665E+01 -5.87600352E-01  1.45222106E+01
  27   27   27     Ru   44  --   8.10951027E+01  4.25553868E+01 -3.67035504E-01  1.45324491E+01
  28   28   28     Ru   44  --   8.05156303E+01  4.28045598E+01 -3.37694208E+00  1.45258793E+01
  29   29   29     Ru   44  --   8.45577726E+01  4.42370256E+01 -2.48676083E+00  1.46347810E+01
  30   30   30     Ru   44  --   8.30834356E+01  4.19267176E+01  2.51185876E+00  1.46125250E+01
------------------------------------------------------------------------------------------------
  Sum                            2.04909722E+03  5.49823838E+02 -8.78630502E-12  2.68000001E+02
```

critic2 took 5.6 s, reading the grids included, with 16 threads (AMD EPYC).

The basins hold 268.000 of the cell's 268 valence electrons, and fill 303.64 of its 303.64 Å³. An atom's charge is the valence count that the calculation gives it, less the electrons N in its basin. Its radius is that of a sphere of the basin's volume.

The moments are sums of VASP's spin density in soft-edged spheres round the atoms, as large as can be without overlapping (radii Cr 0.85 Å, Ru 0.87 Å). They miss the spin between the spheres, so they can lie below VASP's projected moments.

| Site | Atoms | Fractional position | Valence | N | Charge (e) | Volume (Å³) | Radius (Å) | Moment in a sphere (μB) |
| --- | --- | --- | --- | --- | --- | --- | --- | --- |
| Cr1 | 1 | 0.686 0.983 0.173 | 14 | 12.075 | +1.925 | 7.35 | 1.21 | +2.34 |
| Cr2 | 1 | 0.157 0.011 0.181 | 14 | 12.077 | +1.923 | 7.31 | 1.20 | +2.33 |
| Ga1 | 1 | 0.832 0.501 0.502 | 13 | 11.071 | +1.929 | 7.58 | 1.22 | 0.00 |
| Ga2 | 1 | 0.321 0.539 0.508 | 13 | 11.080 | +1.920 | 7.80 | 1.23 | 0.00 |
| P1 | 1 | 0.426 0.049 0.844 | 5 | 2.463 | +2.537 | 6.71 | 1.17 | +0.01 |
| P2 | 1 | 0.366 0.064 0.484 | 5 | 2.466 | +2.534 | 6.82 | 1.18 | +0.01 |
| Ru1 | 1 | 0.645 0.492 0.185 | 16 | 14.501 | +1.499 | 11.75 | 1.41 | 0.00 |
| Ru2 | 1 | 0.547 0.470 0.845 | 16 | 14.522 | +1.478 | 12.01 | 1.42 | -0.02 |
| Ru3 | 1 | 0.979 0.491 0.849 | 16 | 14.532 | +1.468 | 12.02 | 1.42 | +0.02 |
| Ru4 | 1 | 0.199 0.497 0.175 | 16 | 14.526 | +1.474 | 11.93 | 1.42 | +0.01 |
| Ru5 | 1 | 0.762 0.007 0.535 | 16 | 14.635 | +1.365 | 12.53 | 1.44 | -0.56 |
| Ru6 | 1 | 0.083 0.983 0.817 | 16 | 14.613 | +1.387 | 12.31 | 1.43 | -0.56 |
| O1 | 1 | 0.974 0.987 0.036 | 6 | 7.105 | -1.105 | 10.34 | 1.35 | -0.05 |
| O2 | 1 | 0.877 0.991 0.321 | 6 | 7.108 | -1.108 | 10.31 | 1.35 | -0.06 |
| O3 | 1 | 0.204 0.333 0.431 | 6 | 7.388 | -1.388 | 10.70 | 1.37 | 0.00 |
| O4 | 1 | 0.308 0.680 0.266 | 6 | 7.098 | -1.098 | 10.10 | 1.34 | -0.01 |
| O5 | 1 | 0.825 0.651 0.258 | 6 | 7.163 | -1.163 | 10.86 | 1.37 | -0.01 |
| O6 | 1 | 0.665 0.335 0.447 | 6 | 7.164 | -1.164 | 10.61 | 1.36 | -0.01 |
| O7 | 1 | 0.386 0.004 0.326 | 6 | 7.463 | -1.463 | 11.00 | 1.38 | +0.01 |
| O8 | 1 | 0.450 0.007 0.026 | 6 | 7.455 | -1.455 | 10.84 | 1.37 | +0.02 |
| O9 | 1 | 0.894 0.304 0.755 | 6 | 7.013 | -1.013 | 9.53 | 1.32 | -0.01 |
| O10 | 1 | 0.972 0.655 0.591 | 6 | 7.176 | -1.176 | 10.84 | 1.37 | 0.00 |
| O11 | 1 | 0.512 0.633 0.597 | 6 | 7.185 | -1.185 | 11.01 | 1.38 | 0.00 |
| O12 | 1 | 0.345 0.319 0.770 | 6 | 7.345 | -1.345 | 10.36 | 1.35 | 0.00 |
| O13 | 1 | 0.707 0.987 0.771 | 6 | 7.365 | -1.365 | 10.86 | 1.37 | -0.04 |
| O14 | 1 | 0.142 0.995 0.583 | 6 | 7.369 | -1.369 | 10.97 | 1.38 | -0.03 |
| O15 | 1 | 0.541 0.311 0.094 | 6 | 7.016 | -1.016 | 9.32 | 1.31 | -0.02 |
| O16 | 1 | 0.641 0.645 0.943 | 6 | 6.910 | -0.910 | 9.62 | 1.32 | -0.01 |
| O17 | 1 | 0.182 0.643 0.918 | 6 | 7.030 | -1.030 | 10.17 | 1.34 | -0.01 |
| O18 | 1 | 0.017 0.337 0.104 | 6 | 7.084 | -1.084 | 10.10 | 1.34 | -0.01 |

For an error bar the charges were found again in r²SCAN+U with lighter settings: 500 eV, a 2×2×1 mesh, a grid of 80×100×128 points and no rVV10.

```
* Integrated atomic properties
# Integrable properties 1 to 4
# Id   cp   ncp   Name  Z   mult     Volume            Pop             Lap          electrons
  1    1    1      O    8   --   6.98086198E+01  9.08311906E+00 -1.86064773E-01  7.10188401E+00
  2    2    2      O    8   --   6.96252428E+01  9.19003477E+00 -1.60863957E-01  7.10441644E+00
  3    3    3      O    8   --   7.21041410E+01  9.36237285E+00  8.68201858E-01  7.38720977E+00
  4    4    4      O    8   --   6.81647036E+01  9.11550909E+00 -9.97337478E-01  7.09945872E+00
  5    5    5      O    8   --   7.31627520E+01  9.33403123E+00  7.26097059E-01  7.16354124E+00
  6    6    6      O    8   --   7.15554362E+01  9.16216459E+00  4.56856038E-01  7.16501011E+00
  7    7    7      O    8   --   7.43288938E+01  9.48141074E+00 -1.92275737E+00  7.46321520E+00
  8    8    8      O    8   --   7.32066920E+01  9.46087410E+00 -5.71827256E+00  7.45527755E+00
  9    9    9      O    8   --   6.43410985E+01  8.96843701E+00 -1.13723378E+00  7.01429661E+00
  10   10   10     O    8   --   7.30827372E+01  9.15391278E+00 -4.41044124E-01  7.17640284E+00
  11   11   11     O    8   --   7.42333938E+01  9.16967476E+00 -7.45698562E-01  7.18397642E+00
  12   12   12     O    8   --   6.99244285E+01  9.31441906E+00 -3.52023647E+00  7.34612495E+00
  13   13   13     O    8   --   7.33585392E+01  9.34093397E+00  2.07889899E+00  7.36918055E+00
  14   14   14     O    8   --   7.41083887E+01  9.33726582E+00  3.99612421E+00  7.37397011E+00
  15   15   15     O    8   --   6.29037270E+01  9.03535986E+00  2.92534299E-01  7.01816365E+00
  16   16   16     O    8   --   6.49508349E+01  8.87701055E+00 -1.64553226E+00  6.91089903E+00
  17   17   17     O    8   --   6.86849538E+01  8.99497583E+00 -1.23219592E+00  7.03392019E+00
  18   18   18     O    8   --   6.81300637E+01  9.07061868E+00  8.46301547E-01  7.08609929E+00
  19   19   19     P    15  --   4.53325213E+01  1.43855953E+01  3.87274834E+00  2.47162303E+00
  20   20   20     P    15  --   4.60789677E+01  1.22674777E+01  1.49459197E+00  2.47446961E+00
  21   21   21     Cr   24  --   4.96177322E+01  2.29447860E+01 -3.13860590E-01  1.20776358E+01
  22   22   22     Cr   24  --   4.93348454E+01  2.16760801E+01 -1.01066421E-01  1.20800643E+01
  23   23   23     Ga   31  --   5.12941439E+01  2.80659160E+01  8.19496083E-02  1.10740241E+01
  24   24   24     Ga   31  --   5.27354404E+01  2.87458174E+01 -4.82616234E-01  1.10827707E+01
  25   25   25     Ru   44  --   7.92964497E+01  4.09117181E+01  1.09374799E+00  1.44969854E+01
  26   26   26     Ru   44  --   8.09310090E+01  4.32836522E+01  5.71510341E+00  1.45165339E+01
  27   27   27     Ru   44  --   8.09740022E+01  4.14111128E+01  2.95668511E+00  1.45261679E+01
  28   28   28     Ru   44  --   8.04715268E+01  4.14728024E+01 -1.46733623E+00  1.45192330E+01
  29   29   29     Ru   44  --   8.44213891E+01  4.11158609E+01 -3.68286640E+00  1.46254872E+01
  30   30   30     Ru   44  --   8.29345421E+01  4.09902846E+01 -7.24857293E-01  1.46019580E+01
------------------------------------------------------------------------------------------------
  Sum                            2.04909722E+03  5.42723228E+02  3.65563135E-12  2.68000000E+02
```

critic2 took 3.1 s, reading the grids included, with 16 threads (AMD EPYC).

Then they were found with those settings in the hybrid HSE06, with no U.

```
       N       E                     dE             d eps       ncg     rms          rms(c)
DAV:   1    -0.277948581660E+03   -0.27795E+03   -0.43707E+00  4228   0.165E+01    0.226E+00
DAV:   2    -0.278033036058E+03   -0.84454E-01   -0.67325E-01  4484   0.787E+00    0.238E+00
DAV:   3    -0.278027648985E+03    0.53871E-02   -0.10324E-01  4840   0.231E+00    0.223E+00
DAV:   4    -0.278024476297E+03    0.31727E-02   -0.21654E-02  4172   0.931E-01    0.183E+00
DAV:   5    -0.278023249404E+03    0.12269E-02   -0.71469E-03  3444   0.638E-01    0.146E+00
DAV:   6    -0.278022768194E+03    0.48121E-03   -0.21941E-03  2160   0.454E-01    0.111E+00
DAV:   7    -0.278022522434E+03    0.24576E-03   -0.10060E-03  1756   0.425E-01    0.839E-01
DAV:   8    -0.278022429247E+03    0.93187E-04   -0.91854E-04  1688   0.410E-01    0.635E-01
DAV:   9    -0.278022423307E+03    0.59399E-05   -0.83525E-04  1608   0.414E-01    0.483E-01
DAV:  10    -0.278022461591E+03   -0.38284E-04   -0.79400E-04  1596   0.393E-01    0.369E-01
DAV:  11    -0.278022517547E+03   -0.55956E-04   -0.70608E-04  1548   0.384E-01    0.284E-01
DAV:  12    -0.278022577098E+03   -0.59551E-04   -0.62636E-04  1512   0.352E-01    0.219E-01
DAV:  13    -0.278022632942E+03   -0.55844E-04   -0.53882E-04  1452   0.338E-01    0.171E-01
DAV:  14    -0.278022682794E+03   -0.49852E-04   -0.46177E-04  1440   0.302E-01
   1 F= -.27802268E+03 E0= -.27802268E+03  d E =-.171962E-16  mag=     4.0000
```

```
* Integrated atomic properties
# Integrable properties 1 to 4
# Id   cp   ncp   Name  Z   mult     Volume            Pop             Lap          electrons
  1    1    1      O    8   --   6.96796149E+01  9.08566499E+00 -1.78038869E-01  7.10427823E+00
  2    2    2      O    8   --   6.95270750E+01  9.19364685E+00 -1.42582960E-01  7.10784459E+00
  3    3    3      O    8   --   7.23440023E+01  9.37115917E+00  9.33522468E-01  7.39601597E+00
  4    4    4      O    8   --   6.82490644E+01  9.12426783E+00 -9.39823920E-01  7.10814125E+00
  5    5    5      O    8   --   7.32624234E+01  9.34599038E+00  7.20922876E-01  7.17546904E+00
  6    6    6      O    8   --   7.17928156E+01  9.17713599E+00  4.88219079E-01  7.17985620E+00
  7    7    7      O    8   --   7.42542541E+01  9.48137260E+00 -1.84759689E+00  7.46279290E+00
  8    8    8      O    8   --   7.30992893E+01  9.46010559E+00 -5.73644951E+00  7.45400721E+00
  9    9    9      O    8   --   6.44863444E+01  8.98258012E+00 -1.01377613E+00  7.02828951E+00
  10   10   10     O    8   --   7.33687249E+01  9.16947486E+00 -4.51259946E-01  7.19184577E+00
  11   11   11     O    8   --   7.45343946E+01  9.18537800E+00 -7.62370255E-01  7.19948064E+00
  12   12   12     O    8   --   7.00815439E+01  9.32369696E+00 -3.31806698E+00  7.35536679E+00
  13   13   13     O    8   --   7.34132237E+01  9.34662611E+00  2.14556524E+00  7.37475444E+00
  14   14   14     O    8   --   7.42132728E+01  9.34350677E+00  3.96014471E+00  7.38014194E+00
  15   15   15     O    8   --   6.28635320E+01  9.04162226E+00  2.81606600E-01  7.02439393E+00
  16   16   16     O    8   --   6.50369018E+01  8.88888229E+00 -1.55456706E+00  6.92286623E+00
  17   17   17     O    8   --   6.87672346E+01  9.01153124E+00 -1.07967511E+00  7.05037694E+00
  18   18   18     O    8   --   6.81115449E+01  9.08063868E+00  8.63766836E-01  7.09607823E+00
  19   19   19     P    15  --   4.48363926E+01  1.43676355E+01  4.17299904E+00  2.45382607E+00
  20   20   20     P    15  --   4.55301770E+01  1.22478380E+01  1.58153894E+00  2.45509719E+00
  21   21   21     Cr   24  --   4.99234982E+01  2.29497975E+01 -3.08944794E-01  1.20826975E+01
  22   22   22     Cr   24  --   4.96432578E+01  2.16811126E+01 -7.44266540E-02  1.20852205E+01
  23   23   23     Ga   31  --   5.06087475E+01  2.80359486E+01  6.93914177E-02  1.10448061E+01
  24   24   24     Ga   31  --   5.19968462E+01  2.87142358E+01 -5.04890471E-01  1.10519833E+01
  25   25   25     Ru   44  --   7.92751733E+01  4.08950646E+01  1.22839698E+00  1.44803693E+01
  26   26   26     Ru   44  --   8.09157334E+01  4.32706670E+01  5.62186782E+00  1.45036077E+01
  27   27   27     Ru   44  --   8.09329185E+01  4.13950356E+01  2.42683343E+00  1.45100783E+01
  28   28   28     Ru   44  --   8.04673666E+01  4.14582263E+01 -1.69210426E+00  1.45047555E+01
  29   29   29     Ru   44  --   8.46767541E+01  4.11091653E+01 -3.82369166E+00  1.46186563E+01
  30   30   30     Ru   44  --   8.32050940E+01  4.09853834E+01 -1.06650998E+00  1.45969021E+01
------------------------------------------------------------------------------------------------
  Sum                            2.04909722E+03  5.42723391E+02 -6.38977760E-12  2.68000000E+02
```

The error bar is the root of the sum of the squares of the two changes in each element's mean. It covers the settings and the choice between these two functionals, and not the choice of how to divide space.

| Element | First run (e) | Lighter settings (e) | HSE06 (e) | ± |
| --- | --- | --- | --- | --- |
| Cr | +1.924 | +1.921 | +1.916 | 0.006 |
| Ga | +1.924 | +1.922 | +1.952 | 0.030 |
| P | +2.535 | +2.527 | +2.546 | 0.020 |
| Ru | +1.445 | +1.452 | +1.464 | 0.014 |
| O | -1.191 | -1.192 | -1.201 | 0.009 |

Hirshfeld's rule divides space otherwise. It shares the density at each point among the atoms in proportion to their free, neutral densities, and usually gives smaller charges. Here it was applied to the smooth valence density of the first run.

```
* Integrated atomic properties
# Integrable properties 1 to 4
# Id   cp   ncp   Name  Z   mult     Volume            Pop             Lap          electrons
  1    1    1      O    8   --   4.84185457E+01  8.32713568E+00 -1.95395669E+00  6.35398877E+00
  2    2    2      O    8   --   4.82981694E+01  8.39653535E+00 -1.95414208E+00  6.35631215E+00
  3    3    3      O    8   --   4.55937953E+01  8.22028048E+00 -2.77304556E+00  6.22050490E+00
  4    4    4      O    8   --   4.71566851E+01  8.27289195E+00 -2.16163194E+00  6.28188521E+00
  5    5    5      O    8   --   4.89479154E+01  8.33682784E+00 -2.23932387E+00  6.31472826E+00
  6    6    6      O    8   --   4.79815459E+01  8.34583050E+00 -2.25382107E+00  6.30128871E+00
  7    7    7      O    8   --   4.68703042E+01  8.28302125E+00 -2.65279519E+00  6.26699257E+00
  8    8    8      O    8   --   4.66371288E+01  8.33301314E+00 -2.62270133E+00  6.26813395E+00
  9    9    9      O    8   --   4.60318708E+01  8.25170381E+00 -2.07618454E+00  6.25926690E+00
  10   10   10     O    8   --   4.88834708E+01  8.28460185E+00 -2.24097277E+00  6.29614979E+00
  11   11   11     O    8   --   5.00446364E+01  8.33478313E+00 -2.12606458E+00  6.32292469E+00
  12   12   12     O    8   --   4.55589869E+01  8.22939509E+00 -2.68242482E+00  6.22954985E+00
  13   13   13     O    8   --   4.80827194E+01  8.24659117E+00 -2.55655723E+00  6.23444974E+00
  14   14   14     O    8   --   4.83159859E+01  8.23303279E+00 -2.56679035E+00  6.23595104E+00
  15   15   15     O    8   --   4.57121360E+01  8.28976663E+00 -2.02961311E+00  6.27402111E+00
  16   16   16     O    8   --   4.82421429E+01  8.22613087E+00 -1.89462786E+00  6.24971302E+00
  17   17   17     O    8   --   4.85302351E+01  8.27138623E+00 -2.07319945E+00  6.28425529E+00
  18   18   18     O    8   --   4.76618905E+01  8.28365324E+00 -2.12030043E+00  6.30656235E+00
  19   19   19     P    15  --   8.77726860E+01  1.45724103E+01  4.89461385E+00  4.71259269E+00
  20   20   20     P    15  --   8.90508483E+01  1.45008724E+01  4.81479263E+00  4.70170790E+00
  21   21   21     Cr   24  --   8.98263163E+01  2.52619972E+01  3.54820918E+00  1.34313687E+01
  22   22   22     Cr   24  --   8.90983363E+01  2.32443254E+01  3.60261596E+00  1.34350089E+01
  23   23   23     Ga   31  --   9.36260723E+01  3.02313035E+01  3.78751363E+00  1.25759249E+01
  24   24   24     Ga   31  --   9.46945601E+01  3.00897846E+01  3.72916351E+00  1.25588385E+01
  25   25   25     Ru   44  --   1.05547325E+02  4.50045513E+01  2.98009551E+00  1.55921412E+01
  26   26   26     Ru   44  --   1.06535818E+02  4.21808524E+01  2.96563537E+00  1.55998033E+01
  27   27   27     Ru   44  --   1.06850362E+02  4.36229002E+01  2.94657402E+00  1.55986412E+01
  28   28   28     Ru   44  --   1.06346975E+02  4.38641649E+01  2.93682953E+00  1.55847659E+01
  29   29   29     Ru   44  --   1.11939867E+02  4.51825705E+01  2.34032920E+00  1.55723245E+01
  30   30   30     Ru   44  --   1.10839885E+02  4.29015241E+01  2.43178048E+00  1.55802053E+01
------------------------------------------------------------------------------------------------
  Sum                            2.04909722E+03  5.49823838E+02  9.14441856E-11  2.68000001E+02
```

critic2 took 16.2 s, reading the grids included, with 16 threads (AMD EPYC).

| Element | Valence | Mean N | Hirshfeld charge (e) | Bader charge (e) |
| --- | --- | --- | --- | --- |
| Cr | 14 | 13.433 | +0.567 | +1.924 |
| Ga | 13 | 12.567 | +0.433 | +1.924 |
| P | 5 | 4.707 | +0.293 | +2.535 |
| Ru | 16 | 15.588 | +0.412 | +1.445 |
| O | 6 | 6.281 | -0.281 | -1.191 |

The nominal charges are oxidation states that were assumed with the composition, and not calculated, so they need not be this structure's. Against them the mean Bader charges are Cr +1.92 for +3 (64%), Ga +1.92 for +3 (64%), P +2.54 for +3 (85%), Ru +1.45 for +3 (48%) and O -1.19 for -2 (60%).

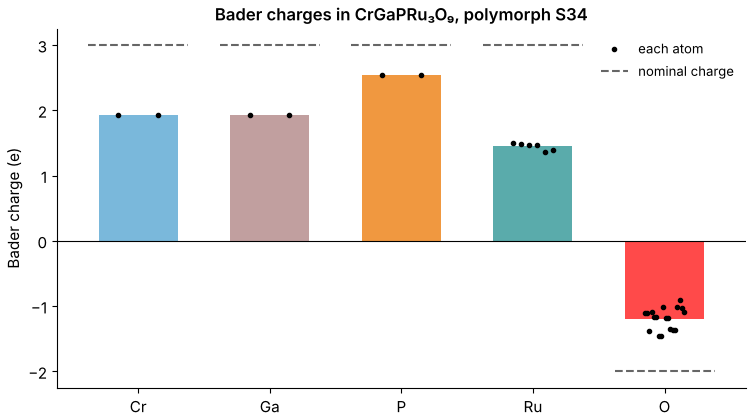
The Bader charge of each atom (dots) and each element's mean (bars), with the assumed nominal charges (dashed).

Neighbours are pairs with no third atom in the sphere that they span, and within 1.2 times either atom's nearest distance, with each distance scaled by the two covalent radii. A contact with under a fifth of the density of the densest one between the same elements is left out, as is one whose line dips twice. Along each pair's straight line the density of all electrons was interpolated, and its least value found. That lies close to the bond critical point of an unbent bond. It is low where closed shells touch, and higher where electrons are shared. Its place divides the distance into two radii.

| Pair | Distance (Å) | In the cell | Least density (e/Å³) | First radius (Å) | Second radius (Å) |
| --- | --- | --- | --- | --- | --- |
| P1–O8 | 1.552 | 1 | 1.424 | 0.62 | 0.93 |
| P2–O7 | 1.555 | 1 | 1.415 | 0.62 | 0.93 |
| P1–O13 | 1.570 | 1 | 1.402 | 0.63 | 0.94 |
| P2–O14 | 1.571 | 1 | 1.401 | 0.63 | 0.94 |
| P1–O12 | 1.669 | 1 | 1.137 | 0.67 | 1.00 |
| P2–O3 | 1.669 | 1 | 1.127 | 0.67 | 1.00 |
| P2–Ru5 | 2.239 | 1 | 0.823 | 1.14 | 1.10 |
| P1–Ru6 | 2.258 | 1 | 0.799 | 1.15 | 1.11 |
| Ru5–O2 | 1.909 | 1 | 0.954 | 0.99 | 0.92 |
| Ru6–O1 | 1.920 | 1 | 0.924 | 1.00 | 0.92 |
| Ru2–O16 | 1.981 | 1 | 0.846 | 1.03 | 0.95 |
| Ru6–O9 | 1.983 | 1 | 0.811 | 1.03 | 0.95 |
| Ru3–O16 | 1.989 | 1 | 0.811 | 1.03 | 0.95 |
| Ru3–O9 | 2.002 | 1 | 0.783 | 1.04 | 0.96 |
| Ru5–O13 | 2.008 | 1 | 0.722 | 1.02 | 0.98 |
| Ru6–O14 | 2.012 | 1 | 0.710 | 1.03 | 0.99 |
| Ru1–O15 | 2.016 | 1 | 0.752 | 1.03 | 0.99 |
| Ru1–O4 | 2.022 | 1 | 0.725 | 1.03 | 0.99 |
| Ru5–O6 | 2.025 | 1 | 0.730 | 1.03 | 0.99 |
| Ru1–O16 | 2.031 | 1 | 0.726 | 1.04 | 1.00 |
| Ru4–O15 | 2.031 | 1 | 0.713 | 1.04 | 1.00 |
| Ru2–O9 | 2.036 | 1 | 0.690 | 1.04 | 1.00 |
| Ru4–O4 | 2.050 | 1 | 0.676 | 1.05 | 1.00 |
| Ru2–O17 | 2.066 | 1 | 0.669 | 1.05 | 1.01 |
| Ru1–O5 | 2.085 | 1 | 0.630 | 1.06 | 1.02 |
| Ru3–O12 | 2.086 | 1 | 0.598 | 1.06 | 1.02 |
| Ru1–O18 | 2.088 | 1 | 0.631 | 1.06 | 1.02 |
| Ru4–O18 | 2.090 | 1 | 0.626 | 1.07 | 1.02 |
| Ru2–O11 | 2.093 | 1 | 0.597 | 1.07 | 1.03 |
| Ru2–O15 | 2.095 | 1 | 0.597 | 1.07 | 1.03 |
| Ru4–O5 | 2.106 | 1 | 0.597 | 1.07 | 1.03 |
| Ru6–O17 | 2.109 | 1 | 0.604 | 1.08 | 1.03 |
| Ru3–O17 | 2.135 | 1 | 0.564 | 1.09 | 1.05 |
| Ru3–O18 | 2.137 | 1 | 0.549 | 1.07 | 1.07 |
| Ru4–O17 | 2.137 | 1 | 0.551 | 1.07 | 1.07 |
| Ru2–O12 | 2.144 | 1 | 0.512 | 1.09 | 1.05 |
| Ru4–O3 | 2.159 | 1 | 0.474 | 1.08 | 1.08 |
| Ru3–O10 | 2.168 | 1 | 0.494 | 1.08 | 1.08 |
| Ru5–O10 | 2.182 | 1 | 0.492 | 1.11 | 1.07 |
| Ru1–O6 | 2.194 | 1 | 0.461 | 1.10 | 1.10 |
| Ru6–O13 | 2.249 | 1 | 0.376 | 1.15 | 1.10 |
| Ru5–O14 | 2.256 | 1 | 0.367 | 1.15 | 1.11 |
| Cr1–O2 | 1.869 | 1 | 0.813 | 0.92 | 0.95 |
| Cr2–O1 | 1.871 | 1 | 0.811 | 0.92 | 0.95 |
| Cr1–O1 | 1.872 | 1 | 0.787 | 0.92 | 0.95 |
| Cr2–O2 | 1.873 | 1 | 0.780 | 0.92 | 0.96 |
| Cr1–O8 | 1.946 | 1 | 0.603 | 0.95 | 0.99 |
| Cr2–O7 | 1.957 | 1 | 0.588 | 0.96 | 1.00 |
| Cr2–O8 | 1.965 | 1 | 0.583 | 0.94 | 1.02 |
| Cr1–O7 | 1.980 | 1 | 0.560 | 0.95 | 1.03 |
| Cr2–O18 | 1.992 | 1 | 0.583 | 0.96 | 1.04 |
| Cr1–O15 | 2.004 | 1 | 0.557 | 0.96 | 1.04 |
| Cr2–O4 | 2.031 | 1 | 0.516 | 0.97 | 1.06 |
| Cr1–O5 | 2.034 | 1 | 0.517 | 0.98 | 1.06 |
| Ga2–O11 | 1.866 | 1 | 0.813 | 0.90 | 0.97 |
| Ga1–O11 | 1.884 | 1 | 0.779 | 0.90 | 0.98 |
| Ga2–O10 | 1.944 | 1 | 0.678 | 0.93 | 1.01 |
| Ga1–O10 | 1.973 | 1 | 0.634 | 0.95 | 1.03 |
| Ga1–O6 | 1.989 | 1 | 0.605 | 0.95 | 1.03 |
| Ga2–O4 | 2.015 | 1 | 0.574 | 0.97 | 1.05 |
| Ga2–O6 | 2.022 | 1 | 0.566 | 0.97 | 1.05 |
| Ga1–O5 | 2.043 | 1 | 0.541 | 0.98 | 1.06 |
| Ga1–O3 | 2.080 | 1 | 0.469 | 1.00 | 1.08 |
| Ga2–O3 | 2.135 | 1 | 0.419 | 1.02 | 1.11 |
| Ga1–O9 | 2.180 | 1 | 0.386 | 1.02 | 1.16 |
| Ru2–Ru3 | 2.547 | 1 | 0.482 | 1.27 | 1.27 |
| Ru1–Ru4 | 2.563 | 1 | 0.474 | 1.28 | 1.28 |

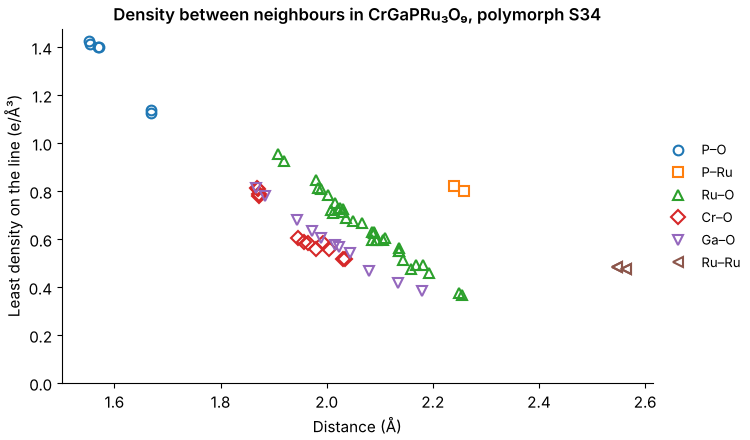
The least electron density on the straight line between each pair of neighbours, against their distance.

This is the density in e/Å³ along the densest contact of each pair of elements, against the share of the way from the first atom to the second.

| Share | P–O, 1.55 Å | P–Ru, 2.24 Å | Ru–O, 1.91 Å | Cr–O, 1.87 Å | Ga–O, 1.87 Å | Ru–Ru, 2.55 Å |
| --- | --- | --- | --- | --- | --- | --- |
| 0.15 | 41.8 | 11.6 | 42.1 | 17.3 | 52.1 | 13.6 |
| 0.20 | 16.2 | 3.06 | 13.1 | 12.1 | 24.4 | 7.83 |
| 0.25 | 6.08 | 1.44 | 8.18 | 7.47 | 10.1 | 4.18 |
| 0.30 | 2.64 | 1.16 | 5.18 | 4.06 | 4.21 | 2.06 |
| 0.35 | 1.62 | 1.05 | 3.03 | 2.15 | 1.96 | 1.09 |
| 0.40 | 1.42 | 0.954 | 1.79 | 1.25 | 1.13 | 0.681 |
| 0.45 | 1.5 | 0.867 | 1.19 | 0.883 | 0.845 | 0.522 |
| 0.50 | 1.71 | 0.823 | 0.968 | 0.817 | 0.825 | 0.482 |
| 0.55 | 2.03 | 0.869 | 0.995 | 0.943 | 0.957 | 0.523 |
| 0.60 | 2.47 | 1.09 | 1.22 | 1.25 | 1.25 | 0.683 |
| 0.65 | 3.08 | 1.68 | 1.66 | 1.76 | 1.73 | 1.1 |
| 0.70 | 3.89 | 2.99 | 2.37 | 2.54 | 2.46 | 2.07 |
| 0.75 | 4.92 | 5.45 | 3.42 | 3.68 | 3.54 | 4.2 |
| 0.80 | 6.12 | 9.04 | 4.86 | 5.21 | 4.98 | 7.86 |
| 0.85 | 8.61 | 20.1 | 6.68 | 7.15 | 6.82 | 13.6 |

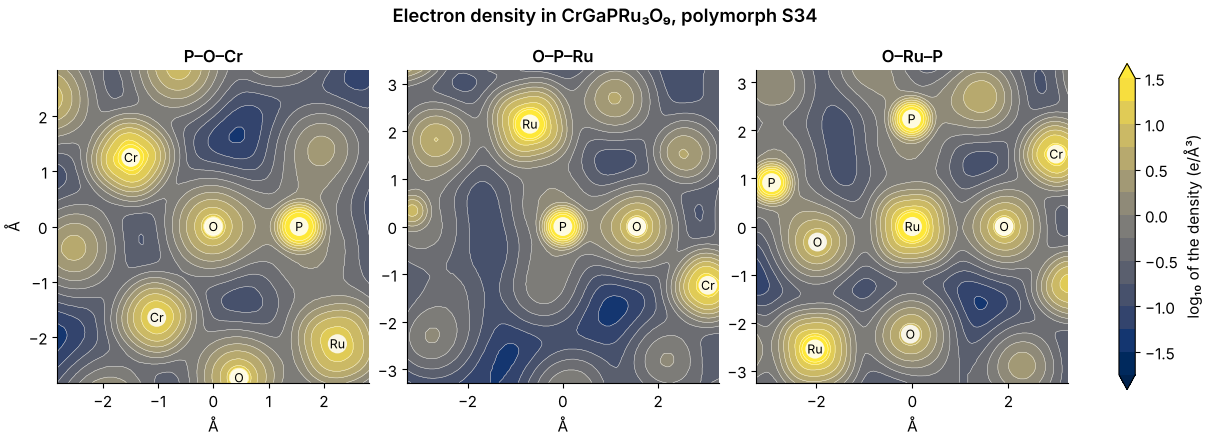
The density of all electrons in planes through P–O–Cr, O–P–Ru and O–Ru–P, with contours a quarter of a decade apart. Atoms within 0.35 Å of a plane are labelled.

The electron localisation function, ELF, is near 1 where electrons pair, 0.5 in a uniform gas, and near 0 between closed shells. It was found from the smooth valence orbitals, as the mean of the two spins', on a grid of 36×42×54 points, so it is only qualitative near a nucleus, and means nothing inside the cores. These are its values along the same lines.

| Share | P–O | P–Ru | Ru–O | Cr–O | Ga–O | Ru–Ru |
| --- | --- | --- | --- | --- | --- | --- |
| 0.25 | 0.29 | 0.91 | 0.65 | 0.67 | 0.05 | 0.64 |
| 0.30 | 0.50 | 0.93 | 0.58 | 0.58 | 0.11 | 0.49 |
| 0.35 | 0.69 | 0.93 | 0.45 | 0.40 | 0.17 | 0.33 |
| 0.40 | 0.79 | 0.88 | 0.29 | 0.21 | 0.18 | 0.26 |
| 0.45 | 0.83 | 0.73 | 0.17 | 0.13 | 0.21 | 0.29 |
| 0.50 | 0.85 | 0.49 | 0.18 | 0.23 | 0.33 | 0.32 |
| 0.55 | 0.86 | 0.27 | 0.37 | 0.48 | 0.55 | 0.29 |
| 0.60 | 0.85 | 0.20 | 0.62 | 0.74 | 0.75 | 0.26 |
| 0.65 | 0.83 | 0.26 | 0.78 | 0.85 | 0.83 | 0.33 |
| 0.70 | 0.79 | 0.39 | 0.83 | 0.86 | 0.83 | 0.49 |
| 0.75 | 0.70 | 0.53 | 0.81 | 0.83 | 0.80 | 0.64 |

| Pair | Mean ELF where the density is least |
| --- | --- |
| P–O | 0.80 |
| P–Ru | 0.44 |
| Ru–O | 0.17 |
| Cr–O | 0.15 |
| Ga–O | 0.22 |
| Ru–Ru | 0.33 |

Its maxima above 0.6 that lie over 0.45 Å from every nucleus mark bonding pairs, lone pairs, or the closed outer shell of an anion or a cation. One this close to a heavy atom can lie inside its core. In a void with almost no density the function is unreliable. Those over 0.5 Å beyond the nearest atom's covalent radius aren't listed. This is the highest beside each site.

| Nearest site | ELF | Fractional position | Distance (Å) | Next nearest | Its distance (Å) |
| --- | --- | --- | --- | --- | --- |
| P1 | 0.95 | 0.361 0.000 0.815 | 0.72 | Ru6 | 1.64 |
| P2 | 0.95 | 0.472 0.024 0.537 | 0.73 | Ru5 | 1.61 |
| O16 | 0.90 | 0.583 0.738 0.926 | 0.58 | P1 | 1.91 |
| O15 | 0.89 | 0.583 0.214 0.130 | 0.60 | Cr1 | 1.42 |
| O11 | 0.89 | 0.472 0.738 0.574 | 0.64 | P2 | 2.00 |
| O9 | 0.88 | 0.889 0.357 0.685 | 0.59 | Ga1 | 1.59 |
| O4 | 0.88 | 0.250 0.786 0.241 | 0.65 | Cr2 | 1.38 |
| O12 | 0.88 | 0.333 0.357 0.704 | 0.56 | Ga2 | 1.75 |
| O14 | 0.88 | 0.167 0.905 0.593 | 0.56 | P2 | 1.84 |
| O18 | 0.88 | 0.056 0.238 0.130 | 0.61 | Cr2 | 1.39 |
| O13 | 0.87 | 0.778 0.905 0.796 | 0.55 | P1 | 1.90 |
| O5 | 0.87 | 0.778 0.738 0.222 | 0.56 | Cr1 | 1.50 |
| O3 | 0.87 | 0.250 0.381 0.444 | 0.55 | Ga2 | 1.60 |
| O17 | 0.87 | 0.167 0.738 0.889 | 0.60 | Ru6 | 1.51 |
| O7 | 0.87 | 0.472 0.000 0.278 | 0.59 | Cr1 | 1.39 |
| O6 | 0.86 | 0.556 0.381 0.463 | 0.60 | Ga2 | 1.45 |
| O8 | 0.86 | 0.361 0.000 0.074 | 0.61 | Cr2 | 1.36 |
| O10 | 0.86 | 0.972 0.619 0.667 | 0.63 | Ru3 | 1.55 |
| O2 | 0.86 | 0.806 0.000 0.278 | 0.58 | Cr1 | 1.30 |
| O1 | 0.86 | 0.056 0.976 0.074 | 0.59 | Cr2 | 1.32 |
| Ru4 | 0.82 | 0.222 0.476 0.111 | 0.60 | O17 | 1.69 |
| Ru1 | 0.82 | 0.611 0.524 0.241 | 0.58 | O4 | 1.66 |
| Ru2 | 0.81 | 0.639 0.429 0.889 | 0.62 | O16 | 1.74 |
| Ru3 | 0.81 | 0.917 0.452 0.889 | 0.54 | O16 | 1.73 |
| Ru5 | 0.81 | 0.861 0.952 0.519 | 0.57 | O2 | 1.66 |
| Ru6 | 0.81 | 0.056 0.929 0.796 | 0.56 | O14 | 1.81 |
| Cr1 | 0.78 | 0.778 0.929 0.185 | 0.51 | O1 | 1.63 |
| Cr2 | 0.78 | 0.167 0.976 0.241 | 0.50 | O2 | 1.67 |

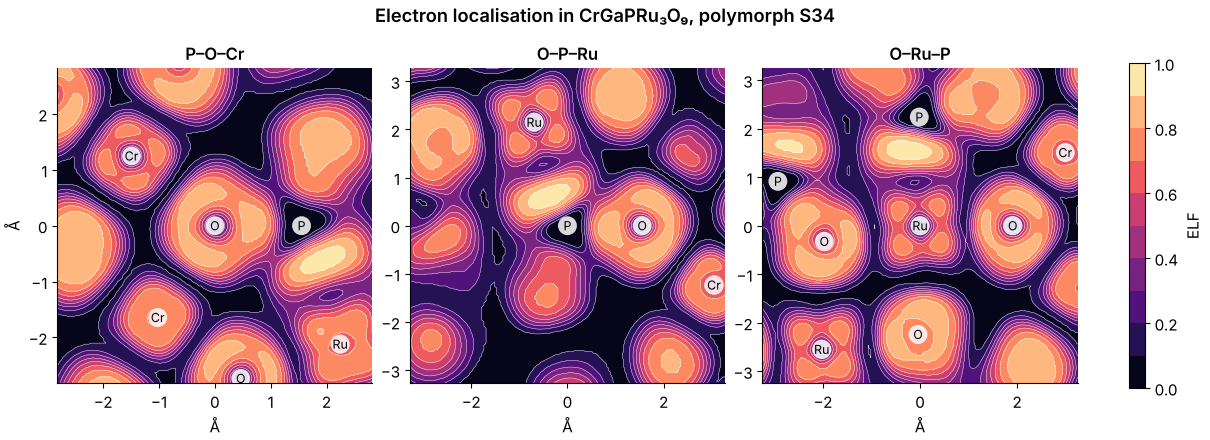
The electron localisation function of the valence electrons in planes through P–O–Cr, O–P–Ru and O–Ru–P. Atoms within 0.35 Å of a plane are labelled, and values inside their cores mean nothing. Any specks or ragged edges where the density is low are numerical noise.

VASP averages an electron's electrostatic energy in the smooth density over a small sphere round each nucleus. Between atoms of one element, a lower energy tends to bind the core electrons more tightly. It isn't a core level, which also feels exchange and correlation, and the true shape of the atom's own shells inside its sphere. So calculated core levels can split by more or less. These are VASP's values in eV, with the atoms in order of atomic number.

```
 average (electrostatic) potential at core
       1-116.0894       2-116.1617       3-117.5580       4-117.0279       5-116.5241
       6-116.4526       7-117.2268       8-117.1212       9-117.2095      10-116.5108
      11-115.7117      12-117.3803      13-117.0348      14-117.0394      15-117.0117
      16-116.6105      17-116.5527      18-116.5309      19-131.6789      20-131.7995
      21 -95.4575      22 -95.4440      23-112.7203      24-112.9058      25 -96.0363
      26 -95.9335      27 -95.9906      28 -96.1228      29 -96.1596      30 -96.0700
```

| Site | Energy at the core (eV) | Below the element's mean (eV) | Madelung potential of the Bader charges (V) | Of the nominal charges (V) |
| --- | --- | --- | --- | --- |
| Cr1 | -95.457 | +0.01 | -24.02 | -39.33 |
| Cr2 | -95.444 | -0.01 | -23.98 | -39.29 |
| Ga1 | -112.720 | -0.09 | -21.71 | -34.72 |
| Ga2 | -112.906 | +0.09 | -21.56 | -34.43 |
| P1 | -131.679 | -0.06 | -27.36 | -34.46 |
| P2 | -131.799 | +0.06 | -27.05 | -33.49 |
| Ru1 | -96.036 | -0.02 | -17.80 | -34.26 |
| Ru2 | -95.933 | -0.12 | -17.22 | -33.14 |
| Ru3 | -95.991 | -0.06 | -17.23 | -32.93 |
| Ru4 | -96.123 | +0.07 | -17.90 | -34.01 |
| Ru5 | -96.160 | +0.11 | -13.87 | -29.12 |
| Ru6 | -96.070 | +0.02 | -14.34 | -30.16 |
| O1 | -116.089 | -0.67 | +13.49 | +23.16 |
| O2 | -116.162 | -0.60 | +13.63 | +23.47 |
| O3 | -117.558 | +0.79 | +19.50 | +27.36 |
| O4 | -117.028 | +0.26 | +12.85 | +23.20 |
| O5 | -116.524 | -0.24 | +12.52 | +21.74 |
| O6 | -116.453 | -0.31 | +14.63 | +25.66 |
| O7 | -117.227 | +0.46 | +19.88 | +25.30 |
| O8 | -117.121 | +0.36 | +19.56 | +24.63 |
| O9 | -117.210 | +0.45 | +12.92 | +26.17 |
| O10 | -116.511 | -0.25 | +13.99 | +24.71 |
| O11 | -115.712 | -1.05 | +14.92 | +24.69 |
| O12 | -117.380 | +0.62 | +17.95 | +26.47 |
| O13 | -117.035 | +0.27 | +17.61 | +25.74 |
| O14 | -117.039 | +0.28 | +17.67 | +25.89 |
| O15 | -117.012 | +0.25 | +11.79 | +23.42 |
| O16 | -116.611 | -0.15 | +10.69 | +23.13 |
| O17 | -116.553 | -0.21 | +10.27 | +22.44 |
| O18 | -116.531 | -0.23 | +11.41 | +21.88 |

The Madelung potentials are Ewald sums over point charges at the other nuclei. A higher one binds electrons more tightly, but it leaves out the atom's own charge and the shapes of its neighbours, so it need not follow small shifts. Their energy, E = ½ Σ qV, is -13.01 eV per atom with the Bader charges and -35.10 with the nominal ones.

## Elastic constants of CrGaPRu3O9, polymorph S34

The elastic tensor says how hard the crystal is to deform in each way, and so whether it is mechanically stable, how stiff a polycrystal or a film of it would be, and how fast sound travels in it. It is found here by straining the cell a little, relaxing the atoms and reading the stress.

The runs' final points are from VASP's build patched-r9.

### The set-up

The calculations are in VASP, with the projector augmented-wave method, plane waves up to 600 eV and r²SCAN+rVV10 with a Hubbard U of 2.3 eV on Cr's d shell (fitted to HSE06's moment in polymorph F2) and 1.2 eV on Ru's d shell (fitted to half of HSE06's gap in polymorph F2). The cell has 30 atoms, and its k-mesh is 4×3×3, centred on Γ. There is no spin–orbit coupling. Every distorted cell keeps that mesh and the same Fourier grids, of which the finer is 120×144×180, so that the errors of the grids cancel between cells. VASP calculates one fixed geometry at a time, which is called a point, and a quasi-Newton optimiser outside it moves the atoms between points, with a first guess at the curvatures that it corrects as it goes. The U comes from a separate calculation on this compound, and is held fixed as the cell is strained. No error bar here covers its uncertainty. The spins are in the lowest collinear order that fits this cell. A larger cell may hold a lower one. The cell's moment is 4.00 μB, and the moments within the atoms' spheres are 2.34, 2.33 μB on Cr and 0.00, -0.01, 0.02, 0.01, -0.55, -0.56 μB on Ru.

The U and these settings move the minimum a little, so the cell was relaxed again, from where an earlier relaxation had ended, and then the atoms alone. The points' volumes were 303.64, 304.97, 305.06, 304.99, 304.98, 304.98, 304.98, 304.98, 304.98, 304.98, 304.98 and 304.98 Å³. A soft crystal's stress depends strongly on where its atoms sit, so the limit on forces is 3 meV/Å, or 6 after eight points. VASP's input for the last of these points was:

```
ENCUT = 600
PREC = Normal
LASPH = True
GGA_COMPAT = False
LMAXMIX = 6
LREAL = False
ISIF = 2
ALGO = Normal
EDIFF = 1.5e-06
NELM = 100
NELMIN = 14
NBANDS = 163
ISMEAR = 0
SIGMA = 0.03
NGXF = 120
NGYF = 144
NGZF = 180
NGX = 36
NGY = 48
NGZ = 60
AMIX = 0.2
AMIX_MAG = 0.6
BMIX_MAG = 0.3
AMIN = 0.03
ISPIN = 2
MAGMOM = 0.0 0.0 0.0 0.0 0.0 0.0 0.0 0.0 0.0 0.0 0.0 0.0 0.0 0.0 0.0 0.0 0.0 0.0 0.0 0.0 2.632 2.631 0.0 0.0 0.0 0.0 0.0 0.0 -0.764 -0.754
LDAU = True
LDAUTYPE = 2
LDAUL = -1 -1 2 -1 2
LDAUU = 0.0 0.0 2.3 0.0 1.2
LDAUJ = 0 0 0 0 0
METAGGA = R2SCAN
LUSE_VDW = True
IVDW_NL = 2
BPARAM = 11.95
CPARAM = 0.0093
```

At the first point the electrons settled in these cycles, whose columns are the step, the energy in eV, its change, the change of the band energy, the number of evaluations, and the residuals of the orbitals and of the density:

```
DAV:   1     0.705863110459E+04    0.70586E+04   -0.13874E+05 13035   0.242E+03
DAV:   2     0.906640744450E+03   -0.61520E+04   -0.59150E+04 14625   0.123E+03
DAV:   3    -0.354276522620E+03   -0.12609E+04   -0.11827E+04 22089   0.553E+02
DAV:   4    -0.508130011771E+03   -0.15385E+03   -0.14504E+03 24891   0.227E+02
DAV:   5    -0.522293077524E+03   -0.14163E+02   -0.12887E+02 22200   0.489E+01
DAV:   6    -0.525218822892E+03   -0.29257E+01   -0.26941E+01 24972   0.226E+01    0.550E+01
DAV:   7    -0.364677129308E+03    0.16054E+03   -0.11582E+02 22479   0.881E+01    0.299E+01
DAV:   8    -0.361449095975E+03    0.32280E+01   -0.41122E+01 23343   0.457E+01    0.211E+01
DAV:   9    -0.362683658501E+03   -0.12346E+01   -0.90346E+00 23406   0.231E+01    0.169E+01
DAV:  10    -0.364134976995E+03   -0.14513E+01   -0.20009E+00 23001   0.135E+01    0.980E+00
DAV:  11    -0.364471000525E+03   -0.33602E+00   -0.13332E+00 23856   0.821E+00    0.408E+00
DAV:  12    -0.364696731890E+03   -0.22573E+00   -0.47922E-01 23055   0.946E+00    0.205E+00
DAV:  13    -0.364702697513E+03   -0.59656E-02   -0.88439E-02 22425   0.264E+00    0.109E+00
DAV:  14    -0.364699668510E+03    0.30290E-02   -0.23539E-02 23352   0.202E+00    0.948E-01
DAV:  15    -0.364699777224E+03   -0.10871E-03   -0.49188E-03 24009   0.517E-01    0.955E-01
DAV:  16    -0.364699899257E+03   -0.12203E-03   -0.78893E-04 22452   0.123E-01    0.101E+00
DAV:  17    -0.364699789559E+03    0.10970E-03   -0.32361E-03 21840   0.716E-01    0.111E+00
DAV:  18    -0.364701156553E+03   -0.13670E-02   -0.23140E-03 24126   0.487E-01    0.202E+00
DAV:  19    -0.364697864327E+03    0.32922E-02   -0.62057E-03 22947   0.693E-01    0.834E-01
DAV:  20    -0.364697978859E+03   -0.11453E-03   -0.16077E-03 23325   0.267E-01    0.825E-01
DAV:  21    -0.364698573494E+03   -0.59463E-03   -0.28313E-04 23343   0.115E-01    0.207E-01
DAV:  22    -0.364698617305E+03   -0.43811E-04   -0.83748E-05 21723   0.606E-02    0.144E-01
DAV:  23    -0.364698431728E+03    0.18558E-03   -0.52868E-05 23055   0.525E-02    0.283E-01
DAV:  24    -0.364698839940E+03   -0.40821E-03   -0.98435E-05 22074   0.974E-02    0.894E-02
DAV:  25    -0.364698736385E+03    0.10355E-03   -0.17102E-05 18339   0.344E-02    0.686E-03
DAV:  26    -0.364698708201E+03    0.28184E-04   -0.16280E-06  9294   0.163E-02    0.295E-02
DAV:  27    -0.364698737222E+03   -0.29021E-04   -0.14437E-06  9906   0.145E-02    0.381E-03
DAV:  28    -0.364698750926E+03   -0.13705E-04   -0.91966E-07  9312   0.123E-02    0.848E-03
DAV:  29    -0.364698751054E+03   -0.12805E-06   -0.64612E-07  9231   0.130E-02
```

For each point the next listing has VASP's last cycle, its energy in eV and its stress, and then the largest force. The stress is in kbar, in the order xx, yy, zz, xy, yz, zx, and is positive in compression. Below, stresses are multiplied by −0.1, to be in GPa and positive in tension, and are put in the order xx, yy, zz, yz, xz, xy.

```
point 1
DAV:  29    -0.364698751054E+03   -0.12805E-06   -0.64612E-07  9231   0.130E-02
   1 F= -.36469875E+03 E0= -.36469875E+03  d E =-.611133E-13  mag=     4.0000
  in kB      -0.46720     4.31187    -4.77491    -0.35386    -5.78386     1.56394
  largest force 641.4 meV/Å
point 2
DAV:  14    -0.364731205848E+03    0.32205E-06   -0.14698E-06  8016   0.150E-02
   1 F= -.36473121E+03 E0= -.36473121E+03  d E =-.397554E-61  mag=     4.0000
  in kB      -7.60478    -9.13372    -7.77350     0.82184    -0.01693     0.10888
  largest force 184.1 meV/Å
point 3
DAV:   8    -0.364733780855E+03   -0.13893E-05   -0.12556E-05 19005   0.356E-02
   1 F= -.36473378E+03 E0= -.36473378E+03  d E =-.779894E-49  mag=     4.0000
  in kB      -8.45064    -8.99502    -8.52496    -0.23850     0.50830    -0.07638
  largest force 59.6 meV/Å
point 4
DAV:   9    -0.364734052979E+03   -0.63270E-06   -0.10577E-06  7593   0.139E-02
   1 F= -.36473405E+03 E0= -.36473405E+03  d E =-.599483E-47  mag=     4.0000
  in kB      -8.61788    -8.21598    -8.35865     0.05722    -0.08869    -0.06902
  largest force 21.1 meV/Å
point 5
DAV:   6    -0.364734109446E+03   -0.12264E-05   -0.22763E-06  9528   0.180E-02
   1 F= -.36473411E+03 E0= -.36473411E+03  d E =-.269040E-46  mag=     4.0000
  in kB      -8.30451    -8.27531    -8.35363     0.02299    -0.01828     0.03777
  largest force 5.3 meV/Å
point 6
DAV:   5    -0.364734110070E+03    0.68394E-08   -0.30706E-07  7593   0.829E-03
   1 F= -.36473411E+03 E0= -.36473411E+03  d E =-.185365E-45  mag=     4.0000
  in kB      -8.30917    -8.33093    -8.38540     0.01078    -0.02470     0.03361
  largest force 7.4 meV/Å
point 7
DAV:   5    -0.364734103130E+03   -0.14914E-05   -0.91594E-06 15756   0.203E-02
   1 F= -.36473410E+03 E0= -.36473410E+03  d E =-.223282E-44  mag=     4.0000
  in kB      -8.32028    -8.31752    -8.33146    -0.01446    -0.09151     0.01219
  largest force 6.3 meV/Å
point 8
DAV:   5    -0.364734111147E+03    0.61811E-06   -0.34997E-06  9330   0.151E-02
   1 F= -.36473411E+03 E0= -.36473411E+03  d E =-.189090E-43  mag=     4.0000
  in kB      -8.35432    -8.35236    -8.38318    -0.00603    -0.05408     0.01425
  largest force 6.3 meV/Å
point 9
DAV:   7    -0.364734057360E+03   -0.28638E-07   -0.10874E-06  7836   0.128E-02
   1 F= -.36473406E+03 E0= -.36473406E+03  d E =-.397141E-42  mag=     4.0000
  in kB      -8.18289    -8.36537    -8.45333     0.05254     0.07944     0.05676
  largest force 15.8 meV/Å
point 10
DAV:  14    -0.364734111035E+03   -0.10230E-07   -0.11409E-07  6999   0.486E-03
   1 F= -.36473411E+03 E0= -.36473411E+03  d E =-.265233E-38  mag=     4.0000
  in kB      -8.29660    -8.33924    -8.39081     0.01769    -0.01103     0.02927
  largest force 3.4 meV/Å
point 11
DAV:  14    -0.364734113001E+03    0.14334E-08   -0.75914E-08  6846   0.433E-03
   1 F= -.36473411E+03 E0= -.36473411E+03  d E =-.925102E-34  mag=     4.0000
  in kB      -8.30126    -8.33924    -8.38328     0.00785    -0.02640     0.02354
  largest force 2.9 meV/Å
point 12
DAV:  14    -0.364734112954E+03   -0.19645E-08   -0.15910E-08  6738   0.164E-03
   1 F= -.36473411E+03 E0= -.36473411E+03  d E =-.917678E-28  mag=     4.0000
  in kB      -8.30079    -8.33773    -8.38243     0.00732    -0.02647     0.02287
  largest force 2.6 meV/Å
```

The last point's cell, and its atoms' positions in Å and forces in eV/Å, follow. The atoms are in the order 18 O, 2 P, 2 Cr, 2 Ga and 6 Ru.

```
  volume of cell :      304.98
      direct lattice vectors                 reciprocal lattice vectors
     5.744786847 -0.001673944  0.002742837     0.174052509 -0.076628678 -0.008326006
     2.828277252  6.424784903 -0.006488516     0.000068397  0.155568332 -0.048313119
     1.524122761  2.564418473  8.259589905    -0.000057745  0.000147657  0.121036198

 POSITION                                       TOTAL-FORCE (eV/Angst)
 -----------------------------------------------------------------------------------
      8.44016      6.43608      0.29312         0.000332     -0.000040      0.000134
      8.32635      7.21625      2.64324        -0.000263      0.000634     -0.000127
      2.77040      3.23718      3.56372         0.000006      0.000177     -0.000101
      4.09718      5.04795      2.20254         0.000168      0.000081      0.000179
      6.97322      4.83935      2.13545        -0.000021      0.000055      0.000153
      5.44542      3.30795      3.70070        -0.000365      0.000201      0.000243
      2.72011      0.86053      2.69468        -0.000009      0.000351     -0.000451
      2.64634      0.10556      0.22233        -0.000483     -0.000598     -0.000603
      7.14364      3.89193      6.21028        -0.000469     -0.000164     -0.000263
      8.34810      5.71965      4.87418        -0.000202      0.000086     -0.000167
      5.64518      5.60822      4.92359        -0.000013     -0.000189      0.000073
      4.06348      4.02025      6.36747        -0.000151     -0.000830     -0.000460
      8.03337      8.31879      6.36489        -0.000910     -0.000210     -0.000180
      4.51218      7.88605      4.81353        -0.000267     -0.000074     -0.000098
      4.13380      2.23586      0.78183         0.000232      0.000333      0.000412
      6.93947      6.56336      7.77118        -0.000224      0.000514     -0.000217
      4.26534      6.47854      7.56296        -0.000243      0.000156     -0.000060
      1.20781      2.43105      0.85959        -0.000086      0.000032     -0.000101
      3.87859      2.47614      6.96979        -0.000001     -0.000229     -0.000059
      3.00866      1.64985      4.00281        -0.000064      0.000172     -0.000051
      6.98730      6.75679      1.42599         0.000226     -0.000167      0.000066
      1.20510      0.52981      1.49852         0.000037     -0.000642     -0.000262
      6.96664      4.50223      4.15876        -0.000165      0.000345      0.000102
      4.14906      4.76212      4.19764        -0.000267     -0.001682      0.000428
      5.37936      3.63505      1.52444         0.001522     -0.000011      0.000582
      5.76334      5.18368      6.97626        -0.000272      0.001416      0.000170
      8.30523      5.32545      7.00704         0.001887      0.001256      0.001258
      2.81596      3.63499      1.43912        -0.000049      0.000518      0.000918
      5.22436      1.41709      4.41651        -0.000706     -0.000010     -0.000537
      4.48677      8.42002      6.76008         0.000818     -0.001480     -0.000982
 -----------------------------------------------------------------------------------
    total drift:                               -0.005754     -0.001974      0.025260
```

This is the unstrained structure of polymorph S34. Reduced by its symmetry, with the conventional cell in Å and degrees and one atom of each site, it is:

```
P1; a 5.745, b 7.020, c 8.782, α 70.3, β 80.0, γ 66.3
Cr 0.687 0.983 0.173
Cr 0.157 0.010 0.181
Ga 0.833 0.500 0.504
Ga 0.322 0.538 0.509
P 0.427 0.049 0.844
P 0.364 0.063 0.485
Ru 0.645 0.492 0.185
Ru 0.548 0.470 0.845
Ru 0.979 0.491 0.848
Ru 0.200 0.496 0.175
Ru 0.764 0.007 0.534
Ru 0.079 0.984 0.819
O 0.973 0.988 0.036
O 0.874 0.995 0.321
O 0.204 0.332 0.432
O 0.308 0.679 0.267
O 0.825 0.650 0.259
O 0.663 0.336 0.448
O 0.385 0.004 0.326
O 0.451 0.006 0.027
O 0.893 0.306 0.752
O 0.974 0.655 0.590
O 0.512 0.635 0.596
O 0.346 0.318 0.771
O 0.708 0.987 0.771
O 0.141 0.995 0.584
O 0.542 0.310 0.095
O 0.640 0.646 0.941
O 0.183 0.643 0.916
O 0.017 0.337 0.104
Cr has 6 O at 1.87–2.04 Å; Ga has 5 or 6 O at 1.87–2.15 Å; P has 3 O at 1.55–1.67 Å; Ru has 5 or 6 O at 1.89–2.24 Å; P–Ru contacts of 2.27–2.28 Å; Ru–Ru contacts of 2.55–2.56 Å.
```

Tensors and directions refer to the frame that has x along a and y in the plane of a and b. In it the conventional cell's vectors, in Å, are:

```
a = 5.7448 -0.0017 0.0027
b = 2.8283 6.4248 -0.0065
c = 1.5241 2.5644 8.2596
```

### The strained cells

Hooke's law in Voigt's notation is σ = C ε, where the indices 1 to 6 stand for xx, yy, zz, yz, xz and xy, and a shear is the engineering strain, twice the tensor's entry. The symmetry of this cell leaves 21 independent constants. Each strain gives six stresses, and 6 strains fix them all. Each is taken with both signs, and half the difference of the two stresses is used, which cancels the stress at rest and the term of second order. In each run the first point has the atoms carried along by the strain, and the later ones relax them at a fixed cell. The last geometry is calculated again, from its own orbitals, since the stress settles later than the energy. The forces' change between such repeats is their noise, and can take them a little over the limit.

Strain 1 is ε₁ = 1%.

```
point 1
DAV:  32    -0.364685518447E+03    0.43128E-06   -0.98149E-07  9216   0.136E-02
   1 F= -.36468552E+03 E0= -.36468552E+03  d E =-.120918E-17  mag=     4.0000
  in kB     -59.27007   -20.69334   -21.14375     0.50066    -4.47316     0.21955
  largest force 258.3 meV/Å
point 2
DAV:  10    -0.364693327099E+03    0.94791E-07   -0.45152E-06 11416   0.178E-02
   1 F= -.36469333E+03 E0= -.36469333E+03  d E =-.960812E-13  mag=     4.0000
  in kB     -47.45609   -18.37236   -22.66305    -0.28691    -1.93174    -1.05098
  largest force 131.5 meV/Å
point 3
DAV:   8    -0.364694432246E+03    0.59110E-07   -0.23528E-06 10064   0.216E-02
   1 F= -.36469443E+03 E0= -.36469443E+03  d E =-.323398E-13  mag=     4.0000
  in kB     -49.80428   -17.99809   -21.69274    -0.20442    -2.15298    -0.99028
  largest force 43.2 meV/Å
point 4
DAV:   6    -0.364694562023E+03   -0.95736E-06   -0.52006E-06 12344   0.237E-02
   1 F= -.36469456E+03 E0= -.36469456E+03  d E =-.811250E-13  mag=     4.0000
  in kB     -50.02174   -18.28982   -21.80848    -0.10656    -2.35109    -0.84753
  largest force 9.9 meV/Å
point 5
DAV:  14    -0.364694567534E+03   -0.10645E-07   -0.13230E-07  6928   0.574E-03
   1 F= -.36469457E+03 E0= -.36469457E+03  d E =-.542543E-12  mag=     4.0000
  in kB     -49.87397   -18.30240   -21.89494    -0.14279    -2.28718    -0.87728
  largest force 3.6 meV/Å
point 6
DAV:  14    -0.364694567855E+03   -0.20707E-07   -0.11563E-07  6688   0.522E-03
   1 F= -.36469457E+03 E0= -.36469457E+03  d E =-.212591E-11  mag=     4.0000
  in kB     -49.78722   -18.23256   -21.87745    -0.15275    -2.25895    -0.90564
  largest force 3.8 meV/Å
point 7
DAV:  14    -0.364694566890E+03   -0.21879E-07   -0.92799E-08  6688   0.479E-03
   1 F= -.36469457E+03 E0= -.36469457E+03  d E =-.553090E-11  mag=     4.0000
  in kB     -49.78132   -18.21506   -21.86543    -0.14926    -2.26559    -0.90571
  largest force 3.9 meV/Å
point 8
DAV:  14    -0.364694567995E+03   -0.13461E-07   -0.95182E-08  6688   0.465E-03
   1 F= -.36469457E+03 E0= -.36469457E+03  d E =-.129014E-78  mag=     4.0000
  in kB     -49.86137   -18.25280   -21.86283    -0.14024    -2.28899    -0.89877
  largest force 4.6 meV/Å
point 9
DAV:  14    -0.364694565527E+03    0.18917E-08   -0.87605E-08  6688   0.436E-03
   1 F= -.36469457E+03 E0= -.36469457E+03  d E =-.246303E-77  mag=     4.0000
  in kB     -49.98711   -18.33155   -21.88207    -0.13257    -2.31711    -0.86825
  largest force 5.5 meV/Å
point 10
DAV:  14    -0.364694565458E+03   -0.85856E-09   -0.13885E-08  6680   0.182E-03
   1 F= -.36469457E+03 E0= -.36469457E+03  d E =-.375794E-76  mag=     4.0000
  in kB     -49.98866   -18.33053   -21.87836    -0.13200    -2.31871    -0.86721
  largest force 5.2 meV/Å
```

The last point's cell, positions and forces are:

```
  volume of cell :      308.03
      direct lattice vectors                 reciprocal lattice vectors
     5.802234700 -0.001673900  0.002742800     0.172329218 -0.076628681 -0.008326005
     2.856560100  6.424784900 -0.006488500     0.000067719  0.155568333 -0.048313120
     1.539364000  2.564418500  8.259589900    -0.000057173  0.000147657  0.121036198

 POSITION                                       TOTAL-FORCE (eV/Angst)
 -----------------------------------------------------------------------------------
      8.52738      6.43794      0.29714         0.001270      0.000082      0.002406
      8.40675      7.21250      2.63938        -0.001081      0.000047     -0.003592
      2.80351      3.23673      3.56502         0.001689      0.001117      0.001517
      4.13807      5.04453      2.20208         0.000153     -0.001881     -0.000252
      7.04295      4.83191      2.13213         0.000360     -0.001381     -0.000092
      5.49618      3.30799      3.70031        -0.000922      0.000409     -0.000620
      2.75094      0.85853      2.69034         0.001120      0.000184     -0.001567
      2.66914      0.10892      0.22664        -0.001260     -0.000038      0.002158
      7.21793      3.89479      6.21479         0.000565      0.001000      0.000108
      8.42913      5.71341      4.87068        -0.000783     -0.001199     -0.000940
      5.70250      5.60060      4.92116         0.000315     -0.001417     -0.001811
      4.09884      4.02823      6.37302        -0.001764     -0.000720     -0.000960
      8.10768      8.32936      6.36534        -0.004808      0.001911      0.000344
      4.56354      7.88709      4.81008         0.003285      0.001702     -0.002152
      4.17748      2.23836      0.78393         0.000973      0.002185      0.001093
      7.00674      6.56124      7.76853        -0.000476     -0.003482     -0.001164
      4.31359      6.47388      7.55861         0.001237     -0.001412     -0.001631
      1.21817      2.43735      0.86406        -0.001300      0.001094      0.001798
      3.91917      2.48113      6.97145         0.003385     -0.000026     -0.000659
      3.03721      1.64793      4.00116        -0.001233     -0.000686      0.000595
      7.05957      6.75574      1.42333         0.001345      0.000561      0.002420
      1.21482      0.53127      1.50117        -0.001923     -0.000957     -0.000732
      7.03409      4.50182      4.15447        -0.000264      0.000885     -0.000004
      4.19103      4.75999      4.20404         0.000091     -0.000671      0.000563
      5.43042      3.63601      1.52495        -0.000568     -0.001215      0.000242
      5.82465      5.18310      6.97640         0.000406      0.001201     -0.000082
      8.38342      5.32713      7.00780        -0.000459     -0.000198     -0.000191
      2.84809      3.63392      1.43820         0.000742      0.000986      0.002585
      5.27216      1.41517      4.41407         0.000302      0.000662      0.000391
      4.53560      8.42123      6.76201        -0.000395      0.001257      0.000230
 -----------------------------------------------------------------------------------
    total drift:                               -0.008334      0.008146      0.020382
```

Strain 1 reversed is ε₁ = −1%.

```
point 1
DAV:  24    -0.364680971249E+03   -0.54027E-06   -0.69925E-06 12048   0.150E-02
   1 F= -.36468097E+03 E0= -.36468097E+03  d E =-.492944E-12  mag=     3.9998
  in kB      46.52294     4.31697     4.63070    -0.46117     5.04079    -0.10613
  largest force 273.1 meV/Å
point 2
DAV:  13    -0.364689431983E+03    0.11529E-05   -0.76118E-07  8912   0.122E-02
   1 F= -.36468943E+03 E0= -.36468943E+03  d E =-.224991E-44  mag=     4.0000
  in kB      33.80032     2.66424     7.35849     0.28309     2.08512     1.15277
  largest force 138.6 meV/Å
point 3
DAV:   8    -0.364690732514E+03    0.10095E-05   -0.24398E-06 10064   0.236E-02
   1 F= -.36469073E+03 E0= -.36469073E+03  d E =-.417402E-40  mag=     4.0000
  in kB      36.19900     2.15058     6.18415     0.24825     2.28492     1.16962
  largest force 32.4 meV/Å
point 4
DAV:   6    -0.364690818263E+03   -0.77496E-06   -0.88832E-06 14856   0.243E-02
   1 F= -.36469082E+03 E0= -.36469082E+03  d E =-.190083E-39  mag=     4.0000
  in kB      36.53638     2.50647     6.33094     0.13952     2.47119     1.06342
  largest force 7.0 meV/Å
point 5
DAV:  14    -0.364690824214E+03   -0.14348E-07   -0.13481E-07  7384   0.581E-03
   1 F= -.36469082E+03 E0= -.36469082E+03  d E =-.437029E-37  mag=     4.0000
  in kB      36.46382     2.51676     6.41240     0.15973     2.44263     1.07430
  largest force 5.2 meV/Å
point 6
DAV:  14    -0.364690822708E+03   -0.12216E-07   -0.11643E-07  6712   0.525E-03
   1 F= -.36469082E+03 E0= -.36469082E+03  d E =-.788570E-35  mag=     4.0000
  in kB      36.32596     2.44788     6.42233     0.18790     2.41225     1.09032
  largest force 5.6 meV/Å
point 7
DAV:  14    -0.364690827197E+03   -0.17448E-07   -0.12414E-07  6688   0.637E-03
   1 F= -.36469083E+03 E0= -.36469083E+03  d E =-.126169E-32  mag=     4.0000
  in kB      36.41296     2.46077     6.38866     0.16941     2.42580     1.08887
  largest force 2.9 meV/Å
point 8
DAV:  14    -0.364690827241E+03   -0.96043E-09   -0.22249E-08  6688   0.176E-03
   1 F= -.36469083E+03 E0= -.36469083E+03  d E =-.304136E-30  mag=     4.0000
  in kB      36.41780     2.46283     6.38720     0.16849     2.42652     1.08819
  largest force 2.7 meV/Å
```

The last point's cell, positions and forces are:

```
  volume of cell :      301.93
      direct lattice vectors                 reciprocal lattice vectors
     5.687338900 -0.001673900  0.002742800     0.175810618 -0.076628680 -0.008326007
     2.799994500  6.424784900 -0.006488500     0.000069087  0.155568333 -0.048313120
     1.508881600  2.564418500  8.259589900    -0.000058328  0.000147657  0.121036198

 POSITION                                       TOTAL-FORCE (eV/Angst)
 -----------------------------------------------------------------------------------
      8.35251      6.43411      0.28900        -0.000043     -0.000065      0.000400
      8.24623      7.22011      2.64704        -0.000041      0.000145     -0.000779
      2.73704      3.23765      3.56163         0.000129     -0.000163     -0.000086
      4.05651      5.05142      2.20260         0.000175     -0.000213      0.000197
      6.90338      4.84758      2.13952        -0.000200     -0.000804      0.000020
      5.39468      3.30794      3.70078        -0.000152      0.000072      0.000107
      2.68875      0.86245      2.69916         0.000133      0.000230     -0.000106
      2.62387      0.10199      0.21765         0.000123     -0.000029     -0.000013
      7.06908      3.88881      6.20589        -0.000074      0.000256      0.000018
      8.26746      5.72618      4.87796        -0.000178     -0.000266     -0.000183
      5.58746      5.61585      4.92703         0.000138     -0.000302     -0.000570
      4.02809      4.01182      6.36154        -0.000224     -0.000164     -0.000182
      7.95708      8.30665      6.36378        -0.000801      0.000218      0.000038
      4.46240      7.88484      4.81781         0.000524      0.000073     -0.000232
      4.09014      2.23339      0.78004        -0.000031      0.000180      0.000090
      6.87245      6.56517      7.77438        -0.000016     -0.000812     -0.000163
      4.21768      6.48372      7.56812         0.000234     -0.000391     -0.000662
      1.19756      2.42413      0.85464        -0.000122      0.000379      0.000454
      3.83767      2.47144      6.96805         0.001209      0.000138     -0.000027
      2.98007      1.65249      4.00380        -0.000137     -0.000266     -0.000245
      6.91501      6.75799      1.42892         0.000200      0.000480      0.000100
      1.19532      0.52818      1.49536        -0.000373      0.000126      0.000415
      6.89907      4.50399      4.16357        -0.000488     -0.000038     -0.000277
      4.10764      4.76425      4.19003        -0.000179      0.000079     -0.000902
      5.32893      3.63403      1.52405         0.001723      0.000281      0.000917
      5.70188      5.18429      6.97671        -0.000618      0.000244      0.000572
      8.22726      5.32343      7.00632         0.000113      0.000009     -0.000393
      2.78368      3.63617      1.44002        -0.002409     -0.000983      0.000819
      5.17594      1.41922      4.41846         0.000363      0.000583      0.000472
      4.43828      8.41847      6.75845         0.001022      0.001003      0.000201
 -----------------------------------------------------------------------------------
    total drift:                                0.001917     -0.006266      0.022210
```

Strain 2 is ε₂ = 1%.

```
point 1
DAV:  25    -0.364694010372E+03    0.10235E-05   -0.59838E-06 12080   0.212E-02
   1 F= -.36469401E+03 E0= -.36469401E+03  d E =-.153461E-55  mag=     4.0000
  in kB     -20.61932   -51.07664   -20.90068     0.64410    -0.39031     0.63237
  largest force 272.5 meV/Å
point 2
DAV:  11    -0.364704912823E+03    0.10673E-05   -0.15423E-06  9424   0.176E-02
   1 F= -.36470491E+03 E0= -.36470491E+03  d E =-.223553E-26  mag=     4.0000
  in kB     -18.41124   -37.57504   -17.62113     0.18349     1.02528     0.16439
  largest force 61.8 meV/Å
point 3
DAV:   7    -0.364705311852E+03    0.10872E-06   -0.35606E-06 11272   0.156E-02
   1 F= -.36470531E+03 E0= -.36470531E+03  d E =-.753422E-18  mag=     4.0000
  in kB     -17.85443   -39.25726   -18.66630     0.25565     0.91433     0.42098
  largest force 23.4 meV/Å
point 4
DAV:   6    -0.364705346324E+03   -0.10676E-05   -0.30945E-06 10152   0.186E-02
   1 F= -.36470535E+03 E0= -.36470535E+03  d E =-.358081E-16  mag=     4.0000
  in kB     -18.33956   -39.29046   -18.39897     0.22765     0.86912     0.34019
  largest force 7.8 meV/Å
point 5
DAV:  14    -0.364705348597E+03   -0.16065E-07   -0.11043E-07  7376   0.529E-03
   1 F= -.36470535E+03 E0= -.36470535E+03  d E =-.823615E-15  mag=     4.0000
  in kB     -18.25035   -39.09384   -18.27664     0.22379     0.87579     0.31323
  largest force 4.0 meV/Å
point 6
DAV:  14    -0.364705351718E+03    0.11656E-07   -0.13490E-07  6688   0.551E-03
   1 F= -.36470535E+03 E0= -.36470535E+03  d E =-.941813E-14  mag=     4.0000
  in kB     -18.18964   -39.08039   -18.35110     0.22690     0.89833     0.32819
  largest force 4.7 meV/Å
point 7
DAV:  14    -0.364705344767E+03   -0.21028E-08   -0.13185E-07  6688   0.572E-03
   1 F= -.36470534E+03 E0= -.36470534E+03  d E =-.828729E-13  mag=     4.0000
  in kB     -18.15396   -39.09618   -18.45473     0.22559     0.90517     0.34433
  largest force 4.4 meV/Å
point 8
DAV:  14    -0.364705351182E+03   -0.15243E-07   -0.10097E-07  6688   0.509E-03
   1 F= -.36470535E+03 E0= -.36470535E+03  d E =-.621083E-12  mag=     4.0000
  in kB     -18.20148   -39.12032   -18.39302     0.22788     0.89678     0.33837
  largest force 2.7 meV/Å
point 9
DAV:  14    -0.364705351215E+03   -0.47512E-08   -0.18848E-08  6688   0.186E-03
   1 F= -.36470535E+03 E0= -.36470535E+03  d E =-.448079E-11  mag=     4.0000
  in kB     -18.20752   -39.12207   -18.39013     0.22788     0.89569     0.33702
  largest force 2.7 meV/Å
```

The last point's cell, positions and forces are:

```
  volume of cell :      308.03
      direct lattice vectors                 reciprocal lattice vectors
     5.744786800 -0.001690600  0.002742800     0.174052512 -0.075869981 -0.008326006
     2.828277300  6.489032700 -0.006488500     0.000068395  0.154028054 -0.048313120
     1.524122800  2.590062700  8.259589900    -0.000057745  0.000146195  0.121036198

 POSITION                                       TOTAL-FORCE (eV/Angst)
 -----------------------------------------------------------------------------------
      8.43963      6.50085      0.29645         0.000085      0.000645     -0.000173
      8.32724      7.28812      2.64577         0.000018      0.000664     -0.000076
      2.76648      3.26556      3.56095         0.000170      0.000232      0.000000
      4.09871      5.09260      2.19571         0.000031      0.000280      0.000211
      6.97293      4.88709      2.13075         0.000059      0.000731      0.000538
      5.44585      3.33727      3.70461         0.000053      0.000421     -0.000225
      2.71954      0.87751      2.69544         0.000000     -0.000205      0.000163
      2.64699      0.10298      0.22430         0.000564     -0.000079     -0.000026
      7.14306      3.93041      6.21883         0.000215     -0.000128      0.000026
      8.34850      5.76988      4.86955         0.000116      0.000286      0.000308
      5.64145      5.65198      4.92090        -0.000034      0.000353      0.000544
      4.06547      4.06005      6.37539        -0.000212     -0.000312     -0.000085
      8.02675      8.40778      6.36498        -0.000943     -0.000497      0.000013
      4.51919      7.96653      4.81736         0.001276     -0.000323      0.000760
      4.13366      2.25989      0.78727         0.000112      0.000030     -0.000016
      6.94237      6.61641      7.76777         0.000096     -0.000239     -0.000266
      4.26643      6.54518      7.55674        -0.000027     -0.000145      0.000187
      1.20888      2.45132      0.86422        -0.000284     -0.000419     -0.000475
      3.87868      2.51670      6.96875         0.000478      0.000312      0.000031
      3.00772      1.67940      3.99750         0.000085      0.000220     -0.000012
      6.98722      6.82684      1.42906         0.000075      0.000017     -0.000459
      1.20552      0.53425      1.50017        -0.000369      0.001251      0.000518
      6.96507      4.54863      4.15795         0.000154     -0.000112     -0.000192
      4.14785      4.80850      4.18972         0.000031      0.000485     -0.000513
      5.38054      3.66763      1.52296        -0.000807     -0.001331     -0.000784
      5.76365      5.23419      6.97866         0.001342      0.000693      0.000513
      8.30560      5.37399      7.00730        -0.001378     -0.000610      0.000676
      2.81556      3.67034      1.43589         0.001279     -0.001560     -0.000919
      5.22360      1.43819      4.41518        -0.002396     -0.000366      0.001222
      4.48778      8.51270      6.76218         0.000209     -0.000295     -0.001490
 -----------------------------------------------------------------------------------
    total drift:                               -0.010916     -0.000895      0.016304
```

Strain 2 reversed is ε₂ = −1%.

```
point 1
DAV:  27    -0.364690555399E+03    0.15276E-06   -0.26299E-06 10360   0.248E-02
   1 F= -.36469056E+03 E0= -.36469056E+03  d E =-.808084E-72  mag=     4.0000
  in kB       4.88684    37.26236     4.76125    -0.63017     0.06059    -0.57429
  largest force 299.7 meV/Å
point 2
DAV:  10    -0.364702184112E+03    0.12934E-06   -0.42522E-06 11152   0.188E-02
   1 F= -.36470218E+03 E0= -.36470218E+03  d E =-.691479E-35  mag=     4.0000
  in kB       2.70204    23.60220     1.48228    -0.19596    -1.62256    -0.10077
  largest force 49.6 meV/Å
point 3
DAV:   7    -0.364702517474E+03   -0.78219E-06   -0.43532E-06 11632   0.159E-02
   1 F= -.36470252E+03 E0= -.36470252E+03  d E =-.957280E-33  mag=     4.0000
  in kB       2.31304    24.60049     2.89600    -0.31022    -1.23740    -0.40458
  largest force 27.8 meV/Å
point 4
DAV:   6    -0.364702566847E+03   -0.88692E-06   -0.25276E-06  9920   0.178E-02
   1 F= -.36470257E+03 E0= -.36470257E+03  d E =-.901519E-32  mag=     4.0000
  in kB       2.66254    24.69215     2.50305    -0.27841    -1.19044    -0.30160
  largest force 7.8 meV/Å
point 5
DAV:  14    -0.364702568145E+03   -0.10848E-07   -0.10312E-07  7352   0.510E-03
   1 F= -.36470257E+03 E0= -.36470257E+03  d E =-.250310E-30  mag=     4.0000
  in kB       2.61128    24.57718     2.36004    -0.26856    -1.20204    -0.27032
  largest force 5.5 meV/Å
point 6
DAV:  14    -0.364702570989E+03   -0.35849E-07   -0.99253E-08  6688   0.470E-03
   1 F= -.36470257E+03 E0= -.36470257E+03  d E =-.641971E-29  mag=     4.0000
  in kB       2.57474    24.56159     2.44825    -0.27038    -1.21838    -0.28629
  largest force 4.3 meV/Å
point 7
DAV:  14    -0.364702563757E+03   -0.10528E-07   -0.10370E-07  6688   0.509E-03
   1 F= -.36470256E+03 E0= -.36470256E+03  d E =-.228350E-27  mag=     4.0000
  in kB       2.53000    24.55339     2.62405    -0.29103    -1.22591    -0.31816
  largest force 7.0 meV/Å
point 8
DAV:  14    -0.364702571247E+03   -0.88767E-08   -0.85250E-08  6688   0.469E-03
   1 F= -.36470257E+03 E0= -.36470257E+03  d E =-.111749E-25  mag=     4.0000
  in kB       2.56583    24.56777     2.50213    -0.27738    -1.22121    -0.30096
  largest force 1.7 meV/Å
point 9
DAV:  14    -0.364702571313E+03   -0.56752E-09   -0.16462E-08  6688   0.167E-03
   1 F= -.36470257E+03 E0= -.36470257E+03  d E =-.340876E-23  mag=     4.0000
  in kB       2.57117    24.57183     2.50138    -0.27694    -1.22044    -0.29972
  largest force 1.3 meV/Å
```

The last point's cell, positions and forces are:

```
  volume of cell :      301.93
      direct lattice vectors                 reciprocal lattice vectors
     5.744786800 -0.001657200  0.002742800     0.174052510 -0.077402707 -0.008326006
     2.828277300  6.360537100 -0.006488500     0.000068397  0.157139729 -0.048313119
     1.524122800  2.538774300  8.259589900    -0.000057745  0.000149148  0.121036198

 POSITION                                       TOTAL-FORCE (eV/Angst)
 -----------------------------------------------------------------------------------
      8.44073      6.37136      0.28999         0.000131     -0.000064      0.000501
      8.32528      7.14478      2.64099        -0.000312     -0.000234     -0.000024
      2.77431      3.20832      3.56606        -0.000060     -0.000435      0.000127
      4.09541      5.00300      2.20944         0.000011      0.000073     -0.000229
      6.97374      4.79095      2.14079         0.000110     -0.000197     -0.000256
      5.44489      3.27903      3.69603        -0.000201     -0.000210      0.000318
      2.72064      0.84358      2.69399        -0.000052      0.000088      0.000019
      2.64565      0.10890      0.22081        -0.000433      0.000228      0.000122
      7.14399      3.85341      6.20208        -0.000084     -0.000036     -0.000039
      8.34825      5.66732      4.87899        -0.000040      0.000048     -0.000278
      5.64928      5.56410      4.92585         0.000065      0.000011     -0.000308
      4.06142      3.97995      6.36028         0.000177     -0.000257      0.000069
      8.04004      8.23042      6.36461         0.000639      0.000158      0.000220
      4.50475      7.80653      4.80951        -0.000692      0.000164      0.000101
      4.13423      2.21243      0.77599         0.000085      0.000329      0.000342
      6.93669      6.51061      7.77388        -0.000074      0.000123     -0.000059
      4.26402      6.41104      7.56989         0.000197      0.000157     -0.000258
      1.20649      2.41144      0.85473         0.000069      0.000451      0.000402
      3.87851      2.43473      6.97161        -0.000366      0.000106     -0.000080
      3.00940      1.62013      4.00825         0.000227     -0.000070     -0.000073
      6.98741      6.68676      1.42318         0.000097      0.000494      0.000377
      1.20455      0.52608      1.49698         0.000682     -0.000857     -0.000397
      6.96876      4.45456      4.15983        -0.000081      0.000131     -0.000020
      4.15031      4.71631      4.20426        -0.000050      0.000266     -0.000027
      5.37833      3.60283      1.52567         0.000184     -0.000755     -0.000202
      5.76282      5.13317      6.97379        -0.000008      0.000542      0.000418
      8.30516      5.27641      7.00677         0.000702      0.000715      0.000110
      2.81632      3.59949      1.44245        -0.001166     -0.000531     -0.000377
      5.22472      1.39763      4.41761         0.001131     -0.000165     -0.000115
      4.48582      8.32752      6.75798        -0.000886     -0.000274     -0.000382
 -----------------------------------------------------------------------------------
    total drift:                               -0.004158     -0.012305      0.019936
```

Strain 3 is ε₃ = 1%.

```
point 1
DAV:  32    -0.364681752324E+03    0.98794E-06   -0.65911E-07  8944   0.124E-02
   1 F= -.36468175E+03 E0= -.36468175E+03  d E =-.220715E-13  mag=     4.0000
  in kB     -21.01404   -20.80804   -62.43421     0.19346    -6.77229     1.14391
  largest force 440.5 meV/Å
point 2
DAV:  11    -0.364694742013E+03    0.12514E-05   -0.18551E-06  9184   0.168E-02
   1 F= -.36469474E+03 E0= -.36469474E+03  d E =-.891914E-73  mag=     4.0000
  in kB     -22.87693   -17.51798   -44.28816     0.42896    -5.56915     1.82612
  largest force 106.0 meV/Å
point 3
DAV:   8    -0.364696062711E+03    0.26687E-06   -0.24868E-06 10056   0.226E-02
   1 F= -.36469606E+03 E0= -.36469606E+03  d E =-.416923E-71  mag=     4.0000
  in kB     -21.43862   -18.42372   -47.73357     0.63640    -5.43865     1.95889
  largest force 36.9 meV/Å
point 4
DAV:   7    -0.364696116226E+03   -0.31917E-06   -0.13006E-06  7688   0.138E-02
   1 F= -.36469612E+03 E0= -.36469612E+03  d E =-.144959E-71  mag=     4.0000
  in kB     -21.93963   -18.30901   -47.81840     0.57461    -5.56115     1.83246
  largest force 13.3 meV/Å
point 5
DAV:  14    -0.364696126385E+03   -0.18859E-07   -0.15322E-07  6808   0.580E-03
   1 F= -.36469613E+03 E0= -.36469613E+03  d E =-.807349E-71  mag=     4.0000
  in kB     -21.84646   -18.32718   -47.68490     0.58055    -5.52588     1.85912
  largest force 4.2 meV/Å
point 6
DAV:  14    -0.364696126063E+03   -0.11889E-07   -0.15201E-07  6688   0.612E-03
   1 F= -.36469613E+03 E0= -.36469613E+03  d E =-.478077E-70  mag=     4.0000
  in kB     -21.80476   -18.32959   -47.64831     0.58599    -5.50220     1.87525
  largest force 4.3 meV/Å
point 7
DAV:  14    -0.364696126333E+03    0.16415E-07   -0.84786E-08  6688   0.448E-03
   1 F= -.36469613E+03 E0= -.36469613E+03  d E =-.272103E-18  mag=     4.0000
  in kB     -21.82167   -18.34461   -47.69234     0.59009    -5.51291     1.88105
  largest force 3.5 meV/Å
point 8
DAV:  14    -0.364696126088E+03    0.10383E-07   -0.11434E-07  6688   0.549E-03
   1 F= -.36469613E+03 E0= -.36469613E+03  d E =-.374051E-18  mag=     4.0000
  in kB     -21.86318   -18.36549   -47.78984     0.59469    -5.52431     1.87889
  largest force 5.4 meV/Å
point 9
DAV:  14    -0.364696125559E+03   -0.19696E-07   -0.12040E-07  6688   0.572E-03
   1 F= -.36469613E+03 E0= -.36469613E+03  d E =-.669280E-18  mag=     4.0000
  in kB     -21.86994   -18.34800   -47.77801     0.58461    -5.54081     1.86733
  largest force 2.7 meV/Å
point 10
DAV:  14    -0.364696125666E+03    0.82218E-09   -0.17915E-08  6688   0.199E-03
   1 F= -.36469613E+03 E0= -.36469613E+03  d E =-.161582E-17  mag=     4.0000
  in kB     -21.87144   -18.34870   -47.77671     0.58456    -5.54151     1.86613
  largest force 3.2 meV/Å
```

The last point's cell, positions and forces are:

```
  volume of cell :      308.03
      direct lattice vectors                 reciprocal lattice vectors
     5.744786800 -0.001673900  0.002770200     0.174052511 -0.076628680 -0.008243570
     2.828277300  6.424784900 -0.006553400     0.000068396  0.155568333 -0.047834772
     1.524122800  2.564418500  8.342185800    -0.000057744  0.000147657  0.119837819

 POSITION                                       TOTAL-FORCE (eV/Angst)
 -----------------------------------------------------------------------------------
      8.43827      6.43384      0.29701         0.000172      0.000296     -0.000862
      8.32958      7.21913      2.66789         0.000143     -0.003084      0.001010
      2.76781      3.23891      3.58719        -0.000023     -0.000166     -0.001212
      4.09852      5.04683      2.22140        -0.000178     -0.000003     -0.000260
      6.97242      4.84004      2.15778        -0.000365     -0.000987     -0.000436
      5.44593      3.31017      3.72828        -0.000383      0.000913     -0.001234
      2.71455      0.86080      2.72574         0.000442      0.000555      0.000450
      2.65283      0.10024      0.22218        -0.000916      0.000565     -0.001822
      7.14338      3.89198      6.28431         0.000007      0.000215      0.000469
      8.35014      5.71325      4.92163         0.000168     -0.000486      0.000032
      5.64155      5.59562      4.98352        -0.000133     -0.000764      0.001606
      4.06368      4.01926      6.44861        -0.000133      0.001422      0.001524
      8.02041      8.31207      6.41344         0.000503      0.001113     -0.000483
      4.52499      7.89728      4.87159         0.000734      0.000730      0.000471
      4.13306      2.23760      0.78531        -0.000033     -0.000204     -0.001168
      6.94066      6.56161      7.85607        -0.000261     -0.000348      0.000302
      4.26450      6.47867      7.64709         0.000097      0.000271     -0.000110
      1.20838      2.43066      0.86011         0.000017      0.000975     -0.000062
      3.88023      2.47780      7.04830         0.000763     -0.000224      0.001374
      3.00689      1.65410      4.03430        -0.000950     -0.000508     -0.000681
      6.98815      6.75855      1.44259        -0.000132      0.000507     -0.000654
      1.20560      0.52815      1.50807         0.000169      0.000203      0.000234
      6.96542      4.50414      4.19970         0.000035     -0.000543      0.000130
      4.15002      4.76685      4.22650        -0.000052     -0.000586      0.000287
      5.38028      3.63468      1.53399        -0.000095     -0.000110      0.000327
      5.76298      5.18416      7.05240         0.000822      0.000689     -0.001458
      8.30566      5.32545      7.08281        -0.000002     -0.000331     -0.000494
      2.81500      3.63585      1.45104         0.000625     -0.000076      0.001349
      5.22578      1.41877      4.45186        -0.000769     -0.001388      0.000728
      4.48524      8.42129      6.83521        -0.000273      0.001352      0.000643
 -----------------------------------------------------------------------------------
    total drift:                               -0.007092     -0.000921      0.006506
```

Strain 3 reversed is ε₃ = −1%.

```
point 1
DAV:  29    -0.364677765581E+03   -0.14536E-05   -0.11683E-06  9336   0.150E-02
   1 F= -.36467777E+03 E0= -.36467777E+03  d E =-.435202E-49  mag=     4.0000
  in kB       5.19678     4.82390    50.67340    -0.19664     7.14373    -1.13659
  largest force 491.1 meV/Å
point 2
DAV:  10    -0.364691830497E+03    0.14680E-05   -0.87844E-06 14208   0.296E-02
   1 F= -.36469183E+03 E0= -.36469183E+03  d E =-.168628E-52  mag=     4.0000
  in kB       7.06257     1.47457    29.89838    -0.32747     5.39802    -1.55560
  largest force 97.5 meV/Å
point 3
DAV:   9    -0.364693411844E+03    0.54084E-06   -0.57533E-06 11584   0.165E-02
   1 F= -.36469341E+03 E0= -.36469341E+03  d E =-.130280E-47  mag=     4.0000
  in kB       6.21614     2.81700    33.53417    -0.73057     5.57509    -2.11574
  largest force 38.0 meV/Å
point 4
DAV:   7    -0.364693508993E+03   -0.11678E-07   -0.16564E-06  8176   0.130E-02
   1 F= -.36469351E+03 E0= -.36469351E+03  d E =-.101922E-46  mag=     4.0000
  in kB       6.41859     2.55613    33.83955    -0.58328     5.65059    -1.87376
  largest force 14.0 meV/Å
point 5
DAV:  14    -0.364693514315E+03   -0.12471E-07   -0.16776E-07  6984   0.607E-03
   1 F= -.36469351E+03 E0= -.36469351E+03  d E =-.174549E-44  mag=     4.0000
  in kB       6.33807     2.56304    33.67180    -0.59726     5.59580    -1.89597
  largest force 7.2 meV/Å
point 6
DAV:  14    -0.364693513939E+03   -0.14028E-07   -0.14500E-07  6688   0.576E-03
   1 F= -.36469351E+03 E0= -.36469351E+03  d E =-.440845E-42  mag=     4.0000
  in kB       6.32908     2.56192    33.61939    -0.60331     5.60991    -1.91827
  largest force 4.6 meV/Å
point 7
DAV:  14    -0.364693513167E+03   -0.14217E-07   -0.82749E-08  6688   0.457E-03
   1 F= -.36469351E+03 E0= -.36469351E+03  d E =-.180361E-39  mag=     4.0000
  in kB       6.36623     2.57308    33.65376    -0.61112     5.61619    -1.92107
  largest force 3.8 meV/Å
point 8
DAV:  14    -0.364693515154E+03   -0.12522E-07   -0.11411E-07  6688   0.506E-03
   1 F= -.36469352E+03 E0= -.36469352E+03  d E =-.130526E-36  mag=     4.0000
  in kB       6.37781     2.57993    33.71397    -0.60131     5.62551    -1.91358
  largest force 4.6 meV/Å
point 9
DAV:  14    -0.364693441291E+03   -0.35652E-08   -0.13647E-07  6688   0.540E-03
   1 F= -.36469344E+03 E0= -.36469344E+03  d E =-.450846E-33  mag=     4.0000
  in kB       6.41045     2.59040    34.00699    -0.56636     5.62467    -1.85108
  largest force 16.9 meV/Å
point 10
DAV:  14    -0.364693514654E+03   -0.16284E-07   -0.12758E-07  6688   0.520E-03
   1 F= -.36469351E+03 E0= -.36469351E+03  d E =-.190267E-29  mag=     4.0000
  in kB       6.36753     2.58123    33.72475    -0.60032     5.61279    -1.90426
  largest force 1.7 meV/Å
point 11
DAV:  14    -0.364693514717E+03    0.21682E-08   -0.18280E-08  6688   0.199E-03
   1 F= -.36469351E+03 E0= -.36469351E+03  d E =-.108568E-19  mag=     4.0000
  in kB       6.36141     2.57723    33.71785    -0.59938     5.61254    -1.90414
  largest force 1.8 meV/Å
```

The last point's cell, positions and forces are:

```
  volume of cell :      301.93
      direct lattice vectors                 reciprocal lattice vectors
     5.744786800 -0.001673900  0.002715400     0.174052511 -0.076628680 -0.008410107
     2.828277300  6.424784900 -0.006423600     0.000068396  0.155568333 -0.048801131
     1.524122800  2.564418500  8.176994000    -0.000057745  0.000147656  0.122258786

 POSITION                                       TOTAL-FORCE (eV/Angst)
 -----------------------------------------------------------------------------------
      8.44279      6.43798      0.28988         0.000137      0.000439     -0.000425
      8.32253      7.21424      2.61843        -0.000041      0.000921     -0.000459
      2.77291      3.23582      3.54019        -0.000047      0.000443      0.000776
      4.09584      5.04935      2.18242         0.000210     -0.000609      0.000026
      6.97402      4.83888      2.11130        -0.000218      0.000118      0.000066
      5.44504      3.30608      3.67330         0.000099     -0.000350      0.000308
      2.72613      0.86067      2.66387         0.000067      0.000013     -0.000318
      2.63939      0.10955      0.22340         0.000212     -0.000377      0.000346
      7.14428      3.89153      6.13870         0.000140     -0.000395      0.000047
      8.34600      5.72537      4.82458         0.000008     -0.000061      0.000109
      5.64844      5.61978      4.86300        -0.000118      0.000671     -0.000112
      4.06334      4.02068      6.28945        -0.000078     -0.000278     -0.000777
      8.04609      8.32527      6.31735        -0.000688     -0.000367      0.000304
      4.49944      7.87512      4.75465         0.000359     -0.001185      0.000040
      4.13447      2.23402      0.77874         0.000251     -0.000095      0.000172
      6.93802      6.56522      7.68586         0.000034      0.000126     -0.000484
      4.26612      6.47808      7.47875        -0.000004     -0.000444     -0.000254
      1.20730      2.43142      0.85980        -0.000167     -0.000667      0.000409
      3.87707      2.47367      6.89181         0.000289     -0.000102     -0.000277
      3.01030      1.64632      3.97165         0.000802      0.000193     -0.000143
      6.98647      6.75500      1.40894        -0.000117     -0.000114     -0.000058
      1.20471      0.53173      1.48974        -0.000185      0.000391     -0.000277
      6.96780      4.50122      4.11596        -0.000003      0.000019     -0.000209
      4.14821      4.75894      4.16559        -0.000299     -0.000164     -0.000609
      5.37849      3.63554      1.51425        -0.001278     -0.001166      0.000049
      5.76360      5.18253      6.90084         0.000909      0.001092      0.000888
      8.30490      5.32518      6.93277        -0.001586     -0.000286     -0.000032
      2.81683      3.63415      1.42680         0.001814      0.000027     -0.000114
      5.22259      1.41603      4.38121        -0.000642      0.001009      0.000485
      4.48876      8.41841      6.68540         0.000140      0.001199      0.000524
 -----------------------------------------------------------------------------------
    total drift:                               -0.003718      0.003386      0.022372
```

Strain 4 is ε₄ = 1.5%.

```
point 1
DAV:  33    -0.364701207509E+03    0.34003E-06   -0.29775E-07  8096   0.914E-03
   1 F= -.36470121E+03 E0= -.36470121E+03  d E =-.876895E-39  mag=     4.0000
  in kB     -15.08363    -8.27768   -18.53293     1.17234   -23.06709     0.12849
  largest force 332.0 meV/Å
point 2
DAV:  10    -0.364712792096E+03   -0.97738E-06   -0.21335E-06 10040   0.188E-02
   1 F= -.36471279E+03 E0= -.36471279E+03  d E =-.577109E-34  mag=     4.0000
  in kB     -11.15271    -6.05824   -16.32093     0.80245   -13.72946     1.00309
  largest force 41.4 meV/Å
point 3
DAV:   7    -0.364713149398E+03   -0.40051E-06   -0.26823E-06 10624   0.155E-02
   1 F= -.36471315E+03 E0= -.36471315E+03  d E =-.490989E-32  mag=     4.0000
  in kB     -11.76342    -6.58030   -16.58633     0.87120   -14.74378     1.03805
  largest force 19.2 meV/Å
point 4
DAV:  14    -0.364713187673E+03   -0.26921E-08   -0.59633E-08  6760   0.344E-03
   1 F= -.36471319E+03 E0= -.36471319E+03  d E =-.748938E-29  mag=     4.0000
  in kB     -11.81959    -6.69000   -16.66189     0.88906   -14.77689     0.99456
  largest force 7.4 meV/Å
point 5
DAV:  14    -0.364713192554E+03   -0.16138E-07   -0.16496E-07  6688   0.618E-03
   1 F= -.36471319E+03 E0= -.36471319E+03  d E =-.781823E-27  mag=     4.0000
  in kB     -11.78786    -6.62181   -16.60349     0.87776   -14.68728     1.00904
  largest force 4.1 meV/Å
point 6
DAV:  14    -0.364713188623E+03   -0.98371E-08   -0.10267E-07  6688   0.501E-03
   1 F= -.36471319E+03 E0= -.36471319E+03  d E =-.680429E-25  mag=     4.0000
  in kB     -11.74239    -6.59440   -16.63751     0.86275   -14.64170     1.00911
  largest force 7.0 meV/Å
point 7
DAV:  14    -0.364713190857E+03   -0.19994E-07   -0.88302E-08  6688   0.443E-03
   1 F= -.36471319E+03 E0= -.36471319E+03  d E =-.649736E-23  mag=     4.0000
  in kB     -11.75476    -6.60776   -16.63468     0.86871   -14.65794     1.01530
  largest force 2.7 meV/Å
point 8
DAV:  14    -0.364713190869E+03   -0.35070E-08   -0.18218E-08  6688   0.198E-03
   1 F= -.36471319E+03 E0= -.36471319E+03  d E =-.814862E-21  mag=     4.0000
  in kB     -11.75464    -6.60749   -16.63281     0.86874   -14.65921     1.01518
  largest force 2.1 meV/Å
```

The last point's cell, positions and forces are:

```
  volume of cell :      304.96
      direct lattice vectors                 reciprocal lattice vectors
     5.744786800 -0.001653300  0.002730200     0.174052511 -0.076570543 -0.007751727
     2.828277300  6.424736200  0.041697400     0.000068395  0.155939455 -0.049482666
     1.524122800  2.626365400  8.278823000    -0.000057744 -0.000760158  0.121041900

 POSITION                                       TOTAL-FORCE (eV/Angst)
 -----------------------------------------------------------------------------------
      8.43785      6.44533      0.34378        -0.000659      0.001113     -0.001056
      8.32793      7.23330      2.70047        -0.000260     -0.000125     -0.000049
      2.77098      3.25735      3.58908        -0.000530     -0.000462     -0.000561
      4.09679      5.05850      2.23375         0.000219      0.000213     -0.000045
      6.97327      4.85133      2.16792        -0.000719      0.000018     -0.000296
      5.44613      3.33281      3.72833        -0.000163      0.000368     -0.000829
      2.71503      0.88091      2.70695        -0.000059     -0.001282      0.000044
      2.64965      0.10309      0.22655        -0.000116      0.001729     -0.000048
      7.14319      3.94904      6.24690        -0.000307     -0.001012      0.000129
      8.34932      5.74834      4.90943        -0.000467      0.000328      0.000472
      5.64647      5.63972      4.95018        -0.000670     -0.000435      0.001402
      4.06188      4.07812      6.39972        -0.000024     -0.001165     -0.000571
      8.03258      8.38023      6.42063         0.001200     -0.000573      0.001502
      4.51438      7.91519      4.88836         0.000766     -0.000099     -0.000194
      4.13215      2.24955      0.80175        -0.000338     -0.000768     -0.001087
      6.93919      6.62424      7.80804        -0.000146     -0.000070      0.000259
      4.26567      6.53814      7.60587        -0.000087      0.000352      0.000277
      1.20780      2.44453      0.87933        -0.000156     -0.000221     -0.001063
      3.88028      2.52854      6.99366        -0.000811      0.000438      0.000474
      3.00769      1.66548      4.01898        -0.000916      0.000087     -0.000085
      6.98706      6.77131      1.48239         0.000113     -0.000012      0.000310
      1.20447      0.54203      1.50212         0.001079     -0.000164      0.000011
      6.96775      4.52601      4.19188         0.000045     -0.000316     -0.000257
      4.15008      4.78499      4.23201         0.000315     -0.000528     -0.000297
      5.37934      3.64758      1.54881         0.001556      0.001044     -0.000651
      5.76257      5.24371      7.01219         0.000110      0.001167      0.000319
      8.30573      5.38269      7.04304         0.000214      0.001451      0.001562
      2.81576      3.64687      1.46535        -0.000200     -0.000787     -0.000781
      5.22599      1.43866      4.42896         0.001299     -0.001230      0.000054
      4.48497      8.47789      6.82957        -0.000291      0.000941      0.001053
 -----------------------------------------------------------------------------------
    total drift:                                0.005854      0.004324      0.025084
```

Strain 4 reversed is ε₄ = −1.5%.

```
point 1
DAV:  24    -0.364701185552E+03   -0.66169E-06   -0.70848E-06 12112   0.149E-02
   1 F= -.36470119E+03 E0= -.36470119E+03  d E =-.218611E-53  mag=     3.9998
  in kB      -1.30628    -7.98697     1.91217    -1.06769    22.81760    -0.03491
  largest force 349.9 meV/Å
point 2
DAV:  12    -0.364713096746E+03    0.56899E-06   -0.94771E-07  9304   0.155E-02
   1 F= -.36471310E+03 E0= -.36471310E+03  d E =-.239187E-41  mag=     4.0000
  in kB      -5.22184   -10.03349    -0.08247    -0.69239    13.28768    -1.01273
  largest force 39.3 meV/Å
point 3
DAV:   7    -0.364713426474E+03   -0.17321E-06   -0.27959E-06 10720   0.158E-02
   1 F= -.36471343E+03 E0= -.36471343E+03  d E =-.549961E-40  mag=     4.0000
  in kB      -4.72346    -9.87945    -0.05215    -0.92975    14.04195    -1.04577
  largest force 15.0 meV/Å
point 4
DAV:   6    -0.364713456086E+03   -0.96805E-06   -0.24937E-06  9752   0.159E-02
   1 F= -.36471346E+03 E0= -.36471346E+03  d E =-.979346E-39  mag=     4.0000
  in kB      -4.69366    -9.80714     0.03587    -0.90767    14.15802    -0.98509
  largest force 6.2 meV/Å
point 5
DAV:  14    -0.364713459370E+03   -0.11234E-07   -0.13293E-07  7272   0.568E-03
   1 F= -.36471346E+03 E0= -.36471346E+03  d E =-.160979E-35  mag=     4.0000
  in kB      -4.73257    -9.80782     0.03237    -0.90193    14.10036    -0.99687
  largest force 3.3 meV/Å
point 6
DAV:  14    -0.364713458593E+03   -0.31359E-08   -0.92490E-08  6688   0.477E-03
   1 F= -.36471346E+03 E0= -.36471346E+03  d E =-.549520E-32  mag=     4.0000
  in kB      -4.74519    -9.84674     0.01660    -0.88148    14.05519    -1.00482
  largest force 3.6 meV/Å
point 7
DAV:  14    -0.364713460700E+03   -0.89349E-08   -0.95605E-08  6688   0.504E-03
   1 F= -.36471346E+03 E0= -.36471346E+03  d E =-.490286E-28  mag=     4.0000
  in kB      -4.73632    -9.83910     0.02802    -0.88891    14.06423    -1.00895
  largest force 2.4 meV/Å
point 8
DAV:  14    -0.364713460700E+03    0.93860E-09   -0.15308E-08  6688   0.181E-03
   1 F= -.36471346E+03 E0= -.36471346E+03  d E =-.160190E-23  mag=     4.0000
  in kB      -4.73339    -9.83628     0.02816    -0.88917    14.06504    -1.00960
  largest force 2.3 meV/Å
```

The last point's cell, positions and forces are:

```
  volume of cell :      304.96
      direct lattice vectors                 reciprocal lattice vectors
     5.744786800 -0.001694500  0.002755400     0.174052511 -0.076695439 -0.008901222
     2.828277300  6.424833600 -0.054674400     0.000068397  0.155214714 -0.047149009
     1.524122800  2.502471600  8.240356800    -0.000057746  0.001055488  0.121044113

 POSITION                                       TOTAL-FORCE (eV/Angst)
 -----------------------------------------------------------------------------------
      8.44266      6.42647      0.24212         0.000450     -0.001633      0.000473
      8.32475      7.19941      2.58554        -0.001067      0.002037     -0.000407
      2.76969      3.21731      3.53855         0.000426     -0.000040     -0.000188
      4.09768      5.03770      2.17131         0.000574     -0.000510      0.000460
      6.97323      4.82737      2.10326         0.000138     -0.000630      0.000180
      5.44455      3.28371      3.67320         0.000107     -0.000060      0.000673
      2.72531      0.84109      2.68157         0.000292      0.000147      0.000257
      2.64299      0.10704      0.21797        -0.000060     -0.000986      0.000017
      7.14391      3.83461      6.17426        -0.000325      0.001166      0.000371
      8.34707      5.69080      4.83883         0.000221     -0.000643     -0.000811
      5.64403      5.57701      4.89794         0.000045      0.000096     -0.002124
      4.06502      3.96184      6.33609         0.000293      0.001045      0.000155
      8.03379      8.25703      6.30852        -0.001508      0.000454     -0.001267
      4.51007      7.85644      4.73824        -0.000750      0.000061      0.000200
      4.13554      2.22206      0.76231        -0.000069      0.000650      0.000348
      6.93960      6.50250      7.73449         0.000046     -0.000899     -0.000560
      4.26486      6.41833      7.52018        -0.000168     -0.000907     -0.000665
      1.20779      2.41768      0.83993         0.000183      0.000337      0.000490
      3.87689      2.42312      6.94570         0.000553     -0.000657      0.000051
      3.00952      1.63459      3.98622         0.000067     -0.000743     -0.000014
      6.98761      6.74183      1.36915        -0.000339      0.000345      0.001067
      1.20578      0.51772      1.49452        -0.000022      0.000007      0.000026
      6.96553      4.47836      4.12649        -0.000212     -0.000278      0.000963
      4.14834      4.74109      4.16258        -0.000240     -0.000704      0.000178
      5.37949      3.62253      1.50036        -0.000173      0.000880      0.000741
      5.76399      5.12329      6.94095        -0.000616     -0.000345      0.000522
      8.30483      5.26809      6.97115         0.001516      0.000184     -0.000134
      2.81615      3.62320      1.41330        -0.001011      0.000629     -0.000637
      5.22267      1.39615      4.40368         0.000088      0.000953      0.000318
      4.48854      8.36168      6.69014         0.001559      0.000047     -0.000682
 -----------------------------------------------------------------------------------
    total drift:                               -0.014838     -0.000587      0.026141
```

Strain 5 is ε₅ = 1.5%.

```
point 1
DAV:  24    -0.364698110715E+03   -0.59872E-06   -0.70176E-06 11656   0.141E-02
   1 F= -.36469811E+03 E0= -.36469811E+03  d E =-.294569E-62  mag=     3.9997
  in kB      -7.90322    -7.59146    -6.79734    -7.12833     0.25327   -24.98016
  largest force 366.4 meV/Å
point 2
DAV:  10    -0.364710498583E+03    0.14857E-05   -0.14304E-06  9704   0.178E-02
   1 F= -.36471050E+03 E0= -.36471050E+03  d E =-.993468E-35  mag=     4.0000
  in kB      -9.84817    -7.93215    -5.71190    -2.40528     0.97863   -15.55221
  largest force 35.0 meV/Å
point 3
DAV:   7    -0.364710715729E+03   -0.63366E-07   -0.28446E-06 10592   0.138E-02
   1 F= -.36471072E+03 E0= -.36471072E+03  d E =-.304042E-31  mag=     4.0000
  in kB      -9.74780    -7.61448    -5.18785    -2.70674     1.01724   -16.16346
  largest force 15.7 meV/Å
point 4
DAV:   5    -0.364710740555E+03    0.11212E-06   -0.72741E-06 13752   0.170E-02
   1 F= -.36471074E+03 E0= -.36471074E+03  d E =-.144416E-30  mag=     4.0000
  in kB      -9.69595    -7.65400    -5.40593    -2.72532     0.96879   -16.18079
  largest force 7.3 meV/Å
point 5
DAV:  14    -0.364710740999E+03   -0.30501E-07   -0.14771E-07  7384   0.556E-03
   1 F= -.36471074E+03 E0= -.36471074E+03  d E =-.328465E-28  mag=     4.0000
  in kB      -9.72877    -7.66171    -5.38891    -2.72767     0.99796   -16.17118
  largest force 7.4 meV/Å
point 6
DAV:  14    -0.364710740777E+03   -0.94151E-08   -0.80613E-08  6688   0.443E-03
   1 F= -.36471074E+03 E0= -.36471074E+03  d E =-.609929E-26  mag=     4.0000
  in kB      -9.69879    -7.64865    -5.37424    -2.70077     1.00587   -16.13925
  largest force 2.6 meV/Å
point 7
DAV:  14    -0.364710740806E+03   -0.12296E-08   -0.18896E-08  6688   0.211E-03
   1 F= -.36471074E+03 E0= -.36471074E+03  d E =-.726776E-24  mag=     4.0000
  in kB      -9.69948    -7.64986    -5.37456    -2.69932     1.00615   -16.13786
  largest force 2.9 meV/Å
```

The last point's cell, positions and forces are:

```
  volume of cell :      304.96
      direct lattice vectors                 reciprocal lattice vectors
     5.744807400 -0.001673900  0.045828700     0.174124750 -0.076628679 -0.009631941
     2.828228600  6.424784900  0.014723600     0.000430768  0.155568333 -0.048316351
     1.586069700  2.564418500  8.271020800    -0.000965570  0.000147656  0.121043440

 POSITION                                       TOTAL-FORCE (eV/Angst)
 -----------------------------------------------------------------------------------
      8.45745      6.43821      0.36118        -0.000009     -0.000579      0.000363
      8.32492      7.21357      2.70050         0.000026      0.000663      0.001454
      2.79373      3.23503      3.58406         0.000202      0.000038      0.000820
      4.10758      5.04842      2.23555         0.000074      0.000302      0.000992
      6.98236      4.83844      2.18532         0.000911      0.000206      0.000940
      5.47069      3.30797      3.74144        -0.000317     -0.000319      0.000629
      2.72919      0.86044      2.71744         0.000571      0.000763     -0.000879
      2.65445      0.10640      0.23865        -0.000221      0.000060      0.000209
      7.19999      3.89204      6.26496        -0.000638      0.000099     -0.000662
      8.38550      5.71925      4.93542         0.000098     -0.000024      0.000006
      5.68615      5.60851      4.96544         0.000530      0.000346     -0.000222
      4.12184      4.02166      6.39846         0.000199     -0.000908     -0.000758
      8.09064      8.31900      6.41881        -0.001484     -0.001125      0.000141
      4.53412      7.88242      4.85438        -0.000417     -0.000000     -0.002850
      4.14211      2.23581      0.81224         0.000305      0.000131     -0.000240
      6.99721      6.56434      7.82384         0.000964     -0.000607     -0.000166
      4.32134      6.48096      7.59608         0.000450     -0.000083      0.000145
      1.21744      2.43128      0.86885        -0.000458     -0.000079     -0.000325
      3.93612      2.47718      6.99888        -0.001212      0.000192     -0.000153
      3.03070      1.64794      4.02517        -0.001402      0.000389      0.000775
      6.99341      6.75497      1.47467        -0.000091     -0.000055     -0.000010
      1.21555      0.53103      1.51097        -0.000014     -0.000362     -0.000212
      7.00355      4.49790      4.20933         0.000215      0.000061     -0.000154
      4.18812      4.76540      4.23177         0.000140     -0.000469     -0.000231
      5.38784      3.63363      1.56392        -0.001518     -0.001163     -0.001008
      5.82031      5.18633      7.02079        -0.001159      0.001042      0.000688
      8.36163      5.32548      7.06760         0.001848      0.001245      0.001021
      2.82454      3.63644      1.46152         0.000587      0.000499     -0.001076
      5.24874      1.41690      4.45238         0.000469      0.000027      0.000328
      4.54242      8.42082      6.79674         0.001351     -0.000288      0.000437
 -----------------------------------------------------------------------------------
    total drift:                               -0.001011     -0.016569      0.022823
```

Strain 5 reversed is ε₅ = −1.5%.

```
point 1
DAV:  34    -0.364697697939E+03   -0.81060E-06   -0.96984E-07  7992   0.148E-02
   1 F= -.36469770E+03 E0= -.36469770E+03  d E =-.160296E-38  mag=     4.0000
  in kB      -8.07084    -9.00961    -9.76596     7.17761     0.01386    25.03401
  largest force 344.4 meV/Å
point 2
DAV:   9    -0.364710045297E+03   -0.72127E-06   -0.83266E-06 13896   0.218E-02
   1 F= -.36471005E+03 E0= -.36471005E+03  d E =-.117966E-30  mag=     4.0000
  in kB      -6.43264    -8.30287   -10.66015     2.42543    -1.03036    15.56211
  largest force 50.2 meV/Å
point 3
DAV:   7    -0.364710296490E+03    0.20533E-07   -0.26829E-06 10712   0.133E-02
   1 F= -.36471030E+03 E0= -.36471030E+03  d E =-.201847E-30  mag=     4.0000
  in kB      -6.68978    -8.66822   -11.22403     2.67676    -1.09890    16.20773
  largest force 16.7 meV/Å
point 4
DAV:   5    -0.364710328532E+03   -0.55163E-06   -0.91402E-06 15136   0.189E-02
   1 F= -.36471033E+03 E0= -.36471033E+03  d E =-.829624E-30  mag=     4.0000
  in kB      -6.81318    -8.66288   -11.06010     2.71146    -1.03901    16.20610
  largest force 5.1 meV/Å
point 5
DAV:  14    -0.364710328812E+03   -0.58426E-08   -0.99998E-08  7016   0.485E-03
   1 F= -.36471033E+03 E0= -.36471033E+03  d E =-.937063E-29  mag=     4.0000
  in kB      -6.72966    -8.62968   -11.03807     2.70605    -1.05655    16.18535
  largest force 4.9 meV/Å
point 6
DAV:  14    -0.364710329351E+03   -0.81782E-08   -0.86875E-08  6688   0.448E-03
   1 F= -.36471033E+03 E0= -.36471033E+03  d E =-.875895E-28  mag=     4.0000
  in kB      -6.72742    -8.62469   -11.03847     2.69300    -1.05649    16.15483
  largest force 3.5 meV/Å
point 7
DAV:  14    -0.364710329918E+03   -0.17746E-07   -0.87587E-08  6688   0.442E-03
   1 F= -.36471033E+03 E0= -.36471033E+03  d E =-.722960E-27  mag=     4.0000
  in kB      -6.76211    -8.64380   -11.02877     2.68537    -1.05411    16.15872
  largest force 5.0 meV/Å
point 8
DAV:  14    -0.364710329940E+03   -0.84910E-08   -0.91274E-08  6688   0.459E-03
   1 F= -.36471033E+03 E0= -.36471033E+03  d E =-.680019E-26  mag=     4.0000
  in kB      -6.74843    -8.64073   -11.02773     2.70300    -1.04602    16.17351
  largest force 4.2 meV/Å
point 9
DAV:  14    -0.364710330030E+03   -0.74651E-08   -0.82085E-08  6688   0.420E-03
   1 F= -.36471033E+03 E0= -.36471033E+03  d E =-.669481E-25  mag=     4.0000
  in kB      -6.75063    -8.62586   -11.01496     2.69460    -1.04937    16.16743
  largest force 4.1 meV/Å
point 10
DAV:  14    -0.364710330006E+03   -0.46421E-08   -0.18450E-08  6688   0.203E-03
   1 F= -.36471033E+03 E0= -.36471033E+03  d E =-.787102E-24  mag=     4.0000
  in kB      -6.75231    -8.62750   -11.01618     2.69359    -1.04904    16.16661
  largest force 2.2 meV/Å
```

The last point's cell, positions and forces are:

```
  volume of cell :      304.96
      direct lattice vectors                 reciprocal lattice vectors
     5.744766200 -0.001673900 -0.040343100     0.173999854 -0.076628682 -0.007021007
     2.828326000  6.424784900 -0.027700600    -0.000293969  0.155568333 -0.048315324
     1.462175900  2.564418500  8.248159000     0.000850075  0.000147657  0.121042573

 POSITION                                       TOTAL-FORCE (eV/Angst)
 -----------------------------------------------------------------------------------
      8.42275      6.43392      0.22518        -0.000205     -0.000460     -0.000412
      8.32777      7.21863      2.58610         0.000259      0.000113     -0.000179
      2.74707      3.23898      3.54245        -0.000081     -0.000208     -0.000073
      4.08676      5.04746      2.16904         0.000141      0.000060      0.000011
      6.96386      4.84053      2.08519        -0.000041     -0.000303     -0.000031
      5.42032      3.30796      3.65959         0.000180      0.000184      0.000185
      2.71087      0.85997      2.67220        -0.000112      0.000029     -0.000636
      2.63822      0.10417      0.20644        -0.000009      0.000057      0.000261
      7.08734      3.89173      6.15622        -0.000093     -0.000071     -0.000199
      8.31107      5.72010      4.81277        -0.000127     -0.000281      0.000396
      5.60414      5.60811      4.88196         0.000105     -0.000314     -0.000037
      4.00491      4.01871      6.33762        -0.000392     -0.000123     -0.000342
      7.97541      8.31854      6.31070         0.000106      0.000057      0.000342
      4.49122      7.88994      4.77320        -0.000246      0.000188     -0.000303
      4.12543      2.23566      0.75162        -0.000150     -0.000278      0.000299
      6.88143      6.56272      7.71838         0.000236      0.000640     -0.000054
      4.20925      6.47629      7.52972         0.000003      0.000360      0.000145
      1.19822      2.43053      0.85053         0.000106      0.000034      0.000003
      3.82102      2.47509      6.94116         0.001238     -0.000051     -0.000315
      2.98665      1.65197      3.98010         0.000590     -0.000110      0.000125
      6.98125      6.75846      1.37744        -0.000445     -0.000054     -0.000282
      1.19444      0.52840      1.48613         0.001652      0.000256      0.000906
      6.92966      4.50761      4.10778        -0.000498     -0.000111     -0.000586
      4.11059      4.75922      4.16270        -0.000528     -0.000650     -0.000191
      5.37091      3.63645      1.48472        -0.000161     -0.000400      0.001787
      5.70632      5.18102      6.93204         0.000582      0.000323     -0.000290
      8.24871      5.32554      6.94667        -0.001840      0.001025     -0.000577
      2.80738      3.63335      1.41641        -0.000847     -0.000170     -0.000410
      5.20020      1.41749      4.38047         0.000652     -0.000178     -0.000606
      4.43103      8.41922      6.72367        -0.000073      0.000438      0.001063
 -----------------------------------------------------------------------------------
    total drift:                               -0.007728      0.013400      0.017550
```

Strain 6 is ε₆ = 1.5%.

```
point 1
DAV:  32    -0.364701155799E+03    0.57866E-06   -0.64803E-07  8696   0.116E-02
   1 F= -.36470116E+03 E0= -.36470116E+03  d E =-.103132E-26  mag=     4.0000
  in kB      -6.92862    -6.81979    -7.84759   -23.03415     1.31178    -7.15672
  largest force 301.2 meV/Å
point 2
DAV:  10    -0.364715126484E+03    0.27458E-06   -0.35190E-06 10952   0.200E-02
   1 F= -.36471513E+03 E0= -.36471513E+03  d E =-.275857E-27  mag=     4.0000
  in kB      -8.58784    -7.66137    -7.55622   -12.02488     0.74124    -2.38871
  largest force 35.3 meV/Å
point 3
DAV:   7    -0.364715438601E+03    0.62252E-06   -0.25494E-06 10504   0.136E-02
   1 F= -.36471544E+03 E0= -.36471544E+03  d E =-.116371E-26  mag=     4.0000
  in kB      -8.47837    -7.63898    -7.10301   -12.97443     0.73106    -2.66430
  largest force 16.7 meV/Å
point 4
DAV:   5    -0.364715465138E+03    0.11330E-06   -0.73200E-06 14272   0.191E-02
   1 F= -.36471547E+03 E0= -.36471547E+03  d E =-.402188E-26  mag=     4.0000
  in kB      -8.44003    -7.69408    -7.29683   -13.06664     0.77213    -2.69210
  largest force 5.8 meV/Å
point 5
DAV:  14    -0.364715463531E+03   -0.16167E-07   -0.15916E-07  7048   0.591E-03
   1 F= -.36471546E+03 E0= -.36471546E+03  d E =-.434609E-25  mag=     4.0000
  in kB      -8.47682    -7.66246    -7.24757   -13.02680     0.75916    -2.68309
  largest force 4.6 meV/Å
point 6
DAV:  14    -0.364715461335E+03   -0.22701E-08   -0.11465E-07  6688   0.527E-03
   1 F= -.36471546E+03 E0= -.36471546E+03  d E =-.396994E-24  mag=     4.0000
  in kB      -8.47295    -7.65439    -7.24240   -12.96885     0.75560    -2.67269
  largest force 4.8 meV/Å
point 7
DAV:  14    -0.364715464345E+03   -0.12049E-07   -0.11254E-07  6688   0.522E-03
   1 F= -.36471546E+03 E0= -.36471546E+03  d E =-.409039E-23  mag=     4.0000
  in kB      -8.45870    -7.65257    -7.24150   -12.99309     0.76147    -2.67502
  largest force 3.8 meV/Å
point 8
DAV:  14    -0.364715444055E+03   -0.20926E-07   -0.13519E-07  6688   0.551E-03
   1 F= -.36471544E+03 E0= -.36471544E+03  d E =-.593088E-22  mag=     4.0000
  in kB      -8.39728    -7.68129    -7.29889   -13.12804     0.79874    -2.70590
  largest force 11.8 meV/Å
point 9
DAV:  14    -0.364715464869E+03   -0.50495E-08   -0.97017E-08  6688   0.486E-03
   1 F= -.36471546E+03 E0= -.36471546E+03  d E =-.536630E-21  mag=     4.0000
  in kB      -8.44867    -7.66149    -7.26438   -13.03528     0.77315    -2.68289
  largest force 2.1 meV/Å
point 10
DAV:  14    -0.364715464889E+03   -0.21682E-08   -0.18938E-08  6688   0.197E-03
   1 F= -.36471546E+03 E0= -.36471546E+03  d E =-.112493E-19  mag=     4.0000
  in kB      -8.44983    -7.66054    -7.26444   -13.03225     0.77254    -2.68183
  largest force 1.4 meV/Å
```

The last point's cell, positions and forces are:

```
  volume of cell :      304.96
      direct lattice vectors                 reciprocal lattice vectors
     5.744774200  0.041412000  0.002742800     0.174637051 -0.077938459 -0.008326005
     2.876463200  6.445997000 -0.006488500    -0.001098429  0.155576571 -0.048313119
     1.543355900  2.575849400  8.259589900    -0.000058855  0.000148098  0.121036198

 POSITION                                       TOTAL-FORCE (eV/Angst)
 -----------------------------------------------------------------------------------
      8.49936      6.50136      0.29384         0.000226      0.000525      0.000323
      8.37840      7.27840      2.64189        -0.000006      0.000205     -0.000031
      2.79301      3.25994      3.56376        -0.000392     -0.000587     -0.000178
      4.12159      5.07801      2.20491        -0.000074      0.000093      0.000116
      6.99454      4.89377      2.13380        -0.000152      0.000366      0.000497
      5.47215      3.34524      3.70171         0.000284     -0.000013      0.000421
      2.72789      0.88337      2.69469         0.000292      0.000184      0.000203
      2.65524      0.12374      0.22298         0.000390      0.000304     -0.000062
      7.18420      3.94869      6.21022         0.000283     -0.000103     -0.000037
      8.37944      5.78173      4.87362         0.000027      0.000222      0.000234
      5.67488      5.64829      4.92328         0.000399      0.000063     -0.000114
      4.10242      4.04759      6.36794         0.000387      0.000186      0.000033
      8.10995      8.36466      6.36884        -0.000222     -0.000313     -0.000468
      4.57376      7.93095      4.81194         0.000022      0.000360     -0.000819
      4.15881      2.26833      0.78078         0.000301     -0.000002      0.000384
      6.97171      6.61733      7.77014         0.000046      0.000009     -0.000149
      4.30112      6.51294      7.56445        -0.000278     -0.000516      0.000236
      1.23413      2.44034      0.85901         0.000313     -0.000167      0.000453
      3.90678      2.50310      6.97031        -0.000177      0.000270      0.000135
      3.02222      1.67221      4.00233        -0.000108     -0.000056     -0.000295
      7.04224      6.81115      1.42418        -0.000339     -0.000201      0.000120
      1.21255      0.53817      1.49992        -0.000919      0.000734      0.000059
      6.99716      4.55257      4.15456        -0.000077     -0.000150     -0.000099
      4.18254      4.79000      4.20044        -0.000089     -0.000575      0.000237
      5.40196      3.67358      1.52346        -0.000223     -0.000544     -0.000896
      5.80038      5.22937      6.97700         0.000208     -0.000412     -0.000031
      8.34291      5.38801      7.00674        -0.001297      0.000190     -0.000303
      2.83833      3.65932      1.43948        -0.000531     -0.000964     -0.000513
      5.23751      1.45116      4.41712         0.000611      0.000309      0.000194
      4.55846      8.45860      6.75893         0.001095      0.000583      0.000349
 -----------------------------------------------------------------------------------
    total drift:                                0.000793      0.003771      0.021171
```

Strain 6 reversed is ε₆ = −1.5%.

```
point 1
DAV:  33    -0.364701358749E+03   -0.11096E-05   -0.79357E-07  8496   0.111E-02
   1 F= -.36470136E+03 E0= -.36470136E+03  d E =-.830910E-45  mag=     4.0000
  in kB      -8.40745    -8.75656    -8.41895    22.98198    -0.95018     7.17637
  largest force 291.3 meV/Å
point 2
DAV:  10    -0.364715265359E+03    0.51662E-06   -0.25241E-06 10256   0.182E-02
   1 F= -.36471527E+03 E0= -.36471527E+03  d E =-.378564E-42  mag=     4.0000
  in kB      -7.66821    -8.25728    -8.71187    11.97217    -0.71380     2.40288
  largest force 53.4 meV/Å
point 3
DAV:   7    -0.364715614911E+03    0.89662E-07   -0.38335E-06 11736   0.140E-02
   1 F= -.36471561E+03 E0= -.36471561E+03  d E =-.235283E-39  mag=     4.0000
  in kB      -7.89372    -8.43464    -9.16386    12.94003    -1.00144     2.72393
  largest force 19.8 meV/Å
point 4
DAV:   5    -0.364715634031E+03   -0.10238E-05   -0.51624E-06 12616   0.169E-02
   1 F= -.36471563E+03 E0= -.36471563E+03  d E =-.706993E-38  mag=     4.0000
  in kB      -8.08250    -8.47850    -9.06426    13.00394    -1.00312     2.74508
  largest force 6.4 meV/Å
point 5
DAV:  14    -0.364715635819E+03   -0.35870E-08   -0.10747E-07  6848   0.487E-03
   1 F= -.36471564E+03 E0= -.36471564E+03  d E =-.179201E-33  mag=     4.0000
  in kB      -7.94538    -8.44334    -9.05397    12.98674    -0.98699     2.74145
  largest force 4.0 meV/Å
point 6
DAV:  14    -0.364715639673E+03   -0.14144E-07   -0.87882E-08  6688   0.449E-03
   1 F= -.36471564E+03 E0= -.36471564E+03  d E =-.706400E-29  mag=     4.0000
  in kB      -7.92729    -8.43408    -9.05486    12.93351    -0.97182     2.72486
  largest force 2.9 meV/Å
point 7
DAV:  14    -0.364715639691E+03   -0.94587E-09   -0.17302E-08  6688   0.191E-03
   1 F= -.36471564E+03 E0= -.36471564E+03  d E =-.301947E-24  mag=     4.0000
  in kB      -7.92855    -8.43669    -9.05758    12.93141    -0.97080     2.72347
  largest force 2.6 meV/Å
```

The last point's cell, positions and forces are:

```
  volume of cell :      304.96
      direct lattice vectors                 reciprocal lattice vectors
     5.744799400 -0.044759800  0.002742800     0.173487553 -0.075327523 -0.008326007
     2.780091400  6.403572800 -0.006488500     0.001235228  0.155577598 -0.048313120
     1.504889700  2.552987600  8.259589900    -0.000056640  0.000147232  0.121036198

 POSITION                                       TOTAL-FORCE (eV/Angst)
 -----------------------------------------------------------------------------------
      8.38092      6.37006      0.29229        -0.000198      0.000224     -0.000087
      8.27406      7.15436      2.64433        -0.000432      0.001227      0.000324
      2.74810      3.21451      3.56353        -0.000090     -0.000775     -0.000343
      4.07297      5.01759      2.20047         0.000228      0.000729      0.000273
      6.95203      4.78488      2.13738        -0.000122      0.000487      0.000480
      5.41893      3.27076      3.69953        -0.000129     -0.000595      0.000620
      2.71231      0.83811      2.69444         0.000328      0.000317      0.000640
      2.63710      0.08662      0.22141        -0.000650     -0.000029     -0.000159
      7.10281      3.83534      6.21055         0.000606     -0.000317      0.000347
      8.31705      5.65733      4.87486        -0.000325     -0.000214      0.000169
      5.61533      5.56840      4.92427         0.000341      0.000013     -0.000039
      4.02451      3.99310      6.36708         0.001076     -0.001601     -0.000740
      7.95549      8.27258      6.36047         0.001834     -0.001575     -0.000188
      4.45087      7.84136      4.81495        -0.000313      0.001151     -0.000216
      4.10893      2.20332      0.78279        -0.000004     -0.000056      0.000040
      6.90785      6.50917      7.77298        -0.000824      0.000236      0.000057
      4.22959      6.44391      7.56209        -0.000664      0.000932      0.000430
      1.18158      2.42137      0.86013         0.000078     -0.000315      0.000578
      3.84996      2.44969      6.96892        -0.000657      0.001035      0.000798
      2.99502      1.62800      4.00295        -0.000541     -0.000107     -0.000881
      6.93225      6.70227      1.42747         0.000120      0.000415      0.000407
      1.19755      0.52088      1.49716         0.000698     -0.000063     -0.000581
      6.93618      4.45328      4.16252        -0.000222      0.000816     -0.000332
      4.11592      4.73441      4.19494        -0.000079     -0.000692     -0.000246
      5.35705      3.59616      1.52573        -0.000176     -0.000400     -0.001640
      5.72648      5.13837      6.97590         0.000867     -0.000363      0.000079
      8.26766      5.26267      7.00777         0.000599      0.000423     -0.000994
      2.79374      3.61049      1.43891         0.000139     -0.000935      0.000187
      5.21096      1.38335      4.41557         0.000857      0.000350     -0.000091
      4.41498      8.38133      6.76092        -0.002341     -0.000318      0.001106
 -----------------------------------------------------------------------------------
    total drift:                               -0.004590     -0.005151      0.019475
```

### From the stresses to their changes

With a finite basis, VASP's normal stresses carry an offset, which its energies don't, and which falls as one over the volume. It can be read from any strain that changes the volume, provided that both its cells settled and stayed in the same state. Between the two signs, Simpson's rule gives the work per volume as (σ₊ + 4σ₀ + σ₋)·ε/3, and the excess of that over the rise in energy per volume, divided by the change in relative volume, is the offset.

| strain | work (MPa) | rise in energy (MPa) | change in relative volume | offset (GPa) |
| --- | --- | --- | --- | --- |
| 1 | 15.59 | -1.96 | 0.020 | 0.878 |
| 2 | 15.97 | -1.46 | 0.020 | 0.871 |
| 3 | 15.86 | -1.37 | 0.020 | 0.862 |

Their median, 0.871 GPa, times the unstrained volume over the cell's own, is taken off every normal stress from here on. The values span 0.016 GPa. That leaves the unstrained cell with a stress of -0.041 -0.038 -0.033 0.003 -0.002 -0.001 GPa.

Strain 1. Less the offset, the relaxed stress is 4.136 0.970 1.325 0.232 0.087 0.013 GPa, and the opposite strain's -4.522 -1.126 -1.519 -0.243 -0.109 -0.017. Half their difference is 4.329 1.048 1.422 0.237 0.098 0.015 GPa. From the first points, with the atoms clamped, it is 5.298 1.259 1.297 0.476 -0.016 -0.048 GPa. The atoms relaxed away from where the strain put them. Taking half the difference between the two signs, the root mean square and the largest shift of each element are, in mÅ: O 7.3 and 12.4; P 4.4 and 5.5; Cr 3.9 and 4.0; Ga 6.3 and 7.3; Ru 4.4 and 5.4.

Strain 2. Less the offset, the relaxed stress is 0.958 3.049 0.976 -0.090 -0.034 -0.023 GPa, and the opposite strain's -1.137 -3.337 -1.130 0.122 0.030 0.028. Half their difference is 1.048 3.193 1.053 -0.106 -0.032 -0.025 GPa. From the first points, with the atoms clamped, it is 1.284 4.426 1.292 0.023 -0.060 -0.064 GPa. The atoms relaxed away from where the strain put them. Taking half the difference between the two signs, the root mean square and the largest shift of each element are, in mÅ: O 7.8 and 13.4; P 15.3 and 16.3; Cr 3.1 and 3.8; Ga 5.7 and 7.5; Ru 5.4 and 8.7.

Strain 3. Less the offset, the relaxed stress is 1.324 0.972 3.915 0.554 -0.187 -0.058 GPa, and the opposite strain's -1.516 -1.138 -4.252 -0.561 0.190 0.060. Half their difference is 1.420 1.055 4.083 0.558 -0.189 -0.059 GPa. From the first points, with the atoms clamped, it is 1.319 1.290 5.664 0.696 -0.114 -0.020 GPa. The atoms relaxed away from where the strain put them. Taking half the difference between the two signs, the root mean square and the largest shift of each element are, in mÅ: O 11.0 and 21.3; P 9.3 and 9.7; Cr 4.9 and 6.1; Ga 8.7 and 12.2; Ru 6.3 and 9.1.

Strain 4. Less the offset, the relaxed stress is 0.304 -0.211 0.792 1.466 -0.102 -0.087 GPa, and the opposite strain's -0.398 0.112 -0.874 -1.407 0.101 0.089. Half their difference is 0.351 -0.161 0.833 1.436 -0.101 -0.088 GPa. From the first points, with the atoms clamped, it is 0.689 0.015 1.022 2.294 -0.008 -0.112 GPa. The atoms relaxed away from where the strain put them. Taking half the difference between the two signs, the root mean square and the largest shift of each element are, in mÅ: O 10.3 and 17.4; P 11.4 and 15.1; Cr 5.2 and 7.2; Ga 8.6 and 9.6; Ru 7.9 and 12.1.

Strain 5. Less the offset, the relaxed stress is 0.099 -0.106 -0.334 -0.101 1.614 0.270 GPa, and the opposite strain's -0.196 -0.009 0.230 0.105 -1.617 -0.269. Half their difference is 0.147 -0.049 -0.282 -0.103 1.615 0.270 GPa. From the first points, with the atoms clamped, it is -0.008 -0.071 -0.148 -0.012 2.501 0.715 GPa. The atoms relaxed away from where the strain put them. Taking half the difference between the two signs, the root mean square and the largest shift of each element are, in mÅ: O 9.7 and 22.0; P 7.0 and 8.2; Cr 5.1 and 6.2; Ga 8.2 and 8.6; Ru 5.7 and 9.4.

Strain 6. Less the offset, the relaxed stress is -0.026 -0.105 -0.145 -0.077 0.268 1.303 GPa, and the opposite strain's -0.079 -0.028 0.034 0.097 -0.272 -1.293. Half their difference is 0.026 -0.039 -0.090 -0.087 0.270 1.298 GPa. From the first points, with the atoms clamped, it is -0.074 -0.097 -0.029 -0.113 0.717 2.301 GPa. The atoms relaxed away from where the strain put them. Taking half the difference between the two signs, the root mean square and the largest shift of each element are, in mÅ: O 11.5 and 21.0; P 7.2 and 10.1; Cr 4.5 and 5.0; Ga 5.4 and 5.8; Ru 6.0 and 10.0.

### Checks

The energies give a second estimate of each strain's stiffness, ε·Cε/|ε|², which owes nothing to the stresses. It can be much noisier, since the number of plane waves changes in steps with the cell, and so is only a check against gross errors. The sag is the work done on a cell, by the trapezoid rule, less its rise in energy, as a mean over the two signs. It is near zero if the response is linear, and large if the atoms or electrons fell into another state.

| strain | stiffness from the stresses (GPa) | from the energies (GPa) | mean sag (meV/atom) | largest shift of an atom (mÅ) | largest stress that the fit misses (GPa) |
| --- | --- | --- | --- | --- | --- |
| 1 | 432.9 | 435.2 | -0.007 | 12.8 | 0.002 |
| 2 | 319.3 | 316.8 | 0.008 | 16.7 | 0.001 |
| 3 | 408.3 | 412.8 | -0.014 | 21.5 | 0.002 |
| 4 | 95.7 | 97.1 | -0.009 | 17.5 | 0.001 |
| 5 | 107.7 | 110.1 | -0.017 | 22.0 | 0.001 |
| 6 | 86.5 | 86.7 | -0.001 | 21.4 | 0.001 |

To test the k-mesh, strain 1's relaxed cells were calculated again on a 5×5×3 mesh, without relaxing further. Less the offset, the stress came out, in GPa, as:

```
strain 1          4.1383 0.9680 1.3223 0.2323 0.0867 0.0133
strain 1 reversed -4.5198 -1.1305 -1.5208 -0.2435 -0.1089 -0.0178
```

Divided by the strain's smallest component, 1%, the change in half their difference moves a constant by at most 0.09 GPa.

To test the strain's size, strain 6 was repeated at half of it.

For ε₆ = 0.75%, the points were:

```
point 1
DAV:  27    -0.364725734164E+03    0.68610E-06   -0.27143E-06 10296   0.194E-02
   1 F= -.36472573E+03 E0= -.36472573E+03  d E =-.291034E-32  mag=     4.0000
  in kB      -7.90546    -7.87085    -8.31805   -11.47779     0.59132    -3.53949
  largest force 148.4 meV/Å
point 2
DAV:  10    -0.364729174472E+03    0.45975E-06   -0.16288E-06  9520   0.148E-02
   1 F= -.36472917E+03 E0= -.36472917E+03  d E =-.573344E-30  mag=     4.0000
  in kB      -8.48171    -8.08843    -8.00346    -5.99329     0.34578    -1.19970
  largest force 24.2 meV/Å
point 3
DAV:   6    -0.364729237330E+03   -0.76902E-06   -0.69997E-06 14000   0.202E-02
   1 F= -.36472924E+03 E0= -.36472924E+03  d E =-.190304E-28  mag=     4.0000
  in kB      -8.45405    -8.07630    -7.81176    -6.51065     0.34357    -1.32950
  largest force 10.4 meV/Å
point 4
DAV:   5    -0.364729243967E+03    0.91396E-06   -0.31007E-06  9424   0.155E-02
   1 F= -.36472924E+03 E0= -.36472924E+03  d E =-.184712E-27  mag=     4.0000
  in kB      -8.40146    -8.09586    -7.90092    -6.54282     0.37984    -1.35055
  largest force 7.6 meV/Å
point 5
DAV:  14    -0.364729235632E+03    0.60245E-08   -0.11898E-07  7320   0.546E-03
   1 F= -.36472924E+03 E0= -.36472924E+03  d E =-.332379E-25  mag=     4.0000
  in kB      -8.39973    -8.12398    -7.96970    -6.54112     0.40065    -1.34556
  largest force 7.8 meV/Å
point 6
DAV:  14    -0.364729243453E+03   -0.13664E-07   -0.13335E-07  6688   0.563E-03
   1 F= -.36472924E+03 E0= -.36472924E+03  d E =-.346776E-23  mag=     4.0000
  in kB      -8.41302    -8.08751    -7.90441    -6.50327     0.38010    -1.33475
  largest force 5.0 meV/Å
point 7
DAV:  14    -0.364729238099E+03   -0.14334E-07   -0.14212E-07  6688   0.582E-03
   1 F= -.36472924E+03 E0= -.36472924E+03  d E =-.696838E-22  mag=     4.0000
  in kB      -8.41307    -8.04077    -7.81111    -6.43130     0.37307    -1.30871
  largest force 5.5 meV/Å
point 8
DAV:  14    -0.364729243426E+03   -0.12922E-07   -0.12739E-07  6688   0.541E-03
   1 F= -.36472924E+03 E0= -.36472924E+03  d E =-.378982E-21  mag=     4.0000
  in kB      -8.41353    -8.06805    -7.86450    -6.46841     0.37934    -1.32717
  largest force 4.2 meV/Å
point 9
DAV:  14    -0.364729234729E+03   -0.87093E-08   -0.89515E-08  6688   0.483E-03
   1 F= -.36472923E+03 E0= -.36472923E+03  d E =-.247233E-20  mag=     4.0000
  in kB      -8.39814    -8.09336    -7.93396    -6.54896     0.39305    -1.34581
  largest force 10.1 meV/Å
point 10
DAV:  14    -0.364729244130E+03   -0.23647E-08   -0.94786E-08  6684   0.490E-03
   1 F= -.36472924E+03 E0= -.36472924E+03  d E =-.142340E-19  mag=     4.0000
  in kB      -8.41185    -8.07636    -7.88658    -6.49620     0.38294    -1.33215
  largest force 2.2 meV/Å
point 11
DAV:  14    -0.364729244175E+03   -0.12224E-08   -0.16872E-08  6688   0.173E-03
   1 F= -.36472924E+03 E0= -.36472924E+03  d E =-.170868E-18  mag=     4.0000
  in kB      -8.41393    -8.07782    -7.88653    -6.49452     0.38257    -1.33179
  largest force 2.2 meV/Å
```

For ε₆ = −0.75%, the points were:

```
point 1
DAV:  30    -0.364725816134E+03    0.33207E-07   -0.12292E-06  9176   0.162E-02
   1 F= -.36472582E+03 E0= -.36472582E+03  d E =-.127312E-30  mag=     4.0000
  in kB      -8.50725    -8.70042    -8.45583    11.50690    -0.53401     3.61241
  largest force 148.1 meV/Å
point 2
DAV:  10    -0.364729247654E+03    0.51749E-06   -0.14165E-06  8936   0.144E-02
   1 F= -.36472925E+03 E0= -.36472925E+03  d E =-.818659E-28  mag=     4.0000
  in kB      -8.02757    -8.36468    -8.55398     5.98483    -0.39497     1.20464
  largest force 28.6 meV/Å
point 3
DAV:   7    -0.364729328006E+03    0.38235E-06   -0.12528E-06  8288   0.138E-02
   1 F= -.36472933E+03 E0= -.36472933E+03  d E =-.922364E-27  mag=     4.0000
  in kB      -8.14219    -8.49184    -8.85373     6.50647    -0.48220     1.37018
  largest force 11.5 meV/Å
point 4
DAV:   5    -0.364729335246E+03   -0.89945E-07   -0.29859E-06  9776   0.169E-02
   1 F= -.36472934E+03 E0= -.36472934E+03  d E =-.215583E-26  mag=     4.0000
  in kB      -8.17771    -8.46832    -8.74437     6.50624    -0.49437     1.38970
  largest force 5.2 meV/Å
point 5
DAV:  14    -0.364729326516E+03   -0.59496E-07   -0.16113E-07  6928   0.543E-03
   1 F= -.36472933E+03 E0= -.36472933E+03  d E =-.519539E-25  mag=     4.0000
  in kB      -8.15803    -8.45358    -8.69680     6.51025    -0.50175     1.38335
  largest force 4.4 meV/Å
point 6
DAV:  14    -0.364729332636E+03    0.15527E-07   -0.12619E-07  6688   0.554E-03
   1 F= -.36472933E+03 E0= -.36472933E+03  d E =-.106080E-23  mag=     4.0000
  in kB      -8.15550    -8.46088    -8.73058     6.49825    -0.49824     1.37371
  largest force 6.4 meV/Å
point 7
DAV:  14    -0.364729322636E+03   -0.73778E-08   -0.86442E-08  6688   0.452E-03
   1 F= -.36472932E+03 E0= -.36472932E+03  d E =-.232610E-22  mag=     4.0000
  in kB      -8.17460    -8.52417    -8.89023     6.43963    -0.50165     1.35506
  largest force 9.4 meV/Å
point 8
DAV:  14    -0.364729333640E+03   -0.72469E-08   -0.96780E-08  6688   0.486E-03
   1 F= -.36472933E+03 E0= -.36472933E+03  d E =-.146879E-21  mag=     4.0000
  in kB      -8.16993    -8.48083    -8.77671     6.47828    -0.50366     1.36891
  largest force 1.8 meV/Å
point 9
DAV:  14    -0.364729333621E+03   -0.21537E-08   -0.19222E-08  6688   0.213E-03
   1 F= -.36472933E+03 E0= -.36472933E+03  d E =-.355346E-21  mag=     4.0000
  in kB      -8.17318    -8.48274    -8.77535     6.47988    -0.50359     1.36911
  largest force 2.1 meV/Å
```

Less the offset, the relaxed stress is -0.030 -0.064 -0.083 -0.038 0.133 0.649 GPa, and the opposite strain's -0.054 -0.023 0.006 0.050 -0.137 -0.648. Half their difference is 0.012 -0.020 -0.044 -0.044 0.135 0.649 GPa. Doubled, that is 0.024 -0.040 -0.089 -0.089 0.270 1.297 GPa, against the whole strain's 0.026 -0.039 -0.090 -0.087 0.270 1.298. The difference has a part of 0.0010 GPa that is common to the three normal stresses, and at most 0.0017 GPa besides. The first is read as noise in the pressure, which any strain would have, and over a normal strain of 1% it is 0.10 GPa in a constant. The second holds noise as well as any curvature, and over the whole strain's smallest component, 1.5%, it is 0.12 GPa.

### The tensor

A least-squares fit of a tensor with the crystal's symmetry to all these stresses has 15 to spare. It leaves at most 0.22 GPa unexplained in a constant, and a standard deviation of 0.11 GPa. With the atoms relaxed it is, in GPa:

```
   432.9    104.8    142.1     23.5      9.8      1.7
   104.8    319.3    105.4    -10.7     -3.2     -2.6
   142.1    105.4    408.3     55.6    -18.8     -6.0
    23.5    -10.7     55.6     95.7     -6.8     -5.8
     9.8     -3.2    -18.8     -6.8    107.7     18.0
     1.7     -2.6     -6.0     -5.8     18.0     86.5
```

With the atoms clamped it is:

```
   529.8    127.2    130.8     46.4     -0.9     -4.9
   127.2    442.6    129.1      1.4     -5.1     -6.4
   130.8    129.1    566.4     68.6    -10.4     -1.9
    46.4      1.4     68.6    152.9     -0.7     -7.5
    -0.9     -5.1    -10.4     -0.7    166.7     47.7
    -4.9     -6.4     -1.9     -7.5     47.7    153.4
```

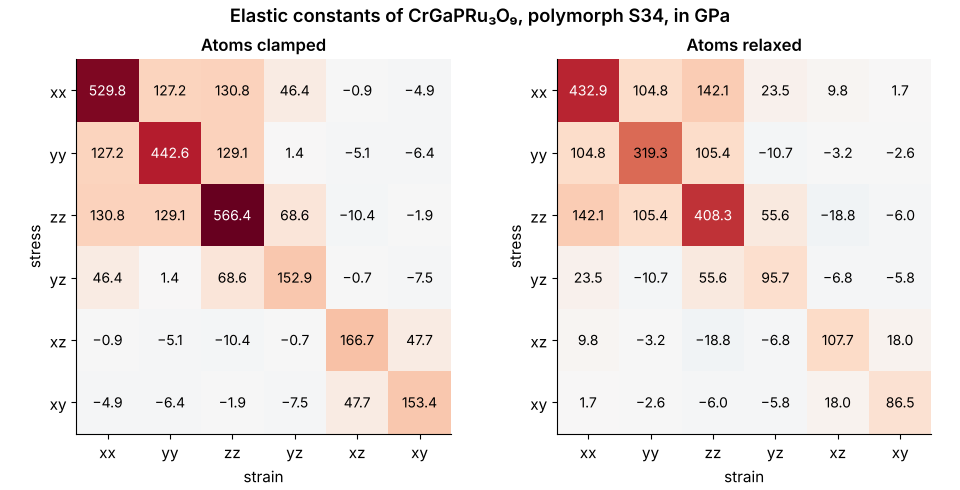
The elastic constants of polymorph S34 in GPa, with the atoms carried along by the strain (left) and after they relax (right). The atoms' own relaxation lowers the six diagonal constants by 18 to 44%.

The error bar of a constant is taken as the root of the summed squares of the fit's scatter, the change with the mesh and the change with the size of the strain, which is √(0.11² + 0.09² + 0.12²) = 0.18 GPa. A constant with an index of 1, 2 or 3 also has the noise in the pressure, which makes √(0.18² + 0.10²) = 0.21 GPa. It covers those alone, as far as the runs here test them. It leaves out the cutoff, the Fourier grids, the limit on forces, the stress left in the unstrained cell, the functional's error and the effect of temperature.

A crystal is mechanically stable if every strain costs energy, which needs all six eigenvalues to be positive in Kelvin's form, where each shear's row and column is multiplied by √2. They are 145.2, 155.9, 221.2, 269.1, 306.0 and 643.2 GPa. It is mechanically stable, since the tensor's least eigenvalue is 145.2 GPa, for a strain in the proportions ε₂ = 0.27, ε₃ = −0.32, ε₄ = 1, ε₅ = −0.36, ε₆ = 0.79. This tests uniform strains only. The atoms relax within each strained cell's own size and symmetry, so an unstable vibration need not show.

### A polycrystal's moduli

The compliance is the tensor's inverse. In 1/TPa it is:

```
    2.75    -0.67    -0.76    -0.34    -0.41    -0.06
   -0.67     3.67    -0.86     1.09     0.07     0.12
   -0.76    -0.86     3.19    -1.73     0.49    -0.01
   -0.34     1.09    -1.73    11.72     0.40     0.63
   -0.41     0.07     0.49     0.40     9.77    -1.96
   -0.06     0.12    -0.01     0.63    -1.96    12.01
```

Voigt's bound gives every grain the same strain. With A = C₁₁ + C₂₂ + C₃₃ = 1160.6, B = C₁₂ + C₁₃ + C₂₃ = 352.3 and D = C₄₄ + C₅₅ + C₆₆ = 290.0 GPa, the bulk modulus is (A + 2B)/9 = 207.3 GPa and the shear modulus (A − B + 3D)/15 = 111.9 GPa. Reuss's bound gives every grain the same stress. The same sums of the compliance are A′ = 9.61, B′ = -2.28 and D′ = 33.49 per TPa, so the bulk modulus is 1/(A′ + 2B′) = 198.2 GPa and the shear modulus 15/(4A′ − 4B′ + 3D′) = 101.3 GPa.

Hill's means of the two bounds are K = 202.7 GPa and G = 106.6 GPa. Young's modulus is then 9KG/(3K + G) = 272.1 GPa, and Poisson's ratio (3K − 2G)/(6K + 2G) = 0.276. The universal index of anisotropy comes from the ratios of the bounds, as 5 × 111.879/101.303 + 207.251/198.208 − 6 = 0.57, where an isotropic solid has 0.

Pugh's ratio K/G is 1.90. The larger it is, the more easily the crystal shears for its resistance to compression.

### How it depends on direction

Written with four indices, C_ijkl is the entry of Voigt's matrix, and S_ijkl is that of the compliance above, halved for each of its two pairs of indices that is a shear. Along a unit vector n, Young's modulus is 1/(S_ijkl n_i n_j n_k n_l), and the linear compressibility, by which a pressure shortens that direction, is S_ijkk n_i n_j. The shear modulus and Poisson's ratio also depend on a second direction at right angles, so the table has their ranges. The squares of the three sound speeds are the eigenvalues of C_ijkl n_j n_l over the density. The directions are those of the conventional cell.

| direction | Young's modulus (GPa) | linear compressibility (1/TPa) | shear modulus (GPa) | Poisson's ratio | sound speeds (km/s) |
| --- | --- | --- | --- | --- | --- |
| [1 0 0] | 363.9 | 1.32 | 76.1 to 115.9 | 0.19 to 0.32 | 3.42, 4.24, 8.14 |
| [0 1 0] | 240.0 | 2.03 | 81.5 to 111.8 | 0.11 to 0.40 | 3.61, 4.33, 6.87 |
| [0 0 1] | 345.4 | 1.37 | 74.0 to 125.0 | 0.15 to 0.37 | 3.38, 4.41, 8.12 |
| [1 1 0] | 246.1 | 1.64 | 90.1 to 126.0 | 0.13 to 0.47 | 3.77, 4.37, 7.39 |
| [1 −1 0] | 247.0 | 1.99 | 81.3 to 116.5 | 0.13 to 0.38 | 3.68, 4.39, 6.93 |
| [1 0 1] | 303.7 | 1.41 | 72.9 to 147.4 | 0.14 to 0.43 | 3.34, 4.77, 7.78 |
| [1 0 −1] | 381.2 | 1.28 | 77.3 to 115.9 | 0.16 to 0.36 | 3.44, 4.24, 8.33 |
| [0 1 1] | 235.8 | 1.43 | 108.8 to 130.9 | 0.27 to 0.39 | 4.14, 4.59, 7.39 |
| [0 1 −1] | 216.9 | 2.03 | 84.4 to 143.5 | 0.13 to 0.44 | 3.65, 4.61, 7.03 |
| [1 1 1] | 260.4 | 1.43 | 94.3 to 125.0 | 0.28 to 0.35 | 3.90, 4.52, 7.54 |
| [1 1 −1] | 218.0 | 1.73 | 108.8 to 129.8 | 0.27 to 0.36 | 4.20, 4.50, 7.19 |
| [1 −1 1] | 202.5 | 1.96 | 109.5 to 123.7 | 0.22 to 0.38 | 4.26, 4.40, 6.85 |
| [1 −1 −1] | 257.0 | 1.38 | 106.3 to 123.6 | 0.20 to 0.44 | 4.06, 4.33, 7.71 |

Over all directions, given as Cartesian unit vectors, Young's modulus runs from 195.6 GPa along (0.45, -0.53, 0.72) to 400.4 GPa along (-0.23, 0.29, 0.93), and the linear compressibility runs from 1.23 per TPa along (-0.63, 0.38, 0.67) to 2.43 per TPa along (-0.01, 0.87, -0.50). The shear modulus runs from 72.8 to 151.4 GPa, and Poisson's ratio from 0.10 to 0.48.

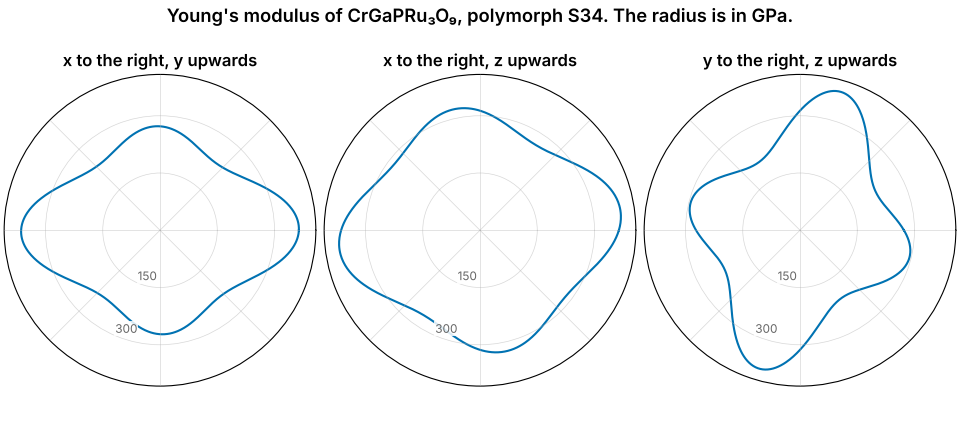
Young's modulus of polymorph S34 along each direction in the three Cartesian planes. An isotropic solid would give three equal circles. Over all directions, in these planes or not, it runs from 195.6 to 400.4 GPa.

### Sound and the Debye temperature

With the standard atomic masses, the cell's 1199.79 u in 304.98 Å³ make a density ρ of 6.533 g/cm³. In a polycrystal the longitudinal speed is √((K + 4G/3)/ρ) = 7.266 km/s and the transverse √(G/ρ) = 4.039 km/s. With these as v_l and v_t, Debye's mean speed is v = [(2/v_t³ + 1/v_l³)/3]^(−1/3) = 4.499 km/s. Averaging the single crystal's own 1/v³ over directions gives 4.448 km/s instead. With 30 atoms in the cell, Debye's wave number is k_D = (6π² N/V)^(1/3) = 1.7993 per Å, and the Debye temperature is ħ k_D v/k_B = 618 K. It governs the lattice's heat capacity at low temperatures, and ignores the optical branches.

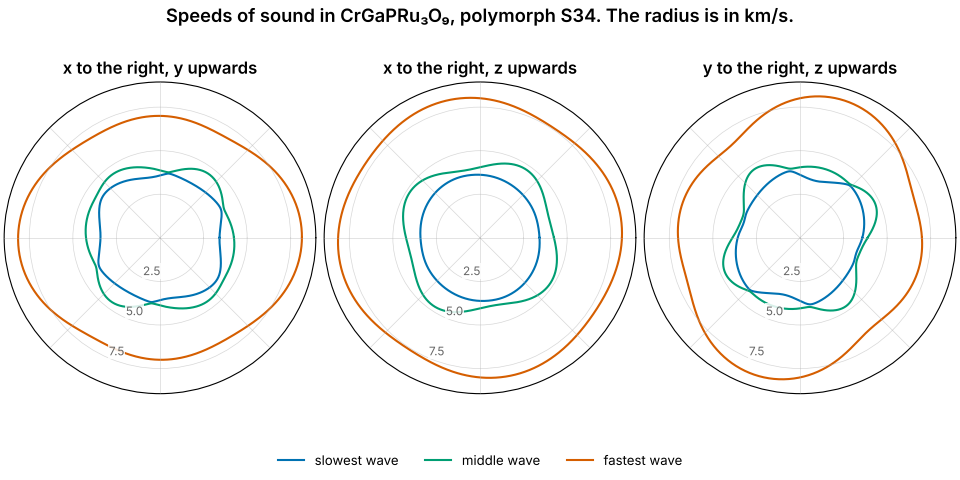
The phase speeds of the three sound waves of polymorph S34 along each direction in the three Cartesian planes. In these planes the slowest falls to 3.34 km/s, and the fastest reaches 8.28 km/s.

For error bars, the working above was repeated on 1,000 tensors. In each, every independent constant was shifted by a Gaussian draw with a standard deviation of 0.18 GPa. The noise in the pressure, 0.10 GPa, was drawn once for all the constants whose indices are both at most 3, and separately for each that has one such index. Half the range that holds the middle 68% of the results gives K = 202.7 ± 0.1 GPa, G = 106.6 ± 0.1 GPa, a Young's modulus of 272.1 ± 0.2 GPa, a Poisson's ratio of 0.2763 ± 0.0002, a longitudinal speed of 7.266 ± 0.002 km/s, a transverse speed of 4.039 ± 0.002 km/s and a Debye temperature of 618.3 ± 0.2 K. These leave out the uncertainty of Hill's mean itself, which the bounds put within ±4.5 GPa for K and ±5.3 GPa for G.

### Films

A film that is held to a substrate has an equal strain e in its plane and no stress on its faces. Its energy per volume is M e², where M is the plane's biaxial modulus, and its strain along the normal is proportional to e. The tensor gives these for the low-index planes:

| plane | biaxial modulus (GPa) | normal strain over e | energy at a misfit of 2% (meV/atom) |
| --- | --- | --- | --- |
| (1 0 0) | 362.1 | -0.73 | 9.2 |
| (0 1 0) | 541.1 | -0.56 | 13.7 |
| (0 0 1) | 402.2 | -0.64 | 10.2 |
| (1 1 0) | 346.7 | -0.84 | 8.8 |
| (1 0 1) | 357.2 | -0.87 | 9.1 |
| (1 0 −1) | 355.2 | -0.66 | 9.0 |
| (1 −1 0) | 381.5 | -0.84 | 9.7 |
| (0 1 1) | 346.3 | -0.89 | 8.8 |
| (0 1 −1) | 414.4 | -0.88 | 10.5 |
| (1 1 1) | 389.7 | -0.66 | 9.9 |
| (1 1 −1) | 324.9 | -0.92 | 8.2 |
| (1 −1 1) | 379.0 | -0.93 | 9.6 |
| (1 −1 −1) | 349.4 | -0.83 | 8.9 |

### How far to trust it

These are the constants of a perfect crystal at 0 K without vibrations. Warming usually softens a crystal, and pores soften a polycrystal much more. No error bar here covers the functional's own error. The cell has no centre of inversion, so a strain may polarise it. These constants are at zero electric field, and the sound speeds leave out the stiffening that such a polarisation would bring.

## Compression and biaxial strain of CrGaPRu3O9, polymorph S34

The elastic constants hold for small strains. These calculations go further, to see how the crystal stiffens under pressure, which of its bonds give way, and what it would cost to hold it to a substrate. They also follow its gap.

The runs' final points are from VASP's build patched-r9.

### The set-up

The settings and the unstrained structure are those of the elastic constants: VASP with plane waves up to 600 eV and r²SCAN+rVV10 with a Hubbard U of 2.3 eV on Cr's d shell (fitted to HSE06's moment in polymorph F2) and 1.2 eV on Ru's d shell (fitted to half of HSE06's gap in polymorph F2), in a cell of 30 atoms with a 4×3×3 k-mesh. There is no spin–orbit coupling. The spins are in the lowest collinear order that fits this cell. A larger cell may hold a lower one. Normal stresses first have the finite basis's offset taken off, which the strained cells put at 0.871 GPa, with tension positive, times the unstrained volume over the cell's own. The unstrained cell keeps a stress of -0.041 -0.038 -0.033 0.003 -0.002 -0.001 GPa, with tension positive and in the order xx, yy, zz, yz, xz, xy. All pressures, stresses and energies here are counted from the unstrained cell's. A gap is the least over the k-mesh and the two k-points at which an earlier k-mesh had its band edges, so an edge that moved elsewhere, or to another k-point that was equivalent before the strain, would be missed. That earlier run had no U, so the true gap may be smaller even at rest. The k-points are in the calculated cell's reciprocal vectors. A relaxation starts from a guess in the open learned potential PET-OMat, as far as that stays near the start, and DFT takes it to forces under 10 meV/Å, or 20 after eight points. One that doesn't get there may end by repeating its best geometry. For each point the listings have VASP's last cycle, its energy in eV and its stress, and then the largest force. The stress is in kbar, in the order xx, yy, zz, xy, yz, zx, and is positive in compression, so a tenth of the mean of the first three is a pressure in GPa. The unstrained cell's last point was:

```
DAV:  14    -0.364734112954E+03   -0.19645E-08   -0.15910E-08  6738   0.164E-03
   1 F= -.36473411E+03 E0= -.36473411E+03  d E =-.917678E-28  mag=     4.0000
  in kB      -8.30079    -8.33773    -8.38243     0.00732    -0.02647     0.02287
```

The levels, in eV, are:

```
on the mesh  k = -0.2500 0.3333 0.3333  spin 2  highest filled 8.1249  lowest empty 9.1390
on the mesh  k = 0.5000 0.0000 0.0000  spin 2  highest filled 7.9745  lowest empty 9.0056
at an edge   k = 0.0000 -0.5000 -0.5000  spin 1  highest filled 8.1664  lowest empty 9.2389
at an edge   k = -0.5000 0.0000 0.0000  spin 1  highest filled 7.9534  lowest empty 9.0426
at an edge   k = 0.0000 -0.5000 -0.5000  spin 2  highest filled 8.1862  lowest empty 9.2178
at an edge   k = -0.5000 0.0000 0.0000  spin 2  highest filled 7.9746  lowest empty 9.0057
```

The gap is 9.0056 − 8.1862 = 0.8194 eV.

### Under pressure

At each pressure the cell and the atoms relax to the least enthalpy, E + PV. The cell keeps its atoms and whatever symmetry it has, so a transition that needs a larger or less symmetric one would not show. Space groups are those found within 0.01 Å.

At a target of -2.00 GPa the points were:

```
point 1
DAV:  32    -0.364714070971E+03    0.54413E-06   -0.43538E-07  8936   0.864E-03
   1 F= -.36471407E+03 E0= -.36471407E+03  d E =-.668998E-16  mag=     4.0000
  in kB     -27.89945   -28.02733   -28.15259    -0.10107     0.20784     0.04278
  largest force 47.4 meV/Å
point 2
DAV:   7    -0.364714905914E+03   -0.63512E-07   -0.67392E-06 12920   0.183E-02
   1 F= -.36471491E+03 E0= -.36471491E+03  d E =-.111122E-15  mag=     4.0000
  in kB     -28.10531   -28.02199   -28.16355    -0.00020    -0.06686    -0.09920
  largest force 16.5 meV/Å
point 3
DAV:   8    -0.364714450446E+03    0.14802E-05   -0.10119E-06  7600   0.159E-02
   1 F= -.36471445E+03 E0= -.36471445E+03  d E =-.976966E-15  mag=     4.0000
  in kB     -28.43836   -28.42054   -28.44634    -0.01394    -0.04634     0.04545
  largest force 4.3 meV/Å
```

The last point's cell, positions and forces are:

```
  volume of cell :      308.18
      direct lattice vectors                 reciprocal lattice vectors
     5.760490834 -0.001437152  0.003585253     0.173582512 -0.076306257 -0.008405312
     2.836283142  6.453445720 -0.012983787     0.000068495  0.154829325 -0.047989497
     1.529595526  2.567020330  8.284204208    -0.000075016  0.000275687  0.120640079

 POSITION                                       TOTAL-FORCE (eV/Angst)
 -----------------------------------------------------------------------------------
      8.46414      6.46352      0.29104         0.000009     -0.000341     -0.001545
      8.34992      7.24588      2.64428         0.000556     -0.001217     -0.001983
      2.77749      3.24760      3.56766        -0.001124      0.000585     -0.001168
      4.11001      5.06517      2.20193        -0.000563     -0.000414     -0.000074
      6.99220      4.85733      2.13623         0.000225      0.000173      0.000478
      5.46012      3.31821      3.70821         0.001505      0.002434      0.000769
      2.72746      0.86518      2.70246        -0.000905     -0.000315     -0.000500
      2.65477      0.10398      0.22389         0.000428     -0.000381      0.000020
      7.16498      3.90195      6.23538        -0.000280      0.000427     -0.000516
      8.37169      5.73460      4.88314         0.000451     -0.001283     -0.001005
      5.65874      5.61725      4.93840        -0.001015     -0.001098      0.000935
      4.07562      4.03176      6.39491        -0.000613      0.000984      0.001192
      8.04822      8.35069      6.37393        -0.000880     -0.000676     -0.000671
      4.53392      7.92171      4.82339         0.000224      0.000336      0.001470
      4.14596      2.24601      0.78366         0.000779      0.000022      0.000800
      6.96085      6.57745      7.79274         0.000216     -0.000848     -0.000695
      4.28000      6.49867      7.58115        -0.000464     -0.000751     -0.001449
      1.21167      2.43981      0.86043        -0.000190     -0.000729      0.000051
      3.89121      2.48877      6.99260         0.002956     -0.000471     -0.000089
      3.01609      1.66162      4.00846         0.002231     -0.000539      0.000336
      7.00783      6.78645      1.42490        -0.000667     -0.000130     -0.000148
      1.20849      0.52979      1.50270        -0.000520      0.002004      0.001472
      6.98461      4.52011      4.16702        -0.000562     -0.001451      0.000488
      4.16092      4.78044      4.20151         0.000321     -0.000141      0.001018
      5.39446      3.64797      1.52446        -0.003937      0.001246     -0.000265
      5.78162      5.19791      6.99810        -0.002493      0.000395     -0.002516
      8.32805      5.33976      7.02814         0.002935     -0.000798     -0.000456
      2.82460      3.64922      1.43812         0.003662      0.000146      0.002315
      5.23797      1.42341      4.42575        -0.003028      0.000529      0.002531
      4.50173      8.45374      6.77695         0.000744      0.002303     -0.000794
 -----------------------------------------------------------------------------------
    total drift:                               -0.011186      0.001574      0.015511
```

The levels, in eV, are:

```
on the mesh  k = -0.2500 0.3333 0.3333  spin 2  highest filled 7.9783  lowest empty 8.9762
on the mesh  k = 0.5000 0.0000 0.0000  spin 2  highest filled 7.8248  lowest empty 8.8573
at an edge   k = 0.0000 -0.5000 -0.5000  spin 1  highest filled 8.0233  lowest empty 9.0734
at an edge   k = -0.5000 0.0000 0.0000  spin 1  highest filled 7.8058  lowest empty 8.8922
at an edge   k = 0.0000 -0.5000 -0.5000  spin 2  highest filled 8.0413  lowest empty 9.0512
at an edge   k = -0.5000 0.0000 0.0000  spin 2  highest filled 7.8248  lowest empty 8.8573
```

The gap is 8.8573 − 8.0413 = 0.8160 eV.

At a target of 2.00 GPa the points were:

```
point 1
DAV:  36    -0.364714202008E+03   -0.28640E-06   -0.22032E-07  7856   0.676E-03
   1 F= -.36471420E+03 E0= -.36471420E+03  d E =-.130060E-56  mag=     4.0000
  in kB      11.42513    11.49680    11.14990     0.14998    -0.14050     0.05605
  largest force 49.6 meV/Å
point 2
DAV:   7    -0.364715135802E+03   -0.72745E-06   -0.64948E-06 12888   0.175E-02
   1 F= -.36471514E+03 E0= -.36471514E+03  d E =-.338368E-53  mag=     4.0000
  in kB      11.43371    11.23242    11.47008    -0.00710     0.00681     0.05541
  largest force 21.5 meV/Å
point 3
DAV:   9    -0.364714625977E+03   -0.31806E-06   -0.68814E-07  7584   0.130E-02
   1 F= -.36471463E+03 E0= -.36471463E+03  d E =-.256028E-51  mag=     4.0000
  in kB      11.87632    11.76886    11.75042     0.01728    -0.00352     0.01882
  largest force 5.1 meV/Å
```

The last point's cell, positions and forces are:

```
  volume of cell :      301.98
      direct lattice vectors                 reciprocal lattice vectors
     5.729854180 -0.001950835  0.001973002     0.174501161 -0.076934084 -0.008256581
     2.820605310  6.397761466 -0.000850324     0.000069942  0.156267375 -0.048608349
     1.518941413  2.561318697  8.236379079    -0.000041794  0.000034562  0.121409535

 POSITION                                       TOTAL-FORCE (eV/Angst)
 -----------------------------------------------------------------------------------
      8.41742      6.40977      0.29463        -0.000288      0.000753      0.002098
      8.30384      7.18839      2.64164        -0.000491      0.001561      0.002375
      2.76354      3.22725      3.55962         0.001195     -0.000586      0.001279
      4.08509      5.03158      2.20284         0.000471      0.000428     -0.000255
      6.95521      4.82223      2.13458        -0.000446     -0.000435     -0.000933
      5.43129      3.29814      3.69324        -0.001151     -0.001826     -0.000605
      2.71316      0.85637      2.68701         0.000495     -0.000368      0.000460
      2.63832      0.10670      0.22090        -0.000230      0.000668      0.000406
      7.12332      3.88170      6.18710         0.000435     -0.000738      0.001189
      8.32573      5.70445      4.86535        -0.001516      0.002825      0.000391
      5.63212      5.59908      4.90954         0.001383      0.000770     -0.000980
      4.05190      4.00844      6.34214         0.000551     -0.000736     -0.001009
      8.01871      8.28799      6.35568         0.002791      0.000210      0.000196
      4.49181      7.85251      4.80348        -0.001759     -0.000427     -0.002085
      4.12230      2.22627      0.77994        -0.000610     -0.000018     -0.000444
      6.91919      6.54940      7.75072        -0.000272      0.001038      0.000270
      4.25147      6.45870      7.54590         0.000311      0.000679      0.001347
      1.20414      2.42274      0.85864         0.000001      0.000865      0.000187
      3.86653      2.46321      6.94844        -0.004289      0.000400      0.000234
      3.00157      1.63884      3.99717        -0.002576     -0.000172      0.000847
      6.96781      6.72870      1.42643         0.001299      0.000935     -0.000864
      1.20190      0.52973      1.49450         0.000082     -0.001401     -0.002262
      6.94945      4.48520      4.15054         0.000237      0.001112     -0.000050
      4.13761      4.74490      4.19319         0.000206     -0.001096     -0.001087
      5.36513      3.62276      1.52418         0.004001     -0.001070      0.000718
      5.74585      5.16952      6.95583         0.004566     -0.000426      0.002190
      8.28364      5.31107      6.98727        -0.004742     -0.000501      0.001170
      2.80777      3.62149      1.43994        -0.003113      0.000424     -0.002315
      5.21107      1.41154      4.40743         0.003614     -0.001451     -0.002988
      4.47277      8.38755      6.74364        -0.000156     -0.001415      0.000523
 -----------------------------------------------------------------------------------
    total drift:                               -0.003687     -0.005266      0.026937
```

The levels, in eV, are:

```
on the mesh  k = -0.2500 0.3333 0.3333  spin 2  highest filled 8.2655  lowest empty 9.2937
on the mesh  k = 0.5000 0.0000 0.0000  spin 2  highest filled 8.1180  lowest empty 9.1466
at an edge   k = 0.0000 -0.5000 -0.5000  spin 1  highest filled 8.3030  lowest empty 9.3965
at an edge   k = -0.5000 0.0000 0.0000  spin 1  highest filled 8.0943  lowest empty 9.1824
at an edge   k = 0.0000 -0.5000 -0.5000  spin 2  highest filled 8.3251  lowest empty 9.3766
at an edge   k = -0.5000 0.0000 0.0000  spin 2  highest filled 8.1179  lowest empty 9.1465
```

The gap is 9.1465 − 8.3251 = 0.8214 eV.

At a target of 5.00 GPa the points were:

```
point 1
DAV:  29    -0.364620952163E+03    0.41655E-06   -0.57133E-07  9384   0.102E-02
   1 F= -.36462095E+03 E0= -.36462095E+03  d E =-.845732E-76  mag=     4.0000
  in kB      40.82516    41.26122    40.75508     0.30695    -0.38929     0.08788
  largest force 115.0 meV/Å
point 2
DAV:   9    -0.364626068615E+03    0.80186E-06   -0.36136E-06 10552   0.204E-02
   1 F= -.36462607E+03 E0= -.36462607E+03  d E =-.554499E-12  mag=     4.0000
  in kB      41.65487    41.14087    41.59031    -0.01790     0.00335     0.08143
  largest force 63.3 meV/Å
point 3
DAV:   9    -0.364624232139E+03   -0.12873E-05   -0.11612E-06  7768   0.135E-02
   1 F= -.36462423E+03 E0= -.36462423E+03  d E =-.151778E-11  mag=     4.0000
  in kB      41.45380    41.48612    41.50693     0.02223     0.00602     0.00983
  largest force 18.2 meV/Å
point 4
DAV:   5    -0.364624389298E+03   -0.83479E-06   -0.48521E-06 11800   0.211E-02
   1 F= -.36462439E+03 E0= -.36462439E+03  d E =-.604405E-11  mag=     4.0000
  in kB      41.43321    41.39215    41.38235     0.08039    -0.02396     0.00403
  largest force 6.5 meV/Å
```

The last point's cell, positions and forces are:

```
  volume of cell :      297.87
      direct lattice vectors                 reciprocal lattice vectors
     5.709322889 -0.002482507  0.000868728     0.175119724 -0.077357747 -0.008161244
     2.809886084  6.360220329  0.006636027     0.000075831  0.157244897 -0.049015345
     1.511685659  2.556575561  8.204024539    -0.000018605 -0.000119000  0.121931907

 POSITION                                       TOTAL-FORCE (eV/Angst)
 -----------------------------------------------------------------------------------
      8.38615      6.37321      0.29673         0.002041      0.000076     -0.001519
      8.27281      7.14973      2.63921         0.000811      0.000404     -0.000732
      2.75418      3.21284      3.55386         0.000056     -0.000607      0.000505
      4.06825      5.00831      2.20268         0.000105     -0.000199      0.000311
      6.93036      4.79802      2.13266         0.000146      0.000377     -0.000555
      5.41174      3.28423      3.68204        -0.000485      0.000356      0.000482
      2.70390      0.85013      2.67656         0.001071      0.000001      0.000351
      2.62739      0.10834      0.21922         0.001096     -0.000589     -0.000680
      7.09511      3.86670      6.15538        -0.000051      0.000379      0.000084
      8.29471      5.68223      4.85239        -0.000690     -0.000001      0.000138
      5.61405      5.58569      4.88933         0.000766      0.000120      0.000129
      4.03567      3.99177      6.30798         0.000042     -0.000323     -0.000234
      7.99816      8.24567      6.34241        -0.000035      0.000671     -0.000064
      4.46342      7.80577      4.78894        -0.000056      0.000368      0.000707
      4.10644      2.21291      0.77695         0.000461     -0.000538     -0.000015
      6.89100      6.52977      7.72195         0.000244     -0.001072      0.000376
      4.23226      6.43030      7.52245         0.000264      0.000307     -0.000295
      1.19880      2.41117      0.85718        -0.001054     -0.001758      0.000465
      3.84959      2.44469      6.91907         0.001657      0.000724      0.001372
      2.99160      1.62305      3.98972         0.000911      0.000406     -0.002661
      6.94105      6.68985      1.42661        -0.001824      0.000384      0.001470
      1.19766      0.52949      1.48899        -0.002318      0.003230      0.000168
      6.92567      4.46208      4.13750        -0.000550     -0.001258      0.001165
      4.12167      4.72090      4.18560         0.000813     -0.003618      0.000288
      5.34547      3.60538      1.52346        -0.000493      0.001641     -0.001887
      5.72184      5.14925      6.92735        -0.002960     -0.001299     -0.001729
      8.25321      5.29018      6.95983         0.005565      0.002021     -0.002599
      2.79626      3.60230      1.44057         0.000545      0.000393      0.001463
      5.19259      1.40428      4.39463        -0.001073      0.000049      0.002570
      4.45366      8.34212      6.72071        -0.005007     -0.000648      0.000927
 -----------------------------------------------------------------------------------
    total drift:                               -0.002695     -0.007499      0.025759
```

The levels, in eV, are:

```
on the mesh  k = -0.2500 0.3333 0.3333  spin 2  highest filled 8.4633  lowest empty 9.5096
on the mesh  k = 0.5000 0.0000 0.0000  spin 2  highest filled 8.3201  lowest empty 9.3459
at an edge   k = 0.0000 -0.5000 -0.5000  spin 1  highest filled 8.4946  lowest empty 9.6158
at an edge   k = -0.5000 0.0000 0.0000  spin 1  highest filled 8.2928  lowest empty 9.3771
at an edge   k = 0.0000 -0.5000 -0.5000  spin 2  highest filled 8.5204  lowest empty 9.5978
at an edge   k = -0.5000 0.0000 0.0000  spin 2  highest filled 8.3201  lowest empty 9.3458
```

The gap is 9.3458 − 8.5204 = 0.8254 eV.

At a target of 10.00 GPa the points were:

```
point 1
DAV:  36    -0.364324357075E+03    0.43525E-06   -0.87141E-07  8728   0.154E-02
   1 F= -.36432436E+03 E0= -.36432436E+03  d E =-.613284E-22  mag=     4.0000
  in kB      89.44127    91.00168    90.44844     0.57772    -0.94645     0.06459
  largest force 209.9 meV/Å
point 2
DAV:   9    -0.364339273956E+03    0.24293E-06   -0.77860E-06 13976   0.230E-02
   1 F= -.36433927E+03 E0= -.36433927E+03  d E =-.300922E-16  mag=     4.0000
  in kB      92.00008    90.85725    91.44495     0.21237     0.06673     0.24488
  largest force 96.2 meV/Å
point 3
DAV:   8    -0.364335044725E+03   -0.83584E-06   -0.22938E-06  9968   0.217E-02
   1 F= -.36433504E+03 E0= -.36433504E+03  d E =-.152744E-15  mag=     4.0000
  in kB      91.04045    91.16118    91.34151    -0.04762     0.05139    -0.03632
  largest force 22.9 meV/Å
point 4
DAV:   5    -0.364334043268E+03   -0.50511E-06   -0.99906E-06 15280   0.241E-02
   1 F= -.36433404E+03 E0= -.36433404E+03  d E =-.246820E-14  mag=     4.0000
  in kB      91.41368    91.26399    91.34061    -0.06220    -0.04839    -0.01168
  largest force 9.6 meV/Å
```

The last point's cell, positions and forces are:

```
  volume of cell :      291.64
      direct lattice vectors                 reciprocal lattice vectors
     5.678107823 -0.003696915 -0.000590539     0.176063383 -0.078007560 -0.008028177
     2.793131563  6.302317792  0.017408347     0.000098208  0.158765341 -0.049628079
     1.500792975  2.548071195  8.154512267     0.000012541 -0.000344583  0.122736856

 POSITION                                       TOTAL-FORCE (eV/Angst)
 -----------------------------------------------------------------------------------
      8.33802      6.31603      0.29986         0.001038     -0.000548     -0.002222
      8.22456      7.08988      2.63522        -0.000933     -0.000330     -0.000482
      2.73973      3.18961      3.54404        -0.000193      0.000103     -0.000055
      4.04218      4.97182      2.20224        -0.000357      0.000554     -0.000112
      6.89251      4.75992      2.12915        -0.000541      0.000575     -0.000589
      5.38222      3.26239      3.66409        -0.000466      0.000136      0.000554
      2.68960      0.84049      2.66046        -0.000780      0.000753     -0.000135
      2.61039      0.11081      0.21735         0.000207     -0.000116     -0.000097
      7.05239      3.84209      6.10779         0.000492      0.000615      0.001262
      8.24827      5.64483      4.83166        -0.000949     -0.000510      0.000281
      5.58626      5.56330      4.85798        -0.000035      0.000477      0.000163
      4.01089      3.96419      6.25736         0.001069     -0.002062     -0.001657
      7.96625      8.18004      6.32161         0.000525     -0.001052      0.000968
      4.42067      7.73400      4.76633        -0.000433      0.000709      0.003210
      4.08234      2.19229      0.77186         0.000499     -0.000888     -0.000059
      6.84819      6.49804      7.67717        -0.000253     -0.003633     -0.001265
      4.20324      6.38454      7.48660        -0.000122     -0.000240      0.000471
      1.19005      2.39370      0.85451         0.000260     -0.001048      0.000249
      3.82395      2.41358      6.87534         0.001454      0.001050      0.002392
      2.97636      1.59808      3.97845         0.002587     -0.000488     -0.003654
      6.89972      6.62979      1.42635        -0.001362     -0.000716      0.000188
      1.19066      0.52950      1.48088         0.000496      0.002454      0.001378
      6.88986      4.42747      4.11540        -0.000885      0.000985      0.000547
      4.09730      4.68183      4.17321         0.001031     -0.003348     -0.000637
      5.31509      3.57846      1.52164         0.000945      0.002694     -0.001028
      5.68528      5.11628      6.88349        -0.009605     -0.000135     -0.000095
      8.20734      5.25608      6.91802         0.008757      0.001051     -0.001965
      2.77886      3.57225      1.44130        -0.001214     -0.000101      0.002296
      5.16364      1.39387      4.37513         0.001158     -0.000586      0.000924
      4.42459      8.27128      6.68532        -0.002389      0.003644     -0.000831
 -----------------------------------------------------------------------------------
    total drift:                                0.003535     -0.000183      0.006044
```

The levels, in eV, are:

```
on the mesh  k = -0.2500 0.3333 0.3333  spin 2  highest filled 8.7743  lowest empty 9.8466
on the mesh  k = 0.5000 0.0000 0.0000  spin 2  highest filled 8.6377  lowest empty 9.6572
at an edge   k = 0.0000 -0.5000 -0.5000  spin 1  highest filled 8.7940  lowest empty 9.9569
at an edge   k = -0.5000 0.0000 0.0000  spin 1  highest filled 8.6037  lowest empty 9.6785
at an edge   k = 0.0000 -0.5000 -0.5000  spin 2  highest filled 8.8270  lowest empty 9.9426
at an edge   k = -0.5000 0.0000 0.0000  spin 2  highest filled 8.6377  lowest empty 9.6572
```

The gap is 9.6572 − 8.8270 = 0.8302 eV.

At a target of 15.00 GPa the points were:

```
point 1
DAV:  29    -0.363879264805E+03    0.35245E-06   -0.11671E-06  9584   0.169E-02
   1 F= -.36387926E+03 E0= -.36387926E+03  d E =-.245346E-54  mag=     4.0000
  in kB     137.09304   141.42977   140.86365     0.64581    -1.25771     0.02277
  largest force 259.7 meV/Å
point 2
DAV:  12    -0.363912848873E+03   -0.10196E-05   -0.13407E-06  8392   0.178E-02
   1 F= -.36391285E+03 E0= -.36391285E+03  d E =-.136783E-40  mag=     4.0000
  in kB     142.60928   139.79351   140.85829     0.34541    -0.01972     0.34887
  largest force 123.1 meV/Å
point 3
DAV:   9    -0.363900593383E+03   -0.14536E-05   -0.32713E-06  9944   0.181E-02
   1 F= -.36390059E+03 E0= -.36390059E+03  d E =-.319349E-42  mag=     4.0000
  in kB     140.65017   140.94747   141.15939    -0.00067     0.05135    -0.04029
  largest force 25.8 meV/Å
point 4
DAV:   7    -0.363898183942E+03   -0.13021E-05   -0.11021E-06  7680   0.138E-02
   1 F= -.36389818E+03 E0= -.36389818E+03  d E =-.284723E-40  mag=     4.0000
  in kB     141.58209   141.34528   141.17852     0.03205    -0.04599     0.04189
  largest force 16.8 meV/Å
point 5
DAV:   5    -0.363899689449E+03    0.82448E-06   -0.67009E-06 11992   0.224E-02
   1 F= -.36389969E+03 E0= -.36389969E+03  d E =-.502722E-39  mag=     4.0000
  in kB     141.20154   141.14713   140.95029     0.03525     0.02269     0.04648
  largest force 3.9 meV/Å
```

The last point's cell, positions and forces are:

```
  volume of cell :      286.07
      direct lattice vectors                 reciprocal lattice vectors
     5.650707895 -0.004565179 -0.001831165     0.176902895 -0.078622698 -0.007912131
     2.778645819  6.249321944  0.026786654     0.000113147  0.160182173 -0.050187829
     1.491387957  2.539619994  8.108949986     0.000039574 -0.000546891  0.123484530

 POSITION                                       TOTAL-FORCE (eV/Angst)
 -----------------------------------------------------------------------------------
      8.29648      6.26442      0.30216         0.000243      0.000144     -0.000038
      8.18200      7.03571      2.63068         0.000467     -0.000079     -0.000214
      2.72738      3.16728      3.53443         0.000036     -0.000695      0.000312
      4.01890      4.93813      2.20218         0.000267      0.001231      0.001550
      6.85952      4.72487      2.12515         0.000215      0.000626      0.001402
      5.35659      3.24251      3.64680         0.000824     -0.000252      0.000058
      2.67737      0.83182      2.64494         0.000880      0.000361      0.000442
      2.59527      0.11336      0.21609         0.000446      0.000127      0.000483
      7.01511      3.81950      6.06507        -0.000297      0.000972     -0.000573
      8.20787      5.60876      4.81164         0.001642     -0.000865     -0.000461
      5.56226      5.54192      4.82853        -0.000995      0.000134     -0.000558
      3.98904      3.93794      6.21281         0.000126     -0.000565     -0.001156
      7.93894      8.12088      6.30152        -0.001018     -0.000746     -0.000941
      4.38373      7.66878      4.74468        -0.001376     -0.000519      0.000010
      4.06145      2.17422      0.76674         0.000057     -0.000018     -0.000194
      6.81050      6.46906      7.63502         0.000681     -0.000598     -0.000033
      4.17795      6.34174      7.45393         0.000101      0.000909      0.000713
      1.18200      2.37839      0.85176         0.000151      0.000059     -0.000757
      3.80173      2.38241      6.83632         0.001840     -0.000857     -0.000529
      2.96332      1.57387      3.96799         0.000223     -0.000129     -0.000086
      6.86391      6.57520      1.42504        -0.001736     -0.001795      0.000153
      1.18437      0.52991      1.47361        -0.001955      0.000702      0.000909
      6.85910      4.39563      4.09393        -0.000261     -0.000097     -0.001268
      4.07582      4.64464      4.16285        -0.000649      0.003862      0.000254
      5.28831      3.55453      1.51942        -0.001425     -0.000347     -0.000517
      5.65280      5.08576      6.84319        -0.000165     -0.001106     -0.001127
      8.16742      5.22414      6.87991         0.000385      0.000744      0.000041
      2.76369      3.54463      1.44192         0.000848     -0.000523     -0.000335
      5.13795      1.38518      4.35661        -0.001038      0.000407      0.001381
      4.40023      8.20661      6.65207         0.001482     -0.001088      0.001077
 -----------------------------------------------------------------------------------
    total drift:                                0.000119     -0.001605      0.003825
```

The levels, in eV, are:

```
on the mesh  k = -0.2500 0.3333 0.3333  spin 2  highest filled 9.0657  lowest empty 10.1594
on the mesh  k = 0.5000 0.0000 0.0000  spin 2  highest filled 8.9345  lowest empty 9.9448
at an edge   k = 0.0000 -0.5000 -0.5000  spin 1  highest filled 9.0724  lowest empty 10.2721
at an edge   k = -0.5000 0.0000 0.0000  spin 1  highest filled 8.8925  lowest empty 9.9547
at an edge   k = 0.0000 -0.5000 -0.5000  spin 2  highest filled 9.1141  lowest empty 10.2622
at an edge   k = -0.5000 0.0000 0.0000  spin 2  highest filled 8.9345  lowest empty 9.9448
```

The gap is 9.9448 − 9.1141 = 0.8307 eV.

Together, the points are:

| pressure (GPa) | volume (Å³/atom) | energy (meV/atom) | a, b, c (Å) | space group | gap (eV) | cell's moment (μB) | largest atom's moment (μB) | Cr–O (Å) | Ga–O (Å) | P–O (Å) | Ru–O (Å) |
| --- | --- | --- | --- | --- | --- | --- | --- | --- | --- | --- | --- |
| -2.019 | 10.273 | 0.66 | 5.7605, 7.0492, 8.8067 | P1 | 0.816 | 4.00 | 2.35 | 1.9602 | 2.0170 | 1.5961 | 2.0855 |
| 0.000 | 10.166 | 0.00 | 5.7448, 7.0198, 8.7818 | P1 | 0.819 | 4.00 | 2.34 | 1.9535 | 2.0107 | 1.5957 | 2.0791 |
| 2.023 | 10.066 | 0.65 | 5.7299, 6.9919, 8.7582 | P1 | 0.821 | 4.00 | 2.33 | 1.9472 | 2.0047 | 1.5951 | 2.0731 |
| 4.995 | 9.929 | 3.66 | 5.7093, 6.9533, 8.7251 | P1 | 0.825 | 4.00 | 2.32 | 1.9384 | 1.9963 | 1.5944 | 2.0648 |
| 10.008 | 9.721 | 13.34 | 5.6781, 6.8936, 8.6742 | P1 | 0.830 | 4.00 | 2.30 | 1.9251 | 1.9835 | 1.5932 | 2.0522 |
| 15.002 | 9.536 | 27.81 | 5.6507, 6.8393, 8.6272 | P1 | 0.831 | 4.00 | 2.29 | 1.9131 | 1.9719 | 1.5922 | 2.0407 |

By 15.00 GPa the crystal's lengths have changed by -2.11% on average, and its mean bond lengths by -2.07% for Cr–O, -1.93% for Ga–O, -0.22% for P–O and -1.85% for Ru–O. The columns of bonds follow the same pairs of atoms at every pressure, those that at rest are within 1.2 times an atom's nearest distance and under 1 Å longer than the sum of the covalent radii, or else under 1.1 times that sum, counting only a cation's distances to anions.

The Birch–Murnaghan equation of third order is P = (3K/2)(x⁷ − x⁵)[1 + (3/4)(K′ − 4)(x² − 1)], with x = (V₀/V)^(1/3). With V₀ held at 10.166 Å³/atom, a fit to 6 points gives K = 199.7 ± 0.5 GPa and K′ = 5.01 ± 0.10, where the error bars are the standard errors of the fit. It returns the pressures -2.032 0.000 2.022 5.002 9.991 15.009 GPa, and misses none by more than 0.017. The same equation fitted to the energies, with V₀ free, gives V₀ = 10.168 Å³/atom, K = 198.6 GPa and K′ = 5.19. A single crystal under pressure has the same stress everywhere, so K should equal Reuss's bound from the elastic tensor, which is 198.2 GPa.

The parabola through the three points nearest to zero pressure gives the gap a slope of +1.3 ± 0.2 meV/GPa. Against the logarithm of the volume the slope, which is the gap's deformation potential, is -0.26 ± 0.05 eV. The error bar is the largest change as further points join the fit.

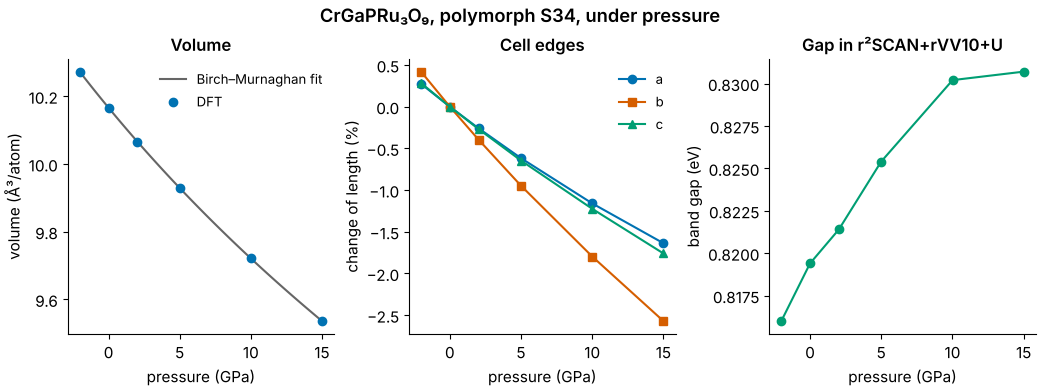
The volume of polymorph S34 against pressure (left), and the change in its cell's edges (middle) and its gap in DFT (right). That is the conventional P1 cell of these runs, whose a, b and c at rest are 5.74, 7.02 and 8.78 Å. At 15.00 GPa the volume is 6.2% smaller than at rest.

### As a strained film

The (0 0 1) planes are the lattice's most widely spaced, with the normal (0.00, 0.00, 1.00), and are the one orientation tried for a film. That plane is stretched or squeezed equally in all directions, as a substrate would hold it, with a positive misfit for a stretch, while the atoms, the thickness and the tilt of the cell's third axis relax. The cell is bulk crystal, with no surface or interface.

At a misfit of -3.0% the points were:

```
point 1
DAV:  42    -0.363976063743E+03    0.17737E-06   -0.83498E-07  8104   0.118E-02
   1 F= -.36397606E+03 E0= -.36397606E+03  d E =-.131234E-28  mag=     4.0000
  in kB     134.62593   105.92529   -22.92355     0.90065    -1.26409     1.32303
  largest force 183.4 meV/Å
point 2
DAV:  14    -0.363987210845E+03   -0.14293E-06   -0.71933E-07  8584   0.126E-02
   1 F= -.36398721E+03 E0= -.36398721E+03  d E =-.405619E-36  mag=     4.0000
  in kB     143.84451   112.21263    -6.55393    -0.80443    -0.20383    -0.09750
  largest force 96.8 meV/Å
point 3
DAV:  11    -0.363989222223E+03   -0.12865E-05   -0.77592E-07  7408   0.131E-02
   1 F= -.36398922E+03 E0= -.36398922E+03  d E =-.548486E-29  mag=     4.0000
  in kB     143.09894   111.20639    -8.21016    -0.58973     0.02662     0.04721
  largest force 18.9 meV/Å
point 4
DAV:   6    -0.363989310156E+03    0.49046E-06   -0.63613E-06 12648   0.221E-02
   1 F= -.36398931E+03 E0= -.36398931E+03  d E =-.233595E-28  mag=     4.0000
  in kB     142.21851   110.64663    -9.07600    -0.49146    -0.12955     0.09462
  largest force 8.8 meV/Å
```

The last point's cell, positions and forces are:

```
  volume of cell :      293.02
      direct lattice vectors                 reciprocal lattice vectors
     5.572435672 -0.001591777  0.016674494     0.179458766 -0.079034972 -0.008889890
     2.743438708  6.231995553 -0.023787597     0.000185529  0.160202285 -0.046708579
     1.499040267  2.455705593  8.428596422    -0.000354504  0.000608487  0.118529480

 POSITION                                       TOTAL-FORCE (eV/Angst)
 -----------------------------------------------------------------------------------
      8.18160      6.22850      0.27708        -0.000330     -0.005136      0.001550
      8.08935      7.01082      2.69076         0.001128      0.001093     -0.005305
      2.68634      3.14365      3.60390        -0.001039      0.000838     -0.002272
      3.97458      4.91354      2.25752        -0.000502      0.000382      0.000157
      6.76659      4.71220      2.21329        -0.000681      0.001896      0.000050
      5.29997      3.21353      3.74105         0.000556      0.002396     -0.000903
      5.36449      7.03564      2.75138         0.000077     -0.000340     -0.000666
      2.59258      0.09997      0.20772        -0.001212     -0.002949      0.000215
      6.93780      3.73652      6.32411         0.001516      0.001525      0.001118
      8.12312      5.55178      5.00518         0.000354     -0.002396     -0.000215
      5.48721      5.45300      5.07034        -0.001004     -0.000233      0.002135
      3.97097      3.84049      6.49411        -0.000215      0.003102      0.005229
      7.81106      7.96868      6.44974        -0.000943      0.002570      0.005408
      4.38081      7.65671      4.91544         0.003398     -0.001237     -0.000292
      4.00779      2.15570      0.76456        -0.000703      0.000308     -0.000015
      6.75283      6.37382      7.96549         0.000134     -0.001609     -0.000922
      4.13644      6.26143      7.77104         0.001776     -0.004062     -0.001277
      1.17584      2.34260      0.82235        -0.000706     -0.000068     -0.000591
      3.77803      2.31426      7.13717        -0.001315     -0.004588     -0.003359
      2.93132      1.57357      4.08501         0.002954     -0.000514      0.001930
      6.77497      6.54728      1.45036         0.001655      0.000654      0.002052
      1.17924      0.50555      1.50700        -0.001114      0.001637      0.000343
      6.77835      4.35160      4.27403        -0.000478      0.002455     -0.002045
      4.04305      4.64115      4.24208         0.000330     -0.000835     -0.002664
      5.23014      3.52731      1.54727         0.006141      0.000361     -0.000454
      5.59491      5.00492      7.12706         0.007977     -0.003743      0.000354
      8.08916      5.13891      7.16459        -0.008283      0.002356     -0.000537
      2.72080      3.52652      1.47050        -0.007332     -0.001483      0.001872
      5.09070      1.36057      4.50517        -0.003241      0.004214      0.000048
      4.35479      8.10879      6.88631         0.001102      0.003407     -0.000943
 -----------------------------------------------------------------------------------
    total drift:                               -0.001311      0.012867      0.005453
```

The levels, in eV, are:

```
on the mesh  k = -0.2500 0.3333 0.3333  spin 2  highest filled 8.7077  lowest empty 9.8297
on the mesh  k = 0.5000 0.0000 0.0000  spin 1  highest filled 8.4992  lowest empty 9.6241
at an edge   k = 0.0000 -0.5000 -0.5000  spin 1  highest filled 8.6904  lowest empty 9.8635
at an edge   k = -0.5000 0.0000 0.0000  spin 1  highest filled 8.4993  lowest empty 9.6241
at an edge   k = 0.0000 -0.5000 -0.5000  spin 2  highest filled 8.7494  lowest empty 10.0471
at an edge   k = -0.5000 0.0000 0.0000  spin 2  highest filled 8.5607  lowest empty 9.6243
```

The gap is 9.6241 − 8.7494 = 0.8747 eV.

At a misfit of -1.5% the points were:

```
point 1
DAV:  29    -0.364550688749E+03    0.64168E-06   -0.14298E-06  9568   0.188E-02
   1 F= -.36455069E+03 E0= -.36455069E+03  d E =-.437428E-42  mag=     4.0000
  in kB      59.77060    45.52770   -15.63698     0.34957    -0.75322     0.67311
  largest force 108.3 meV/Å
point 2
DAV:  11    -0.364553234946E+03    0.48160E-06   -0.12100E-06  8744   0.155E-02
   1 F= -.36455323E+03 E0= -.36455323E+03  d E =-.298802E-41  mag=     4.0000
  in kB      63.53171    48.47058    -7.75721    -0.43057    -0.12221    -0.07020
  largest force 61.2 meV/Å
point 3
DAV:   9    -0.364553731632E+03    0.10900E-05   -0.10618E-06  7848   0.156E-02
   1 F= -.36455373E+03 E0= -.36455373E+03  d E =-.206618E-38  mag=     4.0000
  in kB      63.34394    48.19597    -8.21153    -0.28457    -0.03801     0.02403
  largest force 15.3 meV/Å
point 4
DAV:   6    -0.364553778544E+03    0.12618E-05   -0.21209E-06  8880   0.156E-02
   1 F= -.36455378E+03 E0= -.36455378E+03  d E =-.513811E-37  mag=     4.0000
  in kB      62.97174    47.90239    -8.70245    -0.26873    -0.08914     0.06951
  largest force 4.0 meV/Å
```

The last point's cell, positions and forces are:

```
  volume of cell :      298.89
      direct lattice vectors                 reciprocal lattice vectors
     5.658611292 -0.001638136  0.009684666     0.176713993 -0.077812140 -0.008597233
     2.785857550  6.328400093 -0.014695457     0.000127069  0.157851480 -0.047544262
     1.511369543  2.510869057  8.340363771    -0.000204973  0.000368483  0.119825058

 POSITION                                       TOTAL-FORCE (eV/Angst)
 -----------------------------------------------------------------------------------
      8.31093      6.33211      0.28498        -0.000237     -0.001915     -0.000544
      8.20749      7.11271      2.66633         0.000604     -0.000551     -0.002721
      2.72791      3.19089      3.58466        -0.000371      0.000425     -0.001980
      4.03642      4.98143      2.23025        -0.000401     -0.000680     -0.000361
      6.86985      4.77616      2.17298         0.000081      0.000119     -0.000193
      5.37277      3.26056      3.72119        -0.000114      0.001328     -0.000517
      2.67095      0.83282      2.73287        -0.000104      0.000200     -0.000413
      2.61885      0.10181      0.21442        -0.000660     -0.000938      0.000164
      7.04102      3.81553      6.26425         0.000523      0.001041      0.000595
      8.23509      5.63754      4.93752        -0.000029     -0.001372     -0.000300
      5.56717      5.53300      4.99366        -0.000091      0.000423      0.001352
      4.01736      3.93245      6.42626        -0.000369      0.000133      0.001061
      7.92443      8.14598      6.40638         0.000535      0.000821      0.003519
      4.44320      7.76938      4.86170         0.003405      0.000448      0.001924
      4.07030      2.19527      0.77355        -0.000245      0.001064      0.000845
      6.84576      6.46982      7.86559        -0.000234     -0.000641     -0.001523
      4.20044      6.37111      7.66191         0.000938     -0.001178     -0.000229
      1.19236      2.38715      0.84183        -0.000117      0.000608      0.000268
      3.82767      2.39672      7.04860         0.001535     -0.001594     -0.001799
      2.96931      1.61013      4.04353         0.002430      0.000155      0.000507
      6.88097      6.65174      1.43742         0.000531      0.001142      0.001599
      1.19208      0.51723      1.50237        -0.000231      0.000976      0.000782
      6.87253      4.42876      4.21084        -0.000720      0.000361     -0.000879
      4.09587      4.69842      4.22241        -0.000041     -0.000195     -0.000757
      5.30442      3.58108      1.53604         0.000597     -0.000192     -0.000310
      5.67958      5.09522      7.04834        -0.000549     -0.001101     -0.000751
      8.19722      5.23420      7.08253        -0.002295      0.000085     -0.000750
      2.76872      3.58121      1.45482        -0.002815     -0.000888      0.000397
      5.15754      1.38756      4.45973        -0.002423      0.003219      0.000446
      4.42040      8.26605      6.81966         0.000870     -0.001305      0.000570
 -----------------------------------------------------------------------------------
    total drift:                                0.004987     -0.003725      0.005976
```

The levels, in eV, are:

```
on the mesh  k = -0.2500 0.3333 0.3333  spin 2  highest filled 8.4166  lowest empty 9.4868
on the mesh  k = 0.5000 0.0000 0.0000  spin 2  highest filled 8.2686  lowest empty 9.3266
at an edge   k = 0.0000 -0.5000 -0.5000  spin 1  highest filled 8.4321  lowest empty 9.5988
at an edge   k = -0.5000 0.0000 0.0000  spin 1  highest filled 8.2316  lowest empty 9.3428
at an edge   k = 0.0000 -0.5000 -0.5000  spin 2  highest filled 8.4690  lowest empty 9.6287
at an edge   k = -0.5000 0.0000 0.0000  spin 2  highest filled 8.2685  lowest empty 9.3266
```

The gap is 9.3266 − 8.4690 = 0.8576 eV.

At a misfit of +1.5% the points were:

```
point 1
DAV:  30    -0.364567259177E+03   -0.98185E-06   -0.12046E-06  9400   0.147E-02
   1 F= -.36456726E+03 E0= -.36456726E+03  d E =-.258945E-38  mag=     4.0000
  in kB     -69.51871   -55.18170    -2.05078    -0.34304    -0.53150    -0.11519
  largest force 103.9 meV/Å
point 2
DAV:  12    -0.364570077945E+03   -0.69130E-06   -0.13879E-06  7608   0.175E-02
   1 F= -.36457008E+03 E0= -.36457008E+03  d E =-.163563E-13  mag=     4.0000
  in kB     -70.75084   -58.12544    -9.28152     0.33753     0.14143    -0.04996
  largest force 84.4 meV/Å
point 3
DAV:   8    -0.364570951895E+03   -0.91414E-06   -0.16673E-06  9432   0.183E-02
   1 F= -.36457095E+03 E0= -.36457095E+03  d E =-.410563E-12  mag=     4.0000
  in kB     -71.23203   -57.60173    -8.48068     0.19720     0.02888     0.01594
  largest force 32.0 meV/Å
point 4
DAV:   8    -0.364570980687E+03   -0.13163E-05   -0.13345E-06  7552   0.178E-02
   1 F= -.36457098E+03 E0= -.36457098E+03  d E =-.132261E-11  mag=     4.0000
  in kB     -70.88457   -57.40166    -8.12321     0.15291     0.08001    -0.03322
  largest force 13.1 meV/Å
point 5
DAV:   5    -0.364570992456E+03    0.28605E-06   -0.56505E-06 12536   0.185E-02
   1 F= -.36457099E+03 E0= -.36457099E+03  d E =-.265496E-11  mag=     4.0000
  in kB     -71.15337   -57.68907    -8.23922     0.18156    -0.00305     0.01288
  largest force 3.0 meV/Å
```

The last point's cell, positions and forces are:

```
  volume of cell :      311.30
      direct lattice vectors                 reciprocal lattice vectors
     5.830958854 -0.001700161 -0.003865909     0.171471008 -0.075483246 -0.008089012
     2.870701885  6.521156108  0.000509006     0.000012221  0.153345487 -0.049005869
     1.537654557  2.615810939  8.185582774     0.000080982 -0.000045185  0.122165239

 POSITION                                       TOTAL-FORCE (eV/Angst)
 -----------------------------------------------------------------------------------
      8.56923      6.53995      0.30174        -0.000124     -0.000023     -0.000369
      8.44527      7.32155      2.62164         0.000446      0.000298     -0.000197
      2.81463      3.28205      3.54204         0.000850     -0.000142      0.000524
      4.15762      5.11225      2.17572         0.000037     -0.000766     -0.000031
      7.07668      4.90212      2.10064         0.000506     -0.000255      0.000691
      5.51887      3.35427      3.67949        -0.000905     -0.000030      0.000796
      2.76861      0.88745      2.66012         0.000924     -0.000046      0.001012
      2.67447      0.11166      0.23127         0.000126     -0.000303     -0.000656
      7.24586      3.96557      6.16125         0.000270      0.000378      0.000389
      8.46300      5.79634      4.81465        -0.000879     -0.000700     -0.000625
      5.72206      5.67890      4.85892         0.001964     -0.000272     -0.000950
      4.10959      4.10450      6.31596         0.000417     -0.000693     -0.000278
      8.13618      8.48687      6.32481        -0.001029      0.000147     -0.000110
      4.58698      8.00559      4.77034        -0.000176      0.000320      0.000258
      4.19834      2.27730      0.78919        -0.000024      0.000275      0.001163
      7.03459      6.65363      7.68280        -0.000075     -0.000641     -0.000471
      4.33238      6.58362      7.47393         0.000075      0.000240     -0.000410
      1.22242      2.47397      0.87579        -0.000356     -0.000271      0.000626
      3.92931      2.55368      6.89988         0.000723      0.000221      0.000070
      3.04895      1.69155      3.96336         0.001341      0.000019     -0.001119
      7.09377      6.86307      1.41552         0.000048     -0.000111      0.001018
      1.21802      0.54292      1.49612        -0.000789     -0.000463      0.000932
      7.06110      4.57701      4.11025         0.000284      0.001821     -0.000731
      4.20424      4.82556      4.17071        -0.000760     -0.002314     -0.001184
      5.45526      3.68847      1.51258         0.001913      0.000592     -0.001829
      5.84740      5.27025      6.91040        -0.002979     -0.000263      0.000486
      8.41332      5.41198      6.93744         0.001341      0.000143     -0.001429
      2.86349      3.68785      1.42349        -0.002657      0.000853      0.001033
      5.29007      1.44899      4.37567         0.000974      0.002406      0.001536
      4.55467      8.57162      6.70644        -0.001484     -0.000420     -0.000144
 -----------------------------------------------------------------------------------
    total drift:                               -0.002422      0.007248      0.017684
```

The levels, in eV, are:

```
on the mesh  k = -0.2500 0.3333 0.3333  spin 2  highest filled 7.8363  lowest empty 8.7877
on the mesh  k = 0.5000 0.0000 0.0000  spin 2  highest filled 7.6828  lowest empty 8.6692
at an edge   k = 0.0000 -0.5000 -0.5000  spin 1  highest filled 7.8966  lowest empty 8.8502
at an edge   k = -0.5000 0.0000 0.0000  spin 1  highest filled 7.6745  lowest empty 8.7291
at an edge   k = 0.0000 -0.5000 -0.5000  spin 2  highest filled 7.9033  lowest empty 8.8153
at an edge   k = -0.5000 0.0000 0.0000  spin 2  highest filled 7.6828  lowest empty 8.6692
```

The gap is 8.6692 − 7.9033 = 0.7659 eV.

At a misfit of +3.0% the points were:

```
point 1
DAV:  41    -0.364091743969E+03    0.14224E-05   -0.87760E-06 10032   0.143E-02
   1 F= -.36409174E+03 E0= -.36409174E+03  d E =-.172975E-11  mag=     4.0000
  in kB    -122.70240   -94.44173     3.82587    -0.42447    -0.62289     0.04015
  largest force 259.5 meV/Å
point 2
DAV:  14    -0.364101940237E+03   -0.73064E-06   -0.32704E-06  8616   0.156E-02
   1 F= -.36410194E+03 E0= -.36410194E+03  d E =-.168422E-60  mag=     4.0000
  in kB    -123.47250  -100.42930    -9.93428     0.39703     0.07696    -0.29554
  largest force 202.0 meV/Å
point 3
DAV:  12    -0.364107651593E+03   -0.79502E-06   -0.34006E-06 10312   0.157E-02
   1 F= -.36410765E+03 E0= -.36410765E+03  d E =-.233963E-54  mag=     4.0000
  in kB    -125.03760   -99.11808    -8.73804     0.16879     0.20879    -0.13247
  largest force 46.3 meV/Å
point 4
DAV:  13    -0.364107970631E+03    0.12531E-06   -0.62756E-07  7240   0.851E-03
   1 F= -.36410797E+03 E0= -.36410797E+03  d E =-.112496E-52  mag=     4.0000
  in kB    -124.26211   -98.77774    -7.75470     0.20398     0.15657    -0.05580
  largest force 19.5 meV/Å
point 5
DAV:  16    -0.364108051120E+03    0.57610E-06   -0.25128E-06  9792   0.106E-02
   1 F= -.36410805E+03 E0= -.36410805E+03  d E =-.563076E-50  mag=     4.0000
  in kB    -124.30615   -98.83626    -7.95169     0.18138     0.15604    -0.09930
  largest force 3.8 meV/Å
```

The last point's cell, positions and forces are:

```
  volume of cell :      317.82
      direct lattice vectors                 reciprocal lattice vectors
     5.917118432 -0.001709585 -0.010398623     0.168965848 -0.074374458 -0.007877615
     2.913139447  6.617510456  0.006007343    -0.000043530  0.151178442 -0.049624350
     1.551509888  2.664980999  8.117388695     0.000216483 -0.000207157  0.123218960

 POSITION                                       TOTAL-FORCE (eV/Angst)
 -----------------------------------------------------------------------------------
      8.69781      6.64404      0.31030         0.000509      0.002462     -0.002848
      8.56403      7.42866      2.60181         0.000085     -0.000501     -0.000290
      2.86066      3.32524      3.51870        -0.000492      0.000166     -0.000026
      4.21763      5.17405      2.14896         0.000242     -0.000418      0.000266
      7.18019      4.96365      2.06817         0.000332      0.000527      0.000564
      5.59181      3.39963      3.65675         0.000099      0.000441     -0.000371
      2.81660      0.91360      2.62901        -0.000337     -0.000293      0.000088
      2.70285      0.12072      0.24159         0.000228      0.000124     -0.000418
      7.34750      4.03565      6.11543         0.000278      0.000219      0.000808
      8.57891      5.86577      4.75790         0.000378      0.000020      0.000553
      5.79824      5.74445      4.79780        -0.000724     -0.000199      0.000765
      4.15473      4.18588      6.27032         0.000612      0.000184     -0.000070
      8.23139      8.65143      6.28549        -0.000403      0.000226      0.000445
      4.67004      8.12770      4.73245         0.000542      0.000690      0.001452
      4.26370      2.31951      0.79539         0.000427      0.000775      0.000236
      7.13083      6.73976      7.59890        -0.000305     -0.001587      0.001412
      4.40280      6.68640      7.39341        -0.000214      0.000042      0.000121
      1.23583      2.51586      0.88972         0.000220     -0.000241     -0.000175
      3.97833      2.63063      6.83822         0.001364      0.000408      0.000671
      3.09161      1.73503      3.92466         0.002273     -0.000789     -0.001980
      7.20027      6.97067      1.40583        -0.000241      0.000191      0.001533
      1.23025      0.55766      1.49490        -0.000940     -0.000657      0.001438
      7.15661      4.65006      4.06542        -0.000390      0.001091     -0.000910
      4.25956      4.89020      4.14046        -0.000180     -0.000994     -0.000935
      5.53226      3.74108      1.49984         0.003291      0.000382      0.000072
      5.93124      5.35475      6.84908        -0.002137     -0.000953     -0.000981
      8.52061      5.49294      6.87172         0.001733     -0.000376     -0.000458
      2.91092      3.73968      1.40714        -0.003543     -0.000888     -0.000103
      5.35242      1.48557      4.33673         0.000193     -0.000864     -0.000208
      4.62586      8.72116      6.65814        -0.002902      0.000813     -0.000652
 -----------------------------------------------------------------------------------
    total drift:                                0.006991     -0.005490     -0.008405
```

The levels, in eV, are:

```
on the mesh  k = -0.2500 0.3333 0.3333  spin 1  highest filled 7.5586  lowest empty 8.4661
on the mesh  k = 0.5000 0.0000 0.0000  spin 2  highest filled 7.3999  lowest empty 8.3253
at an edge   k = 0.0000 -0.5000 -0.5000  spin 1  highest filled 7.6281  lowest empty 8.4722
at an edge   k = -0.5000 0.0000 0.0000  spin 1  highest filled 7.4089  lowest empty 8.4066
at an edge   k = 0.0000 -0.5000 -0.5000  spin 2  highest filled 7.6197  lowest empty 8.4216
at an edge   k = -0.5000 0.0000 0.0000  spin 2  highest filled 7.4000  lowest empty 8.3255
```

The gap is 8.3253 − 7.6281 = 0.6972 eV.

The stress that the unstrained cell keeps does work on any strain, which would favour one sign. So the strain energy is the energy less V₀ σ₀:ε, where ε is the whole strain of the relaxed cell. Together, the points are:

| misfit (%) | energy (meV/atom) | strain energy (meV/atom) | from the elastic tensor (meV/atom) | mean tension in the plane (GPa) | strain along the normal (%) | space group | gap (eV) | cell's moment (μB) | largest atom's moment (μB) |
| --- | --- | --- | --- | --- | --- | --- | --- | --- | --- |
| -3.0 | 24.83 | 24.72 | 22.97 | -13.511 | 2.11 | P1 | 0.875 | 4.00 | 2.31 |
| -1.5 | 6.01 | 5.96 | 5.74 | -6.393 | 1.01 | P1 | 0.858 | 4.00 | 2.33 |
| 0.0 | 0.00 | 0.00 | 0.00 | 0.000 | 0.00 | P1 | 0.819 | 4.00 | 2.34 |
| 1.5 | 5.44 | 5.49 | 5.74 | 5.628 | -0.92 | P1 | 0.766 | 4.00 | 2.35 |
| 3.0 | 20.87 | 20.98 | 22.97 | 10.360 | -1.77 | P1 | 0.697 | 4.00 | 2.36 |

The elastic tensor gives this plane a biaxial modulus M of 402.2 GPa, an energy of M e² per volume, and a strain along the normal of -0.64 e. The strain energies depart from that as the response stops being linear.

A strain can split a band edge or change which band it is, so the gap's slope is given for each side, from the unstrained point and the nearest other. For each 1% by which the misfit rises it is -25 ± 7 meV when squeezed and -36 ± 5 meV when stretched. The error bar is the change when the further point is used instead.

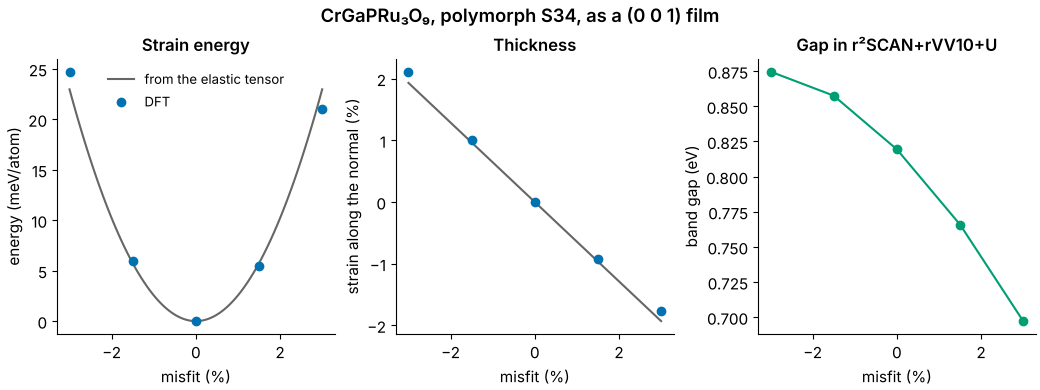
The strain energy of polymorph S34 when its (0 0 1) plane is stretched or squeezed equally in all directions (left), and its strain along the normal (middle) and its gap in DFT (right). The grey lines are what the elastic tensor predicts.

### How far to trust it

The error bars are those of the fits, and leave out the functional's error and the effect of temperature. These runs follow this polymorph alone, in its own cell and symmetry, so they would miss most transitions. A U was fitted to HSE06's gap or a share of it, and is held fixed under strain, so the gap at rest is no independent result, and only its changes are.

## Ideal strength of CrGaPRu3O9, polymorph S34

The ideal strength is the highest stress that a perfect crystal bears before it gives way. A real one fails at its flaws far sooner, but the ideal strength sets the limit, and shows which bonds go first and whether shear or tension is the easier way to fail.

The runs' final points are from VASP's builds patched-r9 and patched-r10.

The settings and the unstrained structure are those of the elastic constants: VASP with plane waves up to 600 eV and r²SCAN+rVV10 with a Hubbard U of 2.3 eV on Cr's d shell (fitted to HSE06's moment in polymorph F2) and 1.2 eV on Ru's d shell (fitted to half of HSE06's gap in polymorph F2), in a cell of 30 atoms with a 4×3×3 k-mesh. There is no spin–orbit coupling. The spins are in the lowest collinear order that fits this cell. A larger cell may hold a lower one. A load is applied in steps, each to the last one's relaxed cell. One strain is imposed, and the other five and the atoms relax until those stresses match the unstrained cell's, to forces under 10 meV/Å, or 20 after eight points. A relaxation starts from a guess in the open learned potential PET-OMat, where that stays near the start. That guess could break a bond too soon, so where the stress falls by over 3% straight after its highest, the step is done again without it. A load ends once its stress has fallen by about 2% from its highest, or after twelve steps, or at a step that doesn't settle. So only the first peak is found, which may be a slip or a change of structure rather than a fracture. The first pull is across the most widely spaced planes. The shear slides the most widely spaced planes along their shortest repeat, in one sense only. The cell keeps whatever symmetry the load leaves it, so a weaker way of failing that breaks that symmetry, or needs a larger cell, would be missed. The numbers of k-points and of points in the Fourier grids stay as they were, so along a stretch the k-mesh gets finer and the grids coarser.

For each point the listings have VASP's last cycle, its energy in eV and its stress, and then the largest force. The stress is in kbar, in the order xx, yy, zz, xy, yz, zx, and is positive in compression. In the tables it is multiplied by −0.1 and resolved on the load. It is the true stress, and the strain is the engineering one. Normal stresses first have the finite basis's offset taken off, which is 0.871 GPa, with tension positive, times the unstrained volume over the cell's own. The unstrained cell keeps a stress of -0.041 -0.038 -0.033 0.003 -0.002 -0.001 GPa, with tension positive and in the order xx, yy, zz, yz, xz, xy. Indices are the conventional cell's, and Cartesian directions refer to the frame that has x along a and y in the plane of a and b. The unstrained cell's last point was:

```
DAV:  14    -0.364734112954E+03   -0.19645E-08   -0.15910E-08  6738   0.164E-03
   1 F= -.36473411E+03 E0= -.36473411E+03  d E =-.917678E-28  mag=     4.0000
  in kB      -8.30079    -8.33773    -8.38243     0.00732    -0.02647     0.02287
```

Gaps are followed on the k-mesh alone, whose points are in the calculated cell's reciprocal vectors, so the true one may be smaller.

The levels, in eV, are:

```
on the mesh  k = -0.2500 0.3333 0.3333  spin 2  highest filled 8.1249  lowest empty 9.1390
on the mesh  k = 0.5000 0.0000 0.0000  spin 2  highest filled 7.9745  lowest empty 9.0056
```

The gap is 9.0056 − 8.1249 = 0.8807 eV.

### The pull across (0 0 1)

In Cartesian axes the pull is along (0.00, 0.00, 1.00). Each step adds a strain of 3% to the last cell. At step 5 the stress fell when the relaxation started from the guess, so that run is set aside, and from that step on the listings are of runs without one.

Step 1:

```
point 1
DAV:  47    -0.364475070996E+03    0.60766E-06   -0.12320E-06  7908   0.137E-02
   1 F= -.36447507E+03 E0= -.36447507E+03  d E =-.495847E-12  mag=     4.0000
  in kB      -1.19364    -3.65533   -90.84456     0.58484     0.78635     0.62298
  largest force 163.3 meV/Å
point 2
DAV:   9    -0.364480043218E+03    0.62557E-06   -0.55113E-06 12192   0.262E-02
   1 F= -.36448004E+03 E0= -.36448004E+03  d E =-.378946E-58  mag=     4.0000
  in kB      -9.07115    -8.49947   -97.07272    -0.18037    -0.40345    -0.18615
  largest force 71.8 meV/Å
point 3
DAV:   8    -0.364481001532E+03    0.30454E-06   -0.14546E-06  9704   0.169E-02
   1 F= -.36448100E+03 E0= -.36448100E+03  d E =-.112155E-52  mag=     4.0000
  in kB      -8.55788    -8.56479   -96.15256     0.02688    -0.05097     0.12875
  largest force 13.8 meV/Å
point 4
DAV:   8    -0.364481070294E+03   -0.12429E-05   -0.12281E-06  7320   0.177E-02
   1 F= -.36448107E+03 E0= -.36448107E+03  d E =-.696727E-50  mag=     4.0000
  in kB      -8.00721    -8.07079   -95.72902     0.03315    -0.16641     0.04192
  largest force 5.9 meV/Å
```

The last point's cell, positions and forces are:

```
  volume of cell :      309.70
      direct lattice vectors                 reciprocal lattice vectors
     5.705735960 -0.001542119  0.015744325     0.175266368 -0.077266964 -0.009068111
     2.809181307  6.377926050 -0.049401655     0.000168393  0.156362551 -0.045710272
     1.532951677  2.480674683  8.491368353    -0.000323992  0.001052962  0.117517527

 POSITION                                       TOTAL-FORCE (eV/Angst)
 -----------------------------------------------------------------------------------
      8.38394      6.37275      0.26907        -0.000412     -0.000565     -0.002291
      8.27831      7.15876      2.67612         0.002263     -0.003420     -0.004240
      2.74892      3.19984      3.61540        -0.000914      0.000805     -0.000777
      4.07521      5.00436      2.23888        -0.000159      0.000118      0.000068
      6.92631      4.79846      2.18548         0.000138      0.000275      0.000344
      5.41904      3.26895      3.76407         0.000398      0.001509     -0.000304
      2.69134      0.83011      2.78389        -0.000735     -0.001949     -0.002546
      2.64826      0.08960      0.22061        -0.000993      0.000079      0.000170
      7.11154      3.80136      6.40890         0.000585      0.001197      0.001468
      8.30998      5.63638      4.99650         0.000880     -0.001301      0.000882
      5.60942      5.50671      5.09294         0.000116      0.000476      0.001091
      4.05857      3.92087      6.58737        -0.000771      0.002170      0.000595
      7.96628      8.16131      6.47018         0.002725      0.001054      0.003516
      4.51618      7.82750      4.92220        -0.003416     -0.001469      0.001062
      4.10618      2.20804      0.77615        -0.000046      0.001496      0.000915
      6.91290      6.45754      8.00800         0.000052      0.000042     -0.000655
      4.24621      6.37048      7.79037         0.000715      0.000142      0.001292
      1.20421      2.39780      0.83845         0.000169      0.000744      0.000110
      3.87254      2.39067      7.19197         0.003950     -0.002743     -0.002815
      2.99203      1.62637      4.09205         0.005091     -0.000118      0.001571
      6.94288      6.69621      1.43184        -0.000401      0.001861      0.003658
      1.20351      0.51032      1.52430        -0.000899      0.000563      0.002858
      6.92955      4.44605      4.26815         0.000062      0.002644     -0.002807
      4.13793      4.73006      4.24959        -0.000394      0.000459     -0.002119
      5.34902      3.59689      1.53948         0.003251     -0.000779     -0.000976
      5.73864      5.08513      7.18236        -0.001809     -0.001921      0.000367
      8.27032      5.22781      7.22035         0.000435      0.000799     -0.000765
      2.79395      3.60068      1.45710        -0.004193     -0.002175     -0.001251
      5.20194      1.38648      4.52307        -0.002060      0.001515      0.000459
      4.46781      8.29331      6.92421        -0.003631     -0.001507      0.001119
 -----------------------------------------------------------------------------------
    total drift:                                0.001700      0.002138     -0.041503
```

The levels, in eV, are:

```
on the mesh  k = -0.2500 0.3333 0.3333  spin 2  highest filled 7.9188  lowest empty 8.9399
on the mesh  k = 0.5000 0.0000 0.0000  spin 1  highest filled 7.7269  lowest empty 8.8324
```

The gap is 8.8324 − 7.9188 = 0.9136 eV.

Step 2:

```
point 1
DAV:  28    -0.363746322131E+03    0.10273E-05   -0.83127E-07  9480   0.114E-02
   1 F= -.36374632E+03 E0= -.36374632E+03  d E =-.740472E-16  mag=     4.0000
  in kB       0.03627    -1.49581  -160.52648     0.45891     0.72473     0.64748
  largest force 276.3 meV/Å
point 2
DAV:  12    -0.363753654742E+03   -0.76589E-06   -0.29806E-06 10736   0.177E-02
   1 F= -.36375365E+03 E0= -.36375365E+03  d E =-.306553E-15  mag=     4.0000
  in kB      -9.28534    -9.50750  -171.11222    -0.31039    -0.30135    -0.06788
  largest force 121.1 meV/Å
point 3
DAV:  10    -0.363755949106E+03    0.80428E-06   -0.17514E-06  7976   0.185E-02
   1 F= -.36375595E+03 E0= -.36375595E+03  d E =-.235883E-11  mag=     4.0000
  in kB      -8.43412    -8.32573  -168.97759    -0.10128    -0.26110     0.06314
  largest force 27.8 meV/Å
point 4
DAV:   9    -0.363756052096E+03   -0.45984E-07   -0.97811E-07  7520   0.145E-02
   1 F= -.36375605E+03 E0= -.36375605E+03  d E =-.386375E-77  mag=     4.0000
  in kB      -7.80291    -7.89875  -168.51604     0.05038    -0.27555     0.09284
  largest force 20.1 meV/Å
point 5
DAV:   7    -0.363756179251E+03    0.11580E-05   -0.21215E-06  9872   0.175E-02
   1 F= -.36375618E+03 E0= -.36375618E+03  d E =-.468736E-74  mag=     4.0000
  in kB      -8.02769    -8.02160  -168.32547     0.04369    -0.27460     0.10823
  largest force 10.2 meV/Å
point 6
DAV:  10    -0.363755448126E+03   -0.40801E-06   -0.16523E-06  9688   0.203E-02
   1 F= -.36375545E+03 E0= -.36375545E+03  d E =-.168863E-68  mag=     4.0000
  in kB      -7.74046    -7.62421  -166.50985     0.04460    -0.29272     0.08649
  largest force 71.3 meV/Å
point 7
DAV:   8    -0.363756230532E+03    0.53456E-06   -0.40786E-06 11816   0.209E-02
   1 F= -.36375623E+03 E0= -.36375623E+03  d E =-.721141E-69  mag=     4.0000
  in kB      -7.96443    -7.99469  -168.02576     0.01535    -0.28794     0.12255
  largest force 5.9 meV/Å
```

The last point's cell, positions and forces are:

```
  volume of cell :      315.17
      direct lattice vectors                 reciprocal lattice vectors
     5.672852534  0.000986097  0.028823614     0.176341140 -0.077898629 -0.009730538
     2.795796885  6.339984646 -0.088597674     0.000192690  0.157039073 -0.043296429
     1.544584727  2.405709463  8.732544936    -0.000580096  0.001850390  0.114107000

 POSITION                                       TOTAL-FORCE (eV/Angst)
 -----------------------------------------------------------------------------------
      8.34386      6.32076      0.25351         0.000101     -0.000339     -0.001338
      5.44370      0.78238      2.79692        -0.000977     -0.000014      0.001433
      2.73026      3.16759      3.67247         0.000801     -0.000162      0.000205
      4.05720      4.96822      2.27425        -0.000154      0.000451      0.000436
      6.88704      4.77017      2.22401        -0.000009      0.001059      0.002604
      5.40026      3.24159      3.82653        -0.000664     -0.000552      0.000546
      2.66874      0.80541      2.87288         0.000404     -0.000852      0.001070
      2.65211      0.07423      0.22171        -0.000116      0.000004     -0.000852
      7.09646      3.72149      6.65593         0.000658     -0.000418      0.002664
      8.27594      5.56867      5.07924        -0.000649     -0.000903     -0.001330
      5.58034      5.39749      5.26642         0.000667      0.000254     -0.001908
      4.05944      3.83243      6.83414         0.000251      0.000275     -0.000320
      7.91152      8.02231      6.58947        -0.001129     -0.000490     -0.000838
      1.73635      1.43899      5.12241        -0.000651     -0.000525     -0.000201
      4.08398      2.18827      0.77692         0.000011     -0.000135      0.000361
      6.89483      6.36793      8.26024         0.000125      0.000838      0.000482
      4.23406      6.27460      8.03284         0.000052     -0.000346     -0.000537
      1.20366      2.37075      0.82941         0.000490      0.000300     -0.000187
      3.87625      2.30886      7.42461         0.000961      0.000301      0.002235
      2.97794      1.60929      4.18297        -0.001026      0.000199     -0.001127
      6.90900      6.65233      1.43786         0.000174     -0.000071      0.000914
      1.20441      0.49102      1.55505         0.000711      0.000854      0.000102
      6.89805      4.41740      4.34825         0.000337      0.002149     -0.005474
      4.13284      4.70402      4.31110        -0.000152     -0.000303      0.000223
      5.32267      3.56881      1.55760        -0.000987      0.000069     -0.000089
      5.72376      4.99601      7.41109         0.003999     -0.000695      0.000681
      8.24480      5.14193      7.47629        -0.004573     -0.001221      0.001242
      2.77727      3.57359      1.47698         0.000307     -0.000540      0.000620
      5.18621      1.36223      4.62827         0.000819     -0.000437     -0.002284
      4.46122      8.18135      7.10502         0.000221      0.001253      0.000667
 -----------------------------------------------------------------------------------
    total drift:                                0.008986     -0.008720      0.007015
```

The levels, in eV, are:

```
on the mesh  k = -0.2500 0.3333 0.3333  spin 2  highest filled 7.7062  lowest empty 8.7081
on the mesh  k = 0.5000 0.0000 0.0000  spin 1  highest filled 7.4776  lowest empty 8.5702
```

The gap is 8.5702 − 7.7062 = 0.8640 eV.

Step 3:

```
point 1
DAV:  70    -0.362688078353E+03   -0.49262E-06   -0.75065E-07  6800   0.875E-03
   1 F= -.36268808E+03 E0= -.36268808E+03  d E =-.162251E-20  mag=     4.0000
  in kB      -1.54038    -1.42584  -202.56898     0.48740     0.31837     0.85851
  largest force 199.1 meV/Å
point 2
DAV:  13    -0.362694772131E+03   -0.65283E-06   -0.23555E-06  8456   0.158E-02
   1 F= -.36269477E+03 E0= -.36269477E+03  d E =-.194606E-23  mag=     4.0000
  in kB      -8.79541    -8.88986  -205.75060     0.13479    -0.70166     0.23985
  largest force 117.7 meV/Å
point 3
DAV:  10    -0.362697143565E+03    0.60984E-06   -0.25294E-06  9504   0.207E-02
   1 F= -.36269714E+03 E0= -.36269714E+03  d E =-.225523E-19  mag=     4.0000
  in kB      -8.47782    -8.40044  -203.36909    -0.04780    -0.27273    -0.05840
  largest force 39.9 meV/Å
point 4
DAV:  10    -0.362697301878E+03    0.49949E-06   -0.96215E-07  7424   0.151E-02
   1 F= -.36269730E+03 E0= -.36269730E+03  d E =-.712856E-19  mag=     4.0000
  in kB      -7.72686    -7.83857  -203.78426    -0.00011    -0.21784     0.23685
  largest force 21.6 meV/Å
point 5
DAV:   6    -0.362697397038E+03   -0.48699E-06   -0.80198E-06 13656   0.294E-02
   1 F= -.36269740E+03 E0= -.36269740E+03  d E =-.143658E-18  mag=     4.0000
  in kB      -7.97547    -7.95937  -203.49828     0.05178    -0.24485     0.12290
  largest force 10.0 meV/Å
```

The last point's cell, positions and forces are:

```
  volume of cell :      322.11
      direct lattice vectors                 reciprocal lattice vectors
     5.649375911  0.006584195  0.046055240     0.177187499 -0.078428789 -0.010474355
     2.790400638  6.320781903 -0.124796063     0.000150881  0.157332161 -0.041000539
     1.566604725  2.339547788  8.983357107    -0.000906296  0.002587729  0.110801083

 POSITION                                       TOTAL-FORCE (eV/Angst)
 -----------------------------------------------------------------------------------
      8.32900      6.28845      0.25881        -0.000713      0.000921     -0.002182
      5.42533      0.80111      2.86058         0.001933      0.000403     -0.008842
      2.71803      3.14283      3.73038         0.000466      0.002714      0.002967
      4.04689      4.94721      2.30185         0.000290     -0.000618     -0.000465
      6.86032      4.76369      2.25979         0.000388     -0.001959     -0.000989
      5.38829      3.23161      3.85701         0.001357      0.003724     -0.000389
      2.65655      0.78155      2.96544        -0.001315      0.001270     -0.003518
      5.45331      6.37833      0.10821        -0.000593      0.000776     -0.001224
      7.11539      3.65287      6.98470        -0.001043      0.000627     -0.004406
      8.24376      5.55361      5.04999         0.001474     -0.001095      0.003274
      5.56398      5.26882      5.42522        -0.000038      0.000445      0.004730
      4.07596      3.75885      7.11978        -0.001278      0.000620     -0.002861
      7.87948      7.90807      6.73263        -0.000877     -0.001481      0.003657
      1.77836      1.43265      5.27117        -0.000463     -0.001432      0.000982
      4.07051      2.17744      0.79548        -0.000188     -0.000306     -0.001249
      6.89921      6.29426      8.55328         0.000111     -0.001085     -0.000026
      4.23937      6.19349      8.30566        -0.000837     -0.000230     -0.002000
      1.21389      2.35117      0.86193         0.000344      0.000636     -0.000882
      3.90159      2.23345      7.67417         0.002009     -0.001296     -0.003795
      2.97031      1.60279      4.27468         0.009046     -0.001509      0.003855
      6.89187      6.63629      1.44745         0.000737      0.000056      0.003740
      1.21242      0.46925      1.59738        -0.000370     -0.000748      0.003038
      6.86584      4.45066      4.33651         0.000102     -0.000765     -0.000672
      4.13479      4.68523      4.36723         0.000053     -0.000964      0.000624
      5.30320      3.55197      1.59532        -0.002114      0.000141      0.003109
      5.73145      4.91846      7.68398        -0.003831      0.000346     -0.000106
      8.23781      5.06041      7.81567        -0.000679      0.000794      0.000092
      2.77202      3.55611      1.50745         0.001932      0.000235      0.004128
      5.18450      1.35006      4.72191        -0.004065      0.000845      0.001779
      4.47991      8.09146      7.31425        -0.001843     -0.001066     -0.002368
 -----------------------------------------------------------------------------------
    total drift:                                0.006079      0.001506     -0.023360
```

The levels, in eV, are:

```
on the mesh  k = -0.2500 0.3333 0.3333  spin 2  highest filled 7.4513  lowest empty 8.4043
on the mesh  k = 0.5000 0.0000 0.0000  spin 1  highest filled 7.1596  lowest empty 8.2392
```

The gap is 8.2392 − 7.4513 = 0.7879 eV.

Step 4:

```
point 1
DAV:  40    -0.361446475523E+03   -0.32588E-06   -0.21705E-06  8944   0.107E-02
   1 F= -.36144648E+03 E0= -.36144648E+03  d E =-.313977E-12  mag=     4.0000
  in kB      -1.55740    -2.52639  -221.87721    -0.44500    -1.44402     0.03630
  largest force 172.2 meV/Å
point 2
DAV:  13    -0.361454458420E+03   -0.76897E-06   -0.20754E-06  8536   0.173E-02
   1 F= -.36145446E+03 E0= -.36145446E+03  d E =-.983097E-16  mag=     4.0000
  in kB      -8.41456    -8.42918  -221.72908     0.22180    -0.19403     0.36135
  largest force 65.8 meV/Å
point 3
DAV:  11    -0.361455356633E+03   -0.11780E-05   -0.10840E-06  7824   0.145E-02
   1 F= -.36145536E+03 E0= -.36145536E+03  d E =-.696280E-53  mag=     4.0000
  in kB      -8.25283    -8.08207  -220.24872     0.04178    -0.09832     0.06430
  largest force 31.4 meV/Å
point 4
DAV:   9    -0.361455425083E+03   -0.13032E-05   -0.18147E-06  7696   0.159E-02
   1 F= -.36145543E+03 E0= -.36145543E+03  d E =-.129422E-33  mag=     4.0000
  in kB      -7.37653    -7.56117  -220.56116    -0.06206     0.09386     0.23026
  largest force 18.3 meV/Å
point 5
DAV:   7    -0.361455537113E+03    0.12966E-05   -0.29346E-06 10200   0.158E-02
   1 F= -.36145554E+03 E0= -.36145554E+03  d E =-.104513E-33  mag=     4.0000
  in kB      -7.69350    -7.70868  -220.31492     0.04136    -0.05352     0.12724
  largest force 6.1 meV/Å
```

The last point's cell, positions and forces are:

```
  volume of cell :      330.09
      direct lattice vectors                 reciprocal lattice vectors
     5.630812025  0.010406302  0.064997332     0.177868141 -0.078751643 -0.011116705
     2.785365381  6.312371353 -0.151290358     0.000159509  0.157413461 -0.039020908
     1.591983646  2.290428587  9.246279517    -0.001247726  0.003129235  0.107591282

 POSITION                                       TOTAL-FORCE (eV/Angst)
 -----------------------------------------------------------------------------------
      8.32027      6.27572      0.27749        -0.000988      0.002702      0.002886
      5.40791      0.81087      2.92257        -0.000359      0.001317      0.000475
      2.71366      3.13437      3.79303         0.001250     -0.000198      0.000452
      4.04082      4.93941      2.33502        -0.000506     -0.000445      0.000609
      6.84193      4.76062      2.30011         0.000212     -0.000933      0.000376
      5.37944      3.22106      3.88184        -0.000265     -0.000096      0.000378
      2.64896      0.77285      3.04489         0.001148      0.000232      0.000128
      5.45582      6.35743      0.10282         0.001308      0.000470      0.002589
      7.13432      3.60369      7.31602        -0.001196      0.001799     -0.003466
      8.21267      5.56570      5.03451        -0.000221     -0.000136      0.000251
      5.53813      5.17354      5.52989        -0.000173      0.000386      0.000510
      4.10621      3.70772      7.42613         0.000884      0.002575      0.000545
      7.85896      7.82566      6.92919         0.001402     -0.000782     -0.000527
      1.81487      1.44188      5.39631         0.001086     -0.000319     -0.000355
      4.06083      2.16950      0.83514        -0.000272     -0.000207      0.000812
      6.91805      6.23672      8.87638        -0.000247     -0.000886      0.000853
      4.25685      6.13598      8.60708        -0.000429     -0.002524      0.000381
      1.22604      2.33732      0.91928         0.001051      0.000511      0.001621
      3.93559      2.17594      7.94462        -0.004617     -0.001345     -0.002209
      2.96621      1.59993      4.35959        -0.000889     -0.000140      0.001817
      6.87647      6.62090      1.47106         0.002265     -0.000455     -0.000945
      1.22167      0.45635      1.64479        -0.000269     -0.000096     -0.001052
      6.83424      4.45739      4.37505         0.001290     -0.001511      0.002000
      4.13050      4.67824      4.41328         0.000160      0.000335     -0.000031
      5.29326      3.54120      1.64949        -0.003587      0.000113     -0.000264
      5.75189      4.86240      8.00902        -0.003436      0.002052     -0.004573
      8.24571      4.99139      8.16353        -0.000877     -0.001037     -0.002533
      2.76989      3.54776      1.55322         0.001076     -0.000236      0.001036
      5.18548      1.34122      4.79928         0.001162      0.002439     -0.000558
      4.50007      8.02801      7.56466         0.004036     -0.003584     -0.001204
 -----------------------------------------------------------------------------------
    total drift:                                0.001785      0.001592     -0.004210
```

The levels, in eV, are:

```
on the mesh  k = -0.2500 0.3333 0.3333  spin 2  highest filled 7.0677  lowest empty 8.0775
on the mesh  k = 0.5000 0.0000 0.0000  spin 1  highest filled 6.7964  lowest empty 7.8928
```

The gap is 7.8928 − 7.0677 = 0.8251 eV.

Step 5:

```
point 1
DAV:  58    -0.359852170516E+03    0.37618E-06   -0.51667E-06 12168   0.139E-02
   1 F= -.35985217E+03 E0= -.35985217E+03  d E =-.227251E-20  mag=     4.0000
  in kB     -36.86205   -38.82276  -309.50434     0.00219   -11.86859     2.87774
  largest force 828.4 meV/Å
point 2
DAV:  20    -0.360182860250E+03   -0.25379E-07   -0.12560E-05 15368   0.166E-02
   1 F= -.36018286E+03 E0= -.36018286E+03  d E =-.213553E-15  mag=     4.0000
  in kB      -9.11123    -6.04201  -215.31379     0.44522    -2.11617     1.56873
  largest force 327.8 meV/Å
point 3
DAV:  25    -0.360189077534E+03   -0.13611E-05   -0.13338E-06  8384   0.130E-02
   1 F= -.36018908E+03 E0= -.36018908E+03  d E =-.258128E-24  mag=     4.0000
  in kB      -3.36378    -4.79136  -161.03658    -0.59672    -1.54839     1.10016
  largest force 693.7 meV/Å
point 4
DAV:  14    -0.360216768809E+03    0.10069E-05   -0.11822E-05 17056   0.219E-02
   1 F= -.36021677E+03 E0= -.36021677E+03  d E =-.374708E-12  mag=     4.0000
  in kB      -1.97820    -2.88843  -198.44671    -0.03934     1.95818     1.01953
  largest force 164.4 meV/Å
point 5
DAV:  14    -0.360237279422E+03    0.67714E-06   -0.33002E-06 10120   0.170E-02
   1 F= -.36023728E+03 E0= -.36023728E+03  d E =-.470895E-24  mag=     4.0000
  in kB      -8.02135    -7.98482  -180.44396    -0.05568    -0.29358     0.08954
  largest force 173.9 meV/Å
point 6
DAV:  19    -0.360240145353E+03   -0.14774E-05   -0.49699E-06 10808   0.119E-02
   1 F= -.36024015E+03 E0= -.36024015E+03  d E =-.230541E-24  mag=     4.0000
  in kB      -8.61602    -7.89841  -170.04673    -0.06120    -1.29163    -0.30442
  largest force 159.3 meV/Å
point 7
DAV:  11    -0.360241631674E+03    0.82990E-06   -0.31292E-06  8928   0.154E-02
   1 F= -.36024163E+03 E0= -.36024163E+03  d E =-.195342E-21  mag=     4.0000
  in kB      -7.16776    -7.83248  -171.12327    -0.00497    -0.28336     0.05634
  largest force 49.2 meV/Å
point 8
DAV:  10    -0.360241752070E+03    0.15296E-06   -0.20658E-06  8480   0.195E-02
   1 F= -.36024175E+03 E0= -.36024175E+03  d E =-.225279E-24  mag=     4.0000
  in kB      -7.25392    -7.04733  -174.20278     0.00883    -0.24401    -0.06268
  largest force 32.6 meV/Å
point 9
DAV:  10    -0.360241985752E+03   -0.39804E-06   -0.11230E-06  7544   0.170E-02
   1 F= -.36024199E+03 E0= -.36024199E+03  d E =-.164553E-22  mag=     4.0000
  in kB      -7.42130    -7.43338  -172.58839    -0.00440    -0.22388    -0.07154
  largest force 12.0 meV/Å
```

The last point's cell, positions and forces are:

```
  volume of cell :      340.80
      direct lattice vectors                 reciprocal lattice vectors
     5.631430325  0.011370321  0.080208014     0.177892494 -0.078593589 -0.011165328
     2.786235891  6.327175709 -0.145539612     0.000223762  0.157076292 -0.037977609
     1.614902074  2.301549394  9.528777776    -0.001493984  0.003060692  0.104459179

 POSITION                                       TOTAL-FORCE (eV/Angst)
 -----------------------------------------------------------------------------------
      8.32825      6.29362      0.35147        -0.000324      0.002312      0.001352
      5.40347      0.80466      2.97222         0.000615     -0.004560     -0.006215
      2.72866      3.15627      3.81416         0.000372     -0.001680      0.006319
      4.04731      4.95355      2.38182         0.000098     -0.000232      0.004022
      6.84598      4.77194      2.35252         0.000056     -0.002286      0.000654
      5.39201      3.20745      3.92014         0.000158     -0.003119      0.001955
      2.65399      0.78654      3.08099        -0.001456     -0.001560      0.003693
      5.45265      6.36561      0.18268        -0.000134      0.000173     -0.003486
      7.16378      3.61856      7.70374         0.000987      0.000833     -0.002158
      8.19419      5.59366      5.05435         0.000842      0.000560      0.000676
      5.50174      5.21810      5.48285         0.000967      0.001007     -0.003473
      4.15864      3.72529      7.79670         0.000657      0.003281      0.000472
      7.88693      7.82522      7.31191        -0.002519     -0.000084     -0.001073
      1.82235      1.50040      5.43411        -0.001249      0.002489      0.002358
      4.06147      2.16950      0.92626         0.000614     -0.000643      0.003952
      6.95993      6.24615      9.26372         0.000463     -0.000624     -0.005164
      4.29653      6.15352      8.96845         0.000549      0.000784      0.004324
      1.23841      2.33835      1.00062         0.001927      0.001177      0.006401
      3.97632      2.18288      8.28652         0.002975     -0.002001      0.001972
      2.96610      1.61555      4.40440         0.000132     -0.000413     -0.000759
      6.87167      6.62540      1.53707         0.000554     -0.001497      0.000213
      1.23156      0.45704      1.69861        -0.001197     -0.001103      0.003569
      6.81523      4.49244      4.40268        -0.002313      0.002696      0.000152
      4.10737      4.69685      4.42166         0.000320      0.003437     -0.006352
      5.30367      3.54123      1.73340        -0.005165     -0.004380      0.003401
      5.80353      4.86674      8.43106        -0.000544      0.006099     -0.005429
      8.28889      4.99364      8.55100        -0.000837      0.002312     -0.008273
      2.77766      3.55629      1.62523         0.004240     -0.001566     -0.011144
      5.20386      1.34480      4.81905        -0.001349      0.002709      0.011424
      4.51492      8.04991      7.93400         0.000562     -0.004121     -0.003382
 -----------------------------------------------------------------------------------
    total drift:                               -0.005791      0.002961     -0.017415
```

The levels, in eV, are:

```
on the mesh  k = -0.2500 0.3333 0.3333  spin 2  highest filled 6.5505  lowest empty 7.5985
on the mesh  k = 0.5000 0.0000 0.0000  spin 1  highest filled 6.3541  lowest empty 7.4222
```

The gap is 7.4222 − 6.5505 = 0.8717 eV.

The table follows the longest of each kind of bond that the unstrained crystal has, which are the contacts within 1.2 times an atom's nearest distance and under 1 Å longer than the sum of the covalent radii, or else under 1.1 times that sum, counting only a cation's distances to anions. Together, the steps are:

| strain (%) | stress (GPa) | energy (meV/atom) | volume (Å³/atom) | space group | gap on the mesh (eV) | cell's moment (μB) | largest atom's moment (μB) | longest Cr–O (Å) | longest Ga–O (Å) | longest P–O (Å) | longest Ru–O (Å) |
| --- | --- | --- | --- | --- | --- | --- | --- | --- | --- | --- | --- |
| 0.00 | -0.033 | 0.00 | 10.166 | P1 | 0.881 | 4.00 | 2.34 | 2.045 | 2.151 | 1.668 | 2.242 |
| 3.00 | 8.715 | 8.43 | 10.323 | P1 | 0.914 | 4.00 | 2.36 | 2.042 | 2.243 | 1.662 | 2.261 |
| 6.10 | 15.959 | 32.60 | 10.506 | P1 | 0.864 | 4.00 | 2.37 | 2.040 | 2.418 | 1.658 | 2.435 |
| 9.29 | 19.525 | 67.89 | 10.737 | P1 | 0.788 | 4.00 | 2.38 | 2.061 | 2.777 | 1.653 | 2.809 |
| 12.58 | 21.226 | 109.29 | 11.003 | P1 | 0.825 | 4.00 | 2.39 | 2.078 | 3.077 | 1.655 | 3.181 |
| 15.96 | 16.479 | 149.74 | 11.360 | P1 | 0.872 | 4.00 | 2.39 | 2.060 | 3.433 | 1.667 | 3.549 |

In the relaxed steps the other five stresses stay within 0.023 GPa of the unstrained cell's. The first step's rise in stress over its strain is 291.6 GPa, where the elastic tensor, calculated separately, gives 313.7 for a very small one. The work of a step is the mean of stress times volume at its two ends, times its logarithmic strain, summed over the components. Up to step 4 that comes to 107.7 meV per atom, against a rise in energy of 109.3.

The highest stress is 21.23 GPa, at step 4, so the peak lies at a strain between 9.3 and 16.0%. If the curve bends downwards, no step rises by more than the one before it, so the peak is at most 2 × 19.525 − 15.959 = 23.09 GPa. The strength is then 21.23 to 23.09 GPa. At step 5 the bond that has stretched most in proportion, which need not be the longest, is Ru–O, from 2.17 Å at rest to 3.55.

### The pull along [0 1 0]

In Cartesian axes the pull is along (0.40, 0.92, 0.00). Each step adds a strain of 3% to the last cell. At step 4 the stress fell when the relaxation started from the guess, so that run is set aside, and from that step on the listings are of runs without one.

Step 1:

```
point 1
DAV:  32    -0.364535162090E+03   -0.94669E-06   -0.13255E-06  8600   0.160E-02
   1 F= -.36453516E+03 E0= -.36453516E+03  d E =-.179684E-29  mag=     4.0000
  in kB     -15.47806   -62.54198    -6.26240   -25.38047    -0.70438     0.57892
  largest force 105.3 meV/Å
point 2
DAV:   9    -0.364538952295E+03   -0.34866E-06   -0.13259E-05 16760   0.275E-02
   1 F= -.36453895E+03 E0= -.36453895E+03  d E =-.405989E-20  mag=     4.0000
  in kB     -19.14013   -64.48523    -8.32164   -24.70350    -0.17288    -0.17985
  largest force 92.6 meV/Å
point 3
DAV:   8    -0.364539961781E+03   -0.14272E-05   -0.29315E-06 10048   0.203E-02
   1 F= -.36453996E+03 E0= -.36453996E+03  d E =-.128897E-18  mag=     4.0000
  in kB     -19.54129   -64.74006    -8.71112   -24.73710     0.11560     0.15115
  largest force 17.0 meV/Å
point 4
DAV:   8    -0.364539960517E+03   -0.13754E-05   -0.11603E-06  7520   0.164E-02
   1 F= -.36453996E+03 E0= -.36453996E+03  d E =-.386575E-18  mag=     4.0000
  in kB     -18.94750   -64.43403    -8.16131   -24.76371     0.00695     0.02034
  largest force 7.9 meV/Å
```

The last point's cell, positions and forces are:

```
  volume of cell :      309.49
      direct lattice vectors                 reciprocal lattice vectors
     5.740454866  0.090622624 -0.013800641     0.175411257 -0.077741121 -0.007586591
     2.929934703  6.610135364  0.008461671    -0.002525065  0.152464976 -0.049145829
     1.540413403  2.673917481  8.216142203     0.000297239 -0.000287603  0.121749494

 POSITION                                       TOTAL-FORCE (eV/Angst)
 -----------------------------------------------------------------------------------
      8.55422      6.72465      0.29728         0.001505     -0.003352     -0.002814
      8.43560      7.51401      2.63761        -0.000620      0.001444     -0.001321
      2.79904      3.35635      3.54928        -0.000021     -0.000071      0.000623
      4.14387      5.21341      2.18436         0.000680      0.000204      0.000476
      7.01105      5.06608      2.10464         0.000316     -0.000527     -0.000032
      5.48893      3.46135      3.69191        -0.000654      0.000615      0.000380
      2.73348      0.95607      2.67674        -0.000099     -0.001172     -0.001115
      2.65989      0.14319      0.22342        -0.000253      0.000228      0.000119
      7.20108      4.12475      6.18055         0.000180     -0.001307      0.000467
      8.39386      5.98059      4.82819        -0.000297      0.000555      0.000449
      5.68094      5.81043      4.87827         0.001857      0.000661     -0.000700
      4.12476      4.19257      6.34009        -0.000753      0.000474     -0.000564
      8.16399      8.64397      6.35174        -0.000184      0.000047     -0.000581
      4.64485      8.16339      4.80675        -0.000271      0.001004      0.001719
      4.18044      2.36342      0.78688        -0.000072     -0.000541     -0.001081
      6.98562      6.82384      7.70898         0.001139     -0.002209      0.000327
      4.32037      6.72208      7.51354         0.000263      0.003063     -0.002932
      1.26003      2.50126      0.87300        -0.001012      0.000030     -0.000674
      3.91506      2.64665      6.92272         0.004387      0.001788      0.002945
      3.02768      1.76783      3.97221         0.000937      0.000280     -0.002504
      7.09824      7.03369      1.42736        -0.000336      0.003050      0.003702
      1.21793      0.56381      1.49750        -0.000231     -0.000053      0.000494
      7.00993      4.72557      4.11690         0.000120     -0.000485     -0.000733
      4.19870      4.92448      4.17496         0.000392     -0.003287     -0.001084
      5.42179      3.79485      1.50962        -0.005245      0.001055     -0.002784
      5.81659      5.41875      6.93814        -0.004258     -0.000285     -0.000087
      8.35789      5.59181      6.95648         0.004086      0.000441      0.002103
      2.85710      3.76774      1.42938         0.003394      0.001198      0.000506
      5.23983      1.54451      4.38753         0.002841     -0.004121      0.003901
      4.62008      8.73304      6.73739        -0.007790      0.001273      0.000796
 -----------------------------------------------------------------------------------
    total drift:                                0.006820      0.001248      0.008567
```

The levels, in eV, are:

```
on the mesh  k = -0.2500 0.3333 0.3333  spin 2  highest filled 7.9191  lowest empty 8.9108
on the mesh  k = 0.5000 0.0000 0.0000  spin 2  highest filled 7.7713  lowest empty 8.7659
```

The gap is 8.7659 − 7.9191 = 0.8468 eV.

Step 2:

```
point 1
DAV:  36    -0.363976814553E+03   -0.12686E-06   -0.82860E-07  7800   0.122E-02
   1 F= -.36397681E+03 E0= -.36397681E+03  d E =-.389455E-16  mag=     4.0000
  in kB     -24.19378  -108.90335    -4.27781   -46.17395    -1.41629     0.53019
  largest force 137.2 meV/Å
point 2
DAV:  13    -0.363981737410E+03   -0.83836E-06   -0.15776E-06  7680   0.160E-02
   1 F= -.36398174E+03 E0= -.36398174E+03  d E =-.357497E-14  mag=     4.0000
  in kB     -28.34682  -113.08844    -8.89869   -46.29723     0.06361    -0.23650
  largest force 58.1 meV/Å
point 3
DAV:   9    -0.363982622566E+03   -0.40854E-06   -0.20033E-06  8560   0.164E-02
   1 F= -.36398262E+03 E0= -.36398262E+03  d E =-.154415E-12  mag=     4.0000
  in kB     -28.53377  -112.45025    -8.22392   -45.82546     0.24410     0.15398
  largest force 13.2 meV/Å
point 4
DAV:   8    -0.363982691528E+03   -0.10351E-05   -0.98299E-07  7112   0.154E-02
   1 F= -.36398269E+03 E0= -.36398269E+03  d E =-.451263E-12  mag=     4.0000
  in kB     -28.12141  -112.38819    -8.03843   -45.94737     0.09545     0.03742
  largest force 10.1 meV/Å
point 5
DAV:   5    -0.363982669176E+03    0.86500E-06   -0.88523E-06 14520   0.222E-02
   1 F= -.36398267E+03 E0= -.36398267E+03  d E =-.154216E-11  mag=     4.0000
  in kB     -28.37201  -112.49921    -8.11467   -45.93679     0.05244     0.00215
  largest force 4.8 meV/Å
```

The last point's cell, positions and forces are:

```
  volume of cell :      314.34
      direct lattice vectors                 reciprocal lattice vectors
     5.737674009  0.182906017 -0.034113235     0.176757598 -0.078776630 -0.006778712
     3.032163301  6.802185374  0.015439606    -0.005058125  0.149379382 -0.049818936
     1.551924889  2.778773151  8.174433639     0.000747192 -0.000610891  0.122398442

 POSITION                                       TOTAL-FORCE (eV/Angst)
 -----------------------------------------------------------------------------------
      8.67240      7.02229      0.28921         0.001049      0.001775     -0.001585
      8.55160      7.81860      2.62316         0.000152     -0.000981     -0.000532
      2.82285      3.47306      3.53159        -0.000515      0.000129      0.000298
      4.18776      5.37590      2.16052        -0.000267     -0.000806     -0.000210
      7.05101      5.29075      2.06901        -0.000681     -0.000488      0.000457
      5.52692      3.61521      3.67532         0.000736      0.001011      0.000024
      2.75263      1.04971      2.65973        -0.000646     -0.000607     -0.000089
      2.67525      0.18824      0.22290         0.000359     -0.000034     -0.000774
      7.25112      4.35711      6.14420         0.000240      0.000481      0.000351
      8.43756      6.23727      4.77505         0.000036      0.000023     -0.000395
      5.71094      6.01144      4.82753        -0.001137     -0.000292     -0.000129
      4.18044      4.36348      6.31029         0.000065     -0.001299     -0.000172
      8.29222      8.97837      6.32827        -0.000476      0.000145      0.001072
      4.78563      8.44514      4.79475         0.001949      0.000074      0.000864
      4.22708      2.49198      0.78534         0.000428     -0.000352      0.000301
      7.02567      7.08118      7.64113        -0.000357     -0.000641     -0.000528
      4.36745      6.95185      7.46629        -0.000916     -0.000523     -0.000978
      1.30643      2.57248      0.88129         0.000241     -0.000443      0.000401
      3.95083      2.81966      6.87560         0.001392      0.000903     -0.000022
      3.05006      1.88805      3.94033         0.001213     -0.000422     -0.000058
      7.21412      7.31846      1.41927        -0.002054      0.001948      0.000208
      1.23345      0.59933      1.49672        -0.001738      0.000997     -0.000029
      7.05154      4.95206      4.06770         0.001112     -0.001165      0.000587
      4.24382      5.08999      4.14406         0.001225     -0.000721      0.002692
      5.46148      3.95420      1.48838         0.001258      0.000563      0.000423
      5.86374      5.65143      6.89552        -0.002481     -0.001873     -0.001037
      8.40531      5.85406      6.90075         0.003790      0.000059      0.001300
      2.89548      3.89821      1.41534        -0.001032     -0.000757      0.000354
      5.25786      1.67670      4.35652        -0.002714     -0.000867     -0.000515
      4.75543      9.05741      6.70585        -0.000231      0.004164     -0.002278
 -----------------------------------------------------------------------------------
    total drift:                               -0.002005      0.001056     -0.010963
```

The levels, in eV, are:

```
on the mesh  k = -0.2500 0.3333 0.3333  spin 2  highest filled 7.7148  lowest empty 8.6813
on the mesh  k = 0.5000 0.0000 0.0000  spin 2  highest filled 7.5718  lowest empty 8.5193
```

The gap is 8.5193 − 7.7148 = 0.8045 eV.

Step 3:

```
point 1
DAV:  33    -0.363124995108E+03    0.10769E-06   -0.80344E-07  8376   0.961E-03
   1 F= -.36312500E+03 E0= -.36312500E+03  d E =-.377749E-12  mag=     4.0000
  in kB     -31.24976  -142.56654    -5.68653   -59.97007     0.12827     0.49244
  largest force 166.2 meV/Å
point 2
DAV:  14    -0.363130062833E+03   -0.10978E-05   -0.74488E-06  9616   0.171E-02
   1 F= -.36313006E+03 E0= -.36313006E+03  d E =-.165423E-13  mag=     4.0000
  in kB     -34.97190  -145.00713    -8.02039   -60.33923    -0.12067    -0.00059
  largest force 64.2 meV/Å
point 3
DAV:  14    -0.363130827749E+03   -0.69529E-07   -0.56180E-07  6716   0.921E-03
   1 F= -.36313083E+03 E0= -.36313083E+03  d E =-.302591E-61  mag=     4.0000
  in kB     -34.26317  -143.93718    -8.25359   -59.77354     0.15542     0.05373
  largest force 20.6 meV/Å
point 4
DAV:   9    -0.363130779782E+03   -0.62153E-06   -0.11026E-06  6752   0.137E-02
   1 F= -.36313078E+03 E0= -.36313078E+03  d E =-.534380E-60  mag=     4.0000
  in kB     -34.17348  -143.87440    -7.91087   -59.83528     0.09748     0.07186
  largest force 13.0 meV/Å
point 5
DAV:  14    -0.363130845635E+03   -0.49564E-07   -0.29929E-07  6688   0.632E-03
   1 F= -.36313085E+03 E0= -.36313085E+03  d E =-.101413E-55  mag=     4.0000
  in kB     -34.28953  -143.88319    -7.97913   -59.79101     0.04875     0.07010
  largest force 5.4 meV/Å
```

The last point's cell, positions and forces are:

```
  volume of cell :      319.64
      direct lattice vectors                 reciprocal lattice vectors
     5.733595244  0.275242879 -0.059486095     0.178176087 -0.079730294 -0.005978399
     3.133304169  7.001773982  0.004412581    -0.007539583  0.146226506 -0.050114494
     1.556577405  2.868502767  8.135674156     0.001306870 -0.000662278  0.122898912

 POSITION                                       TOTAL-FORCE (eV/Angst)
 -----------------------------------------------------------------------------------
      8.80041      7.33390      0.25396        -0.000443      0.000981      0.000416
      8.67612      8.12571      2.59039         0.000528     -0.001329     -0.000573
      2.84092      3.58618      3.51000        -0.000192      0.000653      0.000371
      4.21941      5.52572      2.12480        -0.000073     -0.000620     -0.000442
      7.08299      5.50514      2.02247        -0.000260     -0.000555     -0.000945
      5.55780      3.76516      3.64530         0.000425      0.001844      0.000187
      2.78301      1.13862      2.64339         0.000058      0.000225      0.000024
      2.69865      0.24424      0.21810         0.000029      0.000173     -0.000617
      7.28534      4.58467      6.09493        -0.000311     -0.000132     -0.000442
      8.47013      6.48153      4.70951         0.000151      0.000199     -0.000241
      5.72405      6.20572      4.76899        -0.000253     -0.000264      0.000015
      4.22629      4.52743      6.27565         0.000427      0.000237      0.000197
      8.42158      9.32258      6.28238        -0.000183     -0.000020      0.000834
      1.80566      1.72740      4.76259         0.000381     -0.000114     -0.000663
      4.26932      2.61354      0.77403        -0.000141      0.000306      0.000167
      7.04384      7.32549      7.56514         0.000090      0.000592     -0.000428
      4.38028      7.12911      7.42336        -0.000289      0.000119     -0.001512
      1.34297      2.63827      0.88320         0.000548      0.000543      0.001090
      3.98896      2.99067      6.82675        -0.000110     -0.000599     -0.000527
      3.08017      2.01044      3.90550         0.001053     -0.000366      0.001171
      7.33868      7.61369      1.38798        -0.000207     -0.000934      0.000554
      1.25775      0.64124      1.49473        -0.000986      0.001349     -0.000332
      7.08599      5.18775      4.00464         0.000117     -0.001183      0.000710
      4.27569      5.25158      4.09821         0.000035     -0.000511      0.000160
      5.49034      4.10714      1.45732        -0.001346      0.001364     -0.000269
      5.89308      5.86589      6.84509        -0.000683      0.000159     -0.000815
      8.43685      6.10367      6.83760         0.002242      0.001942     -0.002204
      2.92265      4.01558      1.39388         0.002181      0.000853      0.001852
      5.28095      1.81894      4.32056        -0.001945     -0.004583      0.001984
      1.77191      2.39892      6.64535        -0.000842     -0.000328      0.000279
 -----------------------------------------------------------------------------------
    total drift:                               -0.015389     -0.002408     -0.006891
```

The levels, in eV, are:

```
on the mesh  k = -0.2500 0.3333 0.3333  spin 2  highest filled 7.5241  lowest empty 8.4548
on the mesh  k = 0.5000 0.3333 0.0000  spin 1  highest filled 7.4279  lowest empty 8.2823
```

The gap is 8.2823 − 7.5241 = 0.7582 eV.

Step 4:

```
point 1
DAV:  42    -0.361895802488E+03    0.39472E-07   -0.81782E-06 13552   0.162E-02
   1 F= -.36189580E+03 E0= -.36189580E+03  d E =-.445675E-28  mag=     4.0000
  in kB     -76.54130  -220.09405   -37.65104   -78.73188    -4.07853    -6.05134
  largest force 703.7 meV/Å
point 2
DAV:  16    -0.362126075567E+03    0.67773E-06   -0.11289E-06  8680   0.151E-02
   1 F= -.36212608E+03 E0= -.36212608E+03  d E =-.720269E-30  mag=     4.0000
  in kB     -36.29189  -146.45575    -9.25639   -60.59886    -1.69732    -0.87012
  largest force 411.7 meV/Å
point 3
DAV:  16    -0.362149660799E+03   -0.59330E-06   -0.13453E-05 12648   0.174E-02
   1 F= -.36214966E+03 E0= -.36214966E+03  d E =-.761624E-36  mag=     4.0000
  in kB     -32.29743  -138.87457    -6.11465   -58.61865     1.30614     1.10106
  largest force 284.0 meV/Å
point 4
DAV:  15    -0.362130132333E+03   -0.13504E-05   -0.92859E-06 10064   0.169E-02
   1 F= -.36213013E+03 E0= -.36213013E+03  d E =-.357387E-22  mag=     4.0000
  in kB     -26.59175  -133.59162    -6.64367   -52.65757     1.29523     0.13446
  largest force 668.8 meV/Å
point 5
DAV:  17    -0.362160265562E+03   -0.13062E-05   -0.89046E-06 10848   0.148E-02
   1 F= -.36216027E+03 E0= -.36216027E+03  d E =-.831853E-25  mag=     4.0000
  in kB     -34.18997  -137.76593    -7.35504   -57.66878    -0.31038     0.06952
  largest force 92.4 meV/Å
point 6
DAV:  11    -0.362161973295E+03   -0.11387E-05   -0.37558E-06  9112   0.180E-02
   1 F= -.36216197E+03 E0= -.36216197E+03  d E =-.286760E-18  mag=     4.0000
  in kB     -32.23992  -134.68535    -8.32570   -55.80415     0.46772     0.21515
  largest force 55.1 meV/Å
point 7
DAV:   9    -0.362162138878E+03   -0.99935E-06   -0.15413E-06  7776   0.144E-02
   1 F= -.36216214E+03 E0= -.36216214E+03  d E =-.680868E-19  mag=     4.0000
  in kB     -32.55626  -135.38471    -7.62983   -56.35249     0.53883     0.28581
  largest force 28.9 meV/Å
point 8
DAV:   7    -0.362162225676E+03   -0.93916E-06   -0.48025E-06 12152   0.195E-02
   1 F= -.36216223E+03 E0= -.36216223E+03  d E =-.249256E-17  mag=     4.0000
  in kB     -32.69353  -134.79209    -7.95945   -56.04744     0.53883     0.43244
  largest force 24.9 meV/Å
point 9
DAV:   7    -0.362162306653E+03   -0.83098E-06   -0.20176E-06  8200   0.163E-02
   1 F= -.36216231E+03 E0= -.36216231E+03  d E =-.689183E-17  mag=     4.0000
  in kB     -32.62328  -134.71050    -7.96404   -55.98920     0.54599     0.17815
  largest force 10.1 meV/Å
```

The last point's cell, positions and forces are:

```
  volume of cell :      325.43
      direct lattice vectors                 reciprocal lattice vectors
     5.727447563  0.375984375 -0.099002951     0.179824856 -0.080980351 -0.005150500
     3.243159229  7.204834715 -0.048422891    -0.010249994  0.143076137 -0.049613782
     1.547327522  2.920636719  8.102855862     0.002135896 -0.000134414  0.123053854

 POSITION                                       TOTAL-FORCE (eV/Angst)
 -----------------------------------------------------------------------------------
      8.97947      7.68443      0.15556        -0.000247     -0.000246     -0.000596
      8.84540      8.44819      2.50834         0.000068      0.000999      0.000777
      2.86140      3.68545      3.48310        -0.000005     -0.001035      0.000400
      4.20277      5.62283      2.06959        -0.000335      0.002938      0.000611
      7.07420      5.66396      1.94601         0.000590      0.000617      0.001368
      5.58632      3.89797      3.58902        -0.000447     -0.000557      0.000533
      2.84921      1.22629      2.62418        -0.000205      0.000268      0.000335
      2.75642      0.33447      0.20330        -0.001224     -0.000764     -0.000255
      7.28889      4.79442      6.01354         0.000692      0.002857     -0.000515
      8.47355      6.69608      4.60805        -0.000333     -0.000472     -0.000250
      5.70164      6.37759      4.68605         0.000482     -0.000330      0.001971
      4.25301      4.67518      6.22322         0.001861      0.000076     -0.001125
      8.58182      9.67375      6.18928        -0.001624     -0.001649     -0.000515
      1.89480      1.79419      4.75260        -0.001685      0.000934      0.001266
      4.30042      2.71777      0.73355        -0.000977     -0.001001     -0.000684
      7.00621      7.53774      7.46897         0.000417     -0.000943      0.000741
      4.32085      7.19893      7.38045         0.000053      0.000138      0.000831
      1.36227      2.69110      0.86662         0.002418      0.004676     -0.000764
      4.04458      3.15153      6.77465        -0.002465     -0.001131      0.000219
      3.13748      2.13005      3.87121        -0.000365      0.002458     -0.001801
      7.50965      7.96237      1.29034         0.001186      0.000352      0.001007
      1.31524      0.73819      1.47993         0.000563     -0.001031      0.000578
      7.09643      5.42525      3.90244         0.001223     -0.000612     -0.000205
      4.27922      5.38460      4.02542        -0.001869     -0.003210      0.000078
      5.49188      4.24387      1.40417         0.005465      0.000553     -0.001233
      5.88124      6.03607      6.76688        -0.009413      0.003008     -0.002064
      8.42780      6.32669      6.74576         0.008105      0.000963     -0.002430
      2.92327      4.09374      1.35770        -0.006729     -0.001010     -0.000347
      5.32657      1.97348      4.27840         0.003591      0.000117      0.000005
      1.86861      2.54368      6.59688         0.001211     -0.006963      0.002062
 -----------------------------------------------------------------------------------
    total drift:                               -0.001246      0.006945     -0.016121
```

The levels, in eV, are:

```
on the mesh  k = -0.2500 0.3333 0.3333  spin 2  highest filled 7.3654  lowest empty 8.2733
on the mesh  k = 0.5000 0.3333 0.0000  spin 1  highest filled 7.3152  lowest empty 8.0494
```

The gap is 8.0494 − 7.3654 = 0.6840 eV.

The table follows the longest of each kind of bond that the unstrained crystal has, which are the contacts within 1.2 times an atom's nearest distance and under 1 Å longer than the sum of the covalent radii, or else under 1.1 times that sum, counting only a cation's distances to anions. Together, the steps are:

| strain (%) | stress (GPa) | energy (meV/atom) | volume (Å³/atom) | space group | gap on the mesh (eV) | cell's moment (μB) | largest atom's moment (μB) | longest Cr–O (Å) | longest Ga–O (Å) | longest P–O (Å) | longest Ru–O (Å) |
| --- | --- | --- | --- | --- | --- | --- | --- | --- | --- | --- | --- |
| 0.00 | -0.039 | 0.00 | 10.166 | P1 | 0.881 | 4.00 | 2.34 | 2.045 | 2.151 | 1.668 | 2.242 |
| 3.00 | 6.673 | 6.47 | 10.316 | P1 | 0.847 | 4.00 | 2.34 | 2.083 | 2.193 | 1.665 | 2.253 |
| 6.09 | 12.427 | 25.05 | 10.478 | P1 | 0.804 | 4.00 | 2.35 | 2.136 | 2.238 | 1.660 | 2.282 |
| 9.27 | 16.187 | 53.44 | 10.655 | P1 | 0.758 | 4.00 | 2.35 | 2.217 | 2.276 | 1.650 | 2.456 |
| 12.55 | 15.127 | 85.73 | 10.848 | P1 | 0.684 | 4.00 | 2.37 | 2.432 | 2.278 | 1.634 | 2.796 |

In the relaxed steps the other five stresses stay within 0.044 GPa of the unstrained cell's. The first step's rise in stress over its strain is 223.7 GPa, where the elastic tensor, calculated separately, gives 240.0 for a very small one. The work of a step is the mean of stress times volume at its two ends, times its logarithmic strain, summed over the components. Up to step 3 that comes to 52.7 meV per atom, against a rise in energy of 53.4.

The highest stress is 16.19 GPa, at step 3, so the peak lies at a strain between 6.1 and 12.6%. If the curve bends downwards, no step rises by more than the one before it, so the peak is at most 2 × 16.187 − 12.427 = 19.95 GPa. The strength is then 16.19 to 19.95 GPa. At step 4 the bond that has stretched most in proportion, which need not be the longest, is Ru–O, from 2.11 Å at rest to 2.80.

### The pull along [1 0 0]

In Cartesian axes the pull is along (1.00, 0.00, 0.00). Each step adds a strain of 3% to the last cell. At step 4 the stress fell when the relaxation started from the guess, so that run is set aside, and from that step on the listings are of runs without one.

Step 1:

```
point 1
DAV:  45    -0.364434366403E+03   -0.62500E-06   -0.23665E-06  8424   0.133E-02
   1 F= -.36443437E+03 E0= -.36443437E+03  d E =-.141673E-21  mag=     4.0000
  in kB    -107.04105    -1.34385    -1.45681    -0.19945     0.59096    -0.54986
  largest force 232.8 meV/Å
point 2
DAV:  17    -0.364440288134E+03    0.22296E-06   -0.42462E-06 11008   0.131E-02
   1 F= -.36444029E+03 E0= -.36444029E+03  d E =-.170587E-15  mag=     4.0000
  in kB    -107.84155    -9.42584    -9.49363    -0.07394    -0.04918     0.24458
  largest force 157.5 meV/Å
point 3
DAV:  10    -0.364442980625E+03   -0.10256E-05   -0.23495E-06  9216   0.161E-02
   1 F= -.36444298E+03 E0= -.36444298E+03  d E =-.107541E-14  mag=     4.0000
  in kB    -109.04693    -8.76767    -8.66571     0.05026    -0.13514    -0.06840
  largest force 24.6 meV/Å
point 4
DAV:  11    -0.364443129401E+03    0.10342E-05   -0.15701E-06  7672   0.144E-02
   1 F= -.36444313E+03 E0= -.36444313E+03  d E =-.309182E-14  mag=     4.0000
  in kB    -108.56381    -8.01487    -8.15338     0.00468     0.00277    -0.02969
  largest force 13.5 meV/Å
point 5
DAV:   6    -0.364443147878E+03   -0.30018E-06   -0.38938E-06 11440   0.165E-02
   1 F= -.36444315E+03 E0= -.36444315E+03  d E =-.201619E-13  mag=     4.0000
  in kB    -108.73592    -8.22935    -8.29829    -0.02227    -0.04898    -0.03643
  largest force 5.3 meV/Å
```

The last point's cell, positions and forces are:

```
  volume of cell :      309.53
      direct lattice vectors                 reciprocal lattice vectors
     5.917135468 -0.004003315 -0.009038080     0.168936023 -0.077111013 -0.008184034
     2.910598044  6.379028872 -0.023035143     0.000031966  0.156574222 -0.048425000
     1.552446822  2.532093108  8.188128651     0.000186562  0.000355365  0.121982763

 POSITION                                       TOTAL-FORCE (eV/Angst)
 -----------------------------------------------------------------------------------
      8.69595      6.39206      0.27116        -0.000016     -0.001025     -0.001163
      8.56183      7.14715      2.58252        -0.000618     -0.000341     -0.000589
      2.86888      3.20917      3.53879        -0.000000      0.000330      0.000048
      4.21375      5.00319      2.17298        -0.000009     -0.000505      0.000431
      7.17940      4.77839      2.09147         0.000147     -0.000129      0.000241
      5.58896      3.27841      3.65769         0.000416      0.000032     -0.000066
      2.81505      0.83657      2.64886        -0.000214      0.000398      0.000133
      2.70589      0.12000      0.22992         0.000292      0.000382      0.000305
      7.34953      3.85748      6.13823        -0.000096      0.001469      0.000061
      8.57802      5.66023      4.80413         0.000064     -0.000251     -0.000094
      5.80965      5.55464      4.85405        -0.000127      0.000038     -0.000340
      4.14965      4.00141      6.30179         0.000755     -0.000392     -0.000886
      8.24614      8.27652      6.30042         0.004840      0.001506      0.001559
      4.64694      7.81784      4.72937        -0.001787      0.000282      0.000960
      4.26223      2.22109      0.76982         0.000401      0.000039     -0.000075
      7.12124      6.50379      7.67665        -0.000270     -0.000291     -0.000576
      4.39467      6.40271      7.47089        -0.001217      0.001487     -0.000135
      1.23293      2.43190      0.86200         0.000137     -0.000136     -0.000177
      3.98091      2.44942      6.90299         0.000635      0.000078     -0.000901
      3.09118      1.61687      3.96669         0.001362     -0.000157     -0.000203
      7.19900      6.69777      1.37889        -0.000096      0.000449     -0.000107
      1.23017      0.52951      1.49344        -0.000437      0.000467      0.000785
      7.16011      4.45925      4.09534         0.000409      0.000278     -0.000620
      4.26471      4.71519      4.17458         0.000191     -0.001758      0.000416
      5.52887      3.61098      1.50269         0.002576      0.000390     -0.001092
      5.92959      5.12979      6.89646        -0.005168     -0.000111     -0.000473
      8.52256      5.27981      6.92588         0.004484     -0.000085     -0.000560
      2.90902      3.60218      1.41704        -0.003679     -0.000263      0.000126
      5.35851      1.38957      4.36998        -0.002085     -0.000487      0.000998
      4.61599      8.34299      6.68208        -0.000890     -0.001692      0.001996
 -----------------------------------------------------------------------------------
    total drift:                                0.005681      0.014245     -0.017893
```

The levels, in eV, are:

```
on the mesh  k = -0.2500 0.3333 0.3333  spin 2  highest filled 7.9216  lowest empty 8.8312
on the mesh  k = 0.5000 0.0000 0.0000  spin 2  highest filled 7.7684  lowest empty 8.7545
```

The gap is 8.7545 − 7.9216 = 0.8329 eV.

Step 2:

```
point 1
DAV:  63    -0.363598229605E+03   -0.13365E-05   -0.39333E-06  8504   0.113E-02
   1 F= -.36359823E+03 E0= -.36359823E+03  d E =-.374178E-18  mag=     4.0000
  in kB    -191.49437    -0.18773    -0.81319    -0.46678     0.64438    -1.12739
  largest force 396.9 meV/Å
point 2
DAV:  27    -0.363596688366E+03    0.40662E-06   -0.79572E-07  7224   0.830E-03
   1 F= -.36359669E+03 E0= -.36359669E+03  d E =-.113459E-48  mag=     4.0000
  in kB    -188.25112   -11.57582   -10.86888    -0.00969    -1.42236    -0.12546
  largest force 534.2 meV/Å
point 3
DAV:  17    -0.363612413603E+03    0.17929E-06   -0.16575E-06 10224   0.107E-02
   1 F= -.36361241E+03 E0= -.36361241E+03  d E =-.427337E-31  mag=     4.0000
  in kB    -192.41792    -3.37732    -4.51680    -0.09559     0.05564    -0.59888
  largest force 152.8 meV/Å
point 4
DAV:  20    -0.363617762689E+03    0.42593E-06   -0.62299E-07  6688   0.883E-03
   1 F= -.36361776E+03 E0= -.36361776E+03  d E =-.321859E-47  mag=     4.0000
  in kB    -190.84045    -8.30336    -8.21863     0.19153    -0.16457     0.05297
  largest force 78.9 meV/Å
point 5
DAV:  52    -0.363617543865E+03   -0.84528E-06   -0.13611E-05 14480   0.161E-02
   1 F= -.36361754E+03 E0= -.36361754E+03  d E =-.359095E-45  mag=     4.0000
  in kB    -191.02933    -8.11938    -8.18242     0.05232     0.08186     0.00530
  largest force 36.9 meV/Å
point 6
DAV:  10    -0.363617689693E+03    0.91573E-06   -0.19204E-06  8848   0.165E-02
   1 F= -.36361769E+03 E0= -.36361769E+03  d E =-.225454E-44  mag=     4.0000
  in kB    -191.30730    -8.01741    -8.13421     0.04053    -0.04188    -0.06988
  largest force 17.9 meV/Å
point 7
DAV:  16    -0.363617750242E+03   -0.43528E-06   -0.71295E-07  6896   0.895E-03
   1 F= -.36361775E+03 E0= -.36361775E+03  d E =-.129678E-44  mag=     4.0000
  in kB    -191.04924    -8.00247    -8.01620     0.06065    -0.05897    -0.03368
  largest force 10.2 meV/Å
point 8
DAV:   9    -0.363617757006E+03    0.81163E-06   -0.14026E-06  7576   0.145E-02
   1 F= -.36361776E+03 E0= -.36361776E+03  d E =-.733961E-45  mag=     4.0000
  in kB    -191.11187    -8.10693    -8.16239     0.06183    -0.02033    -0.03508
  largest force 2.9 meV/Å
```

The last point's cell, positions and forces are:

```
  volume of cell :      314.56
      direct lattice vectors                 reciprocal lattice vectors
     6.094676999 -0.006049276 -0.019396424     0.163974975 -0.077552757 -0.008060824
     2.995779668  6.337937713 -0.036180853     0.000001762  0.157501945 -0.048567260
     1.584180647  2.505122720  8.124083776     0.000391502  0.000516281  0.122855262

 POSITION                                       TOTAL-FORCE (eV/Angst)
 -----------------------------------------------------------------------------------
      8.95928      6.35281      0.25345         0.000413      0.000550      0.000736
      8.80651      7.08443      2.52813        -0.000012      0.000585      0.000537
      2.97657      3.18383      3.51222         0.000372     -0.000878      0.000380
      4.33607      4.96135      2.14775        -0.000170     -0.000483     -0.000004
      7.39116      4.72574      2.05722         0.000045      0.000217      0.000141
      5.73732      3.25057      3.61911        -0.000129     -0.000658      0.000229
      2.91163      0.81439      2.60548         0.000199      0.000220      0.001147
      2.76912      0.13585      0.23582         0.000075     -0.000244     -0.000030
      7.56302      3.82871      6.07461        -0.000033      0.000600     -0.000074
      8.81244      5.60838      4.74361         0.000259      0.000081      0.000085
      5.97613      5.50272      4.79660        -0.000163      0.000703     -0.000165
      4.23600      3.98839      6.24101        -0.000425     -0.000973     -0.000172
      8.44649      8.23900      6.23794        -0.002019      0.000139     -0.000649
      4.80944      7.75828      4.66078         0.002157     -0.000257     -0.000398
      4.39548      2.21100      0.76315        -0.000675      0.000593      0.000935
      7.31176      6.44839      7.59370         0.000111     -0.000193     -0.000782
      4.54017      6.34083      7.39103        -0.000122      0.000428      0.000360
      1.25898      2.43210      0.86245         0.000279     -0.000568     -0.000425
      4.08273      2.43355      6.84419        -0.001914     -0.000640     -0.000127
      3.18355      1.58946      3.92755        -0.000971      0.000177     -0.000006
      7.41882      6.64576      1.33894        -0.000401      0.000953      0.000087
      1.25586      0.52884      1.48761        -0.000317     -0.000682      0.000267
      7.35748      4.42426      4.04383         0.000206     -0.000342     -0.000012
      4.38436      4.66701      4.15894        -0.000086      0.001348     -0.002520
      5.68801      3.59066      1.48486         0.002486     -0.000356     -0.000438
      6.10114      5.08497      6.82889        -0.001651      0.000932     -0.000122
      8.74914      5.23990      6.85339         0.002325     -0.001449      0.000643
      3.00564      3.57447      1.39771        -0.002456      0.000127     -0.000641
      5.48888      1.36357      4.32487        -0.000091      0.000014     -0.000105
      4.76035      8.27557      6.61579         0.002707      0.000057      0.001124
 -----------------------------------------------------------------------------------
    total drift:                                0.006915     -0.013931      0.008743
```

The levels, in eV, are:

```
on the mesh  k = -0.2500 0.3333 0.3333  spin 2  highest filled 7.7082  lowest empty 8.4736
on the mesh  k = 0.0000 0.3333 0.0000  spin 2  highest filled 7.5372  lowest empty 8.2999
```

The gap is 8.2999 − 7.7082 = 0.5917 eV.

Step 3:

```
point 1
DAV:  57    -0.362337506839E+03   -0.25178E-06   -0.38220E-06  8008   0.135E-02
   1 F= -.36233751E+03 E0= -.36233751E+03  d E =-.214735E-15  mag=     3.9999
  in kB    -232.55958     4.75965    -2.35506     1.74789     3.40512     0.55573
  largest force 287.7 meV/Å
point 2
DAV:  27    -0.362154627631E+03   -0.11651E-05   -0.13984E-05 11368   0.158E-02
   1 F= -.36215463E+03 E0= -.36215463E+03  d E =-.266986E-22  mag=     4.0000
  in kB    -234.37351   -14.79218   -14.12903     1.99844    -7.27329     0.23619
  largest force 1847.3 meV/Å
point 3
DAV:  32    -0.362364101731E+03   -0.14300E-05   -0.99221E-06 11952   0.175E-02
   1 F= -.36236410E+03 E0= -.36236410E+03  d E =-.230444E-18  mag=     4.0000
  in kB    -241.11495    -8.00024    -9.29099    -0.19100     0.01637    -0.34645
  largest force 222.1 meV/Å
point 4
DAV:  41    -0.362373287466E+03   -0.13028E-05   -0.99360E-06 11448   0.128E-02
   1 F= -.36237329E+03 E0= -.36237329E+03  d E =-.142633E-12  mag=     4.0000
  in kB    -242.07289    -9.48002    -8.80057    -0.69955    -1.01155    -0.78796
  largest force 54.9 meV/Å
point 5
DAV:  20    -0.362374203516E+03   -0.52604E-06   -0.88240E-06 13040   0.139E-02
   1 F= -.36237420E+03 E0= -.36237420E+03  d E =-.107664E-12  mag=     4.0000
  in kB    -242.35234    -8.20262    -7.58769    -0.26158    -0.05037    -0.20863
  largest force 37.3 meV/Å
point 6
DAV:  15    -0.362374345570E+03   -0.82311E-06   -0.11456E-06  6760   0.107E-02
   1 F= -.36237435E+03 E0= -.36237435E+03  d E =-.109434E-12  mag=     4.0000
  in kB    -242.59005    -7.56872    -7.82444     0.05484     0.22646    -0.06959
  largest force 34.2 meV/Å
point 7
DAV:  13    -0.362374473536E+03    0.72671E-06   -0.14066E-06  6872   0.112E-02
   1 F= -.36237447E+03 E0= -.36237447E+03  d E =-.806016E-13  mag=     4.0000
  in kB    -242.85506    -7.89062    -7.92650    -0.09820    -0.05687    -0.14924
  largest force 7.2 meV/Å
```

The last point's cell, positions and forces are:

```
  volume of cell :      320.62
      direct lattice vectors                 reciprocal lattice vectors
     6.277540053 -0.008381344 -0.028684081     0.159157941 -0.077811499 -0.007930623
     3.083292495  6.311269911 -0.045252848    -0.000011729  0.158102804 -0.048763637
     1.618542369  2.488369936  8.067472163     0.000565824  0.000610185  0.123652837

 POSITION                                       TOTAL-FORCE (eV/Angst)
 -----------------------------------------------------------------------------------
      9.23065      6.32657      0.24064         0.000911     -0.000662     -0.002657
      9.06137      7.03707      2.48427         0.000309     -0.000789     -0.000038
      3.09937      3.17043      3.48158        -0.000360     -0.000024     -0.000500
      4.47209      4.92675      2.12189        -0.000856      0.000424     -0.000999
      7.60965      4.69342      2.03634        -0.000158     -0.000768     -0.000307
      5.89872      3.22493      3.57586        -0.000645     -0.000858     -0.000787
      3.01278      0.79673      2.56624        -0.000105      0.000317     -0.000621
      2.83248      0.15272      0.24106        -0.001400     -0.000514     -0.001129
      7.77969      3.80798      6.01836         0.002185     -0.001991     -0.000337
      9.04317      5.57647      4.69420        -0.000165      0.000674      0.000217
      6.13439      5.45052      4.75873         0.000503      0.001092     -0.001389
      4.31162      3.99059      6.18458        -0.000534      0.000737      0.001337
      8.60528      8.21568      6.17282        -0.005728     -0.000930      0.000617
      5.02116      7.72015      4.61487         0.001469      0.000995      0.001957
      4.53242      2.20929      0.76655        -0.000098     -0.000750     -0.000053
      7.51264      6.39641      7.52984        -0.000290     -0.003731      0.000034
      4.71122      6.30908      7.32736         0.000493     -0.001921      0.001409
      1.28468      2.42884      0.86201         0.000749      0.001307     -0.000039
      4.16708      2.44526      6.79503         0.002208      0.001175      0.000309
      3.29712      1.57814      3.88038         0.000062     -0.000688     -0.001369
      7.64717      6.61361      1.30677         0.000088      0.000109      0.000180
      1.28182      0.52524      1.48360        -0.000599      0.000203      0.000358
      7.55463      4.41047      4.00973         0.000777     -0.000812     -0.000269
      4.50602      4.63248      4.12614         0.000932      0.001420      0.001061
      5.87376      3.57298      1.46963        -0.002775      0.001684      0.002971
      6.27110      5.05667      6.78007         0.006743     -0.002073      0.001155
      8.98237      5.20894      6.78541        -0.003071      0.002883      0.000648
      3.09673      3.55645      1.38037         0.002628      0.000862     -0.000300
      5.60296      1.34372      4.28023        -0.002034     -0.000362     -0.000718
      4.93720      8.23307      6.56394        -0.001241      0.002992     -0.000744
 -----------------------------------------------------------------------------------
    total drift:                               -0.004733      0.011682      0.006736
```

The levels, in eV, are:

```
on the mesh  k = 0.0000 0.3333 0.3333  spin 1  highest filled 7.4617  lowest empty 7.9572
on the mesh  k = 0.0000 0.3333 0.0000  spin 2  highest filled 7.2765  lowest empty 7.8449
```

The gap is 7.8449 − 7.4617 = 0.3832 eV.

Step 4:

```
point 1
DAV:  58    -0.360720096578E+03    0.76028E-06   -0.23903E-06  7912   0.136E-02
   1 F= -.36072010E+03 E0= -.36072010E+03  d E =-.246783E-11  mag=     4.0000
  in kB    -319.92788   -38.47711   -45.61650     3.97393    -5.54918     4.03366
  largest force 966.8 meV/Å
point 2
DAV:  79    -0.360950976418E+03    0.59148E-06   -0.21698E-06  7875   0.116E-02
   1 F= -.36095098E+03 E0= -.36095029E+03  d E =-.137199E-02  mag=     4.0003
  in kB    -218.01796   -14.44358   -13.04382    -2.09017     4.27011    -3.94137
  largest force 682.3 meV/Å
point 3
DAV:  43    -0.361442617214E+03   -0.68530E-06   -0.63383E-06 13320   0.110E-02
   1 F= -.36144262E+03 E0= -.36144262E+03  d E =-.147120E-08  mag=     3.9998
  in kB    -197.65763    -9.68448   -11.95448     2.41126     1.21662     3.27669
  largest force 896.1 meV/Å
point 4
DAV:  40    -0.361916425052E+03    0.81323E-05   -0.75183E-06  8745   0.265E-02
   1 F= -.36191643E+03 E0= -.36191643E+03  d E =-.273040E-41  mag=     2.0006
  in kB    -189.49636    -0.10285     5.46058     2.28377    -4.23568     6.37388
  largest force 1316.6 meV/Å
point 5
DAV:  27    -0.361644995786E+03   -0.10997E-05   -0.88512E-06 16455   0.142E-02
   1 F= -.36164500E+03 E0= -.36164500E+03  d E =-.368646E-11  mag=     2.0000
  in kB    -186.83948    12.92776    11.76295    -8.28562    -7.29308    -5.06641
  largest force 2684.8 meV/Å
point 6
DAV:  23    -0.362082086334E+03   -0.12994E-05   -0.11889E-05 14460   0.200E-02
   1 F= -.36208209E+03 E0= -.36208209E+03  d E =-.461924E-28  mag=     2.0000
  in kB    -187.16912    -5.96497    -1.57628     1.20151    -1.12236     4.03907
  largest force 719.9 meV/Å
point 7
DAV:  18    -0.362182940434E+03   -0.10927E-05   -0.12785E-05 15345   0.173E-02
   1 F= -.36218294E+03 E0= -.36218294E+03  d E =-.457946E-22  mag=     2.0000
  in kB    -189.54674    -6.17601    -4.20233     1.69828    -0.16252     0.97845
  largest force 305.0 meV/Å
point 8
DAV:  23    -0.362130727732E+03   -0.78673E-06   -0.23449E-06 10890   0.110E-02
   1 F= -.36213073E+03 E0= -.36213073E+03  d E =-.622445E-18  mag=     2.0000
  in kB    -182.41109   -10.70583   -15.56243    -0.46640    -1.90283    -2.04985
  largest force 1005.0 meV/Å
point 9
DAV:  22    -0.362199242192E+03   -0.42157E-07   -0.13537E-06  9795   0.950E-03
   1 F= -.36219924E+03 E0= -.36219924E+03  d E =-.231373E-20  mag=     2.0000
  in kB    -190.22334    -8.17967    -7.90160     0.99644    -0.00970     0.51488
  largest force 106.6 meV/Å
point 10
DAV:  17    -0.362200994317E+03   -0.64402E-06   -0.24687E-06  9255   0.985E-03
   1 F= -.36220099E+03 E0= -.36220099E+03  d E =-.175682E-17  mag=     2.0000
  in kB    -189.07353    -8.44914    -8.32099    -0.02520     0.01656     0.07703
  largest force 107.0 meV/Å
point 11
DAV:  10    -0.362202008059E+03    0.53849E-07   -0.88381E-07  7965   0.116E-02
   1 F= -.36220201E+03 E0= -.36220201E+03  d E =-.124217E-19  mag=     2.0000
  in kB    -189.66415    -7.74571    -7.64943     0.04734    -0.08220     0.19411
  largest force 35.0 meV/Å
point 12
DAV:   8    -0.362202128230E+03   -0.11764E-05   -0.48883E-06 10935   0.165E-02
   1 F= -.36220213E+03 E0= -.36220213E+03  d E =-.547459E-19  mag=     2.0000
  in kB    -188.88012    -7.78728    -8.07753     0.17088    -0.00875     0.14396
  largest force 25.4 meV/Å
point 13
DAV:   7    -0.362202227625E+03   -0.93250E-06   -0.22802E-06  9255   0.106E-02
   1 F= -.36220223E+03 E0= -.36220223E+03  d E =-.153517E-19  mag=     2.0000
  in kB    -189.19695    -7.76136    -7.76769    -0.04355    -0.07945     0.21248
  largest force 7.9 meV/Å
```

The last point's cell, positions and forces are:

```
  volume of cell :      325.56
      direct lattice vectors                 reciprocal lattice vectors
     6.466047957 -0.014223096 -0.056280285     0.154417727 -0.078275349 -0.007360531
     3.170259628  6.259966753 -0.062060375    -0.000076061  0.159298035 -0.048996338
     1.630316077  2.463340130  8.006337908     0.001084885  0.000684550  0.124469517

 POSITION                                       TOTAL-FORCE (eV/Angst)
 -----------------------------------------------------------------------------------
      9.48360      6.29390      0.20683        -0.000017      0.000170      0.001570
      6.18190      0.79353      2.45382        -0.001373     -0.000895      0.000876
      3.23226      3.15531      3.43232         0.001206     -0.002426      0.002490
      4.57959      4.80397      2.00742        -0.000736      0.000457     -0.000858
      7.85579      4.67945      2.03745        -0.000259      0.000033     -0.001396
      6.12362      3.21626      3.51547        -0.000915      0.000411      0.001010
      6.27887      7.02348      2.47351         0.001825     -0.000174      0.000868
      2.91492      0.08672      0.24182        -0.000159     -0.000251     -0.002049
      7.96938      3.88268      5.99608         0.005382      0.000827      0.002005
      9.28539      5.55243      4.59528        -0.003218      0.001799     -0.000127
      6.18425      5.37149      4.76809        -0.000312     -0.001337      0.000484
      4.40451      3.91147      6.09188        -0.002308      0.000362      0.000492
      8.70578      8.05751      6.09589        -0.003048      0.002599      0.000833
      2.08263      1.43268      4.63091         0.003939     -0.001395     -0.001560
      4.56918      2.27694      0.79282        -0.000002     -0.000440     -0.002312
      7.78749      6.09253      7.41768         0.002707     -0.006002      0.003343
      4.73519      6.30041      7.24076        -0.002322     -0.003154     -0.002673
      1.41194      2.36739      0.82339        -0.001313     -0.001331     -0.004339
      4.21752      2.41221      6.73528         0.001693     -0.000440      0.001550
      3.41797      1.57843      3.82211        -0.005549      0.003294     -0.001980
      7.87969      6.60078      1.26647        -0.000412     -0.001337     -0.002637
      1.32535      0.47332      1.46303        -0.002413      0.000406      0.000162
      7.71689      4.41804      4.05938         0.001889     -0.002762      0.000097
      4.63329      4.55223      3.96480         0.002658      0.000670     -0.000811
      6.19688      3.48546      1.40535        -0.002795      0.005531      0.002387
      6.21588      5.00293      6.74312         0.001613      0.001080      0.000455
      9.38088      5.21663      6.67154         0.000909      0.007089     -0.002856
      3.03738      3.54868      1.37110         0.005627      0.001206      0.005347
      5.72526      1.32869      4.21670        -0.002767     -0.000399     -0.000249
      5.08200      8.22024      6.50155         0.000472     -0.003591     -0.000123
 -----------------------------------------------------------------------------------
    total drift:                               -0.005498     -0.003199     -0.001938
```

The levels, in eV, are:

```
on the mesh  k = 0.5000 0.0000 0.0000  spin 1  highest filled 7.3658  lowest empty 8.3466
on the mesh  k = 0.0000 0.0000 0.0000  spin 1  highest filled 7.1758  lowest empty 8.2951
```

The gap is 8.2951 − 7.3658 = 0.9293 eV.

The table follows the longest of each kind of bond that the unstrained crystal has, which are the contacts within 1.2 times an atom's nearest distance and under 1 Å longer than the sum of the covalent radii, or else under 1.1 times that sum, counting only a cation's distances to anions. Together, the steps are:

| strain (%) | stress (GPa) | energy (meV/atom) | volume (Å³/atom) | space group | gap on the mesh (eV) | cell's moment (μB) | largest atom's moment (μB) | longest Cr–O (Å) | longest Ga–O (Å) | longest P–O (Å) | longest Ru–O (Å) |
| --- | --- | --- | --- | --- | --- | --- | --- | --- | --- | --- | --- |
| 0.00 | -0.041 | 0.00 | 10.166 | P1 | 0.881 | 4.00 | 2.34 | 2.045 | 2.151 | 1.668 | 2.242 |
| 3.00 | 10.015 | 9.70 | 10.318 | P1 | 0.833 | 4.00 | 2.35 | 2.047 | 2.150 | 1.673 | 2.326 |
| 6.09 | 18.266 | 37.21 | 10.485 | P1 | 0.592 | 4.00 | 2.37 | 2.050 | 2.190 | 1.675 | 2.446 |
| 9.27 | 23.457 | 78.65 | 10.687 | P1 | 0.383 | 4.00 | 2.39 | 2.063 | 2.278 | 1.668 | 2.637 |
| 12.55 | 18.103 | 84.40 | 10.852 | P1 | 0.929 | 2.00 | 2.41 | 2.113 | 2.454 | 1.642 | 2.868 |

In the relaxed steps the other five stresses stay within 0.028 GPa of the unstrained cell's. The first step's rise in stress over its strain is 335.2 GPa, where the elastic tensor, calculated separately, gives 363.9 for a very small one. The work of a step is the mean of stress times volume at its two ends, times its logarithmic strain, summed over the components. Up to step 3 that comes to 77.6 meV per atom, against a rise in energy of 78.7.

The highest stress is 23.46 GPa, at step 3, so the peak lies at a strain between 6.1 and 12.6%. If the curve bends downwards, no step rises by more than the one before it, so the peak is at most 2 × 23.457 − 18.266 = 28.65 GPa. The strength is then 23.46 to 28.65 GPa. At step 4 the bond that has stretched most in proportion, which need not be the longest, is Ru–O, from 2.24 Å at rest to 2.87.

### The shear on (0 0 −1) along [1 0 0]

In Cartesian axes the plane's normal is (0.00, 0.00, -1.00), and the side that it faces slides along (1.00, 0.00, 0.00). Each step adds a strain of 4% to the last cell.

Step 1:

```
point 1
DAV:  24    -0.364569514269E+03    0.25283E-06   -0.10561E-05 12744   0.230E-02
   1 F= -.36456951E+03 E0= -.36456951E+03  d E =-.371669E-42  mag=     3.9999
  in kB      -8.72401    -9.48095    -7.67930    -0.48464     0.47762    38.54904
  largest force 283.5 meV/Å
point 2
DAV:  12    -0.364574410176E+03    0.38029E-06   -0.85086E-07  9472   0.152E-02
   1 F= -.36457441E+03 E0= -.36457441E+03  d E =-.782832E-18  mag=     4.0000
  in kB      -7.86425    -7.35995    -8.81332    -0.04194    -0.66333    42.35253
  largest force 187.0 meV/Å
point 3
DAV:   9    -0.364576689115E+03   -0.82467E-06   -0.23697E-06  9256   0.166E-02
   1 F= -.36457669E+03 E0= -.36457669E+03  d E =-.277956E-15  mag=     4.0000
  in kB      -7.92749    -7.94341    -7.93489     0.16887    -0.03540    41.18770
  largest force 16.3 meV/Å
point 4
DAV:   8    -0.364576676060E+03    0.84092E-06   -0.10877E-06  7576   0.164E-02
   1 F= -.36457668E+03 E0= -.36457668E+03  d E =-.562470E-15  mag=     4.0000
  in kB      -8.52287    -8.57402    -8.58889     0.03648    -0.03004    41.24582
  largest force 12.4 meV/Å
point 5
DAV:   5    -0.364576687086E+03    0.20936E-06   -0.71379E-06 13016   0.180E-02
   1 F= -.36457669E+03 E0= -.36457669E+03  d E =-.923138E-15  mag=     4.0000
  in kB      -8.35415    -8.31265    -8.17094     0.00301    -0.00331    41.18358
  largest force 3.6 meV/Å
```

The last point's cell, positions and forces are:

```
  volume of cell :      304.84
      direct lattice vectors                 reciprocal lattice vectors
     5.752052753  0.021650142  0.002728862     0.174142657 -0.077314473 -0.001422120
     2.857954485  6.437445733 -0.011205082    -0.000562402  0.155506745 -0.048289286
     1.205541938  2.563751519  8.242048913    -0.000058422  0.000237010  0.121263876

 POSITION                                       TOTAL-FORCE (eV/Angst)
 -----------------------------------------------------------------------------------
      8.43094      6.46699      0.27564        -0.000486      0.000481     -0.000408
      8.31445      7.25353      2.64785         0.000897     -0.000215     -0.000348
      2.65307      3.25135      3.55369         0.000153      0.000513     -0.000161
      4.04335      5.06246      2.18819         0.000038     -0.000197     -0.000940
      6.92542      4.87008      2.13157        -0.000124      0.000214     -0.000417
      5.32450      3.32502      3.69228         0.000602      0.000679      0.000010
      2.65060      0.86777      2.68316        -0.000779     -0.000082     -0.000888
      2.62624      0.11326      0.23366         0.000442     -0.000037      0.000645
      6.90036      3.91625      6.19340         0.000201      0.000509      0.000561
      8.17893      5.75139      4.86316         0.000422     -0.000145      0.000403
      5.46205      5.62736      4.91019        -0.000936      0.000174      0.000946
      3.80480      4.02636      6.35422        -0.000249     -0.000136      0.000091
      7.80209      8.34013      6.36738        -0.001667      0.000296      0.000788
      4.39992      7.91812      4.77899         0.002549      0.000253      0.000119
      4.11445      2.25134      0.78087         0.000498      0.000169     -0.000091
      6.65439      6.58559      7.74827        -0.000006     -0.000686      0.000064
      3.98950      6.48531      7.53921        -0.000577     -0.000398     -0.000269
      1.17987      2.43423      0.85749         0.000149      0.000227      0.000375
      3.60532      2.48385      6.95528         0.000569      0.000235     -0.000066
      2.88146      1.66546      3.99401        -0.000750      0.000079      0.000575
      6.98072      6.78927      1.42743         0.000112     -0.000416      0.000199
      1.15158      0.53015      1.48846        -0.000094     -0.000089     -0.000559
      6.81079      4.53787      4.14941        -0.000140     -0.000199     -0.000902
      3.98670      4.76918      4.17701         0.000656     -0.001916      0.002154
      5.34430      3.65896      1.52048        -0.001817      0.000239      0.001151
      5.49923      5.19547      6.95596         0.001110      0.000693     -0.000990
      8.04360      5.35458      6.99413         0.000339      0.000114      0.000439
      2.78016      3.64267      1.42911         0.001667     -0.000071      0.000952
      5.08406      1.43378      4.41728        -0.002365     -0.000190      0.000186
      4.24765      8.43402      6.73249        -0.000413     -0.000098     -0.003618
 -----------------------------------------------------------------------------------
    total drift:                                0.006466      0.015621      0.010322
```

The levels, in eV, are:

```
on the mesh  k = -0.2500 0.3333 0.3333  spin 2  highest filled 8.1315  lowest empty 9.1336
on the mesh  k = 0.5000 0.0000 0.0000  spin 2  highest filled 7.9758  lowest empty 9.0012
```

The gap is 9.0012 − 8.1315 = 0.8697 eV.

Step 2:

```
point 1
DAV:  31    -0.364096211334E+03    0.37695E-06   -0.54516E-07  8856   0.110E-02
   1 F= -.36409621E+03 E0= -.36409621E+03  d E =-.312472E-23  mag=     4.0000
  in kB      -8.15477    -9.13099    -5.64782     0.10861     0.92408    77.86780
  largest force 471.5 meV/Å
point 2
DAV:  12    -0.364103150278E+03    0.85558E-07   -0.13584E-06  9256   0.174E-02
   1 F= -.36410315E+03 E0= -.36410315E+03  d E =-.136821E-25  mag=     4.0000
  in kB      -8.12249    -7.67709   -10.73203    -0.18201    -0.75319    83.51816
  largest force 361.7 meV/Å
point 3
DAV:  10    -0.364109882975E+03   -0.11254E-05   -0.15100E-06  8120   0.172E-02
   1 F= -.36410988E+03 E0= -.36410988E+03  d E =-.894885E-21  mag=     4.0000
  in kB      -8.47753    -8.26919    -8.26439     0.30055    -0.16412    81.28398
  largest force 21.8 meV/Å
point 4
DAV:   7    -0.364110100362E+03   -0.87721E-06   -0.47533E-06 11232   0.173E-02
   1 F= -.36411010E+03 E0= -.36411010E+03  d E =-.413181E-19  mag=     4.0000
  in kB      -8.33476    -8.54912    -8.37165     0.00717     0.08079    81.25366
  largest force 16.9 meV/Å
point 5
DAV:   5    -0.364110050709E+03   -0.19372E-06   -0.11811E-05 16360   0.218E-02
   1 F= -.36411005E+03 E0= -.36411005E+03  d E =-.261756E-18  mag=     4.0000
  in kB      -8.24987    -8.18484    -8.10656     0.00895    -0.03312    81.23292
  largest force 2.3 meV/Å
```

The last point's cell, positions and forces are:

```
  volume of cell :      304.84
      direct lattice vectors                 reciprocal lattice vectors
     5.753664270  0.045953604  0.002700385     0.174422322 -0.077955660  0.005502494
     2.886102300  6.456442833 -0.015339351    -0.001217807  0.155313718 -0.048279542
     0.886782655  2.564988183  8.229115273    -0.000059507  0.000315091  0.121427946

 POSITION                                       TOTAL-FORCE (eV/Angst)
 -----------------------------------------------------------------------------------
      8.41429      6.50610      0.25848         0.000347     -0.000501     -0.001096
      8.29802      7.29438      2.65983        -0.000032     -0.000103     -0.001123
      2.53531      3.26721      3.53790         0.000651      0.000356     -0.000114
      3.98794      5.08180      2.17076        -0.000136     -0.000505     -0.001125
      6.87124      4.90737      2.12760        -0.000961      0.000678     -0.000313
      5.20101      3.34423      3.68276         0.000570     -0.000316     -0.000076
      2.57745      0.87319      2.67772        -0.000332     -0.000623      0.000062
      2.60562      0.11899      0.24643         0.000179      0.000665     -0.000011
      6.65012      3.94428      6.18500         0.000240      0.000318      0.000499
      8.00218      5.78796      4.85367        -0.000761     -0.000273     -0.000045
      5.27104      5.64958      4.89989        -0.000563      0.000254     -0.000301
      3.54154      4.03520      6.35296         0.000200     -0.000786     -0.000287
      7.55654      8.36749      6.36857        -0.000474      0.000667      0.000913
      1.41254      1.50781      4.77190         0.000153      0.000087      0.001315
      4.09140      2.26779      0.78060         0.000608     -0.000268      0.000622
      6.36345      6.61517      7.72994        -0.000501      0.000378     -0.000602
      3.70996      6.50031      7.51975        -0.001440      0.000407     -0.000049
      1.15214      2.43741      0.85502         0.000807     -0.000616      0.000445
      3.32868      2.49723      6.94863         0.002248      0.000104      0.000302
      2.75523      1.68654      3.98439         0.001396     -0.000318     -0.000187
      6.96920      6.82807      1.43387         0.000167     -0.000372      0.000141
      1.09775      0.53043      1.47855         0.000832      0.001123      0.001538
      6.64717      4.57716      4.14332        -0.000864      0.000800     -0.000761
      3.81986      4.78599      4.14904        -0.000569     -0.000028     -0.000258
      5.30553      3.68599      1.51497        -0.001889     -0.000438     -0.000406
      5.22971      5.21341      6.94051         0.001315     -0.001144      0.000441
      7.77414      5.39019      6.98640        -0.002185      0.000451     -0.000557
      2.74284      3.65335      1.41682         0.000121     -0.000327      0.000493
      4.94152      1.45354      4.41996         0.000059      0.001564      0.001518
      4.00572      8.45830      6.71290         0.000816     -0.001233     -0.000976
 -----------------------------------------------------------------------------------
    total drift:                                0.003268      0.002382      0.006036
```

The levels, in eV, are:

```
on the mesh  k = -0.2500 0.3333 0.3333  spin 2  highest filled 8.1284  lowest empty 9.1199
on the mesh  k = 0.5000 0.0000 0.0000  spin 2  highest filled 7.9705  lowest empty 8.9923
```

The gap is 8.9923 − 8.1284 = 0.8639 eV.

Step 3:

```
point 1
DAV:  27    -0.363329069206E+03   -0.14378E-05   -0.11974E-06  9656   0.146E-02
   1 F= -.36332907E+03 E0= -.36332907E+03  d E =-.240534E-20  mag=     4.0000
  in kB      -6.92422    -9.07389    -4.38719     0.52617     1.11472   114.68219
  largest force 593.7 meV/Å
point 2
DAV:  11    -0.363332591080E+03   -0.92285E-06   -0.37328E-06 11424   0.173E-02
   1 F= -.36333259E+03 E0= -.36333259E+03  d E =-.165512E-13  mag=     4.0000
  in kB      -7.81842    -7.28553   -11.57124    -0.33933    -0.56507   121.07060
  largest force 586.2 meV/Å
point 3
DAV:  10    -0.363347858429E+03   -0.12335E-05   -0.20550E-06  9576   0.164E-02
   1 F= -.36334786E+03 E0= -.36334786E+03  d E =-.693878E-11  mag=     4.0000
  in kB      -9.01678    -8.31918    -8.34658     0.17316    -0.14286   117.93883
  largest force 34.9 meV/Å
point 4
DAV:   9    -0.363347986364E+03   -0.26058E-06   -0.96271E-07  7576   0.141E-02
   1 F= -.36334799E+03 E0= -.36334799E+03  d E =-.669286E-72  mag=     4.0000
  in kB      -8.14982    -8.42094    -8.22000     0.12379     0.04115   117.95171
  largest force 23.0 meV/Å
point 5
DAV:   6    -0.363348053169E+03   -0.83330E-06   -0.47103E-06 12184   0.217E-02
   1 F= -.36334805E+03 E0= -.36334805E+03  d E =-.326046E-17  mag=     4.0000
  in kB      -8.52264    -8.44671    -8.33799     0.14612    -0.06262   117.97612
  largest force 4.4 meV/Å
```

The last point's cell, positions and forces are:

```
  volume of cell :      305.06
      direct lattice vectors                 reciprocal lattice vectors
     5.750468616  0.069997027  0.002637101     0.174849123 -0.078533863  0.012416166
     2.911709448  6.479349716 -0.021059607    -0.001864831  0.155017803 -0.048210170
     0.567840760  2.564445368  8.223903000    -0.000060843  0.000422149  0.121469328

 POSITION                                       TOTAL-FORCE (eV/Angst)
 -----------------------------------------------------------------------------------
      8.39037      6.54730      0.24006        -0.000349      0.001093     -0.000372
      8.27792      7.33188      2.67848         0.000014     -0.002894      0.001428
      2.42283      3.28464      3.51509        -0.000052      0.000506     -0.000161
      3.93296      5.10324      2.14846        -0.000074     -0.000863     -0.000636
      6.81228      4.94725      2.12316        -0.000480     -0.000527     -0.000038
      5.08012      3.36339      3.67015         0.001132      0.000832     -0.001065
      2.50234      0.87532      2.67913         0.000278     -0.000966      0.000867
      2.58440      0.12039      0.26172        -0.000228      0.001296      0.000940
      6.38927      3.96965      6.18754        -0.000283      0.000476     -0.000171
      7.81728      5.82552      4.84592         0.000522      0.000084      0.000320
      5.06971      5.67170      4.89594        -0.000418     -0.000288     -0.000125
      3.26865      4.04101      6.36755         0.000815      0.001065      0.000684
      7.28964      8.39171      6.36648         0.004098      0.001542      0.000754
      1.30381      1.54394      4.76839        -0.001910     -0.000533      0.000428
      4.06506      2.28209      0.78079        -0.000102      0.000200      0.000763
      6.06387      6.64476      7.71895         0.000150      0.000086     -0.000417
      3.42396      6.51641      7.50736        -0.000455      0.000251     -0.000810
      1.12440      2.43852      0.85115        -0.000282      0.000633      0.002037
      3.04494      2.51085      6.95362        -0.000285      0.000025      0.000606
      2.63539      1.71440      3.97347        -0.001333     -0.000140     -0.000969
      6.95262      6.86773      1.44353        -0.000342      0.000251     -0.001125
      1.04480      0.52970      1.46909        -0.000341     -0.000416      0.000291
      6.47474      4.62016      4.14304         0.000359     -0.000068     -0.001179
      3.64818      4.81809      4.10769        -0.000310     -0.000008     -0.000617
      5.26468      3.71248      1.50771        -0.004180     -0.000541     -0.000514
      4.95168      5.23058      6.93238         0.001698     -0.001412     -0.000602
      7.49416      5.42513      6.98659         0.000732      0.001334     -0.000463
      2.70471      3.66445      1.40154         0.001159     -0.000749     -0.001737
      4.79931      1.47578      4.42532         0.002390     -0.000583      0.002576
      3.75850      8.48532      6.70260        -0.001923      0.000317     -0.000690
 -----------------------------------------------------------------------------------
    total drift:                                0.007962      0.002061     -0.011058
```

The levels, in eV, are:

```
on the mesh  k = 0.0000 0.3333 0.3333  spin 2  highest filled 8.1175  lowest empty 9.1762
on the mesh  k = 0.5000 0.0000 0.0000  spin 2  highest filled 7.9540  lowest empty 8.9773
```

The gap is 8.9773 − 8.1175 = 0.8598 eV.

Step 4:

```
point 1
DAV:  26    -0.362306725587E+03   -0.84445E-06   -0.57221E-06 11880   0.149E-02
   1 F= -.36230673E+03 E0= -.36230673E+03  d E =-.302748E-26  mag=     4.0000
  in kB      -5.08930    -7.24021    -5.09594     2.18426     1.25884   143.30791
  largest force 565.9 meV/Å
point 2
DAV:  13    -0.362314481397E+03   -0.84486E-06   -0.47514E-06 12680   0.190E-02
   1 F= -.36231448E+03 E0= -.36231448E+03  d E =-.117147E-41  mag=     4.0000
  in kB      -8.56338    -6.66615   -11.60400    -0.61019    -0.21191   150.47506
  largest force 595.2 meV/Å
point 3
DAV:  10    -0.362329959291E+03   -0.12070E-05   -0.31881E-06 11368   0.205E-02
   1 F= -.36232996E+03 E0= -.36232996E+03  d E =-.299538E-21  mag=     4.0000
  in kB      -9.50853    -8.60503    -8.38938     0.13837    -0.10896   147.98623
  largest force 60.2 meV/Å
point 4
DAV:   9    -0.362330108346E+03   -0.40249E-06   -0.45201E-06 11816   0.184E-02
   1 F= -.36233011E+03 E0= -.36233011E+03  d E =-.243594E-17  mag=     4.0000
  in kB      -7.70687    -8.33362    -7.75557     0.42950     0.27762   147.02382
  largest force 34.8 meV/Å
point 5
DAV:   8    -0.362330475510E+03   -0.98886E-06   -0.35917E-06 10800   0.213E-02
   1 F= -.36233048E+03 E0= -.36233048E+03  d E =-.524921E-17  mag=     4.0000
  in kB      -8.32915    -8.22459    -8.16824     0.16056     0.03573   147.80189
  largest force 12.4 meV/Å
point 6
DAV:   7    -0.362330535987E+03    0.14219E-05   -0.27479E-06  9848   0.164E-02
   1 F= -.36233054E+03 E0= -.36233054E+03  d E =-.168266E-15  mag=     4.0000
  in kB      -8.47294    -8.45456    -8.20834     0.34793     0.08258   147.35402
  largest force 14.1 meV/Å
point 7
DAV:   7    -0.362330567435E+03   -0.14077E-05   -0.10716E-06  7568   0.136E-02
   1 F= -.36233057E+03 E0= -.36233057E+03  d E =-.370714E-15  mag=     4.0000
  in kB      -8.32056    -8.23253    -8.12530     0.29913     0.06542   147.61327
  largest force 2.4 meV/Å
```

The last point's cell, positions and forces are:

```
  volume of cell :      305.53
      direct lattice vectors                 reciprocal lattice vectors
     5.745722973  0.090844589  0.002542501     0.175283008 -0.078999839  0.019312118
     2.933195794  6.501199514 -0.028255070    -0.002424701  0.154702765 -0.048082815
     0.247756562  2.560765147  8.226571440    -0.000062501  0.000555759  0.121386208

 POSITION                                       TOTAL-FORCE (eV/Angst)
 -----------------------------------------------------------------------------------
      8.36241      6.58316      0.22122         0.000324     -0.001556     -0.000055
      8.25845      7.34375      2.70971         0.000153     -0.000561      0.000424
      2.32765      3.30213      3.48122         0.000324     -0.001163      0.000133
      3.88301      5.12056      2.12122         0.000269      0.000029      0.000526
      6.75399      4.98241      2.11690         0.000044      0.000060     -0.000233
      4.97675      3.37291      3.64687         0.000141     -0.000357     -0.000058
      5.36338      7.37357      2.66039         0.000386      0.000232      0.001237
      5.49687      6.61999      0.25120        -0.000056     -0.000031      0.000175
      6.11339      3.98752      6.20147        -0.000293     -0.000183     -0.000074
      7.61741      5.85922      4.84246         0.000342     -0.000123      0.000472
      4.84773      5.68617      4.89849        -0.000010      0.000452     -0.000501
      2.97942      4.04196      6.39708        -0.001210     -0.000124      0.000250
      6.99536      8.40625      6.35959        -0.000750      0.000404     -0.000056
      1.22774      1.59283      4.78322         0.001497      0.000333      0.000245
      4.03878      2.29015      0.78206         0.000386      0.000114      0.000022
      5.75288      6.66785      7.71530         0.000258      0.000190     -0.000379
      3.12790      6.52778      7.50174        -0.000379     -0.000268      0.000039
      1.09646      2.43631      0.84703        -0.000003      0.000218      0.000113
      2.74946      2.52092      6.96943         0.000394      0.000349      0.000330
      2.53084      1.74991      3.96167         0.000185      0.000036     -0.000087
      6.93279      6.89947      1.45630         0.000593      0.001791      0.001556
      0.99570      0.52690      1.46122         0.000045      0.001234     -0.000741
      6.28619      4.66551      4.14975         0.000044     -0.000198     -0.000590
      3.45844      4.87070      4.05050        -0.000307     -0.000782     -0.000783
      5.22567      3.73285      1.49939         0.001511      0.000589     -0.001079
      4.66088      5.24076      6.93157        -0.001402      0.000336      0.000010
      7.20051      5.45333      6.99593         0.000357     -0.000612     -0.001407
      2.66909      3.67188      1.38233        -0.000325      0.000127      0.000298
      4.66505      1.49779      4.43563        -0.001833     -0.000645      0.000014
      3.50030      8.50842      6.70223        -0.000684      0.000110      0.000197
 -----------------------------------------------------------------------------------
    total drift:                                0.015524     -0.004797     -0.025301
```

The levels, in eV, are:

```
on the mesh  k = 0.5000 0.0000 0.0000  spin 1  highest filled 8.1591  lowest empty 8.9632
on the mesh  k = 0.5000 0.0000 0.0000  spin 2  highest filled 7.9308  lowest empty 8.9565
```

The gap is 8.9565 − 8.1591 = 0.7974 eV.

Step 5:

```
point 1
DAV:  30    -0.360954113483E+03    0.46660E-06   -0.16061E-06  9600   0.147E-02
   1 F= -.36095411E+03 E0= -.36095411E+03  d E =-.241821E-46  mag=     4.0000
  in kB     -13.84008    -5.36803    -7.74181    19.10994     2.79137   213.20730
  largest force 1011.7 meV/Å
point 2
DAV:  23    -0.361132474121E+03    0.12088E-05   -0.12378E-06  8600   0.138E-02
   1 F= -.36113247E+03 E0= -.36113247E+03  d E =-.299336E-18  mag=     4.0000
  in kB      -3.77090    -7.62244    -0.95534    -1.92381     0.81375   167.24893
  largest force 253.5 meV/Å
point 3
DAV:  20    -0.361227381792E+03   -0.39760E-06   -0.91029E-07  9448   0.116E-02
   1 F= -.36122738E+03 E0= -.36122738E+03  d E =-.599818E-42  mag=     4.0000
  in kB      -5.51468   -10.00084    -5.67582    -5.88297    -0.90006   149.92125
  largest force 503.4 meV/Å
point 4
DAV:  17    -0.361361258395E+03   -0.14021E-05   -0.19897E-06  9980   0.156E-02
   1 F= -.36136126E+03 E0= -.36136126E+03  d E =-.517295E-33  mag=     4.0000
  in kB      -9.46872    -9.98525   -10.71775    -6.73483    -1.20139   138.97637
  largest force 445.0 meV/Å
point 5
DAV:  15    -0.361458658885E+03    0.30524E-06   -0.72179E-06 12764   0.190E-02
   1 F= -.36145866E+03 E0= -.36145866E+03  d E =-.439675E-27  mag=     4.0000
  in kB     -14.97331    -7.25465   -12.49622    -4.16666    -3.31762   134.44992
  largest force 370.1 meV/Å
point 6
DAV:  18    -0.361295011792E+03   -0.14773E-05   -0.99647E-06 10424   0.144E-02
   1 F= -.36129501E+03 E0= -.36129501E+03  d E =-.902627E-12  mag=     4.0000
  in kB     -13.51192   -13.17574   -12.60794     6.82309     3.49872   145.92389
  largest force 1201.4 meV/Å
point 7
DAV:  14    -0.361499392007E+03    0.17531E-06   -0.78945E-06 14624   0.212E-02
   1 F= -.36149939E+03 E0= -.36149939E+03  d E =-.132901E-13  mag=     4.0000
  in kB      -9.64605    -8.72539   -10.22816    -3.19364    -2.02859   131.39877
  largest force 247.4 meV/Å
point 8
DAV:  13    -0.361538377363E+03   -0.12342E-05   -0.95152E-06 13888   0.193E-02
   1 F= -.36153838E+03 E0= -.36153838E+03  d E =-.807562E-19  mag=     4.0000
  in kB      -9.27554   -10.09163    -8.25646    -1.81511    -2.06663   126.80795
  largest force 166.8 meV/Å
point 9
DAV:  15    -0.361563114966E+03   -0.11689E-05   -0.13242E-05 15616   0.204E-02
   1 F= -.36156311E+03 E0= -.36156311E+03  d E =-.824792E-17  mag=     4.0000
  in kB      -9.75565    -6.52998    -7.88169    -0.36006    -1.28297   115.60155
  largest force 273.3 meV/Å
point 10
DAV:  14    -0.361440443122E+03   -0.25491E-06   -0.14537E-05 16864   0.251E-02
   1 F= -.36144044E+03 E0= -.36144044E+03  d E =-.406980E-11  mag=     4.0000
  in kB       3.20544    -2.64490     4.42110     3.25998     4.07600   113.10818
  largest force 1412.4 meV/Å
point 11
DAV:  15    -0.361575315739E+03    0.13523E-05   -0.93438E-06 12520   0.189E-02
   1 F= -.36157532E+03 E0= -.36157532E+03  d E =-.213555E-18  mag=     4.0000
  in kB      -8.61496    -8.35065    -8.54582    -0.25877    -1.00389   111.35417
  largest force 154.5 meV/Å
point 12
DAV:  19    -0.361581689187E+03    0.11855E-05   -0.42748E-06 10024   0.135E-02
   1 F= -.36158169E+03 E0= -.36158169E+03  d E =-.282688E-18  mag=     4.0000
  in kB      -9.00213    -8.44650    -7.42911    -0.06182    -1.39257   104.78493
  largest force 133.6 meV/Å
point 13
DAV:  22    -0.361585254493E+03   -0.72923E-06   -0.19849E-06  7800   0.104E-02
   1 F= -.36158525E+03 E0= -.36158525E+03  d E =-.699374E-15  mag=     4.0000
  in kB      -8.02781    -8.05906   -10.16343    -0.05856    -0.45770    98.44597
  largest force 74.6 meV/Å
point 14
DAV:  16    -0.361587635641E+03   -0.90845E-06   -0.27545E-06  8144   0.144E-02
   1 F= -.36158764E+03 E0= -.36158764E+03  d E =-.679374E-13  mag=     4.0000
  in kB      -8.67038    -7.77675    -9.17158     0.43606    -0.64060    96.02260
  largest force 54.9 meV/Å
point 15
DAV:  16    -0.361587999392E+03   -0.94937E-06   -0.26423E-06  8800   0.158E-02
   1 F= -.36158800E+03 E0= -.36158800E+03  d E =-.605423E-13  mag=     4.0000
  in kB      -8.47363    -8.62538    -8.57083    -0.09962    -1.05096    95.04732
  largest force 73.3 meV/Å
point 16
DAV:  10    -0.361588030856E+03   -0.13625E-05   -0.48813E-06  9360   0.174E-02
   1 F= -.36158803E+03 E0= -.36158803E+03  d E =-.176533E-13  mag=     4.0000
  in kB      -8.28794    -8.24885    -8.43137    -0.16561    -0.25332    95.13631
  largest force 65.2 meV/Å
point 17
DAV:  39    -0.361587203219E+03   -0.13631E-05   -0.29352E-06 10144   0.112E-02
   1 F= -.36158720E+03 E0= -.36158720E+03  d E =-.742923E-26  mag=     4.0000
  in kB      -8.94875    -8.59614    -7.96198    -0.11093    -0.44483    95.07874
  largest force 67.2 meV/Å
point 18
DAV:  40    -0.361587979050E+03    0.23211E-06   -0.80598E-07  7728   0.889E-03
   1 F= -.36158798E+03 E0= -.36158798E+03  d E =-.215337E-15  mag=     4.0000
  in kB      -7.63013    -7.98784    -8.68832     0.17104     0.06839    94.44182
  largest force 57.6 meV/Å
point 19
DAV:  21    -0.361588242029E+03   -0.13356E-05   -0.69685E-06 12448   0.130E-02
   1 F= -.36158824E+03 E0= -.36158824E+03  d E =-.417485E-13  mag=     4.0000
  in kB      -7.95739    -7.88219    -8.41326     0.15387     0.05550    94.15354
  largest force 28.3 meV/Å
```

The last point's cell, positions and forces are:

```
  volume of cell :      309.01
      direct lattice vectors                 reciprocal lattice vectors
     5.738155564  0.013773707  0.002406896     0.174444500 -0.076371615  0.025860180
     2.843319552  6.479058411 -0.045835035    -0.000350208  0.154162502 -0.047297875
    -0.115710659  2.546805127  8.301903039    -0.000052509  0.000873277  0.120185679

 POSITION                                       TOTAL-FORCE (eV/Angst)
 -----------------------------------------------------------------------------------
      8.28362      6.47202      0.19978         0.000783      0.000198     -0.003984
      8.19705      7.01164      2.84351        -0.000139      0.003458     -0.000438
      2.41035      3.30690      3.39698        -0.000454      0.002293     -0.002662
      3.91239      5.06410      2.08343         0.001060      0.011539      0.005909
      6.84096      4.89874      1.98864        -0.005621      0.002560     -0.005145
      5.20878      3.13726      3.53314         0.002384      0.012427     -0.003962
      5.29259      7.32363      2.70905         0.001091      0.002027      0.001539
      5.41328      6.54704      0.24072        -0.000711     -0.001730     -0.002536
      5.62502      3.89396      6.31120         0.000432     -0.000316      0.000878
      7.00848      5.79459      4.93366        -0.002418     -0.000895      0.002214
      4.12874      5.53189      4.94966         0.001468      0.002484      0.002431
      2.50424      3.99039      6.51152         0.001631     -0.001858     -0.000819
      6.49953      8.32996      6.39275        -0.000023      0.001189      0.001848
      1.28380      1.66334      4.88073        -0.001051      0.000728      0.000671
      4.05269      2.21484      0.79751        -0.000972     -0.006074     -0.000231
      5.31038      6.58073      7.78612         0.001238      0.003596     -0.000822
      2.69121      6.48644      7.55539         0.000307     -0.000867      0.001118
      1.08769      2.39845      0.84794        -0.001184     -0.006353     -0.001893
      2.36729      2.47624      7.03704         0.001089      0.002930      0.000627
      2.49884      1.84287      3.97027         0.002541     -0.005187      0.000475
      6.85885      6.78953      1.44284         0.002110      0.003025      0.005673
      1.04102      0.48422      1.47379        -0.000915     -0.000258      0.002625
      5.62976      4.61552      4.44679        -0.001964     -0.007073     -0.002435
      2.75084      5.24615      3.77389        -0.000366     -0.000179     -0.006718
      5.25895      3.64767      1.49860         0.026018     -0.010463      0.003973
      4.16748      5.15882      7.01506        -0.000682     -0.002236      0.002408
      6.73524      5.35371      7.08102         0.003593      0.001175      0.002508
      2.69156      3.62829      1.34371        -0.024926     -0.001143     -0.001990
      4.58311      1.43626      4.53556         0.001956     -0.003936     -0.001394
      3.00198      8.44971      6.75105        -0.006276     -0.001061      0.000131
 -----------------------------------------------------------------------------------
    total drift:                               -0.016054      0.006184      0.005521
```

The levels, in eV, are:

```
on the mesh  k = 0.0000 -0.3333 0.3333  spin 1  highest filled 8.0325  lowest empty 8.6423
on the mesh  k = -0.2500 -0.3333 0.3333  spin 1  highest filled 7.9984  lowest empty 8.5343
```

The gap is 8.5343 − 8.0325 = 0.5018 eV.

The table follows the longest of each kind of bond that the unstrained crystal has, which are the contacts within 1.2 times an atom's nearest distance and under 1 Å longer than the sum of the covalent radii, or else under 1.1 times that sum, counting only a cation's distances to anions. Together, the steps are:

| strain (%) | stress (GPa) | energy (meV/atom) | volume (Å³/atom) | space group | gap on the mesh (eV) | cell's moment (μB) | largest atom's moment (μB) | longest Cr–O (Å) | longest Ga–O (Å) | longest P–O (Å) | longest Ru–O (Å) |
| --- | --- | --- | --- | --- | --- | --- | --- | --- | --- | --- | --- |
| 0.00 | 0.002 | 0.00 | 10.166 | P1 | 0.881 | 4.00 | 2.34 | 2.045 | 2.151 | 1.668 | 2.242 |
| 4.01 | 4.118 | 5.25 | 10.161 | P1 | 0.870 | 4.00 | 2.34 | 2.045 | 2.138 | 1.667 | 2.243 |
| 8.00 | 8.123 | 20.80 | 10.161 | P1 | 0.864 | 4.00 | 2.34 | 2.044 | 2.158 | 1.663 | 2.255 |
| 11.98 | 11.798 | 46.20 | 10.169 | P1 | 0.860 | 4.00 | 2.34 | 2.042 | 2.209 | 1.654 | 2.285 |
| 15.95 | 14.761 | 80.12 | 10.184 | P1 | 0.797 | 4.00 | 2.34 | 2.036 | 2.293 | 1.641 | 2.342 |
| 19.91 | 9.415 | 104.86 | 10.300 | P1 | 0.502 | 4.00 | 2.37 | 2.084 | 3.248 | 1.609 | 2.475 |

In the relaxed steps the other five stresses stay within 0.034 GPa of the unstrained cell's. The first step's rise in stress over its strain is 102.8 GPa, where the elastic tensor, calculated separately, gives 102.4 for a very small one. The work of a step is the mean of stress times volume at its two ends, times its logarithmic strain, summed over the components. Up to step 4 that comes to 79.8 meV per atom, against a rise in energy of 80.1.

The highest stress is 14.76 GPa, at step 4, so the peak lies at a strain between 12.0 and 19.9%. If the curve bends downwards, no step rises by more than the one before it, so the peak is at most 2 × 14.761 − 11.798 = 17.73 GPa. The strength is then 14.76 to 17.73 GPa. At step 5 the bond that has stretched most in proportion, which need not be the longest, is Ga–O, from 2.01 Å at rest to 3.25. By the last relaxed step a new bond has formed, Ga–O, from 3.30 Å at rest to 2.01, so the structure is rearranging and not only stretching. A contact that was no bond at rest counts as a new one once it comes from beyond 1.25 to within 1.15 times its atom's nearest distance at rest, or from beyond 1.5 to within 1.2, if it is then under 1 Å longer than the sum of the covalent radii.

### All the loads

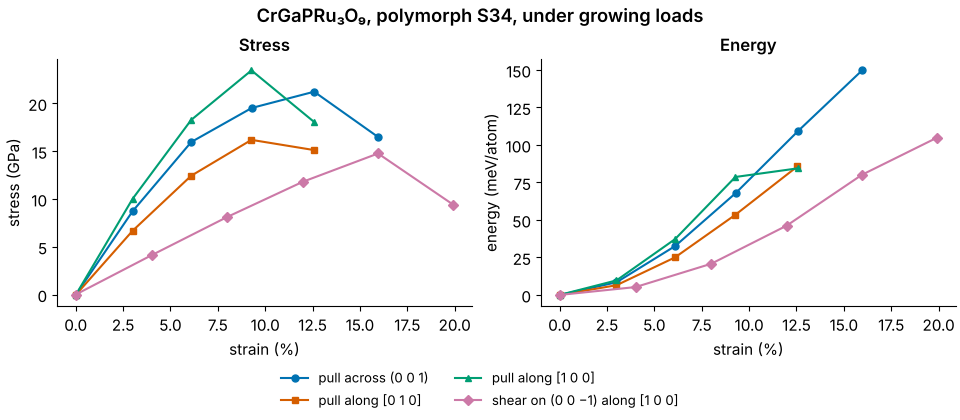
The stress (left) and the energy (right) of polymorph S34 along each load, with the other strains and the atoms relaxed at every step. A curve's peak, which lies near its highest point, is its ideal strength.

In 1 of these cells the net moment differs from the unstrained one's, by up to 2.0 μB, so they aren't all in one magnetic state. In the shear on (0 0 −1) along [1 0 0], step 5 stopped short of the limits, with a force of 28 meV/Å. These strengths are for a perfect crystal at 0 K, with its symmetry kept, and along these loads alone. The weakest direction may be another, and vibrations and flaws would lower them all. Their ranges come from the steps' size alone, and leave out the k-mesh and the functional's error.

## Permittivity and Born charges: polymorph S34 of CrGaPRu3O9

### The electrons' response

A steady field polarises the electrons while the nuclei stay where they are. Density-functional perturbation theory gives that response, local fields included, here in HSE06 in our DFT code, starting from a mesh of 4×4×3 k-points. The cell is the one that was relaxed for the vibrations, in r²SCAN+rVV10 with a Hubbard U of 3.72 eV on Cr and 3.69 eV on Ru, and the axes are its Cartesian ones. The gap in this run is 1.81 eV. Our DFT code warns that this mesh is coarse for a field, which can put ε∞ off by several percent.

It printed the following, with the sites numbered from 0 in the order O1, O2, O3, O4, O5, O6, O7, O8, O9, O10, O11, O12, O13, O14, O15, O16, O17, O18, P1, P2, Cr1, Cr2, Ga1, Ga2, Ru1, Ru2, Ru3, Ru4, Ru5, Ru6.

```
  ε∞ (high-frequency dielectric tensor):
        6.776478    -0.080308    -0.119050
       -0.080312     5.612845     0.367280
       -0.119035     0.367262     6.242598
  Born effective charges Z* (e; rows j = field, columns β = displacement):
    site 0:
        -1.61850    0.11585    0.35834
         0.11506   -1.29933   -0.54617
         0.35271   -0.70524   -2.75404
    site 1:
        -1.62106    0.08531    0.41826
         0.06961   -1.36900   -0.65202
         0.39005   -0.55483   -3.18908
    site 2:
        -1.77276    0.46323   -0.12444
         0.40368   -2.60946    0.27409
         0.02526    0.45842   -2.26431
    site 3:
        -1.98371    0.28166    0.06609
         0.09162   -2.65078   -0.05449
        -0.02717   -0.38676   -1.72782
    site 4:
        -2.35367   -0.30602   -0.00256
        -0.09172   -2.59265   -0.01608
         0.01360   -0.28080   -1.69765
    site 5:
        -1.38292   -0.21523   -0.03743
        -0.28847   -2.48127    0.22189
         0.05319   -0.06992   -2.52276
    site 6:
        -2.33901   -0.11515   -0.39122
        -0.16955   -1.66296   -0.86506
        -0.30718   -0.81663   -3.06804
    site 7:
        -2.39988   -0.15602   -0.45982
        -0.04857   -1.37315   -0.34132
        -0.30353   -0.42272   -3.04519
    site 8:
        -1.94998    0.26448   -0.08801
         0.26794   -2.42033   -0.23822
        -0.18812    0.05752   -1.68197
    site 9:
        -1.50784    0.23702    0.13970
         0.27998   -2.38485   -0.13176
        -0.05272    0.48641   -2.41156
    site 10:
        -1.79370   -0.05223   -0.41122
        -0.03943   -1.72763   -0.22093
        -0.06184   -0.02114   -3.23869
    site 11:
        -2.29913   -0.31448    0.20644
        -0.34337   -2.93972    0.06913
         0.27279   -0.12710   -1.46180
    site 12:
        -3.33018    0.40154    0.47586
         0.47256   -1.46337   -0.53627
         0.67274   -0.55920   -2.78857
    site 13:
        -3.41227   -0.05297    0.61565
         0.05729   -1.12707   -0.37981
         0.74699   -0.17169   -2.83768
    site 14:
        -1.76147   -0.07109    0.04652
         0.24175   -2.14905   -0.03680
         0.01114    0.05965   -1.60753
    site 15:
        -2.35986   -0.17189    0.03215
         0.31620   -1.46743   -0.28270
         0.02029    0.00308   -1.76398
    site 16:
        -1.81030    0.33066    0.26798
        -0.32477   -2.16645    0.03889
         0.18090   -0.09408   -1.39062
    site 17:
        -2.14016    0.06383    0.08800
        -0.14087   -2.00638    0.12602
         0.03054    0.03018   -1.42766
    site 18:
         3.54370   -0.31156   -0.09918
        -0.37251    4.73347   -0.46767
        -1.16872    0.11475    3.71726
    site 19:
         3.60127   -0.04957   -0.32069
        -0.25241    4.00810    0.05675
        -1.07961   -0.50318    4.13355
    site 20:
         3.50787    0.02755   -0.02149
        -0.07008    3.80290   -0.31767
         0.06248   -0.04416    2.84279
    site 21:
         3.48351    0.02409    0.01890
         0.10256    3.84532   -0.34297
        -0.05045   -0.03298    2.80082
    site 22:
         3.34814    0.11703   -0.05636
         0.45090    2.80497    0.65771
        -0.16585    0.52303    4.32800
    site 23:
         3.42407   -0.04062   -0.08648
        -0.47944    2.93816    0.65907
         0.23266    0.71092    4.04983
    site 24:
         2.06937    0.05892    0.07648
        -0.05879    2.02296    0.46504
         0.01904    0.42594    3.20921
    site 25:
         2.80243   -0.45536    0.10482
        -0.66895    1.50395    0.69082
         0.01472    0.37507    3.51042
    site 26:
         4.43992    0.12538   -0.21920
         0.47542    1.84744    1.06347
        -0.04277    0.72078    2.73406
    site 27:
         4.99296   -0.01650   -0.02130
         0.02853    2.12411    0.83855
        -0.05913    0.83804    2.46056
    site 28:
         1.44951   -0.10654   -0.31237
         0.02845    3.01355    0.25151
         0.20239   -0.13992    3.84958
    site 29:
         1.17367   -0.16130   -0.26344
        -0.05264    3.24596    0.01699
         0.20559    0.12653    3.24288
  Z* charge neutrality: 2.407e-4 e pre-enforcement
```

The principal values of the electronic permittivity ε∞ are 5.444, 6.363 and 6.825, with a mean of 6.211. Their square roots, 2.333, 2.522 and 2.613, are the refractive indices well below the gap and above the vibrations.

The log of the vibrations tells of how the relaxation changed the structure, the spins and the U.

With spin, version 0.2.0 of this code has no perturbation theory for an electric field in r²SCAN, so that is in the hybrid HSE06, without a U, on the same structure and in the same spin order.

### Born charges

A Born charge Z*(αβ) is the dipole along α that appears for each Å that the atom moves along β, which is also the force along β in a field along α. The charges have to sum to zero over the cell. Our DFT code's raw ones missed that by 0.00024 e, which it took off itself. The printed tensors come to the following in e, for one atom of each site:

| Site | Atoms | Mean | Principal values of the symmetric part |
| --- | --- | --- | --- |
| O1 | 1 | -1.891 | -3.08 -1.52 -1.07 |
| O2 | 1 | -2.060 | -3.46 -1.53 -1.18 |
| O3 | 1 | -2.216 | -2.97 -2.10 -1.57 |
| O4 | 1 | -2.121 | -2.75 -1.94 -1.68 |
| O5 | 1 | -2.215 | -2.72 -2.25 -1.67 |
| O6 | 1 | -2.129 | -2.61 -2.45 -1.33 |
| O7 | 1 | -2.357 | -3.58 -2.22 -1.27 |
| O8 | 1 | -2.273 | -3.30 -2.23 -1.29 |
| O9 | 1 | -2.017 | -2.54 -1.93 -1.58 |
| O10 | 1 | -2.101 | -2.60 -2.28 -1.43 |
| O11 | 1 | -2.253 | -3.29 -1.77 -1.70 |
| O12 | 1 | -2.234 | -3.08 -2.23 -1.39 |
| O13 | 1 | -2.527 | -3.88 -2.46 -1.24 |
| O14 | 1 | -2.459 | -3.87 -2.43 -1.08 |
| O15 | 1 | -1.839 | -2.17 -1.75 -1.60 |
| O16 | 1 | -1.864 | -2.37 -1.81 -1.41 |
| O17 | 1 | -1.789 | -2.17 -1.91 -1.29 |
| O18 | 1 | -1.858 | -2.16 -2.00 -1.41 |
| P1 | 1 | 3.998 | 2.91 4.26 4.82 |
| P2 | 1 | 3.914 | 3.05 4.06 4.63 |
| Cr1 | 1 | 3.385 | 2.81 3.51 3.84 |
| Cr2 | 1 | 3.377 | 2.77 3.47 3.89 |
| Ga1 | 1 | 3.494 | 2.49 3.46 4.53 |
| Ga2 | 1 | 3.471 | 2.53 3.50 4.38 |
| Ru1 | 1 | 2.434 | 1.87 2.07 3.36 |
| Ru2 | 1 | 2.606 | 1.18 2.99 3.65 |
| Ru3 | 1 | 3.007 | 1.26 3.29 4.47 |
| Ru4 | 1 | 3.193 | 1.44 3.15 4.99 |
| Ru5 | 1 | 2.771 | 1.45 3.01 3.85 |
| Ru6 | 1 | 2.554 | 1.17 3.17 3.32 |

The mean Born charges are -2.12 on O (nominally -2), +3.96 on P (nominally +3), +3.38 on Cr (nominally +3), +3.48 on Ga (nominally +3) and +2.76 on Ru (nominally +3). A Born charge differs from the ion's own charge because electrons shift along the bonds as their lengths change. The nominal charges are only those assumed for the formula, and needn't be the ions' own.

### The lattice's part

In a slow field the ions move too, along the modes that were calculated for the vibrations at Γ. A mode with the mass-weighted eigenvector e has the dipole p(α) = Σ Z*(αβ) e(β)/√m, summed over the atoms, and adds 4π(e²/4πε₀) p(α) p(β)/(V ω²) to the permittivity, where e²/4πε₀ = 14.400 eV Å.

For the mode that adds most, at 448 cm⁻¹ (A), |p|² is 1.18372 e²/amu, ω² is 0.73643 eV/Å²/amu and V is 311.66 Å³. So it adds 4π × 14.400 × 1.18372/(311.66 × 0.73643) = 0.933 to the trace, or 0.311 to the mean. All the real modes that carry a dipole follow.

| cm⁻¹ | Symmetry | Dipole p (e/√amu) | Δε xx | yy | zz | yz | xz | xy | Mean |
| --- | --- | --- | --- | --- | --- | --- | --- | --- | --- |
| 120.3 | A | -0.1715 -0.1912 0.0909 | 0.321 | 0.399 | 0.090 | -0.190 | -0.170 | 0.358 | 0.270 |
| 126.9 | A | -0.1315 0.0919 -0.0256 | 0.170 | 0.083 | 0.006 | -0.023 | 0.033 | -0.119 | 0.086 |
| 134.8 | A | 0.0362 0.0647 0.2339 | 0.011 | 0.036 | 0.476 | 0.132 | 0.074 | 0.020 | 0.174 |
| 145.2 | A | 0.0754 0.1003 -0.0879 | 0.043 | 0.075 | 0.058 | -0.066 | -0.050 | 0.057 | 0.059 |
| 147.5 | A | 0.0763 -0.1400 0.0207 | 0.042 | 0.142 | 0.003 | -0.021 | 0.011 | -0.078 | 0.063 |
| 155.9 | A | 0.0026 0.0632 0.0249 | 0.000 | 0.026 | 0.004 | 0.010 | 0.000 | 0.001 | 0.010 |
| 165.4 | A | -0.0845 0.0185 -0.0222 | 0.041 | 0.002 | 0.003 | -0.002 | 0.011 | -0.009 | 0.015 |
| 172.5 | A | 0.0168 -0.0471 0.0024 | 0.001 | 0.012 | 0.000 | -0.001 | 0.000 | -0.004 | 0.004 |
| 178.9 | A | -0.2027 0.0178 -0.0202 | 0.203 | 0.002 | 0.002 | -0.002 | 0.020 | -0.018 | 0.069 |
| 186.9 | A | -0.0467 -0.0530 0.0627 | 0.010 | 0.013 | 0.018 | -0.015 | -0.013 | 0.011 | 0.013 |
| 196.0 | A | 0.0510 0.1498 -0.1892 | 0.011 | 0.092 | 0.147 | -0.116 | -0.040 | 0.031 | 0.083 |
| 199.7 | A | 0.0354 0.1504 -0.1531 | 0.005 | 0.090 | 0.093 | -0.091 | -0.021 | 0.021 | 0.062 |
| 200.7 | A | 0.0960 -0.0025 0.1463 | 0.036 | 0.000 | 0.084 | -0.001 | 0.055 | -0.001 | 0.040 |
| 208.0 | A | 0.2684 0.0677 -0.0213 | 0.263 | 0.017 | 0.002 | -0.005 | -0.021 | 0.066 | 0.094 |
| 215.8 | A | -0.0384 0.0212 -0.0650 | 0.005 | 0.002 | 0.014 | -0.005 | 0.008 | -0.003 | 0.007 |
| 220.7 | A | 0.1003 0.0009 0.0918 | 0.033 | 0.000 | 0.027 | 0.000 | 0.030 | 0.000 | 0.020 |
| 224.4 | A | 0.0613 -0.0264 0.1375 | 0.012 | 0.002 | 0.059 | -0.011 | 0.026 | -0.005 | 0.024 |
| 231.5 | A | -0.0368 0.1756 -0.0327 | 0.004 | 0.091 | 0.003 | -0.017 | 0.004 | -0.019 | 0.033 |
| 234.8 | A | -0.0365 -0.0001 -0.1078 | 0.004 | 0.000 | 0.033 | 0.000 | 0.011 | 0.000 | 0.012 |
| 240.1 | A | 0.0082 0.1718 -0.0105 | 0.000 | 0.081 | 0.000 | -0.005 | 0.000 | 0.004 | 0.027 |
| 248.7 | A | 0.0709 0.0571 0.1044 | 0.013 | 0.008 | 0.028 | 0.015 | 0.019 | 0.010 | 0.016 |
| 254.8 | A | -0.1494 0.0335 -0.0724 | 0.054 | 0.003 | 0.013 | -0.006 | 0.026 | -0.012 | 0.023 |
| 258.0 | A | -0.0576 0.0100 -0.0931 | 0.008 | 0.000 | 0.021 | -0.002 | 0.013 | -0.001 | 0.010 |
| 265.9 | A | 0.0862 0.1424 0.0445 | 0.017 | 0.045 | 0.004 | 0.014 | 0.009 | 0.027 | 0.022 |
| 273.6 | A | -0.2779 -0.0003 -0.0183 | 0.163 | 0.000 | 0.001 | 0.000 | 0.011 | 0.000 | 0.055 |
| 278.8 | A | -0.1426 -0.0470 0.0872 | 0.041 | 0.004 | 0.015 | -0.008 | -0.025 | 0.014 | 0.020 |
| 288.6 | A | 0.1012 0.0793 0.0328 | 0.019 | 0.012 | 0.002 | 0.005 | 0.006 | 0.015 | 0.011 |
| 297.0 | A | 0.2144 -0.1877 0.0977 | 0.082 | 0.063 | 0.017 | -0.033 | 0.038 | -0.072 | 0.054 |
| 300.1 | A | 0.2425 0.2456 0.1303 | 0.103 | 0.106 | 0.030 | 0.056 | 0.055 | 0.104 | 0.080 |
| 314.8 | A | -0.1517 -0.2949 0.0419 | 0.037 | 0.139 | 0.003 | -0.020 | -0.010 | 0.071 | 0.059 |
| 324.3 | A | 0.0274 -0.1804 0.1725 | 0.001 | 0.049 | 0.045 | -0.047 | 0.007 | -0.007 | 0.032 |
| 330.0 | A | 0.0426 0.3677 -0.0268 | 0.003 | 0.196 | 0.001 | -0.014 | -0.002 | 0.023 | 0.067 |
| 338.0 | A | 0.1953 -0.1907 0.0890 | 0.053 | 0.050 | 0.011 | -0.023 | 0.024 | -0.051 | 0.038 |
| 340.7 | A | 0.1413 -0.0048 -0.0879 | 0.027 | 0.000 | 0.011 | 0.001 | -0.017 | -0.001 | 0.013 |
| 348.3 | A | -0.0662 0.4534 -0.0222 | 0.006 | 0.268 | 0.001 | -0.013 | 0.002 | -0.039 | 0.091 |
| 364.0 | A | -0.0641 0.4985 -0.0227 | 0.005 | 0.296 | 0.001 | -0.013 | 0.002 | -0.038 | 0.101 |
| 373.0 | A | 0.0377 0.7602 -0.2342 | 0.002 | 0.656 | 0.062 | -0.202 | -0.010 | 0.032 | 0.240 |
| 381.7 | A | 0.0285 0.1376 -0.5490 | 0.001 | 0.021 | 0.327 | -0.082 | -0.017 | 0.004 | 0.116 |
| 397.7 | A | -0.0116 0.2180 0.0575 | 0.000 | 0.047 | 0.003 | 0.013 | -0.001 | -0.003 | 0.017 |
| 400.9 | A | -0.0429 -0.0955 0.2402 | 0.002 | 0.009 | 0.057 | -0.023 | -0.010 | 0.004 | 0.022 |
| 414.9 | A | 0.0093 0.1730 0.6864 | 0.000 | 0.027 | 0.432 | 0.109 | 0.006 | 0.001 | 0.153 |
| 417.7 | A | -0.2982 0.6571 -0.2535 | 0.080 | 0.391 | 0.058 | -0.151 | 0.068 | -0.177 | 0.176 |
| 434.6 | A | -0.0429 0.1606 -0.0178 | 0.002 | 0.022 | 0.000 | -0.002 | 0.001 | -0.006 | 0.008 |
| 447.5 | A | -0.1756 0.0772 1.0710 | 0.024 | 0.005 | 0.904 | 0.065 | -0.148 | -0.011 | 0.311 |
| 452.3 | A | 0.1181 0.5006 0.6103 | 0.011 | 0.193 | 0.287 | 0.236 | 0.056 | 0.046 | 0.164 |
| 457.5 | A | 0.4946 -0.1373 0.0812 | 0.184 | 0.014 | 0.005 | -0.008 | 0.030 | -0.051 | 0.068 |
| 467.4 | A | 0.3688 -0.1016 -0.3298 | 0.098 | 0.007 | 0.079 | 0.024 | -0.088 | -0.027 | 0.061 |
| 475.9 | A | 0.4256 0.0424 -0.0313 | 0.126 | 0.001 | 0.001 | -0.001 | -0.009 | 0.013 | 0.043 |
| 481.0 | A | 0.0262 -0.5113 0.4258 | 0.000 | 0.178 | 0.124 | -0.149 | 0.008 | -0.009 | 0.101 |
| 489.3 | A | -0.1620 0.2178 0.3684 | 0.017 | 0.031 | 0.089 | 0.053 | -0.039 | -0.023 | 0.046 |
| 492.1 | A | 0.0054 -0.0867 -0.3292 | 0.000 | 0.005 | 0.071 | 0.019 | -0.001 | 0.000 | 0.025 |
| 493.2 | A | -0.3043 -0.2903 -0.5043 | 0.060 | 0.055 | 0.165 | 0.095 | 0.100 | 0.057 | 0.093 |
| 497.5 | A | 0.0214 0.1340 0.1607 | 0.000 | 0.011 | 0.016 | 0.014 | 0.002 | 0.002 | 0.009 |
| 501.3 | A | 0.0532 0.5603 0.3887 | 0.002 | 0.197 | 0.095 | 0.137 | 0.013 | 0.019 | 0.098 |
| 507.3 | A | -0.7454 0.3621 0.6544 | 0.341 | 0.080 | 0.263 | 0.145 | -0.299 | -0.166 | 0.228 |
| 510.6 | A | -0.0134 0.6898 0.1468 | 0.000 | 0.288 | 0.013 | 0.061 | -0.001 | -0.006 | 0.100 |
| 515.4 | A | -0.2905 -0.2079 0.1115 | 0.050 | 0.026 | 0.007 | -0.014 | -0.019 | 0.036 | 0.028 |
| 523.2 | A | 0.4063 -0.0024 0.1260 | 0.095 | 0.000 | 0.009 | 0.000 | 0.030 | -0.001 | 0.035 |
| 525.8 | A | 0.1324 0.0288 0.0788 | 0.010 | 0.000 | 0.004 | 0.001 | 0.006 | 0.002 | 0.005 |
| 533.0 | A | 0.3751 -0.0082 0.3714 | 0.078 | 0.000 | 0.077 | -0.002 | 0.077 | -0.002 | 0.052 |
| 538.0 | A | 0.0313 0.0987 -0.0219 | 0.001 | 0.005 | 0.000 | -0.001 | 0.000 | 0.002 | 0.002 |
| 544.7 | A | -0.0322 0.2579 -0.1134 | 0.001 | 0.035 | 0.007 | -0.016 | 0.002 | -0.004 | 0.014 |
| 550.3 | A | -0.8166 -0.0687 -0.3048 | 0.348 | 0.002 | 0.048 | 0.011 | 0.130 | 0.029 | 0.133 |
| 554.8 | A | 0.4627 0.5498 0.0004 | 0.110 | 0.155 | 0.000 | 0.000 | 0.000 | 0.131 | 0.088 |
| 567.2 | A | -0.2987 -0.4837 0.2997 | 0.044 | 0.115 | 0.044 | -0.071 | -0.044 | 0.071 | 0.068 |
| 572.8 | A | 0.0769 0.1323 -0.2701 | 0.003 | 0.008 | 0.035 | -0.017 | -0.010 | 0.005 | 0.015 |
| 575.3 | A | -0.0447 -0.1390 0.1295 | 0.001 | 0.009 | 0.008 | -0.009 | -0.003 | 0.003 | 0.006 |
| 588.5 | A | -0.4642 0.6502 -0.1763 | 0.098 | 0.193 | 0.014 | -0.052 | 0.037 | -0.138 | 0.102 |
| 592.8 | A | 0.0668 0.7102 -0.2108 | 0.002 | 0.227 | 0.020 | -0.067 | -0.006 | 0.021 | 0.083 |
| 596.6 | A | 0.3576 0.1774 -0.3245 | 0.057 | 0.014 | 0.047 | -0.026 | -0.051 | 0.028 | 0.039 |
| 606.2 | A | -0.3558 0.3672 0.2087 | 0.054 | 0.058 | 0.019 | 0.033 | -0.032 | -0.056 | 0.044 |
| 612.9 | A | 0.2913 -0.1095 -0.1444 | 0.036 | 0.005 | 0.009 | 0.007 | -0.018 | -0.013 | 0.016 |
| 620.5 | A | -0.1806 0.3174 0.2846 | 0.013 | 0.041 | 0.033 | 0.037 | -0.021 | -0.024 | 0.029 |
| 625.2 | A | -0.0757 -0.0788 0.0812 | 0.002 | 0.003 | 0.003 | -0.003 | -0.002 | 0.002 | 0.002 |
| 649.9 | A | -0.1465 -0.1206 -0.1171 | 0.008 | 0.005 | 0.005 | 0.005 | 0.006 | 0.007 | 0.006 |
| 661.2 | A | 0.0745 -0.0487 0.2243 | 0.002 | 0.001 | 0.018 | -0.004 | 0.006 | -0.001 | 0.007 |
| 673.2 | A | -0.1699 -0.1784 -0.0022 | 0.010 | 0.011 | 0.000 | 0.000 | 0.000 | 0.011 | 0.007 |
| 678.5 | A | -1.1440 -0.1520 -0.4715 | 0.449 | 0.008 | 0.076 | 0.025 | 0.185 | 0.060 | 0.178 |
| 680.9 | A | -0.6478 -0.0678 -0.0582 | 0.143 | 0.002 | 0.001 | 0.001 | 0.013 | 0.015 | 0.049 |
| 745.1 | A | 0.2544 -0.3896 -0.0278 | 0.018 | 0.043 | 0.000 | 0.003 | -0.002 | -0.028 | 0.021 |
| 765.0 | A | -0.0358 1.0346 -0.2808 | 0.000 | 0.289 | 0.021 | -0.078 | 0.003 | -0.010 | 0.103 |
| 795.3 | A | 0.5973 -0.3839 -1.3188 | 0.089 | 0.037 | 0.434 | 0.126 | -0.197 | -0.057 | 0.187 |
| 856.5 | A | 0.0086 0.0324 -0.1076 | 0.000 | 0.000 | 0.002 | -0.001 | 0.000 | 0.000 | 0.001 |
| 921.2 | A | -0.0718 -0.1486 0.1864 | 0.001 | 0.004 | 0.006 | -0.005 | -0.002 | 0.002 | 0.004 |
| 924.4 | A | 1.1913 -0.1778 -0.6179 | 0.262 | 0.006 | 0.071 | 0.020 | -0.136 | -0.039 | 0.113 |
| 983.5 | A | 0.3835 0.4217 1.2435 | 0.024 | 0.029 | 0.252 | 0.086 | 0.078 | 0.026 | 0.102 |
| 1042.6 | A | 0.0004 0.2109 0.0956 | 0.000 | 0.006 | 0.001 | 0.003 | 0.000 | 0.000 | 0.003 |

With ε∞, the static permittivity is:

```
11.583   0.055  -0.305
 0.055  11.594   0.195
-0.305   0.195  11.892
```

Its principal values are 11.31, 11.64 and 12.12, with a mean of 11.69, of which the lattice gives 47%. It is the value at fixed cell shape, harmonic and at 0 K.

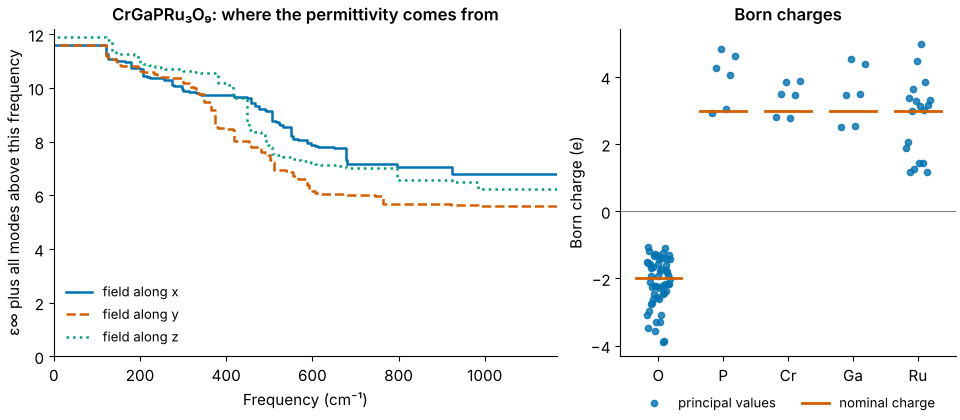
Left: the diagonal entries of the permittivity of polymorph S34 of CrGaPRu3O9, as ε∞ plus what each real polar mode adds, summed from the highest mode down, so that they reach the static values at zero frequency. Right: the three principal values of the Born charge of each site, by element.

### Longitudinal modes

A long longitudinal wave of polarisation carries its own field, which stiffens it. For a wave along the unit vector q, the dynamical matrix gains 4π(e²/4πε₀) (q·p)(q·p)′/(V q·ε∞·q) between any two polar modes. The table has the polar modes' frequencies in cm⁻¹, in order, without that field and for waves along each axis. A row needn't be one mode throughout, since the field mixes them.

| No field | q along x | q along y | q along z |
| --- | --- | --- | --- |
| 120.3 | 121.6 | 122.0 | 120.7 |
| 126.9 | 128.0 | 127.4 | 126.9 |
| 134.8 | 134.9 | 135.0 | 137.4 |
| 145.2 | 145.5 | 145.6 | 145.7 |
| 147.5 | 147.8 | 148.6 | 147.5 |
| 155.9 | 155.9 | 156.1 | 155.9 |
| 165.4 | 165.6 | 165.4 | 165.4 |
| 172.5 | 172.5 | 172.5 | 172.5 |
| 178.9 | 180.4 | 178.9 | 178.9 |
| 186.9 | 187.0 | 187.0 | 187.0 |
| 196.0 | 196.1 | 196.6 | 196.9 |
| 199.7 | 199.7 | 200.6 | 200.1 |
| 200.7 | 201.0 | 200.7 | 202.1 |
| 208.0 | 210.5 | 208.1 | 208.0 |
| 215.8 | 215.8 | 215.8 | 215.9 |
| 220.7 | 221.1 | 220.7 | 220.9 |
| 224.4 | 224.5 | 224.4 | 225.0 |
| 231.5 | 231.6 | 232.3 | 231.6 |
| 234.8 | 234.9 | 234.8 | 235.2 |
| 240.1 | 240.1 | 241.0 | 240.1 |
| 248.7 | 248.8 | 248.8 | 249.0 |
| 254.8 | 255.4 | 254.9 | 255.0 |
| 258.0 | 258.1 | 258.0 | 258.3 |
| 265.9 | 266.1 | 266.4 | 266.0 |
| 273.6 | 275.3 | 273.6 | 273.6 |
| 278.8 | 279.5 | 278.8 | 279.0 |
| 288.6 | 288.9 | 288.7 | 288.6 |
| 297.0 | 297.8 | 297.5 | 297.2 |
| 300.1 | 302.1 | 301.2 | 300.4 |
| 314.8 | 315.4 | 316.1 | 314.8 |
| 324.3 | 324.3 | 324.7 | 324.8 |
| 330.0 | 330.1 | 331.9 | 330.0 |
| 338.0 | 338.7 | 338.5 | 338.1 |
| 340.7 | 341.3 | 340.7 | 340.8 |
| 348.3 | 348.4 | 350.9 | 348.3 |
| 364.0 | 364.1 | 366.1 | 364.0 |
| 373.0 | 373.0 | 381.1 | 373.5 |
| 381.7 | 381.7 | 386.6 | 385.2 |
| 397.7 | 397.7 | 398.8 | 397.7 |
| 400.9 | 400.9 | 401.2 | 401.5 |
| 414.9 | 414.9 | 415.0 | 417.2 |
| 417.7 | 418.9 | 427.0 | 420.8 |
| 434.6 | 434.6 | 435.4 | 434.6 |
| 447.5 | 447.8 | 447.6 | 451.0 |
| 452.3 | 452.4 | 456.2 | 457.5 |
| 457.5 | 459.9 | 458.7 | 463.9 |
| 467.4 | 469.0 | 467.6 | 471.4 |
| 475.9 | 478.4 | 475.9 | 475.9 |
| 481.0 | 481.0 | 484.0 | 483.3 |
| 489.3 | 489.5 | 489.8 | 490.1 |
| 492.1 | 492.1 | 492.2 | 492.4 |
| 493.2 | 494.2 | 494.2 | 496.9 |
| 497.5 | 497.5 | 497.7 | 498.5 |
| 501.3 | 501.4 | 503.9 | 503.4 |
| 507.3 | 510.6 | 508.1 | 510.5 |
| 510.6 | 512.3 | 515.0 | 515.2 |
| 515.4 | 517.1 | 523.2 | 522.4 |
| 523.2 | 525.1 | 525.7 | 525.3 |
| 525.8 | 526.6 | 527.6 | 527.5 |
| 533.0 | 535.0 | 533.0 | 538.0 |
| 538.0 | 538.1 | 538.3 | 541.4 |
| 544.7 | 544.7 | 545.8 | 545.5 |
| 550.3 | 553.5 | 550.4 | 554.8 |
| 554.8 | 563.5 | 559.4 | 555.7 |
| 567.2 | 571.3 | 571.2 | 569.5 |
| 572.8 | 573.3 | 573.5 | 574.7 |
| 575.3 | 575.4 | 575.9 | 578.2 |
| 588.5 | 591.6 | 590.4 | 589.2 |
| 592.8 | 593.0 | 596.4 | 593.7 |
| 596.6 | 599.6 | 604.0 | 600.8 |
| 606.2 | 608.9 | 612.6 | 608.2 |
| 612.9 | 615.8 | 617.6 | 613.7 |
| 620.5 | 621.7 | 625.0 | 623.6 |
| 625.2 | 625.4 | 642.4 | 625.9 |
| 649.9 | 650.2 | 651.8 | 650.3 |
| 661.2 | 661.3 | 661.4 | 662.3 |
| 673.2 | 673.3 | 674.5 | 673.2 |
| 678.5 | 680.3 | 679.6 | 680.8 |
| 680.9 | 715.2 | 681.3 | 683.9 |
| 745.1 | 747.1 | 746.8 | 745.1 |
| 765.0 | 765.0 | 787.8 | 765.8 |
| 795.3 | 802.9 | 811.1 | 826.3 |
| 856.5 | 856.5 | 856.5 | 856.8 |
| 921.2 | 921.3 | 921.7 | 921.4 |
| 924.4 | 947.3 | 925.2 | 930.0 |
| 983.5 | 987.1 | 987.3 | 1013.4 |
| 1042.6 | 1042.6 | 1043.4 | 1042.9 |

The Lyddane–Sachs–Teller relation checks the bookkeeping: the product of the squared frequencies with the field, over that without it, has to equal ε(0)/ε∞ along q. Along x the product is 1.709, and 11.583/6.776 = 1.709. Along y the product is 2.066, and 11.594/5.613 = 2.066. Along z the product is 1.905, and 11.892/6.243 = 1.905.

Over all directions the highest polar vibration reaches 1044 cm⁻¹, against 1043 without the field.

### Error bars

The response was calculated again on the same structure on a mesh of 3×3×2, to see how much rests on the k-points. That run printed:

```
  ε∞ (high-frequency dielectric tensor):
        6.712555    -0.086346    -0.130143
       -0.086350     5.583690     0.358373
       -0.130128     0.358355     6.202079
  Born effective charges Z* (e; rows j = field, columns β = displacement):
    site 0:
        -1.61604    0.11564    0.35722
         0.11462   -1.29939   -0.54667
         0.35236   -0.70535   -2.75478
    site 1:
        -1.61970    0.08508    0.41817
         0.06948   -1.36931   -0.65208
         0.38998   -0.55539   -3.18998
    site 2:
        -1.77177    0.46220   -0.12517
         0.40420   -2.60986    0.27392
         0.02493    0.45729   -2.26507
    site 3:
        -1.98507    0.28117    0.06482
         0.09134   -2.65096   -0.05488
        -0.02725   -0.38688   -1.72888
    site 4:
        -2.35321   -0.30614   -0.00294
        -0.09191   -2.59319   -0.01629
         0.01341   -0.28081   -1.69916
    site 5:
        -1.38292   -0.21523   -0.03718
        -0.28864   -2.48091    0.22164
         0.05390   -0.06933   -2.52494
    site 6:
        -2.33826   -0.11425   -0.39114
        -0.17037   -1.66251   -0.86513
        -0.30894   -0.81648   -3.06724
    site 7:
        -2.39967   -0.15653   -0.46024
        -0.04888   -1.37255   -0.34074
        -0.30446   -0.42257   -3.04372
    site 8:
        -1.95056    0.26287   -0.08802
         0.26699   -2.41962   -0.23826
        -0.18746    0.05708   -1.68269
    site 9:
        -1.50807    0.23576    0.13998
         0.27973   -2.38548   -0.13108
        -0.05227    0.48620   -2.41236
    site 10:
        -1.79341   -0.05206   -0.41319
        -0.03969   -1.72669   -0.22002
        -0.06260   -0.02247   -3.23802
    site 11:
        -2.29892   -0.31609    0.20477
        -0.34292   -2.93859    0.06950
         0.27205   -0.12720   -1.46234
    site 12:
        -3.32987    0.39985    0.47815
         0.47513   -1.46546   -0.53486
         0.67333   -0.55652   -2.78731
    site 13:
        -3.40962   -0.05027    0.61796
         0.05712   -1.12830   -0.37890
         0.74962   -0.17178   -2.83485
    site 14:
        -1.76345   -0.06990    0.04837
         0.24188   -2.14949   -0.03677
         0.01114    0.05905   -1.60848
    site 15:
        -2.36128   -0.16992    0.03150
         0.31495   -1.46504   -0.28465
         0.02064    0.00154   -1.76626
    site 16:
        -1.81202    0.32866    0.26595
        -0.32163   -2.16810    0.03911
         0.17988   -0.09367   -1.39081
    site 17:
        -2.14013    0.06391    0.08654
        -0.14069   -2.00648    0.12538
         0.03042    0.03016   -1.42887
    site 18:
         3.54231   -0.30793   -0.09374
        -0.37186    4.72884   -0.46626
        -1.16261    0.11173    3.71352
    site 19:
         3.59729   -0.05057   -0.31793
        -0.25080    4.00734    0.05551
        -1.07341   -0.50198    4.12884
    site 20:
         3.50733    0.02820   -0.02167
        -0.06980    3.80345   -0.31758
         0.06381   -0.04361    2.84266
    site 21:
         3.48311    0.02312    0.01834
         0.10305    3.84510   -0.34282
        -0.04911   -0.03301    2.80124
    site 22:
         3.34676    0.11841   -0.05701
         0.45072    2.80503    0.65696
        -0.16593    0.52340    4.32847
    site 23:
         3.42517   -0.03999   -0.08559
        -0.47930    2.93810    0.65845
         0.23266    0.71100    4.05071
    site 24:
         2.07046    0.05853    0.07751
        -0.05838    2.02392    0.46682
         0.01855    0.42591    3.21271
    site 25:
         2.80893   -0.45388    0.10453
        -0.66742    1.50530    0.69028
         0.01642    0.37660    3.51010
    site 26:
         4.43708    0.12397   -0.21493
         0.47284    1.84570    1.06187
        -0.04444    0.72204    2.73555
    site 27:
         4.99380   -0.01702   -0.02062
         0.02896    2.12470    0.83918
        -0.05883    0.83811    2.46250
    site 28:
         1.44874   -0.10719   -0.31616
         0.02765    3.01511    0.25204
         0.19480   -0.13960    3.85338
    site 29:
         1.17299   -0.16040   -0.26833
        -0.05637    3.24933    0.01633
         0.19941    0.12655    3.24610
  Z* charge neutrality: 1.781e-4 e pre-enforcement
```

Its mean ε∞ is 6.1661, and its Born charges differ from the first run's by at most 0.008 e. Our DFT code warns that this run's mesh is coarse for a field.

The mean of ε∞ is 6.21 ± 0.05. Worked out again, it changes by 0.045 with the field's response from the other k-mesh.

The mean static permittivity is 11.69 ± 0.05. Worked out again, it changes by 0.005 with every frequency raised by 0.01%, as the tests moved the first frozen mode, with its noise added in quadrature; by 0.046 with the field's response from the other k-mesh. In quadrature those give 0.046.

By our DFT code's own warning the response is unsettled on its k-mesh, so the true error from the mesh may be several times these bars.

The error bars are numerical, and rounded up. They leave out the functional's own error, which is usually the larger, and all effects of temperature.


```
Our DFT code, HSE06 with spin, ε∞ and the Born charges: 30 atoms (P1 at rest), 3×3×2 k-points, 500 eV, 6.0 min on one NVIDIA H100 GPU
Our DFT code, HSE06 with spin, ε∞ and the Born charges on the finer mesh: 30 atoms (P1 at rest), 4×4×3 k-points, 500 eV, 14.0 min on one NVIDIA H100 GPU
```

### Limits

The static value is harmonic, at 0 K and fixed cell shape, and leaves out any conduction by ions or electrons.

## Infrared spectrum and reflectivity: polymorph S34 of CrGaPRu3O9

### The lines

A vibration absorbs infrared light if it moves charge. Its dipole p is the sum over the atoms of the Born charge times the mass-weighted eigenvector over the root of the mass. The modes are from r²SCAN+rVV10 with a Hubbard U of 3.72 eV on Cr and 3.69 eV on Ru and the Born charges from HSE06, both in our DFT code. A line's strength, averaged over directions, is 974.88 |p|² in km/mol of cells, with p in e/√amu. For the strongest, at 795 cm⁻¹ (A), that is 974.88 × 2.24334 = 2187.0 km/mol, or 1093.5 for each of the cell's 2 formula units.

The log of the vibrations tells of how the relaxation changed the structure, the spins and the U.

| cm⁻¹ | µm | Symmetry | Strength (km/mol per formula unit) | Share of all (%) | Share along x, y, z (%) | Kinetic energy and motion |
| --- | --- | --- | --- | --- | --- | --- |
| 120.3 | 83.1 | A | 36.2 | 0.3 | 40 49 11 | Ga 64%, Ru 20% |
| 126.9 | 78.8 | A | 12.9 | 0.1 | 66 32 2 | Ru 50%, Ga 24%, O 16% |
| 134.8 | 74.2 | A | 29.4 | 0.2 | 2 7 91 | Ru 54%, O 17% |
| 145.2 | 68.9 | A | 11.4 | 0.1 | 24 43 33 | Ga 59%, Ru 25% |
| 147.5 | 67.8 | A | 12.6 | 0.1 | 23 76 2 | Ru 46%, Ga 31% |
| 155.9 | 64.1 | A | 2.25 | 0.0 | 0 86 13 | Ru 69% |
| 165.4 | 60.5 | A | 3.89 | 0.0 | 90 4 6 | Ru 59%, Ga 24% |
| 172.5 | 58.0 | A | 1.22 | 0.0 | 11 89 0 | Ru 45%, Ga 35% |
| 178.9 | 55.9 | A | 20.4 | 0.2 | 98 1 1 | Ru 67% |
| 186.9 | 53.5 | A | 4.35 | 0.0 | 24 32 44 | Ru 67%, O 16% |
| 196.0 | 51.0 | A | 29.7 | 0.3 | 4 37 59 | Ru 51%, Ga 31% |
| 199.7 | 50.1 | A | 23.1 | 0.2 | 3 48 50 | Ru 51%, Ga 27% |
| 200.7 | 49.8 | A | 14.9 | 0.1 | 30 0 70 | Ru 45%, Cr 22%, O 21% |
| 208.0 | 48.1 | A | 37.6 | 0.3 | 93 6 1 | Ru 59%, O 23% |
| 215.8 | 46.3 | A | 3.00 | 0.0 | 24 7 69 | Ru 69% |
| 220.7 | 45.3 | A | 9.01 | 0.1 | 54 0 46 | Ru 52%, O 28% |
| 224.4 | 44.6 | A | 11.4 | 0.1 | 16 3 81 | Ru 33%, O 30%, Cr 21% |
| 231.5 | 43.2 | A | 16.2 | 0.1 | 4 93 3 | Ru 40%, O 36% |
| 234.8 | 42.6 | A | 6.31 | 0.1 | 10 0 90 | Ru 56%, O 27% |
| 240.1 | 41.6 | A | 14.5 | 0.1 | 0 99 0 | Ru 46%, O 38% |
| 248.7 | 40.2 | A | 9.35 | 0.1 | 26 17 57 | Ru 65%, O 21% |
| 254.8 | 39.2 | A | 14.0 | 0.1 | 78 4 18 | O 33%, Ru 26%, Cr 19% |
| 258.0 | 38.8 | A | 5.89 | 0.0 | 27 1 72 | Ru 37%, O 35% |
| 265.9 | 37.6 | A | 14.5 | 0.1 | 25 68 7 | Ru 40%, O 37% |
| 273.6 | 36.6 | A | 37.8 | 0.3 | 100 0 0 | O 51%, Ru 19% |
| 278.8 | 35.9 | A | 14.7 | 0.1 | 67 7 25 | O 52%, Ru 28% |
| 288.6 | 34.6 | A | 8.58 | 0.1 | 58 36 6 | Ru 48%, O 35% |
| 297.0 | 33.7 | A | 44.2 | 0.4 | 51 39 11 | O 49%, Ga 23% |
| 300.1 | 33.3 | A | 66.3 | 0.6 | 43 44 12 | O 50%, P 24%, Ru 22% |
| 314.8 | 31.8 | A | 54.5 | 0.5 | 21 78 2 | Ru 41%, Cr 31%, O 21% |
| 324.3 | 30.8 | A | 30.7 | 0.3 | 1 52 47 | O 45%, Ga 33% |
| 330.0 | 30.3 | A | 67.1 | 0.6 | 1 98 1 | O 35%, Cr 25%, Ru 25% |
| 338.0 | 29.6 | A | 40.2 | 0.3 | 46 44 10 | O 61%, Ru 23% |
| 340.7 | 29.4 | A | 13.5 | 0.1 | 72 0 28 | O 45%, Ru 24%, Cr 16% |
| 348.3 | 28.7 | A | 103 | 0.9 | 2 98 0 | O 40%, Cr 24%, Ru 16% |
| 364.0 | 27.5 | A | 123 | 1.0 | 2 98 0 | O 53%, P 26% |
| 373.0 | 26.8 | A | 309 | 2.6 | 0 91 9 | O 62%, P 18% |
| 381.7 | 26.2 | A | 157 | 1.3 | 0 6 94 | O 73% |
| 397.7 | 25.1 | A | 24.8 | 0.2 | 0 93 6 | O 81% |
| 400.9 | 24.9 | A | 33.5 | 0.3 | 3 13 84 | O 82% |
| 414.9 | 24.1 | A | 244 | 2.1 | 0 6 94 | O 64%, Cr 18% |
| 417.7 | 23.9 | A | 285 | 2.4 | 15 74 11 | O 82% |
| 434.6 | 23.0 | A | 13.6 | 0.1 | 7 92 1 | O 90% |
| 447.5 | 22.3 | A | 577 | 4.9 | 3 1 97 | O 73%, Cr 15% |
| 452.3 | 22.1 | A | 311 | 2.6 | 2 39 58 | O 82% |
| 457.5 | 21.9 | A | 132 | 1.1 | 91 7 2 | O 91% |
| 467.4 | 21.4 | A | 124 | 1.1 | 53 4 43 | O 72% |
| 475.9 | 21.0 | A | 89.6 | 0.8 | 98 1 1 | O 90%; stretches Ga–O |
| 481.0 | 20.8 | A | 216 | 1.8 | 0 59 41 | O 89% |
| 489.3 | 20.4 | A | 102 | 0.9 | 13 23 65 | O 80% |
| 492.1 | 20.3 | A | 56.5 | 0.5 | 0 6 93 | O 86% |
| 493.2 | 20.3 | A | 210 | 1.8 | 21 20 59 | O 89% |
| 497.5 | 20.1 | A | 21.6 | 0.2 | 1 41 58 | O 89% |
| 501.3 | 19.9 | A | 228 | 1.9 | 1 67 32 | O 82% |
| 507.3 | 19.7 | A | 543 | 4.6 | 50 12 38 | O 86% |
| 510.6 | 19.6 | A | 243 | 2.1 | 0 96 4 | O 90% |
| 515.4 | 19.4 | A | 68.3 | 0.6 | 60 31 9 | O 83% |
| 523.2 | 19.1 | A | 88.2 | 0.7 | 91 0 9 | O 91% |
| 525.8 | 19.0 | A | 12.0 | 0.1 | 71 3 25 | O 69%, Cr 16% |
| 533.0 | 18.8 | A | 136 | 1.1 | 50 0 49 | O 87% |
| 538.0 | 18.6 | A | 5.46 | 0.0 | 9 87 4 | O 88% |
| 544.7 | 18.4 | A | 39.2 | 0.3 | 1 83 16 | O 92% |
| 550.3 | 18.2 | A | 373 | 3.1 | 87 1 12 | O 90% |
| 554.8 | 18.0 | A | 252 | 2.1 | 41 59 0 | O 90% |
| 567.2 | 17.6 | A | 201 | 1.7 | 22 57 22 | O 90% |
| 572.8 | 17.5 | A | 47.0 | 0.4 | 6 18 76 | O 93% |
| 575.3 | 17.4 | A | 18.6 | 0.2 | 5 51 44 | O 97% |
| 588.5 | 17.0 | A | 326 | 2.8 | 32 63 5 | O 90% |
| 592.8 | 16.9 | A | 270 | 2.3 | 1 91 8 | O 90% |
| 596.6 | 16.8 | A | 129 | 1.1 | 48 12 40 | O 88% |
| 606.2 | 16.5 | A | 149 | 1.3 | 42 44 14 | O 91% |
| 612.9 | 16.3 | A | 57.4 | 0.5 | 72 10 18 | O 89%; stretches Cr–O |
| 620.5 | 16.1 | A | 104 | 0.9 | 15 47 38 | O 90% |
| 625.2 | 16.0 | A | 9.04 | 0.1 | 31 33 36 | O 96% |
| 649.9 | 15.4 | A | 24.2 | 0.2 | 43 29 28 | O 96%; stretches Ga–O |
| 661.2 | 15.1 | A | 28.4 | 0.2 | 10 4 86 | O 96% |
| 673.2 | 14.9 | A | 29.6 | 0.3 | 48 52 0 | O 72%, P 22%; bends PO₃ groups |
| 678.5 | 14.7 | A | 758 | 6.4 | 84 1 14 | O 74%, P 19%; bends PO₃ groups |
| 680.9 | 14.7 | A | 208 | 1.8 | 98 1 1 | O 83%, Cr 17%; stretches Cr–O |
| 745.1 | 13.4 | A | 106 | 0.9 | 30 70 0 | O 78%, P 20%; stretches P–O out of phase |
| 765.0 | 13.1 | A | 561 | 4.7 | 0 93 7 | O 79%, P 20%; stretches P–O |
| 795.3 | 12.6 | A | 1093 | 9.2 | 16 7 78 | O 89%; stretches Cr–O |
| 856.5 | 11.7 | A | 6.19 | 0.1 | 1 8 91 | O 89%; stretches Cr–O |
| 921.2 | 10.9 | A | 30.2 | 0.3 | 8 36 56 | O 78%, P 21%; stretches P–O |
| 924.4 | 10.8 | A | 893 | 7.6 | 77 2 21 | O 71%, P 28%; stretches P–O |
| 983.5 | 10.2 | A | 912 | 7.7 | 8 10 83 | O 73%, P 27%; stretches P–O |
| 1042.6 | 9.6 | A | 26.1 | 0.2 | 0 83 17 | O 73%, P 27%; stretches P–O |

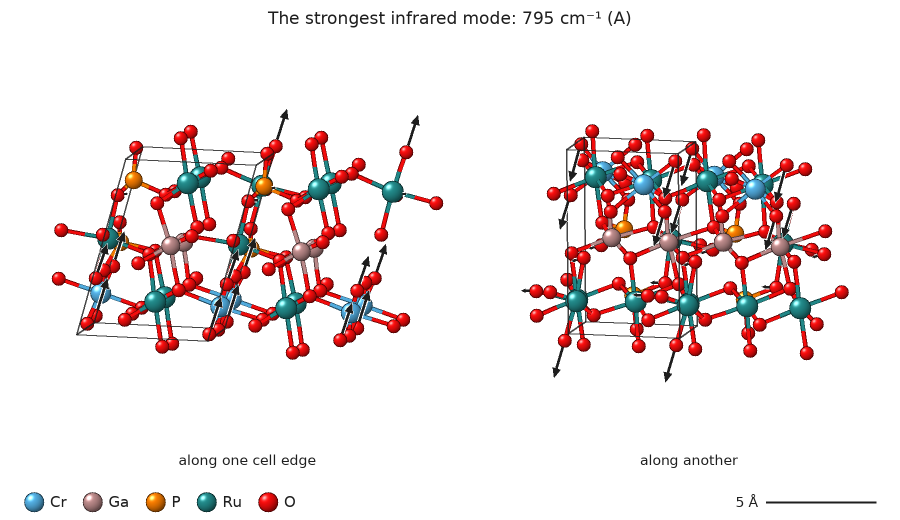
The strongest infrared mode of polymorph S34 of CrGaPRu3O9, at 795 cm⁻¹ (A). Its kinetic energy and motion: O 89%; stretches Cr–O. The arrows give the atoms' displacements, much enlarged and seen along two edges of the cell. Those under 15% of the largest are left out.

### The spectrum

A line's oscillator tensor is S(αβ) = 4π(e²/4πε₀) p(α) p(β)/V, with e²/4πε₀ = 14.400 eV Å and V = 311.66 Å³, times 521.47² to put it in cm⁻². With ε∞, from the permittivity's run, in the last row:

| cm⁻¹ | S xx | yy | zz | yz | xz | xy |
| --- | --- | --- | --- | --- | --- | --- |
| 120.3 | 4645 | 5775 | 1305 | -2745 | -2462 | 5179 |
| 126.9 | 2732 | 1334 | 104 | -372 | 533 | -1909 |
| 134.8 | 207 | 661 | 8641 | 2390 | 1338 | 370 |
| 145.2 | 899 | 1588 | 1219 | -1392 | -1047 | 1195 |
| 147.5 | 920 | 3096 | 68 | -459 | 250 | -1687 |
| 155.9 | 1 | 631 | 98 | 249 | 10 | 26 |
| 165.4 | 1128 | 54 | 78 | -65 | 296 | -247 |
| 172.5 | 44 | 351 | 1 | -18 | 6 | -125 |
| 178.9 | 6485 | 50 | 64 | -57 | 645 | -569 |
| 186.9 | 344 | 444 | 621 | -525 | -462 | 391 |
| 196.0 | 410 | 3544 | 5652 | -4475 | -1522 | 1205 |
| 199.7 | 198 | 3570 | 3702 | -3635 | -856 | 841 |
| 200.7 | 1455 | 1 | 3379 | -57 | 2217 | -37 |
| 208.0 | 11377 | 723 | 72 | -228 | -904 | 2869 |
| 215.8 | 233 | 71 | 667 | -218 | 394 | -129 |
| 220.7 | 1589 | 0 | 1330 | 14 | 1454 | 15 |
| 224.4 | 594 | 110 | 2985 | -572 | 1332 | -255 |
| 231.5 | 213 | 4870 | 169 | -906 | 190 | -1020 |
| 234.8 | 210 | 0 | 1835 | 2 | 621 | 1 |
| 240.1 | 11 | 4659 | 17 | -285 | -14 | 221 |
| 248.7 | 793 | 514 | 1722 | 941 | 1169 | 639 |
| 254.8 | 3525 | 177 | 828 | -383 | 1708 | -790 |
| 258.0 | 524 | 16 | 1368 | -148 | 847 | -91 |
| 265.9 | 1172 | 3204 | 313 | 1002 | 606 | 1938 |
| 273.6 | 12192 | 0 | 53 | 1 | 803 | 15 |
| 278.8 | 3213 | 348 | 1200 | -646 | -1963 | 1058 |
| 288.6 | 1616 | 994 | 169 | 410 | 523 | 1267 |
| 297.0 | 7261 | 5563 | 1508 | -2897 | 3309 | -6355 |
| 300.1 | 9286 | 9524 | 2681 | 5053 | 4990 | 9404 |
| 314.8 | 3634 | 13732 | 277 | -1950 | -1003 | 7064 |
| 324.3 | 118 | 5139 | 4697 | -4913 | 746 | -780 |
| 330.0 | 287 | 21344 | 114 | -1559 | -181 | 2476 |
| 338.0 | 6020 | 5739 | 1251 | -2679 | 2744 | -5878 |
| 340.7 | 3153 | 4 | 1219 | 66 | -1961 | -106 |
| 348.3 | 692 | 32456 | 78 | -1592 | 232 | -4739 |
| 364.0 | 649 | 39229 | 81 | -1787 | 230 | -5045 |
| 373.0 | 224 | 91243 | 8659 | -28108 | -1392 | 4520 |
| 381.7 | 128 | 2989 | 47593 | -11927 | -2473 | 620 |
| 397.7 | 21 | 7505 | 521 | 1978 | -106 | -400 |
| 400.9 | 291 | 1439 | 9108 | -3620 | -1628 | 647 |
| 414.9 | 14 | 4728 | 74396 | 18754 | 1012 | 255 |
| 417.7 | 14038 | 68180 | 10147 | -26302 | 11935 | -30938 |
| 434.6 | 290 | 4071 | 50 | -450 | 120 | -1087 |
| 447.5 | 4866 | 942 | 181085 | 13058 | -29684 | -2140 |
| 452.3 | 2203 | 39565 | 58808 | 48236 | 11382 | 9336 |
| 457.5 | 38618 | 2976 | 1040 | -1759 | 6337 | -10720 |
| 467.4 | 21473 | 1630 | 17168 | 5289 | -19200 | -5915 |
| 475.9 | 28597 | 284 | 155 | -210 | -2103 | 2850 |
| 481.0 | 108 | 41277 | 28623 | -34372 | 1762 | -2116 |
| 489.3 | 4146 | 7489 | 21424 | 12667 | -9424 | -5572 |
| 492.1 | 5 | 1187 | 17113 | 4508 | -280 | -74 |
| 493.2 | 14622 | 13304 | 40159 | 23114 | 24232 | 13947 |
| 497.5 | 72 | 2834 | 4078 | 3400 | 543 | 452 |
| 501.3 | 448 | 49561 | 23856 | 34385 | 3268 | 4710 |
| 507.3 | 87716 | 20696 | 67623 | 37411 | -77017 | -42608 |
| 510.6 | 28 | 75126 | 3400 | 15983 | -311 | -1461 |
| 515.4 | 13320 | 6825 | 1962 | -3659 | -5112 | 9534 |
| 523.2 | 26060 | 1 | 2505 | -47 | 8079 | -152 |
| 525.8 | 2768 | 131 | 979 | 358 | 1646 | 602 |
| 533.0 | 22209 | 11 | 21777 | -481 | 21992 | -486 |
| 538.0 | 155 | 1537 | 76 | -341 | -108 | 488 |
| 544.7 | 164 | 10503 | 2032 | -4620 | 577 | -1313 |
| 550.3 | 105281 | 744 | 14671 | 3304 | 39301 | 8852 |
| 554.8 | 33800 | 47733 | 0 | 35 | 29 | 40167 |
| 567.2 | 14086 | 36936 | 14180 | -22886 | -14133 | 22810 |
| 572.8 | 935 | 2763 | 11521 | -5642 | -3282 | 1607 |
| 575.3 | 316 | 3051 | 2649 | -2843 | -914 | 981 |
| 588.5 | 34017 | 66738 | 4905 | -18093 | 12917 | -47647 |
| 592.8 | 705 | 79644 | 7019 | -23643 | -2224 | 7492 |
| 596.6 | 20189 | 4970 | 16625 | -9090 | -18320 | 10017 |
| 606.2 | 19985 | 21292 | 6875 | 12099 | -11722 | -20628 |
| 612.9 | 13401 | 1893 | 3294 | 2497 | -6644 | -5036 |
| 620.5 | 5152 | 15907 | 12788 | 14262 | -8117 | -9052 |
| 625.2 | 906 | 980 | 1042 | -1010 | -971 | 942 |
| 649.9 | 3386 | 2295 | 2165 | 2229 | 2708 | 2788 |
| 661.2 | 876 | 375 | 7941 | -1726 | 2638 | -573 |
| 673.2 | 4558 | 5026 | 1 | 63 | 60 | 4787 |
| 678.5 | 206644 | 3649 | 35104 | 11318 | 85170 | 27460 |
| 680.9 | 66260 | 726 | 535 | 623 | 5954 | 6935 |
| 745.1 | 10215 | 23965 | 122 | 1709 | -1116 | -15646 |
| 765.0 | 202 | 169013 | 12449 | -45869 | 1588 | -5850 |
| 795.3 | 56335 | 23269 | 274585 | 79934 | -124374 | -36206 |
| 856.5 | 12 | 166 | 1828 | -551 | -146 | 44 |
| 921.2 | 813 | 3486 | 5486 | -4373 | -2112 | 1683 |
| 924.4 | 224088 | 4993 | 60284 | 17349 | -116228 | -33449 |
| 983.5 | 23217 | 28078 | 244148 | 82796 | 75288 | 25532 |
| 1042.6 | 0 | 7024 | 1442 | 3183 | 5 | 12 |
| ε∞ | 6.776 | 5.613 | 6.243 | 0.367 | -0.119 | -0.080 |

Each line is a damped oscillator, which adds S/(ω₀² − ω² − iγω) to ε∞. A harmonic calculation gives no γ, so for drawing and tabulating the curves it is set to 3 cm⁻¹ plus 2% of ω₀, which is a setting and not a result. The peaks' heights rest on that, and their areas don't. With the complex index N = √ε, the reflectivity at normal incidence is |(N − 1)/(N + 1)|² and the absorption coefficient is 4πω Im N, with ω in cm⁻¹. Where a line is strong enough for its longitudinal frequency to lie well above it compared with the damping, the real part of the permittivity along its polarisation is negative over much of the range between the two, so light of that polarisation is strongly reflected there (a reststrahlen band), with a peak reflectivity that depends on the assumed damping. The permittivity has off-diagonal entries, which mix the polarisations, so these curves from its diagonal are approximate.

| cm⁻¹ | ε xx (real, imaginary) | ε yy (real, imaginary) | ε zz (real, imaginary) | Reflectivity along x, y, z (%) | Mean absorption (cm⁻¹) |
| --- | --- | --- | --- | --- | --- |
| 15 | 11.60, 0.01 | 11.61, 0.01 | 11.91, 0.01 | 29.8 29.8 30.3 | 0.234 |
| 30 | 11.65, 0.02 | 11.67, 0.02 | 11.96, 0.02 | 29.9 29.9 30.4 | 0.975 |
| 45 | 11.74, 0.03 | 11.78, 0.03 | 12.04, 0.03 | 30.0 30.1 30.5 | 2.37 |
| 60 | 11.89, 0.04 | 11.94, 0.05 | 12.18, 0.04 | 30.3 30.4 30.7 | 4.78 |
| 75 | 12.12, 0.07 | 12.21, 0.08 | 12.38, 0.06 | 30.7 30.8 31.1 | 9.16 |
| 90 | 12.54, 0.12 | 12.68, 0.14 | 12.72, 0.10 | 31.3 31.5 31.6 | 18.9 |
| 105 | 13.51, 0.34 | 13.77, 0.38 | 13.40, 0.22 | 32.8 33.1 32.6 | 56.2 |
| 120 | 14.14, 7.73 | 13.98, 9.23 | 14.52, 2.49 | 37.5 38.7 34.6 | 1255 |
| 135 | 10.17, 1.14 | 11.05, 1.77 | 11.34, 11.46 | 27.5 29.3 39.6 | 1125 |
| 150 | 10.53, 1.22 | 8.71, 2.94 | 9.67, 0.97 | 28.2 26.0 26.5 | 524 |
| 165 | 12.50, 1.60 | 10.89, 0.52 | 11.60, 0.41 | 31.5 28.6 29.8 | 252 |
| 180 | 10.26, 5.34 | 12.15, 0.56 | 13.15, 0.64 | 31.1 30.7 32.3 | 736 |
| 195 | 12.56, 1.57 | 13.68, 3.62 | 15.15, 5.72 | 31.6 34.0 36.9 | 1167 |
| 210 | 7.46, 6.26 | 10.96, 1.09 | 10.11, 1.33 | 29.4 28.9 27.5 | 1268 |
| 225 | 9.22, 1.39 | 13.36, 1.24 | 10.45, 2.61 | 25.8 32.7 28.8 | 752 |
| 240 | 11.08, 0.67 | 11.61, 3.31 | 10.87, 0.94 | 29.0 31.0 28.7 | 727 |
| 255 | 11.89, 2.59 | 12.49, 0.91 | 11.46, 1.37 | 31.0 31.3 29.8 | 753 |
| 270 | 13.62, 4.12 | 13.02, 1.34 | 11.92, 0.57 | 34.2 32.2 30.4 | 928 |
| 285 | 10.11, 2.29 | 15.66, 1.45 | 12.64, 0.65 | 28.0 35.7 31.5 | 754 |
| 300 | 8.47, 5.88 | 15.12, 6.16 | 12.90, 1.77 | 29.7 37.2 32.1 | 2491 |
| 315 | 8.82, 2.04 | 16.06, 6.84 | 13.98, 0.91 | 25.4 38.5 33.5 | 1713 |
| 330 | 10.43, 1.21 | 15.30, 9.84 | 13.99, 1.32 | 28.0 40.2 33.5 | 2165 |
| 345 | 8.93, 1.57 | 18.13, 9.79 | 15.30, 1.15 | 25.3 42.1 35.2 | 2198 |
| 360 | 10.27, 0.56 | 19.51, 12.00 | 18.25, 1.63 | 27.5 44.4 38.6 | 2384 |
| 375 | 11.10, 0.46 | -1.97, 23.48 | 21.61, 7.44 | 29.0 57.8 43.3 | 6960 |
| 390 | 12.12, 0.49 | 3.84, 4.40 | 13.89, 5.56 | 30.7 21.7 35.5 | 2943 |
| 405 | 13.51, 0.97 | 9.67, 4.81 | 20.84, 7.38 | 32.8 29.7 42.7 | 2849 |
| 420 | 12.59, 3.18 | 1.87, 14.15 | 9.71, 13.14 | 32.3 45.8 41.2 | 8365 |
| 435 | 14.70, 1.62 | 5.74, 3.93 | 22.93, 9.62 | 34.6 22.5 45.1 | 3600 |
| 450 | 17.83, 5.16 | 9.75, 8.31 | 1.82, 39.89 | 39.3 34.6 63.5 | 11701 |
| 465 | 13.38, 8.19 | 7.96, 4.07 | -0.65, 10.29 | 37.3 26.2 44.0 | 8014 |
| 480 | 10.73, 6.52 | 11.63, 9.82 | 7.12, 11.06 | 33.0 37.8 37.9 | 8107 |
| 495 | 14.70, 7.26 | 11.22, 11.35 | 1.84, 16.84 | 37.6 39.4 49.1 | 10798 |
| 510 | 8.20, 14.92 | 0.98, 18.54 | -6.29, 13.52 | 43.5 51.6 58.6 | 17779 |
| 525 | 7.78, 9.11 | -0.55, 4.58 | -1.62, 4.71 | 34.7 32.6 39.5 | 10716 |
| 540 | 11.10, 8.47 | 5.62, 4.29 | -0.26, 3.74 | 35.8 23.1 28.5 | 7834 |
| 555 | 0.09, 15.49 | 5.61, 9.33 | 1.22, 3.20 | 49.4 34.8 18.4 | 12669 |
| 570 | 1.84, 5.38 | 3.85, 8.21 | 2.32, 4.13 | 26.6 32.9 20.9 | 9795 |
| 585 | 6.18, 5.84 | 7.82, 12.69 | 3.08, 2.82 | 27.4 40.5 15.2 | 9062 |
| 600 | 3.94, 5.75 | -5.54, 9.69 | 2.20, 3.44 | 26.1 56.8 17.8 | 12789 |
| 615 | 3.48, 4.10 | -3.21, 4.31 | 2.86, 2.42 | 20.5 50.8 13.3 | 9563 |
| 630 | 5.55, 1.99 | -1.86, 1.98 | 2.90, 1.35 | 18.1 48.0 9.2 | 6110 |
| 645 | 8.67, 2.22 | 0.33, 1.09 | 4.45, 1.01 | 25.3 11.0 13.4 | 3371 |
| 660 | 12.63, 4.59 | 1.62, 0.90 | 5.35, 1.71 | 33.3 3.9 17.1 | 3707 |
| 675 | 13.43, 20.32 | 2.38, 1.27 | 5.59, 3.23 | 48.9 7.4 20.6 | 9595 |
| 690 | -6.97, 9.24 | 2.90, 0.72 | 3.73, 1.47 | 61.1 7.5 12.0 | 10488 |
| 705 | -1.82, 2.53 | 3.99, 0.64 | 5.02, 0.67 | 43.8 11.4 14.9 | 5558 |
| 720 | 1.00, 1.26 | 5.21, 0.90 | 6.05, 0.59 | 6.7 15.7 17.9 | 2618 |
| 735 | 2.75, 1.10 | 6.95, 2.02 | 7.10, 0.71 | 7.9 21.5 20.8 | 2575 |
| 750 | 3.20, 1.20 | 7.66, 4.85 | 8.44, 1.17 | 9.7 27.0 24.1 | 4307 |
| 765 | 4.27, 0.83 | 2.69, 12.62 | 9.87, 2.66 | 12.6 42.7 27.8 | 9223 |
| 780 | 5.55, 1.38 | -1.90, 3.89 | 12.72, 5.45 | 17.2 41.5 34.1 | 9164 |
| 795 | 4.50, 4.03 | -0.25, 2.71 | 5.39, 18.46 | 21.0 25.2 48.5 | 15746 |
| 810 | 3.17, 1.35 | 0.25, 1.04 | -3.05, 5.49 | 10.0 12.0 48.2 | 10755 |
| 825 | 4.23, 0.61 | 1.27, 0.51 | 0.26, 1.85 | 12.2 1.5 16.3 | 4374 |
| 840 | 5.00, 0.46 | 1.92, 0.33 | 2.14, 0.99 | 14.7 2.9 5.6 | 1937 |
| 855 | 5.67, 0.46 | 2.39, 0.25 | 3.28, 0.76 | 16.8 4.7 9.0 | 1384 |
| 870 | 6.41, 0.58 | 2.75, 0.20 | 4.12, 0.60 | 18.9 6.2 11.8 | 1175 |
| 885 | 7.37, 0.91 | 3.07, 0.18 | 4.98, 0.63 | 21.5 7.5 14.7 | 1337 |
| 900 | 8.89, 1.97 | 3.36, 0.21 | 5.94, 0.94 | 25.5 8.7 17.8 | 2177 |
| 915 | 10.48, 6.59 | 3.62, 0.40 | 6.91, 2.39 | 32.9 9.8 21.8 | 5856 |
| 930 | 0.37, 8.94 | 3.45, 0.44 | 4.58, 3.12 | 39.5 9.2 18.5 | 11229 |
| 945 | 0.62, 2.54 | 3.70, 0.26 | 5.57, 1.67 | 17.4 10.0 17.6 | 5597 |
| 960 | 2.36, 1.19 | 4.03, 0.34 | 7.49, 2.43 | 7.0 11.3 23.1 | 3610 |
| 975 | 3.38, 1.20 | 4.29, 0.89 | 8.84, 7.24 | 10.3 12.7 32.2 | 6827 |
| 990 | 3.00, 1.12 | 3.27, 1.02 | -0.88, 8.38 | 8.8 9.5 41.6 | 11416 |
| 1005 | 3.43, 0.46 | 3.42, 0.35 | -0.45, 2.50 | 9.1 9.0 26.8 | 6070 |
| 1020 | 3.86, 0.27 | 3.70, 0.22 | 1.13, 1.07 | 10.6 10.0 4.9 | 2496 |
| 1035 | 4.17, 0.19 | 3.89, 0.30 | 2.07, 0.62 | 11.7 10.8 4.2 | 1455 |
| 1050 | 4.40, 0.14 | 3.76, 0.27 | 2.62, 0.42 | 12.6 10.3 5.9 | 1020 |
| 1065 | 4.59, 0.11 | 3.87, 0.12 | 3.05, 0.28 | 13.2 10.7 7.5 | 604 |
| 1080 | 4.74, 0.09 | 4.00, 0.07 | 3.37, 0.20 | 13.7 11.1 8.7 | 430 |
| 1095 | 4.87, 0.08 | 4.09, 0.05 | 3.62, 0.16 | 14.2 11.5 9.7 | 334 |
| 1110 | 4.99, 0.07 | 4.17, 0.04 | 3.83, 0.13 | 14.5 11.7 10.5 | 273 |
| 1125 | 5.09, 0.06 | 4.24, 0.04 | 4.00, 0.11 | 14.9 12.0 11.1 | 230 |
| 1140 | 5.18, 0.05 | 4.30, 0.03 | 4.14, 0.09 | 15.2 12.2 11.6 | 199 |
| 1155 | 5.25, 0.05 | 4.36, 0.03 | 4.27, 0.08 | 15.4 12.4 12.1 | 175 |
| 1170 | 5.33, 0.04 | 4.41, 0.03 | 4.38, 0.07 | 15.6 12.6 12.5 | 155 |
| 1185 | 5.39, 0.04 | 4.46, 0.02 | 4.47, 0.06 | 15.8 12.8 12.8 | 140 |
| 1200 | 5.45, 0.03 | 4.50, 0.02 | 4.56, 0.05 | 16.0 12.9 13.1 | 127 |
| 1215 | 5.51, 0.03 | 4.54, 0.02 | 4.64, 0.05 | 16.2 13.0 13.4 | 116 |

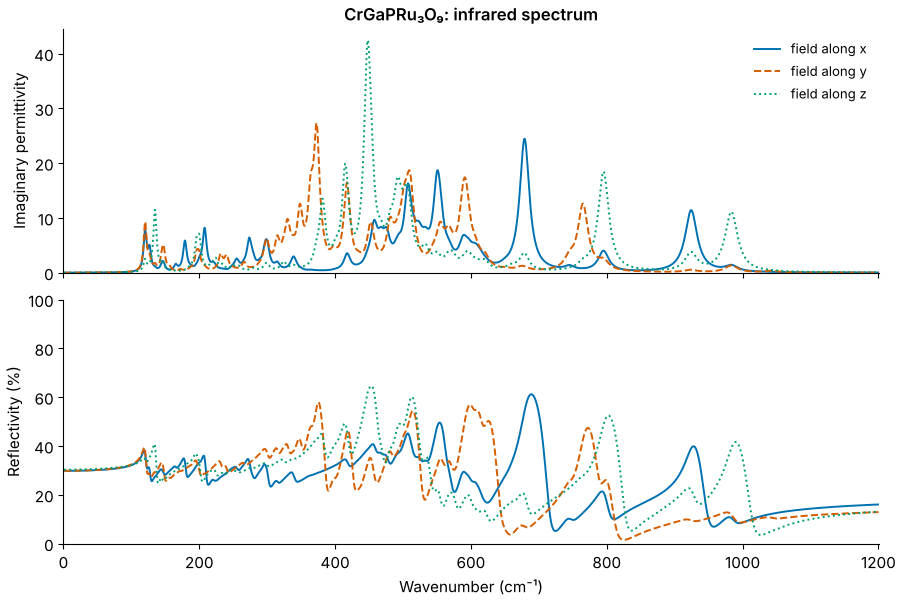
The imaginary permittivity (top) and the reflectivity at normal incidence (bottom) of polymorph S34 of CrGaPRu3O9, for light polarised along each Cartesian axis. Each line has an assumed width of 3 cm⁻¹ plus 2% of its frequency.

Without damping, the widest bands of negative permittivity are 681–715 cm⁻¹ along x; 765–788 cm⁻¹ along y; 796–826 cm⁻¹ along z.

### Error bars

The whole strength is 11829 ± 3 km/mol per formula unit. Worked out again, it changes by 2.4 with the field's response from the other k-mesh.

The error bars are numerical, and rounded up. They leave out the functional's own error, which is usually the larger, and all effects of temperature.

### Limits

Widths are assumed. Overtones, combinations, free carriers and the shifts that a powder's grains cause are left out.

## Phonon polaritons: polymorph S34 of CrGaPRu3O9

The modes are from r²SCAN+rVV10 with a Hubbard U of 3.72 eV on Cr and 3.69 eV on Ru, and the response to a field from HSE06, in our DFT code. The log of the vibrations tells of how the relaxation changed the structure, the spins and the U.

Light and a polar vibration of the same frequency mix into a phonon polariton. Its wave vector is k = 2πν√ε(ν), where ε(ν) is ε∞ plus each mode's S/(ν₀² − ν²). The strengths S follow from the Born charges and the modes, and are printed in the log of the infrared spectrum.

With ε∞ of 6.776, 5.613 and 6.243 along x, y and z, and without damping, these give the following. A dash marks a negative permittivity, at which no wave travels. Only the diagonal is used, which is approximate in a crystal of this low symmetry.

| cm⁻¹ | ε xx | ε yy | ε zz | k/2π along x, y, z's fields (cm⁻¹) |
| --- | --- | --- | --- | --- |
| 15.4 | 11.60 | 11.61 | 11.91 | 52 52 53 |
| 30.4 | 11.65 | 11.67 | 11.96 | 104 104 105 |
| 45.4 | 11.74 | 11.78 | 12.04 | 156 156 158 |
| 60.4 | 11.89 | 11.95 | 12.18 | 208 209 211 |
| 75.4 | 12.13 | 12.22 | 12.39 | 263 264 265 |
| 90.4 | 12.56 | 12.70 | 12.74 | 320 322 323 |
| 105.4 | 13.61 | 13.87 | 13.45 | 389 393 386 |
| 120.4 | -161.32 | -204.38 | -34.71 | – – – |
| 135.4 | 8.88 | 7.10 | -41.47 | 404 361 – |
| 150.4 | 9.89 | 6.72 | 9.46 | 473 390 463 |
| 165.4 | -141.39 | 3.52 | 0.99 | – 310 165 |
| 180.4 | -0.26 | 12.18 | 13.23 | – 630 656 |
| 195.4 | 14.60 | 28.12 | 38.18 | 747 1036 1207 |
| 210.4 | -0.36 | 10.44 | 10.09 | – 680 668 |
| 225.4 | 7.70 | 13.71 | 4.02 | 626 835 452 |
| 240.4 | 11.09 | -22.38 | 10.64 | 800 – 784 |
| 255.4 | -0.16 | 11.94 | 9.14 | – 882 772 |
| 270.4 | 18.07 | 12.50 | 11.94 | 1149 956 934 |
| 285.4 | 10.54 | 16.29 | 12.70 | 926 1152 1017 |
| 300.4 | -38.73 | -32.43 | -0.50 | – – – |
| 315.4 | -0.60 | -18.86 | 13.49 | – – 1158 |
| 330.4 | 9.74 | -67.41 | 13.28 | 1031 – 1204 |
| 345.4 | 8.34 | 30.10 | 15.17 | 997 1895 1345 |
| 360.4 | 10.43 | 30.44 | 18.70 | 1164 1988 1559 |
| 375.4 | 11.03 | -44.82 | 21.96 | 1247 – 1759 |
| 390.4 | 12.19 | 3.93 | 12.66 | 1363 774 1389 |
| 405.4 | 13.77 | 10.45 | 22.18 | 1504 1311 1909 |
| 420.4 | 7.50 | -23.75 | -1.84 | 1151 – – |
| 435.4 | 14.59 | 0.14 | 26.66 | 1663 166 2248 |
| 450.4 | 20.26 | 30.05 | -25.35 | 2027 2469 – |
| 465.4 | 22.32 | 8.65 | 6.14 | 2199 1369 1153 |
| 480.4 | 6.73 | 84.33 | 58.67 | 1246 4411 3680 |
| 495.4 | 10.00 | 11.19 | -16.43 | 1566 1657 – |
| 510.4 | -13.00 | 342.06 | -9.67 | – 9440 – |
| 525.4 | 4.55 | -1.22 | 0.31 | 1121 – 293 |
| 540.4 | 13.29 | 7.33 | -0.83 | 1970 1463 – |
| 555.4 | -59.12 | -60.19 | -0.22 | – – – |
| 570.4 | -1.59 | -3.25 | 3.08 | – – 1002 |
| 585.4 | 14.52 | 27.66 | 4.72 | 2230 3079 1272 |
| 600.4 | 1.76 | -10.06 | -0.47 | 797 – – |
| 615.4 | -0.74 | -3.21 | 2.93 | – – 1053 |
| 630.4 | 5.28 | -2.59 | 2.39 | 1449 – 974 |
| 645.4 | 9.45 | 0.57 | 4.82 | 1984 486 1417 |
| 660.4 | 15.32 | 2.01 | 12.89 | 2585 937 2371 |
| 675.4 | 60.63 | 1.57 | 12.79 | 5259 847 2415 |
| 690.4 | -13.30 | 2.80 | 3.03 | – 1155 1201 |
| 705.4 | -2.43 | 4.05 | 4.98 | – 1419 1574 |
| 720.4 | 0.89 | 5.41 | 6.09 | 681 1676 1778 |
| 735.4 | 3.04 | 8.09 | 7.21 | 1283 2091 1975 |
| 750.4 | 2.26 | 7.61 | 8.78 | 1129 2070 2223 |
| 765.4 | 3.99 | -278.99 | -10.30 | 1530 – – |
| 780.4 | 6.24 | -3.45 | 16.00 | 1949 – 3122 |
| 795.4 | -326.64 | -137.31 | -1608.67 | – – – |
| 810.4 | 2.53 | -0.09 | -6.18 | 1290 – – |
| 825.4 | 4.15 | 1.20 | -0.19 | 1681 903 – |
| 840.4 | 5.00 | 1.90 | 2.04 | 1879 1158 1200 |
| 855.4 | 5.72 | 2.47 | 4.21 | 2046 1343 1756 |
| 870.4 | 6.50 | 2.75 | 4.11 | 2220 1443 1765 |
| 885.4 | 7.61 | 3.08 | 5.05 | 2443 1553 1990 |
| 900.4 | 9.78 | 3.41 | 6.23 | 2816 1662 2248 |
| 915.4 | 18.50 | 4.06 | 9.49 | 3937 1843 2821 |
| 930.4 | -15.02 | 3.00 | 0.37 | – 1611 566 |
| 945.4 | -0.50 | 3.69 | 5.53 | – 1817 2223 |
| 960.4 | 2.21 | 4.15 | 8.49 | 1429 1956 2799 |
| 975.4 | 4.24 | 5.44 | 18.80 | 2008 2275 4229 |
| 990.4 | 1.69 | 1.74 | -14.26 | 1289 1305 – |
| 1005.4 | 3.30 | 3.29 | -1.62 | 1825 1824 – |
| 1020.4 | 3.82 | 3.71 | 0.87 | 1995 1965 951 |
| 1035.4 | 4.15 | 4.22 | 2.05 | 2109 2127 1481 |
| 1050.4 | 4.39 | 3.45 | 2.52 | 2201 1952 1666 |
| 1065.4 | 4.58 | 3.84 | 3.02 | 2281 2088 1851 |
| 1080.4 | 4.74 | 3.99 | 3.35 | 2352 2158 1979 |
| 1095.4 | 4.87 | 4.09 | 3.61 | 2418 2215 2082 |
| 1110.4 | 4.99 | 4.17 | 3.82 | 2479 2268 2170 |
| 1125.4 | 5.09 | 4.24 | 3.99 | 2538 2318 2249 |
| 1140.4 | 5.17 | 4.30 | 4.14 | 2594 2366 2320 |
| 1155.4 | 5.25 | 4.36 | 4.26 | 2649 2412 2386 |
| 1170.4 | 5.33 | 4.41 | 4.37 | 2701 2458 2448 |
| 1185.4 | 5.39 | 4.46 | 4.47 | 2753 2502 2507 |
| 1200.4 | 5.45 | 4.50 | 4.56 | 2803 2546 2564 |
| 1215.4 | 5.51 | 4.54 | 4.64 | 2852 2589 2618 |
| 1230.4 | 5.56 | 4.58 | 4.71 | 2901 2632 2671 |
| 1245.4 | 5.61 | 4.61 | 4.78 | 2949 2674 2722 |
| 1260.4 | 5.65 | 4.64 | 4.84 | 2996 2716 2772 |
| 1275.4 | 5.69 | 4.67 | 4.89 | 3042 2757 2821 |
| 1290.4 | 5.73 | 4.70 | 4.95 | 3088 2799 2870 |

Where some of the whole tensor's principal values are negative and others positive the crystal is hyperbolic, and guides light on cones. These are the ranges over which the number of negative values stays the same, leaving out those narrower than 3 cm⁻¹:

| From (cm⁻¹) | To (cm⁻¹) | Signs |
| --- | --- | --- |
| 120 | 124 | one principal value negative |
| 300 | 303 | one principal value negative |
| 373 | 382 | one principal value negative |
| 382 | 390 | one principal value negative |
| 420 | 430 | one principal value negative |
| 448 | 452 | one principal value negative |
| 460 | 465 | one principal value negative |
| 467 | 472 | one principal value negative |
| 481 | 489 | one principal value negative |
| 492 | 497 | one principal value negative |
| 501 | 506 | one principal value negative |
| 507 | 511 | one principal value negative |
| 516 | 521 | two negative |
| 527 | 533 | one principal value negative |
| 538 | 545 | one principal value negative |
| 546 | 549 | one principal value negative |
| 550 | 555 | one principal value negative |
| 557 | 567 | one principal value negative |
| 569 | 573 | one principal value negative |
| 589 | 593 | one principal value negative |
| 599 | 606 | one principal value negative |
| 606 | 609 | two negative |
| 610 | 613 | one principal value negative |
| 613 | 616 | two negative |
| 616 | 621 | one principal value negative |
| 628 | 644 | one principal value negative |
| 681 | 724 | one principal value negative |
| 745 | 748 | one principal value negative |
| 765 | 795 | one principal value negative |
| 795 | 803 | two negative |
| 804 | 830 | one principal value negative |
| 924 | 957 | one principal value negative |
| 984 | 1016 | one principal value negative |

A flat face binds a surface polariton near where ε rises through −1, and a small sphere resonates where it rises through −2. Taking each axis as if it were isotropic, and leaving out crossings that lie within 1 cm⁻¹ of a mode with strength along that axis:

| Axis | ε = −1 (cm⁻¹) | ε = −2 (cm⁻¹) |
| --- | --- | --- |
| x | 122, 180, 210, 275, 302, 419, 460, 469, 478, 512, 517, 535, 553, 563, 571, 591, 599, 609, 615, 711, 747, 802, 944, 986 | 121, 180, 210, 275, 302, 419, 460, 469, 478, 512, 517, 535, 553, 562, 570, 591, 599, 608, 615, 707, 746, 801, 941, 986 |
| y | 122, 149, 301, 316, 332, 351, 366, 386, 399, 426, 456, 484, 504, 559, 571, 590, 604, 617, 637, 747, 786, 805, 987 | 122, 316, 332, 351, 366, 385, 426, 456, 484, 504, 525, 559, 571, 590, 604, 616, 632, 747, 783, 802, 986 |
| z | 137, 202, 385, 421, 451, 464, 471, 483, 503, 522, 527, 540, 555, 569, 577, 600, 608, 623, 683, 822, 929, 1008 | 137, 202, 385, 420, 451, 463, 471, 483, 503, 522, 525, 539, 554, 569, 577, 599, 607, 623, 682, 819, 929, 1004 |

With a break of under 0.5 cm⁻¹ taken as none, the widest band in which ε is under −1 is 680.9–710.5 cm⁻¹ along x, 765.0–785.6 cm⁻¹ along y and 795.3–821.9 cm⁻¹ along z. Such a band can end within 1 cm⁻¹ of a mode, and so at a crossing that the table leaves out.

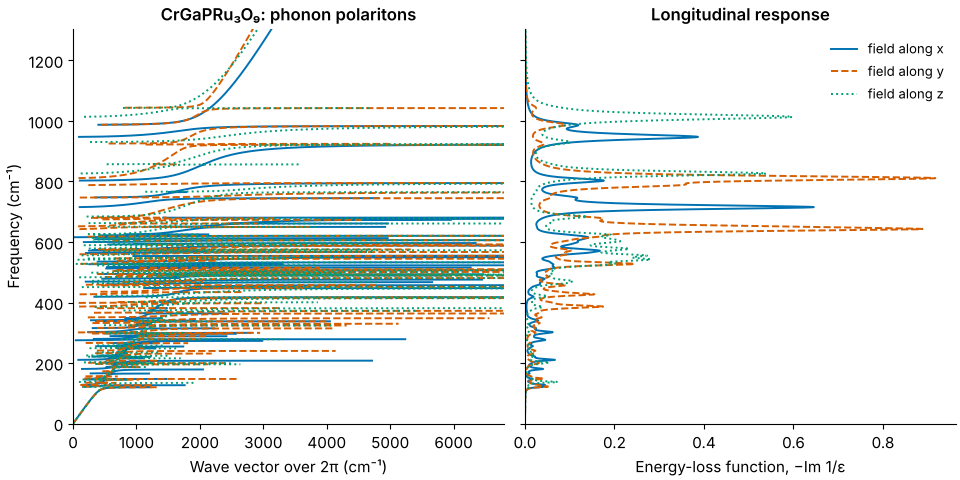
Left: the dispersion of light in polymorph S34 of CrGaPRu3O9, without damping, for a field along each Cartesian axis. No wave travels where a curve is missing. Right: the energy-loss function with the assumed widths, which peaks at the longitudinal frequencies.

The widest ranges over which it is hyperbolic without a break, on a grid with steps of 0.22 cm⁻¹, are 765–830, 589–644 and 679–724 cm⁻¹.

## Isotope shifts of the vibrations: polymorph S34 of CrGaPRu3O9

The modes are from r²SCAN+rVV10 with a Hubbard U of 3.72 eV on Cr and 3.69 eV on Ru, in our DFT code. The log of the vibrations tells of how the relaxation changed the structure, the spins and the U.

Changing an isotope changes the masses and leaves the force constants alone, so the shifts show which atoms each line belongs to. The dynamical matrix was built again from the force constants that were calculated for the vibrations at Γ, with each of the elements below in turn given another mass, and modes were paired by the overlap of their eigenvectors. A star marks a pair whose squared overlap is under 0.7, where the new mass mixes neighbouring modes and the shift means little. The masses are physical constants.

| Element | Usual mass (amu) | Substituted mass (amu) |
| --- | --- | --- |
| O | 15.999 | 17.999 |
| Cr | 51.996 | 53.939 |
| Ga | 69.723 | 70.925 |

| cm⁻¹ | Symmetry | O's share (%), and shift with ¹⁸O (cm⁻¹) | Cr's share (%), and shift with ⁵⁴Cr (cm⁻¹) | Ga's share (%), and shift with ⁷¹Ga (cm⁻¹) |
| --- | --- | --- | --- | --- |
| 120.3 | A | 11, -0.88 | 3, -0.08 | 64, -0.66 |
| 126.9 | A | 16, -1.29 | 4, -0.09 | 24, -0.26 |
| 134.8 | A | 17, -1.41 | 9, -0.23 | 14, -0.16 |
| 145.2 | A | 9, -0.87 | 6, -0.17 | 59, -0.75 |
| 147.5 | A | 13, -1.18 | 9, -0.25 | 31, -0.36 |
| 155.9 | A | 14, -1.33 | 5, -0.14 | 9, -0.12 |
| 165.4 | A | 14, -1.45 | 1, -0.04 | 24, -0.35 |
| 172.5 | A | 15, -1.65 | 4, -0.15 | 35, -0.51 |
| 178.9 | A | 12, -1.41 | 9, -0.30 | 10, -0.15 |
| 186.9 | A | 16, -2.00 | 9, -0.33 | 6, -0.10 |
| 196.0 | A | 12, -1.63 | 3, -0.13 | 31, -0.51 |
| 199.7 | A | 10, -0.98 | 11, -0.64 | 27, -0.47 |
| 200.7 | A | 21, -2.92 | 22, -0.59 | 9, -0.13 |
| 208.0 | A | 23, -3.30 | 11, -0.44 | 3, -0.05 |
| 215.8 | A | 12, -1.71 | 8, -0.32 | 9, -0.17 |
| 220.7 | A | 28, -4.24 | 8, -0.35 | 5, -0.09 |
| 224.4 | A | 30, -4.89 | 21, -0.89 | 13, -0.26 |
| 231.5 | A | 36, -4.47 | 13, -0.54 | 4, -0.07 |
| 234.8 | A | 27, -3.93 | 6, -0.26 | 8, -0.16 |
| 240.1 | A | 38, -5.29 | 5, -0.21 | 6, -0.13 |
| 248.7 | A | 21, -3.50 | 4, -0.19 | 8, -0.17 |
| 254.8 | A | 33, -5.25 | 19, -1.11 | 3, -0.08 |
| 258.0 | A | 35, -5.28 | 15, -0.56 | 10, -0.23 |
| 265.9 | A | 37, -5.68 | 12, -0.53 | 7, -0.16 |
| 273.6 | A | 51, -7.89 | 14, -0.66 | 3, -0.06 |
| 278.8 | A | 52, -8.88 | 3, -0.14 | 15, -0.35 |
| 288.6 | A | 35, -6.04 | 9, -0.49 | 4, -0.11 |
| 297.0 | A | 49, -9.32 | 8, -0.43 | 23, -0.59 |
| 300.1 | A | 50, -8.22 | 4, -0.20 | 1, -0.04 |
| 314.8 | A | 21, -3.92 | 31, -1.68 | 4, -0.10 |
| 324.3 | A | 45, -8.27 | 1, -0.07 | 33, -0.90 |
| 330.0 | A | 35, -6.94 | 25, -1.59 | 3, -0.07 |
| 338.0 | A | 61, -11.98* | 2, -0.19 | 1, -0.04 |
| 340.7 | A | 45, -8.33 | 16, -0.98 | 3, -0.08 |
| 348.3 | A | 40, -7.57 | 24, -1.47 | 9, -0.25 |
| 364.0 | A | 53, -11.83 | 9, -0.61 | 3, -0.09 |
| 373.0 | A | 62, -14.09 | 11, -0.77 | 1, -0.02 |
| 381.7 | A | 73, -15.15 | 6, -0.40 | 3, -0.11 |
| 397.7 | A | 81, -18.08 | 10, -0.76 | 0, -0.01 |
| 400.9 | A | 82, -19.17 | 3, -0.17 | 1, -0.03 |
| 414.9 | A | 64, -14.51 | 18, -1.30 | 3, -0.09 |
| 417.7 | A | 82, -19.78 | 6, -0.47 | 1, -0.02 |
| 434.6 | A | 90, -22.11 | 2, -0.14 | 2, -0.07 |
| 447.5 | A | 73, -20.69 | 15, -1.58 | 2, -0.08 |
| 452.3 | A | 82, -20.60* | 12, -0.82 | 2, -0.09 |
| 457.5 | A | 91, -23.38 | 1, -0.08 | 1, -0.06 |
| 467.4 | A | 72, -19.68 | 11, -0.89 | 1, -0.02 |
| 475.9 | A | 90, -24.53 | 2, -0.14 | 3, -0.11 |
| 481.0 | A | 89, -24.53 | 1, -0.08 | 2, -0.08 |
| 489.3 | A | 80, -23.59 | 6, -0.51 | 1, -0.04 |
| 492.1 | A | 86, -24.18* | 6, -0.54 | 0, -0.02 |
| 493.2 | A | 89, -24.94* | 2, -0.19 | 0, -0.01 |
| 497.5 | A | 89, -25.57 | 3, -0.24 | 0, -0.02 |
| 501.3 | A | 82, -21.68 | 3, -0.23 | 1, -0.04 |
| 507.3 | A | 86, -24.87 | 4, -0.41 | 0, -0.02 |
| 510.6 | A | 90, -26.03 | 1, -0.06 | 2, -0.07 |
| 515.4 | A | 83, -24.56 | 10, -0.95 | 0, -0.01 |
| 523.2 | A | 91, -27.32 | 1, -0.16 | 0, -0.01 |
| 525.8 | A | 69, -20.10* | 16, -1.38 | 1, -0.03 |
| 533.0 | A | 87, -26.16* | 2, -0.18 | 3, -0.14 |
| 538.0 | A | 88, -26.70 | 2, -0.19 | 2, -0.07 |
| 544.7 | A | 92, -28.11 | 1, -0.06 | 1, -0.04 |
| 550.3 | A | 90, -28.11 | 0, -0.02 | 0, -0.01 |
| 554.8 | A | 90, -28.34 | 1, -0.09 | 1, -0.03 |
| 567.2 | A | 90, -29.15 | 2, -0.15 | 2, -0.08 |
| 572.8 | A | 93, -30.25 | 2, -0.24 | 0, -0.01 |
| 575.3 | A | 97, -31.65 | 1, -0.07 | 1, -0.03 |
| 588.5 | A | 90, -30.25 | 3, -0.29 | 2, -0.07 |
| 592.8 | A | 90, -30.24 | 1, -0.06 | 1, -0.04 |
| 596.6 | A | 88, -29.95 | 2, -0.20 | 2, -0.09 |
| 606.2 | A | 91, -31.71 | 4, -0.46 | 0, -0.02 |
| 612.9 | A | 89, -30.70 | 8, -0.80 | 0, -0.01 |
| 620.5 | A | 90, -31.91 | 1, -0.09 | 0, -0.02 |
| 625.2 | A | 96, -33.87 | 0, -0.05 | 0, -0.02 |
| 649.9 | A | 96, -35.56 | 1, -0.08 | 0, -0.02 |
| 661.2 | A | 96, -36.61 | 0, -0.02 | 1, -0.04 |
| 673.2 | A | 72, -27.48 | 3, -0.33 | 0, 0.00 |
| 678.5 | A | 74, -27.52* | 4, -0.81 | 0, -0.01 |
| 680.9 | A | 83, -32.60* | 17, -1.66 | 0, 0.00 |
| 745.1 | A | 78, -33.15 | 0, -0.03 | 0, -0.02 |
| 765.0 | A | 79, -34.16 | 0, -0.02 | 0, -0.02 |
| 795.3 | A | 89, -40.36 | 6, -0.78 | 0, 0.00 |
| 856.5 | A | 89, -43.91 | 1, -0.19 | 0, 0.00 |
| 921.2 | A | 78, -40.39 | 1, -0.13 | 0, 0.00 |
| 924.4 | A | 71, -37.17 | 1, -0.13 | 0, 0.00 |
| 983.5 | A | 73, -40.01 | 0, -0.03 | 0, 0.00 |
| 1042.6 | A | 73, -42.55 | 0, -0.01 | 0, 0.00 |

For a small change of mass, or a mode that the element dominates, and unless the mode mixes with a near one of its own symmetry, a shift is close to ω[√(1 − s(1 − m/m′)) − 1], where m and m′ are the two masses and s is the element's share of the kinetic energy. That is exact for a diatomic molecule, and for any mode to first order in the change of mass. For the mode at 856 cm⁻¹ (A) with ¹⁸O that is 856.5 × [√(1 − 0.893 × 0.1111) − 1] = -43.62 cm⁻¹, against -43.91 from the whole matrix. The shifts are harmonic, and leave out the change of volume and the disorder of a mixture of isotopes.

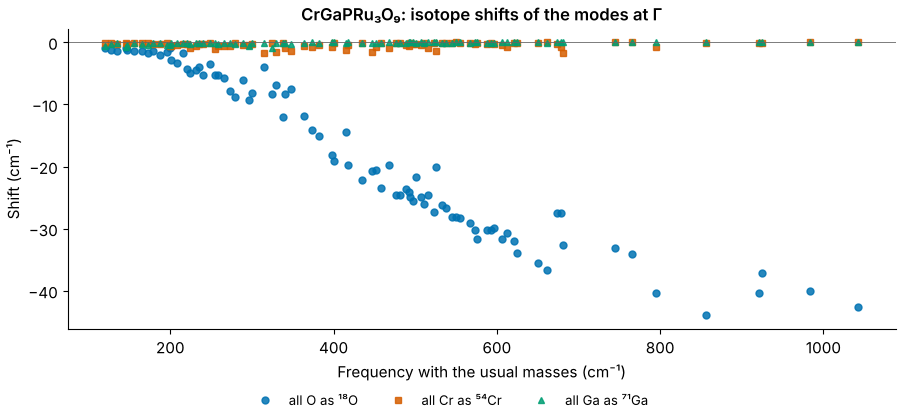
How far each real mode at Γ of polymorph S34 of CrGaPRu3O9 moves when all atoms of one element are given another isotope's mass.

## The vibrations under pressure: polymorph S34 of CrGaPRu3O9

The modes are from r²SCAN+rVV10 with a Hubbard U of 3.72 eV on Cr and 3.69 eV on Ru, in our DFT code. The log of the vibrations tells of how the relaxation changed the structure, the spins and the U.

Pressure shortens bonds and usually raises their frequencies, and a mode that falls instead may point to a coming distortion. The elastic constants and the atoms' shifts under strain, from strained cells, gave the cell and the atoms for a small pressure of each sign. Each of those cells then had its force constants calculated as the relaxed one had, by displacements of 0.015 Å in r²SCAN+rVV10 with a Hubbard U of 3.72 eV on Cr and 3.69 eV on Ru, in our DFT code.

### The squeezed cell

Its vectors, as rows in Å, are:

```
 5.9170   0.0137  -0.0195
 2.9303   6.3831  -0.0072
 1.5446   2.5619   8.1578
```

It returned this stress in GPa, positive in tension:

```
-2.2789  -0.0045  -0.0063
-0.0045  -2.2891   0.0039
-0.0063   0.0039  -2.2741
```

So its pressure is +2.2832 GPa from the relaxed cell's -0.0025, at a volume -1.20% from it. The largest force left on an atom is 8.4 meV/Å. Its displaced cells returned these forces in eV/Å, with the shifts in Å:

```
at rest
O1 0.00036 0.00052 -0.00031
O2 0.00017 0.00090 -0.00005
O3 -0.00031 -0.00186 -0.00102
O4 -0.00034 -0.00194 0.00195
O5 0.00013 -0.00235 -0.00115
O6 0.00092 0.00030 -0.00021
O7 -0.00028 0.00112 0.00004
O8 -0.00098 0.00127 -0.00156
O9 -0.00114 0.00021 0.00015
O10 -0.00003 -0.00495 -0.00026
O11 -0.00118 0.00010 0.00065
O12 0.00015 -0.00107 0.00285
O13 -0.00509 0.00290 -0.00025
O14 0.00525 0.00169 -0.00194
O15 0.00041 0.00194 -0.00237
O16 -0.00076 -0.00027 0.00065
O17 0.00121 -0.00330 -0.00176
O18 -0.00020 0.00175 -0.00071
P1 0.00343 -0.00579 0.00205
P2 -0.00221 -0.00176 0.00289
Cr1 0.00063 0.00059 -0.00134
Cr2 -0.00013 0.00104 -0.00049
Ga1 0.00046 -0.00064 0.00070
Ga2 -0.00023 0.00022 -0.00147
Ru1 0.00185 -0.00025 -0.00038
Ru2 0.00151 0.00109 0.00270
Ru3 -0.00168 -0.00106 0.00229
Ru4 -0.00064 -0.00019 0.00100
Ru5 -0.00571 0.00597 -0.00158
Ru6 0.00444 0.00386 -0.00103

O1 moved by 0.01500 0.00003 -0.00005
O1 -0.32337 0.00141 0.02849
O2 -0.01780 -0.00238 -0.00766
O3 -0.00092 -0.00138 -0.00175
O4 0.00258 -0.00953 0.00855
O5 0.00280 0.00598 -0.00763
O6 0.00216 0.00034 -0.00081
O7 0.02112 0.00022 -0.00117
O8 0.01196 0.00066 -0.00363
O9 -0.00278 0.00085 0.00106
O10 -0.00057 -0.00506 -0.00135
O11 -0.00058 -0.00039 0.00107
O12 0.00120 -0.00003 0.00434
O13 -0.00189 0.00464 0.00450
O14 -0.00997 -0.00215 -0.01455
O15 0.00482 -0.01053 -0.00228
O16 -0.00167 -0.00149 0.00126
O17 -0.00049 -0.00424 0.00022
O18 0.00308 0.01204 -0.00094
P1 0.00348 -0.00895 -0.00885
P2 -0.00278 -0.00136 0.01009
Cr1 0.12016 -0.01701 -0.06813
Cr2 0.12820 0.02951 0.07976
Ga1 0.00081 -0.00170 0.00432
Ga2 -0.00045 0.00113 -0.00360
Ru1 0.00131 -0.00045 0.00002
Ru2 0.00133 0.00397 -0.00225
Ru3 -0.00073 -0.00051 0.00301
Ru4 -0.00108 -0.00032 0.00110
Ru5 -0.00643 0.00642 -0.00057
Ru6 0.06656 0.00034 -0.02262

O1 moved by -0.01500 -0.00003 0.00005
O1 0.32473 -0.00538 -0.04405
O2 0.01821 0.00419 0.00763
O3 0.00028 -0.00235 -0.00026
O4 -0.00331 0.00556 -0.00459
O5 -0.00249 -0.01084 0.00540
O6 -0.00031 0.00027 0.00039
O7 -0.02187 0.00225 0.00185
O8 -0.01403 0.00186 0.00029
O9 0.00052 -0.00048 -0.00066
O10 0.00052 -0.00487 0.00085
O11 -0.00178 0.00059 0.00022
O12 -0.00095 -0.00213 0.00136
O13 -0.00845 0.00111 -0.00511
O14 0.02011 0.00563 0.01121
O15 -0.00400 0.01461 -0.00250
O16 0.00009 0.00090 -0.00004
O17 0.00292 -0.00226 -0.00370
O18 -0.00351 -0.00845 -0.00051
P1 0.00378 -0.00258 0.01311
P2 -0.00138 -0.00220 -0.00459
Cr1 -0.12597 0.02023 0.07246
Cr2 -0.12192 -0.02502 -0.07414
Ga1 0.00010 0.00046 -0.00303
Ga2 0.00001 -0.00068 0.00061
Ru1 0.00237 0.00001 -0.00072
Ru2 0.00171 -0.00178 0.00770
Ru3 -0.00262 -0.00152 0.00155
Ru4 -0.00019 -0.00010 0.00093
Ru5 -0.00506 0.00547 -0.00278
Ru6 -0.05748 0.00753 0.02112

O1 moved by 0.00626 0.01363 -0.00002
O1 -0.13404 -0.11897 -0.12187
O2 -0.01001 0.00260 0.01586
O3 -0.00145 -0.00195 -0.00183
O4 -0.00496 -0.00261 -0.00216
O5 0.00550 0.00300 -0.00853
O6 0.00138 0.00174 -0.00036
O7 0.00798 -0.00150 0.01023
O8 0.00325 -0.00079 -0.00786
O9 -0.00021 0.00308 -0.01307
O10 0.00023 -0.00484 -0.00101
O11 -0.00194 0.00042 0.00190
O12 -0.00110 -0.00222 0.00358
O13 -0.00296 0.00404 0.00329
O14 -0.00592 -0.00179 0.00760
O15 -0.00752 0.00865 0.00090
O16 -0.00078 0.00092 0.00017
O17 0.00092 0.01641 0.00478
O18 0.01180 0.01793 0.00395
P1 0.00822 -0.00543 0.00097
P2 0.00405 -0.00476 -0.00249
Cr1 0.03868 0.01560 -0.01158
Cr2 0.07671 0.04189 0.05777
Ga1 0.00110 -0.00106 0.00297
Ga2 -0.00067 0.00057 -0.00229
Ru1 0.00165 -0.00570 -0.00205
Ru2 0.00575 -0.00209 0.00388
Ru3 -0.00588 -0.00364 0.00417
Ru4 -0.00087 -0.00452 0.00043
Ru5 -0.00703 0.00466 -0.00509
Ru6 0.01813 0.04041 0.05775

O1 moved by -0.00626 -0.01363 0.00002
O1 0.13045 0.11975 0.11885
O2 0.01025 -0.00090 -0.01586
O3 0.00083 -0.00182 -0.00017
O4 0.00435 -0.00124 0.00608
O5 -0.00542 -0.00780 0.00653
O6 0.00046 -0.00115 -0.00004
O7 -0.00832 0.00377 -0.01007
O8 -0.00519 0.00334 0.00470
O9 -0.00213 -0.00279 0.01338
O10 -0.00029 -0.00507 0.00047
O11 -0.00044 -0.00022 -0.00059
O12 0.00134 0.00001 0.00211
O13 -0.00729 0.00176 -0.00387
O14 0.01639 0.00526 -0.01142
O15 0.00826 -0.00475 -0.00564
O16 -0.00076 -0.00144 0.00111
O17 0.00164 -0.02360 -0.00867
O18 -0.01181 -0.01382 -0.00518
P1 -0.00128 -0.00618 0.00329
P2 -0.00832 0.00126 0.00823
Cr1 -0.03673 -0.01412 0.00845
Cr2 -0.07409 -0.04031 -0.05586
Ga1 -0.00019 -0.00019 -0.00167
Ga2 0.00021 -0.00013 -0.00069
Ru1 0.00211 0.00518 0.00128
Ru2 -0.00278 0.00430 0.00154
Ru3 0.00255 0.00160 0.00049
Ru4 -0.00052 0.00407 0.00154
Ru5 -0.00445 0.00728 0.00189
Ru6 -0.00880 -0.03204 -0.06019

O1 moved by 0.00267 0.00442 0.01408
O1 -0.02862 -0.17641 -0.53398
O2 -0.01105 0.02114 0.05762
O3 -0.00323 -0.00331 0.00176
O4 0.00479 -0.01137 0.00862
O5 -0.00218 -0.00842 0.00188
O6 0.00198 0.00146 0.00290
O7 0.00088 0.01374 0.02771
O8 -0.00219 -0.00370 -0.02215
O9 0.00044 -0.01453 0.01620
O10 -0.00046 -0.00766 0.00236
O11 -0.00077 -0.00012 0.00624
O12 -0.00349 -0.00521 0.00315
O13 -0.00241 0.00437 0.00583
O14 -0.01172 0.01007 0.04458
O15 -0.00143 0.00795 -0.00759
O16 -0.00254 0.00084 -0.00535
O17 0.00131 0.01395 -0.00565
O18 0.00261 0.01202 -0.00469
P1 0.01675 -0.00179 0.01394
P2 0.01920 -0.00761 -0.02504
Cr1 -0.03869 0.02527 0.07971
Cr2 0.09865 0.04067 0.11888
Ga1 0.00004 0.00274 -0.01110
Ga2 -0.00063 0.00057 -0.00990
Ru1 0.00214 -0.00133 0.00481
Ru2 0.00313 0.00191 0.00706
Ru3 -0.00252 0.00111 0.00764
Ru4 -0.00093 0.00046 0.00594
Ru5 -0.00988 0.00308 -0.01571
Ru6 -0.02914 0.08016 0.22436

O1 moved by -0.00267 -0.00442 -0.01408
O1 0.01921 0.18089 0.54426
O2 0.01101 -0.01862 -0.05578
O3 0.00263 -0.00027 -0.00385
O4 -0.00552 0.00730 -0.00481
O5 0.00253 0.00381 -0.00434
O6 -0.00011 -0.00080 -0.00340
O7 -0.00088 -0.01149 -0.02762
O8 0.00017 0.00622 0.01902
O9 -0.00276 0.01529 -0.01595
O10 0.00040 -0.00227 -0.00289
O11 -0.00157 0.00026 -0.00493
O12 0.00384 0.00318 0.00258
O13 -0.00807 0.00145 -0.00627
O14 0.02238 -0.00692 -0.04953
O15 0.00236 -0.00426 0.00280
O16 0.00093 -0.00146 0.00665
O17 0.00100 -0.02072 0.00238
O18 -0.00310 -0.00844 0.00316
P1 -0.00994 -0.00994 -0.01017
P2 -0.02384 0.00398 0.03098
Cr1 0.03675 -0.02359 -0.08072
Cr2 -0.09007 -0.03606 -0.11313
Ga1 0.00090 -0.00407 0.01262
Ga2 0.00017 -0.00011 0.00699
Ru1 0.00155 0.00087 -0.00548
Ru2 -0.00009 0.00042 -0.00188
Ru3 -0.00081 -0.00327 -0.00314
Ru4 -0.00034 -0.00090 -0.00390
Ru5 -0.00140 0.00885 0.01250
Ru6 0.04272 -0.07930 -0.24615

O2 moved by 0.01500 0.00003 -0.00005
O1 -0.01768 -0.00243 -0.00791
O2 -0.32738 0.01311 0.04259
O3 -0.00028 -0.00190 0.00069
O4 0.00489 -0.01457 0.00112
O5 0.00388 0.00856 -0.00112
O6 0.00013 -0.00026 0.00104
O7 0.01272 0.00018 -0.00137
O8 0.02111 0.00044 -0.00317
O9 -0.00146 0.00030 -0.00013
O10 -0.00274 -0.00395 -0.00003
O11 -0.00072 0.00025 0.00178
O12 0.00054 -0.00202 0.00244
O13 -0.02082 -0.00007 -0.01359
O14 0.00916 0.00302 0.00316
O15 0.00515 -0.00789 0.00723
O16 -0.00154 -0.00043 -0.00001
O17 0.00160 -0.00335 -0.00203
O18 0.00419 0.01217 -0.01006
P1 0.00289 -0.00241 0.00881
P2 -0.00251 -0.00478 -0.00749
Cr1 0.12251 0.03186 0.07067
Cr2 0.12486 -0.02423 -0.07154
Ga1 0.00077 -0.00218 0.00242
Ga2 -0.00160 0.00403 -0.00638
Ru1 0.00267 -0.00225 0.00091
Ru2 0.00275 0.00152 0.00045
Ru3 -0.00166 -0.00103 0.00521
Ru4 -0.00117 -0.00046 0.00143
Ru5 0.05622 -0.00492 -0.02532
Ru6 0.00354 0.00372 0.00021

O2 moved by -0.01500 -0.00003 0.00005
O1 0.01834 0.00345 0.00721
O2 0.32706 -0.00592 -0.02782
O3 -0.00027 -0.00183 -0.00270
O4 -0.00557 0.01049 0.00283
O5 -0.00360 -0.01338 -0.00111
O6 0.00169 0.00073 -0.00151
O7 -0.01320 0.00214 0.00163
O8 -0.02289 0.00193 -0.00055
O9 -0.00082 0.00014 0.00039
O10 0.00265 -0.00588 -0.00061
O11 -0.00163 -0.00007 -0.00051
O12 -0.00020 -0.00013 0.00321
O13 0.01100 0.00565 0.01258
O14 0.00151 0.00040 -0.00689
O15 -0.00423 0.01188 -0.01207
O16 0.00002 -0.00009 0.00126
O17 0.00083 -0.00326 -0.00149
O18 -0.00467 -0.00848 0.00851
P1 0.00369 -0.00905 -0.00446
P2 -0.00228 0.00122 0.01314
Cr1 -0.12774 -0.03347 -0.07981
Cr2 -0.11810 0.02389 0.06373
Ga1 0.00014 0.00089 -0.00101
Ga2 0.00118 -0.00355 0.00339
Ru1 0.00104 0.00199 -0.00176
Ru2 0.00028 0.00065 0.00498
Ru3 -0.00171 -0.00108 -0.00055
Ru4 -0.00010 0.00006 0.00056
Ru5 -0.06780 0.01669 0.02156
Ru6 0.00541 0.00403 -0.00211

O2 moved by 0.00626 0.01363 -0.00002
O1 -0.01005 0.00247 0.01531
O2 -0.12556 -0.11417 -0.12141
O3 -0.00109 -0.00097 -0.00114
O4 -0.01003 0.00686 0.00665
O5 0.01278 0.01707 0.00329
O6 -0.00028 0.02285 0.00933
O7 0.00479 -0.00183 -0.00560
O8 0.00827 -0.00335 0.00863
O9 -0.00053 0.00022 0.00099
O10 -0.00078 -0.00062 -0.01927
O11 -0.00079 0.00195 0.00242
O12 -0.00085 -0.00123 0.00412
O13 -0.01578 0.00130 0.00914
O14 0.00745 0.00263 0.00154
O15 -0.00788 0.00024 -0.00927
O16 -0.00063 -0.00119 0.00389
O17 0.00144 -0.00259 -0.00288
O18 0.01091 0.00756 -0.01472
P1 0.00950 -0.00734 -0.00363
P2 0.00020 -0.00166 0.00234
Cr1 0.07535 0.04655 0.05482
Cr2 0.03250 0.01718 -0.00639
Ga1 -0.00398 -0.00606 0.00272
Ga2 0.00453 -0.00423 -0.00090
Ru1 0.00275 -0.01270 0.00281
Ru2 0.00035 0.00119 0.00209
Ru3 -0.00051 -0.00043 0.00768
Ru4 -0.00138 -0.00692 -0.00173
Ru5 0.00648 0.03513 0.05343
Ru6 0.00281 0.00213 -0.00422

O2 moved by -0.00626 -0.01363 0.00002
O1 0.01084 -0.00133 -0.01601
O2 0.13049 0.11692 0.12426
O3 0.00050 -0.00278 -0.00087
O4 0.00950 -0.01077 -0.00279
O5 -0.01294 -0.02238 -0.00577
O6 0.00192 -0.02163 -0.00925
O7 -0.00534 0.00406 0.00573
O8 -0.01041 0.00592 -0.01183
O9 -0.00175 0.00019 -0.00070
O10 0.00081 -0.00923 0.01891
O11 -0.00155 -0.00168 -0.00111
O12 0.00116 -0.00095 0.00159
O13 0.00570 0.00437 -0.00973
O14 0.00314 0.00075 -0.00533
O15 0.00875 0.00357 0.00455
O16 -0.00090 0.00068 -0.00271
O17 0.00098 -0.00400 -0.00064
O18 -0.01113 -0.00397 0.01290
P1 -0.00280 -0.00414 0.00775
P2 -0.00465 -0.00174 0.00328
Cr1 -0.07742 -0.04535 -0.06070
Cr2 -0.03346 -0.01529 0.00588
Ga1 0.00486 0.00476 -0.00140
Ga2 -0.00492 0.00459 -0.00205
Ru1 0.00099 0.01208 -0.00337
Ru2 0.00269 0.00101 0.00331
Ru3 -0.00284 -0.00164 -0.00304
Ru4 0.00007 0.00657 0.00374
Ru5 -0.01839 -0.02413 -0.05681
Ru6 0.00612 0.00557 0.00221

O2 moved by 0.00267 0.00442 0.01408
O1 -0.01066 0.02035 0.05536
O2 -0.01836 -0.17956 -0.55117
O3 -0.00384 0.00138 -0.00566
O4 -0.00407 0.00372 -0.00328
O5 0.00506 0.00856 -0.00682
O6 0.00213 0.02444 -0.00381
O7 -0.00153 -0.00680 -0.01925
O8 0.00018 0.00789 0.02881
O9 -0.00074 -0.00113 0.00404
O10 0.00100 -0.01996 0.01102
O11 -0.00144 0.00040 0.00457
O12 -0.00223 0.00103 0.00725
O13 -0.02306 0.01849 0.04741
O14 0.00825 0.00369 0.00372
O15 0.00517 -0.00951 0.00650
O16 -0.00294 -0.00267 0.00408
O17 0.00132 -0.00202 -0.00021
O18 -0.00233 -0.00491 0.00366
P1 0.02594 -0.01552 -0.02654
P2 0.01069 -0.00032 0.01635
Cr1 0.09004 0.04592 0.10759
Cr2 -0.03563 0.02831 0.07667
Ga1 -0.00057 -0.00244 0.00463
Ga2 0.00002 -0.00171 0.00345
Ru1 0.00289 0.00201 0.00439
Ru2 0.00251 0.00138 -0.00607
Ru3 -0.00124 -0.00227 -0.00673
Ru4 -0.00111 -0.00131 0.00396
Ru5 -0.04581 0.08131 0.25114
Ru6 0.00039 0.00129 -0.01505

O2 moved by -0.00267 -0.00442 -0.01408
O1 0.01176 -0.02003 -0.05792
O2 0.02903 0.17893 0.53941
O3 0.00321 -0.00504 0.00356
O4 0.00328 -0.00742 0.00722
O5 -0.00471 -0.01328 0.00465
O6 -0.00019 -0.02356 0.00315
O7 0.00103 0.00903 0.01931
O8 -0.00270 -0.00528 -0.03193
O9 -0.00154 0.00158 -0.00373
O10 -0.00099 0.00980 -0.01168
O11 -0.00094 -0.00021 -0.00331
O12 0.00252 -0.00303 -0.00156
O13 0.01272 -0.01244 -0.04677
O14 0.00257 -0.00029 -0.00764
O15 -0.00431 0.01359 -0.01111
O16 0.00139 0.00207 -0.00277
O17 0.00109 -0.00461 -0.00323
O18 0.00177 0.00835 -0.00486
P1 -0.01886 0.00379 0.03052
P2 -0.01502 -0.00313 -0.01016
Cr1 -0.09757 -0.04777 -0.11680
Cr2 0.03854 -0.02688 -0.07927
Ga1 0.00144 0.00105 -0.00311
Ga2 -0.00040 0.00201 -0.00618
Ru1 0.00079 -0.00224 -0.00526
Ru2 0.00052 0.00077 0.01141
Ru3 -0.00212 0.00017 0.01121
Ru4 -0.00014 0.00091 -0.00201
Ru5 0.02949 -0.06324 -0.23409
Ru6 0.00835 0.00643 0.01300

O3 moved by 0.01500 0.00003 -0.00005
O1 -0.00024 -0.00045 -0.00303
O2 0.00015 0.00003 -0.00351
O3 -0.15305 -0.00690 0.00890
O4 0.00333 0.00866 -0.01098
O5 0.00677 -0.01361 0.01376
O6 0.04244 0.00102 -0.00214
O7 -0.01135 0.00717 -0.00066
O8 -0.00072 0.00088 -0.00078
O9 0.00219 -0.00267 -0.00582
O10 -0.00229 -0.01029 -0.00221
O11 -0.00311 -0.00171 0.00236
O12 0.00139 -0.00090 0.00815
O13 -0.00515 0.00333 0.00172
O14 0.01994 0.04076 -0.03591
O15 -0.00125 0.00332 -0.00307
O16 -0.00201 -0.00187 -0.00008
O17 -0.00591 -0.00290 0.00005
O18 0.00006 0.00141 0.00048
P1 0.00563 -0.00469 -0.00087
P2 0.07120 -0.03253 0.01958
Cr1 0.00226 0.00483 0.00000
Cr2 0.00015 -0.00171 0.00019
Ga1 -0.00348 0.00974 0.00088
Ga2 0.01412 0.00267 0.00292
Ru1 -0.00140 -0.00052 0.00172
Ru2 0.00071 0.00222 0.00156
Ru3 -0.00087 -0.00086 0.00020
Ru4 0.02822 -0.00094 -0.00602
Ru5 -0.01055 -0.00873 0.00699
Ru6 0.00284 0.00529 0.00565

O3 moved by -0.01500 -0.00003 0.00005
O1 0.00097 0.00150 0.00240
O2 0.00018 0.00176 0.00340
O3 0.15273 -0.00149 -0.01300
O4 -0.00393 -0.01230 0.01476
O5 -0.00668 0.00932 -0.01642
O6 -0.04005 -0.00037 0.00166
O7 0.01084 -0.00442 0.00097
O8 -0.00126 0.00167 -0.00232
O9 -0.00444 0.00310 0.00629
O10 0.00228 0.00034 0.00170
O11 0.00075 0.00194 -0.00109
O12 -0.00109 -0.00123 -0.00236
O13 -0.00504 0.00247 -0.00222
O14 -0.00947 -0.03774 0.03237
O15 0.00206 0.00053 -0.00168
O16 0.00048 0.00134 0.00137
O17 0.00840 -0.00371 -0.00361
O18 -0.00045 0.00207 -0.00192
P1 0.00123 -0.00688 0.00498
P2 -0.07625 0.03042 -0.01380
Cr1 -0.00091 -0.00370 -0.00276
Cr2 -0.00050 0.00378 -0.00124
Ga1 0.00311 -0.01004 0.00106
Ga2 -0.01350 -0.00083 -0.00531
Ru1 0.00516 0.00006 -0.00238
Ru2 0.00232 -0.00006 0.00385
Ru3 -0.00250 -0.00129 0.00440
Ru4 -0.02986 0.00073 0.00865
Ru5 -0.00057 0.02063 -0.01008
Ru6 0.00604 0.00245 -0.00765

O3 moved by 0.00626 0.01363 -0.00002
O1 0.00053 -0.00015 -0.00291
O2 0.00014 0.00145 0.00132
O3 -0.06847 -0.34431 0.07150
O4 0.01447 0.01946 -0.02560
O5 -0.00846 0.00654 -0.01302
O6 0.02476 -0.00450 -0.00021
O7 -0.00650 0.05100 0.02319
O8 -0.00133 0.00140 -0.00055
O9 -0.00226 -0.00278 0.00243
O10 -0.00616 0.03242 0.01422
O11 -0.00179 0.00577 -0.00019
O12 0.00169 -0.00657 0.00942
O13 -0.00460 0.00217 -0.00177
O14 0.03194 0.05164 -0.05702
O15 0.00134 -0.00244 -0.00122
O16 -0.00137 0.00109 -0.00042
O17 -0.00128 -0.00968 -0.00598
O18 -0.00134 -0.00271 0.00312
P1 0.00606 0.00213 0.00391
P2 0.00558 0.14455 -0.01812
Cr1 0.00805 -0.00367 -0.00972
Cr2 -0.00606 -0.00649 -0.00836
Ga1 0.01457 0.00010 -0.00417
Ga2 -0.00376 0.00045 -0.00167
Ru1 0.00035 0.00403 0.00087
Ru2 0.00132 0.00002 0.00492
Ru3 -0.00202 -0.00016 -0.00135
Ru4 0.01126 0.04293 0.00458
Ru5 -0.00919 0.00650 -0.00192
Ru6 0.00256 0.00986 0.01475

O3 moved by -0.00626 -0.01363 0.00002
O1 0.00017 0.00119 0.00229
O2 0.00020 0.00035 -0.00144
O3 0.06180 0.35723 -0.08035
O4 -0.01455 -0.02274 0.02853
O5 0.00858 -0.01136 0.01070
O6 -0.02262 0.00500 -0.00030
O7 0.00624 -0.05049 -0.02373
O8 -0.00063 0.00115 -0.00263
O9 0.00002 0.00316 -0.00224
O10 0.00588 -0.04159 -0.01424
O11 -0.00063 -0.00563 0.00144
O12 -0.00141 0.00444 -0.00371
O13 -0.00559 0.00366 0.00130
O14 -0.02251 -0.04990 0.05498
O15 -0.00052 0.00633 -0.00351
O16 -0.00018 -0.00168 0.00173
O17 0.00363 0.00294 0.00259
O18 0.00093 0.00625 -0.00451
P1 0.00078 -0.01377 0.00022
P2 -0.00651 -0.16569 0.02880
Cr1 -0.00690 0.00488 0.00714
Cr2 0.00593 0.00849 0.00748
Ga1 -0.01369 -0.00093 0.00562
Ga2 0.00590 0.00282 -0.00026
Ru1 0.00328 -0.00446 -0.00166
Ru2 0.00171 0.00217 0.00045
Ru3 -0.00133 -0.00191 0.00585
Ru4 -0.01221 -0.04295 -0.00236
Ru5 -0.00211 0.00530 -0.00118
Ru6 0.00634 -0.00224 -0.01699

O3 moved by 0.00267 0.00442 0.01408
O1 -0.00029 -0.00028 0.00183
O2 0.00174 0.00017 -0.00437
O3 -0.01872 -0.04371 -0.15693
O4 0.00012 -0.00039 -0.00296
O5 0.00140 -0.00289 -0.00311
O6 0.01166 0.00274 -0.00692
O7 -0.00917 0.03936 0.00360
O8 -0.00056 0.00068 0.00230
O9 -0.00559 0.00250 0.01013
O10 -0.00409 0.01626 0.00354
O11 -0.00131 -0.00132 0.00058
O12 0.00602 -0.00042 0.01584
O13 -0.00573 0.00304 0.00195
O14 -0.00274 -0.01357 -0.00741
O15 -0.00307 0.00218 0.00076
O16 -0.00266 -0.00214 0.00149
O17 -0.00222 -0.00702 0.02124
O18 0.00215 0.00172 0.00195
P1 0.00492 0.00072 -0.00378
P2 0.02106 0.01185 0.06678
Cr1 0.00653 0.00026 -0.00409
Cr2 -0.00522 -0.00117 -0.00331
Ga1 0.00366 -0.00147 0.01172
Ga2 0.00046 -0.00006 0.01122
Ru1 0.00076 -0.00007 0.00186
Ru2 0.00584 -0.00323 -0.00244
Ru3 -0.00334 -0.00777 -0.00579
Ru4 0.00262 -0.00128 0.05342
Ru5 -0.00921 -0.00602 -0.00303
Ru6 0.00500 0.01135 -0.00606

O3 moved by -0.00267 -0.00442 -0.01408
O1 0.00102 0.00132 -0.00247
O2 -0.00140 0.00163 0.00430
O3 0.01754 0.03619 0.16243
O4 -0.00090 -0.00371 0.00702
O5 -0.00106 -0.00194 0.00090
O6 -0.00971 -0.00225 0.00640
O7 0.00863 -0.03812 -0.00373
O8 -0.00141 0.00185 -0.00537
O9 0.00317 -0.00202 -0.00961
O10 0.00393 -0.02555 -0.00390
O11 -0.00106 0.00159 0.00066
O12 -0.00554 -0.00168 -0.00970
O13 -0.00445 0.00274 -0.00250
O14 0.01345 0.01746 0.00291
O15 0.00391 0.00168 -0.00551
O16 0.00114 0.00163 -0.00018
O17 0.00471 0.00063 -0.02528
O18 -0.00256 0.00179 -0.00336
P1 0.00193 -0.01214 0.00790
P2 -0.02571 -0.01357 -0.06206
Cr1 -0.00529 0.00093 0.00137
Cr2 0.00499 0.00325 0.00230
Ga1 -0.00272 0.00030 -0.01035
Ga2 -0.00024 0.00124 -0.01400
Ru1 0.00292 -0.00044 -0.00264
Ru2 -0.00289 0.00540 0.00789
Ru3 0.00004 0.00562 0.01032
Ru4 -0.00408 0.00185 -0.05772
Ru5 -0.00216 0.01802 -0.00021
Ru6 0.00384 -0.00367 0.00419

O4 moved by 0.01500 0.00003 -0.00005
O1 0.00331 -0.00589 0.00657
O2 0.00540 -0.01225 -0.00078
O3 0.00334 0.01252 -0.00565
O4 -0.20478 -0.01138 -0.00722
O5 0.01379 -0.00338 -0.00036
O6 0.00610 -0.01448 0.00827
O7 0.00384 0.01386 0.00151
O8 0.00041 0.00711 -0.00821
O9 0.00015 -0.00111 0.00091
O10 0.00388 -0.00933 -0.00739
O11 0.00215 0.00086 0.00765
O12 -0.00013 -0.00080 0.00202
O13 -0.00430 0.00296 -0.00162
O14 0.00588 0.00339 -0.00207
O15 -0.00743 0.00293 0.00039
O16 -0.00276 0.00100 -0.01034
O17 -0.00071 -0.00394 0.00385
O18 0.01051 0.00439 0.00038
P1 0.00455 -0.00708 0.00586
P2 -0.00013 -0.00874 0.00200
Cr1 -0.00614 0.00056 -0.00141
Cr2 0.03141 0.00113 -0.00088
Ga1 -0.00791 -0.00152 0.00140
Ga2 0.01633 0.00108 0.00090
Ru1 0.06425 -0.02435 0.00765
Ru2 0.00615 0.00312 -0.00045
Ru3 -0.00161 -0.00007 0.00249
Ru4 0.05481 0.03204 -0.00115
Ru5 -0.00481 0.01304 0.00030
Ru6 0.00445 0.00434 -0.00459

O4 moved by -0.01500 -0.00003 0.00005
O1 -0.00258 0.00701 -0.00725
O2 -0.00506 0.01404 0.00072
O3 -0.00395 -0.01634 0.00367
O4 0.20448 0.01498 0.01453
O5 -0.01399 -0.00165 -0.00202
O6 -0.00437 0.01483 -0.00841
O7 -0.00438 -0.01146 -0.00140
O8 -0.00238 -0.00439 0.00493
O9 -0.00242 0.00151 -0.00062
O10 -0.00387 -0.00059 0.00686
O11 -0.00451 -0.00061 -0.00634
O12 0.00045 -0.00134 0.00365
O13 -0.00585 0.00286 0.00110
O14 0.00463 0.00000 -0.00181
O15 0.00852 0.00104 -0.00503
O16 0.00111 -0.00143 0.01106
O17 0.00311 -0.00262 -0.00726
O18 -0.01118 -0.00128 -0.00205
P1 0.00232 -0.00463 -0.00172
P2 -0.00425 0.00520 0.00384
Cr1 0.00736 0.00054 -0.00123
Cr2 -0.03181 0.00046 -0.00022
Ga1 0.00875 0.00020 -0.00002
Ga2 -0.01672 -0.00086 -0.00418
Ru1 -0.05783 0.02058 -0.00914
Ru2 -0.00299 -0.00086 0.00580
Ru3 -0.00181 -0.00196 0.00213
Ru4 -0.05861 -0.03562 0.00145
Ru5 -0.00661 -0.00097 -0.00348
Ru6 0.00444 0.00340 0.00247

O4 moved by 0.00626 0.01363 -0.00002
O1 -0.00531 0.00018 -0.00591
O2 -0.00910 0.00949 0.00282
O3 0.01044 0.02071 -0.00822
O4 -0.09361 -0.25745 0.03271
O5 0.00470 -0.01282 -0.00436
O6 -0.00960 0.00661 -0.00693
O7 0.01097 0.02079 0.00642
O8 0.00332 0.00575 -0.01268
O9 -0.00092 -0.00025 -0.00012
O10 -0.00162 -0.00727 0.00289
O11 0.00268 -0.00162 0.00944
O12 0.00029 0.00121 0.00174
O13 -0.00484 0.00257 -0.00021
O14 0.00636 0.00481 -0.00340
O15 -0.00376 0.01134 0.00096
O16 0.00017 -0.00172 0.00188
O17 -0.00091 -0.00629 0.00237
O18 0.00704 0.02955 0.01099
P1 0.00465 -0.00544 0.00851
P2 -0.00018 -0.01657 -0.00245
Cr1 -0.00130 -0.00129 0.00096
Cr2 0.01517 0.05109 -0.00680
Ga1 -0.00208 0.00502 0.00349
Ga2 0.00619 0.02099 -0.02095
Ru1 -0.00331 0.03881 0.00168
Ru2 0.00260 0.00129 -0.00322
Ru3 -0.00004 0.00083 -0.00171
Ru4 0.06508 0.07071 -0.00601
Ru5 -0.00657 0.00337 -0.00494
Ru6 0.00350 0.00563 0.00108

O4 moved by -0.00626 -0.01363 0.00002
O1 0.00600 0.00064 0.00531
O2 0.00932 -0.00763 -0.00281
O3 -0.01151 -0.02478 0.00655
O4 0.09980 0.25271 -0.02327
O5 -0.00436 0.00828 0.00224
O6 0.01142 -0.00570 0.00646
O7 -0.01113 -0.01797 -0.00613
O8 -0.00521 -0.00317 0.00930
O9 -0.00137 0.00071 0.00041
O10 0.00163 -0.00263 -0.00357
O11 -0.00511 0.00179 -0.00824
O12 0.00000 -0.00331 0.00391
O13 -0.00533 0.00321 -0.00031
O14 0.00411 -0.00145 -0.00045
O15 0.00481 -0.00761 -0.00587
O16 -0.00170 0.00117 -0.00041
O17 0.00346 -0.00029 -0.00596
O18 -0.00802 -0.02577 -0.01296
P1 0.00223 -0.00611 -0.00429
P2 -0.00428 0.01296 0.00808
Cr1 0.00247 0.00250 -0.00362
Cr2 -0.01570 -0.04288 0.00359
Ga1 0.00305 -0.00631 -0.00215
Ga2 -0.00668 -0.02040 0.01793
Ru1 0.00712 -0.03972 -0.00317
Ru2 0.00032 0.00084 0.00873
Ru3 -0.00333 -0.00303 0.00642
Ru4 -0.07244 -0.07660 0.00568
Ru5 -0.00490 0.00853 0.00175
Ru6 0.00538 0.00205 -0.00314

O4 moved by 0.00267 0.00442 0.01408
O1 0.00481 -0.00687 0.00592
O2 -0.00345 0.00844 -0.00597
O3 -0.00862 -0.01630 0.00069
O4 -0.05016 -0.04886 -0.21475
O5 0.00094 -0.01029 -0.00764
O6 0.01572 -0.01717 0.00366
O7 0.00500 0.01127 -0.00256
O8 -0.00377 -0.00378 0.00450
O9 -0.00051 -0.00120 0.00414
O10 -0.00783 -0.00403 0.01319
O11 0.00360 -0.00223 0.01648
O12 -0.00030 -0.00195 0.00632
O13 -0.00600 0.00319 0.00224
O14 0.00422 0.00115 0.00181
O15 -0.00273 0.00824 0.00210
O16 -0.00178 0.00169 0.00448
O17 0.00185 -0.00197 0.00000
O18 0.00555 0.02013 -0.01099
P1 0.00398 -0.00482 -0.00513
P2 -0.00354 -0.00039 -0.00013
Cr1 -0.00016 0.00046 0.00531
Cr2 0.00516 -0.00269 0.04034
Ga1 -0.00016 0.00170 0.00350
Ga2 0.00414 0.00643 0.06852
Ru1 -0.00420 0.02214 0.04235
Ru2 0.00248 0.00124 -0.00911
Ru3 -0.00211 -0.00115 -0.00889
Ru4 0.03661 0.02990 0.04899
Ru5 -0.00319 0.00384 -0.00180
Ru6 0.00445 0.00391 -0.00757

O4 moved by -0.00267 -0.00442 -0.01408
O1 -0.00420 0.00804 -0.00657
O2 0.00375 -0.00650 0.00576
O3 0.00799 0.01262 -0.00280
O4 0.05198 0.05014 0.21111
O5 -0.00054 0.00580 0.00532
O6 -0.01365 0.01749 -0.00418
O7 -0.00537 -0.00878 0.00260
O8 0.00187 0.00636 -0.00758
O9 -0.00176 0.00160 -0.00381
O10 0.00747 -0.00570 -0.01335
O11 -0.00572 0.00243 -0.01469
O12 0.00058 -0.00020 -0.00060
O13 -0.00420 0.00260 -0.00272
O14 0.00629 0.00227 -0.00565
O15 0.00353 -0.00442 -0.00691
O16 0.00035 -0.00233 -0.00279
O17 0.00052 -0.00471 -0.00356
O18 -0.00603 -0.01711 0.01004
P1 0.00288 -0.00669 0.00918
P2 -0.00090 -0.00319 0.00580
Cr1 0.00137 0.00075 -0.00793
Cr2 -0.00558 0.00448 -0.04083
Ga1 0.00111 -0.00285 -0.00212
Ga2 -0.00451 -0.00720 -0.06291
Ru1 0.00809 -0.02344 -0.04381
Ru2 0.00048 0.00093 0.01437
Ru3 -0.00121 -0.00102 0.01339
Ru4 -0.04080 -0.03308 -0.04886
Ru5 -0.00823 0.00797 -0.00134
Ru6 0.00445 0.00378 0.00547

O5 moved by 0.01500 0.00003 -0.00005
O1 0.00300 0.00537 -0.00489
O2 0.00391 0.01338 0.00060
O3 0.00639 -0.01431 0.00298
O4 0.01373 -0.00344 0.00054
O5 -0.21371 0.01266 0.00955
O6 0.00944 0.01497 -0.00845
O7 0.00223 -0.01046 -0.00115
O8 0.00088 -0.00249 0.00265
O9 -0.00234 0.00158 -0.00033
O10 0.00247 -0.00074 0.00791
O11 -0.00027 -0.00108 -0.00694
O12 -0.00048 -0.00134 0.00333
O13 -0.00563 0.00283 0.00064
O14 0.00526 0.00083 -0.00243
O15 0.01279 -0.00018 -0.00990
O16 0.00186 -0.00011 0.01135
O17 0.00303 -0.00229 -0.00808
O18 -0.01061 -0.00075 -0.00041
P1 0.00299 -0.00436 -0.00100
P2 -0.00085 0.00487 0.00419
Cr1 0.03144 -0.00047 -0.00087
Cr2 -0.00659 0.00099 -0.00083
Ga1 0.01808 -0.00182 -0.00163
Ga2 -0.00902 0.00099 -0.00178
Ru1 0.07303 0.02061 -0.00427
Ru2 0.00127 -0.00197 0.00805
Ru3 0.00010 -0.00153 0.00015
Ru4 0.05829 -0.03296 0.00231
Ru5 -0.00476 -0.00179 -0.00320
Ru6 0.00411 0.00307 0.00191

O5 moved by -0.01500 -0.00003 0.00005
O1 -0.00232 -0.00427 0.00422
O2 -0.00358 -0.01155 -0.00065
O3 -0.00698 0.01044 -0.00490
O4 -0.01404 -0.00064 0.00332
O5 0.21396 -0.00955 -0.00844
O6 -0.00762 -0.01463 0.00824
O7 -0.00278 0.01283 0.00129
O8 -0.00288 0.00517 -0.00591
O9 0.00007 -0.00117 0.00063
O10 -0.00261 -0.00917 -0.00844
O11 -0.00204 0.00132 0.00821
O12 0.00079 -0.00079 0.00235
O13 -0.00452 0.00299 -0.00116
O14 0.00525 0.00256 -0.00145
O15 -0.01168 0.00349 0.00481
O16 -0.00347 -0.00033 -0.01034
O17 -0.00063 -0.00426 0.00459
O18 0.01012 0.00430 -0.00093
P1 0.00388 -0.00729 0.00517
P2 -0.00356 -0.00840 0.00159
Cr1 -0.03016 0.00127 -0.00199
Cr2 0.00636 0.00100 -0.00012
Ga1 -0.01719 0.00031 0.00318
Ga2 0.00861 -0.00056 -0.00125
Ru1 -0.07306 -0.02441 0.00229
Ru2 0.00185 0.00418 -0.00259
Ru3 -0.00352 -0.00054 0.00444
Ru4 -0.05632 0.02927 -0.00214
Ru5 -0.00666 0.01383 0.00002
Ru6 0.00477 0.00465 -0.00401

O5 moved by 0.00626 0.01363 -0.00002
O1 0.00911 0.00442 -0.01022
O2 0.01180 0.02143 0.00420
O3 -0.00797 0.00685 -0.00217
O4 0.00487 -0.01267 -0.00299
O5 -0.07591 -0.22882 0.01550
O6 0.01853 0.01844 -0.01287
O7 -0.00507 0.00995 0.00587
O8 -0.00556 0.00112 -0.00710
O9 -0.00161 0.00135 -0.00038
O10 0.00306 -0.00312 0.00888
O11 -0.00301 -0.00240 0.00330
O12 -0.00029 0.00124 0.00194
O13 -0.00593 0.00277 0.00085
O14 0.00482 0.00214 -0.00224
O15 0.00172 0.02727 0.00436
O16 -0.00009 -0.00152 0.01328
O17 0.00288 -0.00525 -0.00278
O18 -0.00286 0.01054 0.00225
P1 0.00318 -0.00418 0.00540
P2 -0.00475 -0.01081 -0.00275
Cr1 0.00995 0.03974 -0.00685
Cr2 -0.00395 -0.00199 0.00173
Ga1 0.00829 0.01854 -0.01216
Ga2 -0.00505 0.00647 -0.00018
Ru1 0.06400 0.05782 -0.00104
Ru2 -0.00109 0.00042 0.00211
Ru3 0.00068 -0.00243 -0.00259
Ru4 -0.02238 0.04138 -0.00100
Ru5 -0.00281 -0.00346 -0.00687
Ru6 0.00548 0.00478 0.00452

O5 moved by -0.00626 -0.01363 0.00002
O1 -0.00832 -0.00338 0.00948
O2 -0.01120 -0.01927 -0.00417
O3 0.00733 -0.01028 0.00013
O4 -0.00517 0.00888 0.00704
O5 0.08130 0.22143 -0.01355
O6 -0.01708 -0.01809 0.01285
O7 0.00444 -0.00761 -0.00573
O8 0.00354 0.00139 0.00387
O9 -0.00065 -0.00095 0.00066
O10 -0.00320 -0.00692 -0.00951
O11 0.00074 0.00263 -0.00216
O12 0.00063 -0.00332 0.00375
O13 -0.00423 0.00306 -0.00134
O14 0.00569 0.00125 -0.00166
O15 -0.00121 -0.02335 -0.00912
O16 -0.00151 0.00099 -0.01235
O17 -0.00053 -0.00139 -0.00054
O18 0.00238 -0.00720 -0.00373
P1 0.00369 -0.00752 -0.00120
P2 0.00034 0.00715 0.00859
Cr1 -0.00860 -0.03308 0.00187
Cr2 0.00366 0.00409 -0.00267
Ga1 -0.00745 -0.01988 0.01423
Ga2 0.00464 -0.00608 -0.00280
Ru1 -0.06550 -0.06201 -0.00167
Ru2 0.00419 0.00174 0.00337
Ru3 -0.00407 0.00035 0.00721
Ru4 0.02138 -0.04107 0.00216
Ru5 -0.00862 0.01547 0.00357
Ru6 0.00342 0.00299 -0.00658

O5 moved by 0.00267 0.00442 0.01408
O1 -0.00280 -0.00296 0.00217
O2 0.00405 0.01279 -0.00592
O3 0.01178 -0.01849 0.00001
O4 0.00263 -0.00922 -0.00520
O5 -0.02593 -0.06166 -0.16575
O6 -0.01151 -0.01190 -0.00048
O7 -0.00366 0.00701 -0.00369
O8 0.00250 -0.00294 0.00421
O9 -0.00125 0.00016 0.00242
O10 0.00943 -0.00097 0.01672
O11 -0.00614 -0.00119 0.01476
O12 -0.00085 -0.00203 0.00639
O13 -0.00595 0.00318 0.00239
O14 0.00496 0.00239 0.00008
O15 0.00027 0.02053 -0.01348
O16 0.00166 0.00260 0.00805
O17 0.00070 -0.00194 -0.00277
O18 -0.00099 0.00882 0.00404
P1 0.00389 -0.00424 -0.00528
P2 0.00105 0.00102 0.00175
Cr1 0.00705 -0.00412 0.04030
Cr2 -0.00145 -0.00004 0.00554
Ga1 0.00434 0.00970 0.01582
Ga2 -0.00308 0.00267 0.00178
Ru1 0.03563 0.02902 0.04744
Ru2 -0.00164 0.00030 -0.00982
Ru3 0.00046 -0.00242 -0.00753
Ru4 -0.02154 0.01870 0.05468
Ru5 -0.00848 0.00152 -0.00303
Ru6 0.00489 0.00376 -0.00557

O5 moved by -0.00267 -0.00442 -0.01408
O1 0.00350 0.00406 -0.00271
O2 -0.00364 -0.01083 0.00573
O3 -0.01227 0.01458 -0.00198
O4 -0.00335 0.00544 0.00905
O5 0.02745 0.06096 0.15984
O6 0.01335 0.01250 -0.00010
O7 0.00304 -0.00469 0.00370
O8 -0.00456 0.00561 -0.00739
O9 -0.00104 0.00026 -0.00212
O10 -0.00918 -0.00871 -0.01677
O11 0.00358 0.00144 -0.01313
O12 0.00115 -0.00011 -0.00067
O13 -0.00423 0.00262 -0.00287
O14 0.00554 0.00101 -0.00392
O15 0.00025 -0.01706 0.00923
O16 -0.00324 -0.00324 -0.00649
O17 0.00178 -0.00472 -0.00072
O18 0.00058 -0.00544 -0.00545
P1 0.00299 -0.00729 0.00939
P2 -0.00545 -0.00453 0.00400
Cr1 -0.00577 0.00518 -0.04269
Cr2 0.00125 0.00214 -0.00648
Ga1 -0.00357 -0.01186 -0.00982
Ga2 0.00254 -0.00216 -0.00472
Ru1 -0.03390 -0.03156 -0.04962
Ru2 0.00459 0.00186 0.01507
Ru3 -0.00375 0.00030 0.01200
Ru4 0.02135 -0.01995 -0.05365
Ru5 -0.00293 0.01030 -0.00013
Ru6 0.00398 0.00393 0.00345

O6 moved by 0.01500 0.00003 -0.00005
O1 0.00160 0.00046 0.00058
O2 -0.00062 0.00014 0.00167
O3 0.04063 0.00515 0.00029
O4 0.00493 -0.01576 0.02084
O5 0.00870 0.01360 -0.02119
O6 -0.17758 -0.01708 -0.01407
O7 -0.00047 0.00159 0.00130
O8 -0.00194 0.00173 -0.00261
O9 0.00243 0.00375 0.00883
O10 -0.01181 -0.00592 -0.00107
O11 -0.01270 0.00233 0.00471
O12 0.00169 0.00022 -0.00469
O13 -0.00475 0.00255 -0.00219
O14 0.01146 -0.00308 -0.00029
O15 -0.00031 -0.00063 -0.00285
O16 -0.00851 0.00159 0.00319
O17 0.00263 -0.00368 -0.00360
O18 0.00011 0.00243 -0.00170
P1 0.00196 -0.00884 0.00409
P2 -0.00090 -0.00095 0.00167
Cr1 0.00045 -0.00433 -0.00161
Cr2 -0.00013 0.00570 -0.00080
Ga1 0.03727 0.01583 0.01123
Ga2 0.03150 -0.01724 -0.00988
Ru1 0.04538 0.00245 0.00244
Ru2 0.00049 -0.00050 0.00257
Ru3 -0.00464 -0.00262 0.00580
Ru4 -0.00627 -0.00033 0.00027
Ru5 0.03453 0.01500 -0.00033
Ru6 0.00490 0.00646 -0.00259

O6 moved by -0.01500 -0.00003 0.00005
O1 -0.00088 0.00058 -0.00120
O2 0.00093 0.00179 -0.00176
O3 -0.04184 -0.00911 -0.00244
O4 -0.00561 0.01209 -0.01707
O5 -0.00828 -0.01793 0.01847
O6 0.17885 0.01069 0.01122
O7 -0.00004 0.00062 -0.00123
O8 -0.00004 0.00081 -0.00052
O9 -0.00470 -0.00328 -0.00834
O10 0.01179 -0.00382 0.00045
O11 0.01019 -0.00239 -0.00350
O12 -0.00141 -0.00232 0.01052
O13 -0.00543 0.00324 0.00171
O14 -0.00082 0.00624 -0.00340
O15 0.00115 0.00450 -0.00194
O16 0.00695 -0.00211 -0.00175
O17 -0.00018 -0.00292 0.00002
O18 -0.00052 0.00109 0.00025
P1 0.00491 -0.00271 0.00002
P2 -0.00379 -0.00231 0.00405
Cr1 0.00078 0.00546 -0.00109
Cr2 -0.00010 -0.00360 -0.00017
Ga1 -0.03297 -0.01397 -0.00850
Ga2 -0.03429 0.02056 0.00788
Ru1 -0.04132 -0.00271 -0.00320
Ru2 0.00246 0.00260 0.00284
Ru3 0.00130 0.00048 -0.00116
Ru4 0.00495 -0.00009 0.00191
Ru5 -0.04604 -0.00269 -0.00251
Ru6 0.00399 0.00124 0.00046

O6 moved by 0.00626 0.01363 -0.00002
O1 0.00092 0.00192 0.00067
O2 -0.00055 0.02270 0.01666
O3 0.01756 -0.00388 0.00340
O4 -0.01158 0.00442 -0.00815
O5 0.01728 0.01650 -0.02796
O6 -0.08723 -0.29051 0.00212
O7 0.00215 0.00344 0.00371
O8 -0.00076 0.00177 -0.00123
O9 0.00368 0.00038 0.00325
O10 -0.00910 0.02021 -0.00481
O11 -0.00240 0.04564 0.04458
O12 -0.00178 -0.00484 0.00032
O13 -0.00295 0.00018 -0.00817
O14 0.00373 0.00269 -0.00334
O15 -0.00081 -0.00216 -0.00028
O16 -0.00128 -0.00245 0.00320
O17 0.00158 -0.00241 -0.00420
O18 0.00111 -0.00098 -0.00099
P1 -0.00112 -0.00326 0.00533
P2 -0.00873 -0.00571 -0.00016
Cr1 -0.00385 -0.00625 -0.00677
Cr2 0.00355 -0.00352 -0.00488
Ga1 0.02847 0.03694 0.01284
Ga2 0.00405 0.02554 -0.00004
Ru1 0.02299 0.03688 0.00209
Ru2 -0.00023 0.00397 -0.01013
Ru3 -0.00414 -0.00100 0.00934
Ru4 -0.00303 0.00424 -0.00215
Ru5 0.02703 0.09526 -0.02455
Ru6 0.00545 0.00436 0.00032

O6 moved by -0.00626 -0.01363 0.00002
O1 -0.00018 -0.00089 -0.00135
O2 0.00100 -0.02150 -0.01728
O3 -0.01815 0.00026 -0.00548
O4 0.01079 -0.00851 0.01219
O5 -0.01650 -0.02085 0.02483
O6 0.08538 0.29571 -0.00841
O7 -0.00274 -0.00117 -0.00365
O8 -0.00124 0.00076 -0.00193
O9 -0.00604 0.00005 -0.00287
O10 0.00922 -0.03063 0.00435
O11 -0.00029 -0.04452 -0.04227
O12 0.00213 0.00280 0.00532
O13 -0.00728 0.00569 0.00784
O14 0.00676 0.00082 -0.00060
O15 0.00165 0.00607 -0.00439
O16 -0.00028 0.00191 -0.00159
O17 0.00091 -0.00422 0.00064
O18 -0.00146 0.00445 -0.00046
P1 0.00807 -0.00839 -0.00119
P2 0.00422 0.00186 0.00610
Cr1 0.00519 0.00740 0.00414
Cr2 -0.00387 0.00565 0.00395
Ga1 -0.02211 -0.03433 -0.00945
Ga2 -0.00539 -0.02461 -0.00267
Ru1 -0.01897 -0.03746 -0.00324
Ru2 0.00318 -0.00177 0.01544
Ru3 0.00081 -0.00114 -0.00482
Ru4 0.00170 -0.00460 0.00413
Ru5 -0.03991 -0.09213 0.02509
Ru6 0.00342 0.00333 -0.00237

O6 moved by 0.00267 0.00442 0.01408
O1 0.00004 0.00106 0.00329
O2 0.00107 0.01685 -0.00101
O3 0.00546 -0.00131 -0.00608
O4 0.00414 -0.01093 0.00526
O5 -0.00186 -0.00538 -0.00610
O6 -0.04798 -0.08626 -0.15099
O7 -0.00102 0.00036 -0.00311
O8 -0.00055 0.00129 0.00287
O9 0.00650 0.00534 0.01330
O10 -0.00384 -0.00697 -0.00628
O11 0.00143 0.04473 0.02469
O12 -0.00753 -0.00004 0.01212
O13 -0.00725 -0.00276 0.00337
O14 0.00590 0.00208 -0.00208
O15 0.00415 0.00467 0.00074
O16 0.00074 0.00442 0.02424
O17 0.00265 -0.00336 -0.00263
O18 -0.00211 0.00439 0.00074
P1 0.00642 0.00173 -0.00503
P2 -0.00081 -0.00403 0.00900
Cr1 -0.00115 -0.00059 -0.00345
Cr2 0.00148 0.00104 -0.00205
Ga1 0.02018 0.01703 0.02631
Ga2 -0.00207 0.00962 0.01834
Ru1 0.01320 -0.00124 0.03253
Ru2 -0.00363 -0.00620 -0.01466
Ru3 -0.00101 -0.00872 0.00026
Ru4 -0.00106 0.00084 0.00092
Ru5 0.00508 0.01613 0.03129
Ru6 0.00346 0.00623 -0.00576

O6 moved by -0.00267 -0.00442 -0.01408
O1 0.00068 -0.00003 -0.00390
O2 -0.00067 -0.01554 0.00092
O3 -0.00600 -0.00231 0.00411
O4 -0.00479 0.00710 -0.00123
O5 0.00206 0.00058 0.00404
O6 0.04792 0.08308 0.15609
O7 0.00049 0.00192 0.00323
O8 -0.00142 0.00126 -0.00598
O9 -0.00860 -0.00482 -0.01271
O10 0.00377 -0.00282 0.00579
O11 -0.00386 -0.04364 -0.02327
O12 0.00775 -0.00203 -0.00632
O13 -0.00297 0.00843 -0.00374
O14 0.00462 0.00130 -0.00185
O15 -0.00335 -0.00085 -0.00549
O16 -0.00228 -0.00493 -0.02348
O17 -0.00020 -0.00320 -0.00085
O18 0.00168 -0.00091 -0.00213
P1 0.00047 -0.01336 0.00913
P2 -0.00363 0.00037 -0.00315
Cr1 0.00238 0.00182 0.00073
Cr2 -0.00173 0.00104 0.00104
Ga1 -0.01718 -0.01674 -0.02477
Ga2 0.00132 -0.00889 -0.02149
Ru1 -0.00963 0.00129 -0.03865
Ru2 0.00680 0.00843 0.02006
Ru3 -0.00244 0.00660 0.00436
Ru4 -0.00019 -0.00129 0.00101
Ru5 -0.01637 -0.00333 -0.03521
Ru6 0.00540 0.00151 0.00370

O7 moved by 0.01500 0.00003 -0.00005
O1 0.02179 -0.00053 -0.00352
O2 0.01317 0.00055 -0.00370
O3 -0.01142 -0.00403 -0.00781
O4 0.00376 0.00825 0.00351
O5 0.00261 -0.00877 -0.00313
O6 0.00068 0.00309 -0.00182
O7 -0.26991 -0.03025 -0.04508
O8 -0.00493 0.00285 0.00440
O9 -0.00093 -0.00058 0.00100
O10 0.00038 -0.00742 0.00029
O11 -0.00339 0.00022 -0.00078
O12 -0.00048 -0.00029 0.00365
O13 -0.00643 0.00373 0.00220
O14 0.01572 -0.01602 -0.05943
O15 0.00205 0.00707 -0.00920
O16 -0.00059 -0.00060 0.00121
O17 0.00092 -0.00267 -0.00167
O18 0.00297 -0.00477 0.00575
P1 0.00421 -0.00827 -0.00485
P2 0.08671 0.04466 0.09230
Cr1 0.07352 -0.01429 -0.04679
Cr2 0.06075 0.00850 0.03198
Ga1 0.00085 0.00050 -0.00081
Ga2 -0.00102 -0.00469 0.00347
Ru1 0.00173 -0.00043 0.00043
Ru2 0.00117 0.00102 0.00401
Ru3 -0.00118 -0.00115 -0.00094
Ru4 -0.00151 0.00005 0.00157
Ru5 -0.00087 0.01684 0.02597
Ru6 0.00966 0.00746 0.00782

O7 moved by -0.01500 -0.00003 0.00005
O1 -0.02118 0.00135 0.00227
O2 -0.01274 0.00126 0.00361
O3 0.01077 -0.00028 0.00560
O4 -0.00447 -0.01233 0.00042
O5 -0.00238 0.00399 0.00089
O6 0.00114 -0.00248 0.00142
O7 0.27138 0.03691 0.05618
O8 0.00299 -0.00030 -0.00760
O9 -0.00135 0.00101 -0.00075
O10 -0.00043 -0.00253 -0.00083
O11 0.00103 0.00011 0.00187
O12 0.00079 -0.00180 0.00201
O13 -0.00373 0.00207 -0.00273
O14 -0.00524 0.01936 0.05572
O15 -0.00127 -0.00314 0.00439
O16 -0.00095 0.00004 0.00007
O17 0.00151 -0.00395 -0.00183
O18 -0.00338 0.00839 -0.00727
P1 0.00265 -0.00333 0.00908
P2 -0.09300 -0.04908 -0.08840
Cr1 -0.06823 0.01393 0.03980
Cr2 -0.06560 -0.00762 -0.03722
Ga1 0.00001 -0.00176 0.00222
Ga2 0.00064 0.00524 -0.00645
Ru1 0.00196 -0.00008 -0.00119
Ru2 0.00186 0.00116 0.00149
Ru3 -0.00218 -0.00096 0.00557
Ru4 0.00024 -0.00047 0.00032
Ru5 -0.01007 -0.00496 -0.02905
Ru6 -0.00075 0.00032 -0.00961

O7 moved by 0.00626 0.01363 -0.00002
O1 0.00833 -0.00206 0.01153
O2 0.00468 -0.00179 -0.00826
O3 0.00019 0.04644 0.01796
O4 0.01266 0.01620 0.00556
O5 -0.00936 0.00858 0.00135
O6 0.00125 0.00356 -0.00238
O7 -0.14306 -0.23704 -0.25212
O8 -0.00037 0.00403 0.01321
O9 -0.00205 0.00040 0.00250
O10 -0.00048 -0.00241 0.00089
O11 -0.00267 0.00520 -0.01458
O12 0.00054 -0.00107 0.00562
O13 -0.00614 0.00377 0.00237
O14 0.00527 -0.00598 -0.00476
O15 0.00557 0.00618 -0.01307
O16 -0.00097 -0.00009 0.00162
O17 0.00152 -0.00226 -0.00314
O18 -0.00256 0.00031 -0.00228
P1 0.00288 -0.00723 -0.00791
P2 0.06698 0.15077 0.20674
Cr1 0.02623 0.01174 -0.00917
Cr2 0.02749 0.01928 0.02125
Ga1 0.01060 -0.00910 0.00080
Ga2 -0.01177 -0.01312 0.00271
Ru1 0.00203 -0.00413 -0.00113
Ru2 0.00166 0.00207 0.00742
Ru3 -0.00127 -0.00120 0.00001
Ru4 -0.00151 -0.00139 0.00404
Ru5 -0.00128 0.00881 0.02028
Ru6 0.00562 0.00157 -0.00702

O7 moved by -0.00626 -0.01363 0.00002
O1 -0.00785 0.00315 -0.01218
O2 -0.00431 0.00357 0.00817
O3 -0.00099 -0.04865 -0.01904
O4 -0.01372 -0.02059 -0.00193
O5 0.00974 -0.01337 -0.00373
O6 0.00058 -0.00297 0.00196
O7 0.14418 0.23457 0.24107
O8 -0.00156 -0.00144 -0.01643
O9 -0.00023 0.00000 -0.00217
O10 0.00041 -0.00740 -0.00137
O11 0.00035 -0.00500 0.01605
O12 -0.00025 -0.00108 0.00009
O13 -0.00402 0.00202 -0.00289
O14 0.00524 0.00919 0.00050
O15 -0.00458 -0.00227 0.00807
O16 -0.00055 -0.00043 -0.00033
O17 0.00091 -0.00432 -0.00042
O18 0.00213 0.00314 0.00089
P1 0.00400 -0.00433 0.01199
P2 -0.07088 -0.15030 -0.18879
Cr1 -0.02564 -0.01089 0.00674
Cr2 -0.02911 -0.01700 -0.02372
Ga1 -0.00956 0.00775 0.00056
Ga2 0.01127 0.01358 -0.00575
Ru1 0.00163 0.00368 0.00041
Ru2 0.00137 0.00011 -0.00202
Ru3 -0.00209 -0.00091 0.00457
Ru4 0.00030 0.00121 -0.00198
Ru5 -0.00999 0.00290 -0.02329
Ru6 0.00325 0.00613 0.00501

O7 moved by 0.00267 0.00442 0.01408
O1 0.00239 0.01078 0.02787
O2 0.00072 -0.00517 -0.02018
O3 -0.00145 0.03832 0.00081
O4 0.00544 0.01031 -0.00143
O5 -0.00407 0.00753 -0.00591
O6 0.00219 0.00477 -0.00543
O7 -0.10919 -0.32311 -0.62798
O8 0.00464 0.01095 0.03470
O9 -0.00100 0.00014 0.00500
O10 -0.00129 -0.00533 0.00097
O11 -0.00135 -0.00932 0.01190
O12 0.00006 -0.00126 0.00782
O13 -0.00660 0.00424 0.00503
O14 -0.00590 0.02223 0.06198
O15 -0.00528 -0.00600 0.00476
O16 -0.00049 0.00016 0.00450
O17 0.00078 -0.00271 -0.00128
O18 0.00492 -0.00695 0.00608
P1 0.00080 -0.00859 -0.01974
P2 0.09008 0.22943 0.40842
Cr1 -0.00872 0.01504 0.04204
Cr2 0.03237 0.01537 0.05220
Ga1 0.00629 -0.00691 0.00454
Ga2 -0.00667 -0.00737 0.00510
Ru1 0.00207 -0.00125 0.00219
Ru2 -0.00007 0.00059 -0.00849
Ru3 -0.00103 -0.00224 -0.00466
Ru4 -0.00094 -0.00106 0.00894
Ru5 0.00005 0.02043 0.02798
Ru6 0.00128 -0.00299 -0.02769

O7 moved by -0.00267 -0.00442 -0.01408
O1 -0.00196 -0.00973 -0.02845
O2 -0.00038 0.00701 0.02022
O3 0.00078 -0.04160 -0.00280
O4 -0.00613 -0.01423 0.00537
O5 0.00427 -0.01210 0.00366
O6 -0.00033 -0.00411 0.00494
O7 0.10479 0.29957 0.59192
O8 -0.00663 -0.00877 -0.03889
O9 -0.00128 0.00032 -0.00471
O10 0.00123 -0.00459 -0.00149
O11 -0.00103 0.00943 -0.01072
O12 0.00025 -0.00079 -0.00211
O13 -0.00355 0.00155 -0.00554
O14 0.01563 -0.01821 -0.06427
O15 0.00609 0.00986 -0.00935
O16 -0.00106 -0.00075 -0.00318
O17 0.00163 -0.00393 -0.00220
O18 -0.00534 0.01051 -0.00742
P1 0.00602 -0.00309 0.02360
P2 -0.08701 -0.20583 -0.36193
Cr1 0.01192 -0.01469 -0.04687
Cr2 -0.03719 -0.01447 -0.05680
Ga1 -0.00529 0.00547 -0.00303
Ga2 0.00614 0.00766 -0.00793
Ru1 0.00161 0.00080 -0.00295
Ru2 0.00308 0.00159 0.01385
Ru3 -0.00231 0.00011 0.00918
Ru4 -0.00030 0.00063 -0.00691
Ru5 -0.01124 -0.00826 -0.03072
Ru6 0.00762 0.01068 0.02552

O8 moved by 0.01500 0.00003 -0.00005
O1 0.01331 -0.00079 -0.00357
O2 0.02222 0.00115 -0.00249
O3 -0.00003 -0.00234 -0.00046
O4 0.00109 0.00212 -0.00263
O5 0.00201 -0.00826 0.00410
O6 -0.00003 0.00102 0.00021
O7 -0.00425 0.00358 0.00595
O8 -0.27925 -0.00598 -0.07732
O9 0.00000 -0.00201 0.00005
O10 0.00070 -0.00582 0.00106
O11 -0.00111 -0.00022 0.00079
O12 -0.00890 -0.00417 0.00149
O13 0.00415 -0.01400 -0.05352
O14 0.00394 0.00205 0.00038
O15 0.00484 0.01350 -0.00062
O16 -0.00539 -0.00198 -0.00199
O17 -0.00006 -0.00095 -0.00214
O18 0.00298 -0.00600 -0.00241
P1 0.09506 0.01163 0.10503
P2 -0.00145 -0.00274 -0.00394
Cr1 0.06997 0.01239 0.03725
Cr2 0.07071 -0.01421 -0.04333
Ga1 0.00018 0.00037 -0.00302
Ga2 -0.00002 0.00048 -0.00234
Ru1 0.00138 0.00162 -0.00002
Ru2 0.00303 0.00034 0.00609
Ru3 -0.00244 0.00028 0.00204
Ru4 -0.00079 -0.00032 0.00153
Ru5 -0.00058 0.00753 0.00685
Ru6 0.00878 0.01175 0.02699

O8 moved by -0.01500 -0.00003 0.00005
O1 -0.01267 0.00182 0.00292
O2 -0.02177 0.00089 0.00301
O3 -0.00057 -0.00133 -0.00155
O4 -0.00172 -0.00607 0.00655
O5 -0.00177 0.00344 -0.00632
O6 0.00186 -0.00039 -0.00060
O7 0.00367 -0.00129 -0.00582
O8 0.27508 0.00542 0.06266
O9 -0.00225 0.00245 0.00025
O10 -0.00074 -0.00413 -0.00155
O11 -0.00130 0.00038 0.00058
O12 0.00923 0.00170 0.00481
O13 -0.01425 0.01967 0.05292
O14 0.00655 0.00134 -0.00423
O15 -0.00398 -0.00942 -0.00417
O16 0.00388 0.00175 0.00335
O17 0.00250 -0.00567 -0.00145
O18 -0.00336 0.00958 0.00095
P1 -0.08632 -0.02293 -0.09923
P2 -0.00296 -0.00086 0.00962
Cr1 -0.06389 -0.01001 -0.03550
Cr2 -0.07516 0.01778 0.04680
Ga1 0.00076 -0.00166 0.00433
Ga2 -0.00042 0.00001 -0.00078
Ru1 0.00232 -0.00212 -0.00063
Ru2 -0.00001 0.00186 -0.00063
Ru3 -0.00096 -0.00232 0.00257
Ru4 -0.00049 -0.00004 0.00051
Ru5 -0.01087 0.00435 -0.01028
Ru6 -0.00036 -0.00416 -0.02907

O8 moved by 0.00626 0.01363 -0.00002
O1 0.00518 -0.00184 -0.00580
O2 0.00879 -0.00336 0.00670
O3 -0.00055 -0.00179 -0.00136
O4 0.00538 0.00181 -0.00637
O5 -0.00257 -0.00332 -0.00289
O6 0.00094 0.00089 -0.00019
O7 -0.00048 0.00421 0.01116
O8 -0.12332 -0.11201 -0.12093
O9 0.00026 -0.00152 0.00052
O10 -0.00054 -0.00414 -0.00044
O11 0.00011 0.00031 0.00179
O12 -0.00925 0.00697 -0.02972
O13 -0.00239 -0.00217 0.00018
O14 0.00465 0.00218 0.00014
O15 0.01283 0.01975 0.00243
O16 -0.00327 0.02525 0.00783
O17 -0.00023 -0.00140 -0.00307
O18 -0.00904 0.01103 0.00293
P1 0.05440 0.04134 0.09819
P2 -0.00244 -0.00332 -0.00388
Cr1 0.03811 0.01961 0.02571
Cr2 0.02091 0.01268 -0.00683
Ga1 0.00034 0.00008 -0.00078
Ga2 -0.00050 -0.00163 0.00335
Ru1 0.00154 -0.00599 0.00315
Ru2 -0.00318 -0.00082 0.00388
Ru3 0.00410 -0.00583 0.00041
Ru4 -0.00076 -0.00496 -0.00033
Ru5 -0.00559 0.00428 -0.00390
Ru6 0.00661 0.00374 0.01811

O8 moved by -0.00626 -0.01363 0.00002
O1 -0.00454 0.00289 0.00516
O2 -0.00828 0.00518 -0.00672
O3 -0.00005 -0.00194 -0.00065
O4 -0.00618 -0.00574 0.01053
O5 0.00284 -0.00137 0.00062
O6 0.00089 -0.00032 -0.00020
O7 -0.00009 -0.00198 -0.01098
O8 0.11838 0.11362 0.11510
O9 -0.00252 0.00191 -0.00024
O10 0.00048 -0.00575 -0.00008
O11 -0.00248 -0.00013 -0.00055
O12 0.00947 -0.00919 0.03536
O13 -0.00783 0.00806 -0.00036
O14 0.00584 0.00120 -0.00400
O15 -0.01155 -0.01525 -0.00688
O16 0.00186 -0.02664 -0.00695
O17 0.00263 -0.00517 -0.00040
O18 0.00847 -0.00741 -0.00430
P1 -0.04657 -0.05147 -0.09296
P2 -0.00201 -0.00020 0.00963
Cr1 -0.03554 -0.01901 -0.02702
Cr2 -0.02053 -0.01055 0.00550
Ga1 0.00057 -0.00136 0.00218
Ga2 0.00006 0.00211 -0.00641
Ru1 0.00207 0.00543 -0.00390
Ru2 0.00629 0.00308 0.00159
Ru3 -0.00755 0.00378 0.00424
Ru4 -0.00046 0.00454 0.00229
Ru5 -0.00580 0.00764 0.00063
Ru6 0.00216 0.00409 -0.02020

O8 moved by 0.00267 0.00442 0.01408
O1 0.00061 -0.00598 -0.02078
O2 0.00287 0.01067 0.02907
O3 0.00035 -0.00108 0.00233
O4 -0.00452 -0.00909 0.00882
O5 0.00341 -0.01048 0.00588
O6 -0.00007 0.00136 0.00413
O7 0.00521 0.01513 0.03615
O8 -0.11737 -0.12556 -0.65114
O9 -0.00036 -0.00123 0.00040
O10 0.00075 -0.00719 0.00351
O11 -0.00358 -0.00167 0.00764
O12 -0.00044 -0.02889 0.03652
O13 -0.01155 0.02075 0.05712
O14 0.00374 0.00234 0.00301
O15 0.00884 0.01513 -0.00734
O16 0.00037 0.01880 -0.00065
O17 0.00190 -0.00230 -0.00898
O18 -0.00516 0.01068 -0.00403
P1 0.09226 0.05258 0.40855
P2 -0.00466 -0.00837 -0.01655
Cr1 0.04019 0.01725 0.05591
Cr2 -0.01229 0.01513 0.04716
Ga1 0.00163 0.00037 -0.00986
Ga2 -0.00081 0.00421 -0.01827
Ru1 0.00240 0.00341 0.00320
Ru2 0.00243 0.00321 0.01016
Ru3 -0.00571 0.00235 0.01011
Ru4 -0.00109 -0.00020 0.00568
Ru5 -0.00853 -0.00008 -0.02817
Ru6 0.00922 0.00879 0.03043

O8 moved by -0.00267 -0.00442 -0.01408
O1 0.00013 0.00696 0.01999
O2 -0.00220 -0.00886 -0.02927
O3 -0.00098 -0.00257 -0.00441
O4 0.00385 0.00519 -0.00508
O5 -0.00312 0.00570 -0.00822
O6 0.00193 -0.00072 -0.00461
O7 -0.00575 -0.01255 -0.03501
O8 0.12013 0.13153 0.69255
O9 -0.00198 0.00172 -0.00004
O10 -0.00082 -0.00274 -0.00401
O11 0.00121 0.00191 -0.00641
O12 0.00072 0.02726 -0.03132
O13 0.00202 -0.01539 -0.05921
O14 0.00673 0.00106 -0.00686
O15 -0.00800 -0.01127 0.00255
O16 -0.00188 -0.01946 0.00216
O17 0.00058 -0.00436 0.00545
O18 0.00483 -0.00731 0.00253
P1 -0.09376 -0.06920 -0.45355
P2 0.00030 0.00485 0.02259
Cr1 -0.03421 -0.01508 -0.05481
Cr2 0.01001 -0.01238 -0.04589
Ga1 -0.00072 -0.00166 0.01129
Ga2 0.00039 -0.00379 0.01545
Ru1 0.00128 -0.00398 -0.00386
Ru2 0.00059 -0.00099 -0.00486
Ru3 0.00239 -0.00454 -0.00568
Ru4 -0.00018 -0.00018 -0.00363
Ru5 -0.00290 0.01206 0.02512
Ru6 -0.00057 -0.00119 -0.03296

O9 moved by 0.01500 0.00003 -0.00005
O1 -0.00128 0.00241 0.00099
O2 -0.00014 0.00171 0.00016
O3 0.00299 -0.00465 -0.00547
O4 0.00094 -0.00229 0.00246
O5 -0.00107 -0.00233 -0.00105
O6 0.00450 0.00397 0.00590
O7 -0.00007 0.00003 0.00048
O8 0.00012 0.00228 -0.00123
O9 -0.22487 -0.02045 -0.01992
O10 0.00474 0.01097 -0.00636
O11 0.01463 -0.01796 0.01023
O12 0.01797 0.00326 0.00753
O13 -0.00122 0.00905 -0.00032
O14 0.00646 -0.00089 -0.00397
O15 -0.00177 0.00339 -0.00418
O16 -0.01902 -0.00202 -0.00247
O17 0.00125 0.00110 -0.00445
O18 -0.00092 0.00109 0.00042
P1 0.00553 -0.00907 0.00258
P2 -0.00360 0.00359 0.00191
Cr1 0.00183 -0.00048 -0.00119
Cr2 -0.00091 0.00187 -0.00102
Ga1 0.01414 -0.00111 0.00235
Ga2 -0.00822 -0.00079 -0.00224
Ru1 0.00305 -0.00081 -0.00062
Ru2 0.07742 -0.00493 0.00077
Ru3 0.06300 0.02451 0.01932
Ru4 -0.00019 -0.00104 -0.00018
Ru5 -0.00449 0.00000 -0.00122
Ru6 0.04923 -0.00039 0.00077

O9 moved by -0.01500 -0.00003 0.00005
O1 0.00202 -0.00133 -0.00169
O2 0.00050 0.00008 -0.00027
O3 -0.00366 0.00096 0.00342
O4 -0.00162 -0.00160 0.00143
O5 0.00133 -0.00238 -0.00124
O6 -0.00262 -0.00345 -0.00644
O7 -0.00049 0.00224 -0.00040
O8 -0.00212 0.00026 -0.00188
O9 0.22293 0.01349 0.01609
O10 -0.00499 -0.02085 0.00576
O11 -0.01720 0.01870 -0.00954
O12 -0.01654 -0.00539 -0.00174
O13 -0.00914 -0.00348 -0.00017
O14 0.00400 0.00442 0.00012
O15 0.00255 0.00036 -0.00045
O16 0.01739 0.00126 0.00370
O17 0.00098 -0.00700 0.00112
O18 0.00051 0.00241 -0.00187
P1 0.00153 -0.00255 0.00153
P2 -0.00077 -0.00725 0.00386
Cr1 -0.00058 0.00174 -0.00150
Cr2 0.00068 0.00019 0.00006
Ga1 -0.01334 -0.00002 -0.00078
Ga2 0.00788 0.00125 -0.00063
Ru1 0.00058 0.00034 -0.00013
Ru2 -0.07806 0.01031 0.00656
Ru3 -0.06397 -0.02371 -0.01263
Ru4 -0.00109 0.00069 0.00208
Ru5 -0.00695 0.01201 -0.00192
Ru6 -0.03973 0.00840 -0.00243

O9 moved by 0.00626 0.01363 -0.00002
O1 0.00021 0.00402 -0.01496
O2 0.00011 0.00122 -0.00127
O3 -0.00158 -0.00473 0.00044
O4 -0.00098 -0.00204 0.00102
O5 0.00086 -0.00177 -0.00155
O6 0.00567 0.00054 0.00709
O7 -0.00091 0.00121 0.00010
O8 -0.00253 0.00090 -0.00224
O9 -0.11359 -0.31311 0.03118
O10 0.01804 0.01833 -0.01002
O11 -0.01539 0.00635 -0.00776
O12 0.00241 -0.00965 0.00182
O13 -0.00081 0.00827 -0.00100
O14 0.00173 0.01043 0.00464
O15 0.00190 0.00079 -0.00036
O16 -0.00879 0.01018 0.00607
O17 0.00345 0.02716 0.00251
O18 -0.00149 -0.00166 0.00109
P1 0.00949 -0.00448 0.00475
P2 0.00338 -0.00289 -0.00041
Cr1 -0.00191 0.00113 0.00078
Cr2 0.00229 0.00292 0.00134
Ga1 0.00189 0.01912 -0.01322
Ga2 -0.00116 0.00660 0.00172
Ru1 0.00220 0.00047 -0.00490
Ru2 0.01774 0.03304 0.00385
Ru3 0.07410 0.08337 0.00805
Ru4 0.00104 0.00169 -0.00031
Ru5 -0.00610 -0.00088 -0.00191
Ru6 0.00876 0.10353 -0.01653

O9 moved by -0.00626 -0.01363 0.00002
O1 0.00050 -0.00286 0.01462
O2 0.00024 0.00058 0.00118
O3 0.00086 0.00114 -0.00232
O4 0.00033 -0.00188 0.00289
O5 -0.00063 -0.00295 -0.00071
O6 -0.00373 0.00005 -0.00750
O7 0.00037 0.00106 -0.00003
O8 0.00059 0.00162 -0.00092
O9 0.10244 0.31519 -0.03674
O10 -0.01752 -0.02769 0.00901
O11 0.01321 -0.00637 0.00854
O12 -0.00196 0.00756 0.00378
O13 -0.00974 -0.00269 0.00056
O14 0.00886 -0.00724 -0.00873
O15 -0.00110 0.00305 -0.00417
O16 0.00678 -0.01090 -0.00474
O17 -0.00033 -0.03440 -0.00518
O18 0.00096 0.00511 -0.00254
P1 -0.00277 -0.00719 -0.00071
P2 -0.00788 -0.00081 0.00627
Cr1 0.00322 0.00013 -0.00347
Cr2 -0.00259 -0.00088 -0.00231
Ga1 -0.00116 -0.02025 0.01397
Ga2 0.00079 -0.00607 -0.00471
Ru1 0.00141 -0.00094 0.00419
Ru2 -0.01431 -0.03037 0.00252
Ru3 -0.07129 -0.07858 -0.00042
Ru4 -0.00221 -0.00207 0.00215
Ru5 -0.00527 0.01284 -0.00125
Ru6 0.00195 -0.10418 0.01679

O9 moved by 0.00267 0.00442 0.01408
O1 0.00114 -0.01257 0.01553
O2 -0.00009 0.00201 0.00316
O3 -0.00609 0.00201 0.00844
O4 0.00024 -0.00258 0.00569
O5 -0.00012 -0.00249 0.00119
O6 0.01052 -0.00003 0.01386
O7 0.00035 0.00312 0.00412
O8 -0.00156 0.00165 -0.00166
O9 -0.06482 -0.06256 -0.17255
O10 -0.01282 -0.02420 0.00180
O11 0.01459 -0.01330 -0.00315
O12 -0.00190 -0.00529 -0.00210
O13 -0.00289 0.00532 -0.00343
O14 0.00353 0.00849 -0.00340
O15 0.00077 0.00306 -0.00239
O16 -0.00224 0.00954 0.00740
O17 0.00261 0.01539 -0.01528
O18 0.00110 0.00306 0.00083
P1 0.00470 -0.00736 0.00607
P2 0.00027 -0.00761 -0.00038
Cr1 0.00220 0.00044 -0.00632
Cr2 -0.00190 0.00138 -0.00535
Ga1 0.00269 0.00629 0.02393
Ga2 -0.00025 0.00120 -0.00195
Ru1 0.00295 -0.00075 -0.01016
Ru2 -0.00842 0.01624 0.04906
Ru3 0.05017 0.03930 0.05816
Ru4 -0.00047 0.00090 -0.00754
Ru5 -0.00846 0.00388 -0.00239
Ru6 0.01425 0.01551 0.03883

O9 moved by -0.00267 -0.00442 -0.01408
O1 -0.00043 0.01317 -0.01566
O2 0.00044 -0.00022 -0.00331
O3 0.00575 -0.00591 -0.01082
O4 -0.00092 -0.00129 -0.00181
O5 0.00038 -0.00220 -0.00346
O6 -0.00904 0.00058 -0.01469
O7 -0.00091 -0.00091 -0.00408
O8 -0.00045 0.00092 -0.00146
O9 0.05952 0.05657 0.17552
O10 0.01271 0.01425 -0.00217
O11 -0.01707 0.01365 0.00481
O12 0.00201 0.00303 0.00784
O13 -0.00733 0.00042 0.00296
O14 0.00707 -0.00551 -0.00058
O15 0.00007 0.00087 -0.00260
O16 0.00072 -0.00984 -0.00600
O17 -0.00005 -0.02163 0.01102
O18 -0.00144 0.00055 -0.00230
P1 0.00234 -0.00433 -0.00204
P2 -0.00473 0.00428 0.00619
Cr1 -0.00092 0.00063 0.00362
Cr2 0.00165 0.00065 0.00438
Ga1 -0.00207 -0.00618 -0.02718
Ga2 -0.00028 -0.00093 -0.00103
Ru1 0.00078 0.00026 0.00951
Ru2 0.01146 -0.01326 -0.04335
Ru3 -0.05026 -0.03775 -0.05112
Ru4 -0.00086 -0.00126 0.00973
Ru5 -0.00294 0.00817 -0.00071
Ru6 -0.00517 -0.00674 -0.04121

O10 moved by 0.01500 0.00003 -0.00005
O1 -0.00019 0.00107 -0.00084
O2 -0.00252 0.00134 0.00132
O3 -0.00264 -0.00736 -0.00311
O4 0.00354 -0.00557 -0.00593
O5 0.00268 -0.00012 0.00745
O6 -0.01078 -0.00438 -0.00054
O7 0.00014 0.00045 -0.00117
O8 -0.00026 0.00038 -0.00058
O9 0.00371 0.01748 -0.01981
O10 -0.21440 -0.01944 0.01202
O11 0.05110 -0.00189 -0.00155
O12 0.00241 -0.01149 0.01611
O13 -0.00407 0.00072 -0.00181
O14 0.00947 0.00781 -0.00082
O15 -0.00037 0.00208 -0.00119
O16 -0.00390 0.00002 -0.00229
O17 -0.00021 -0.00361 0.00208
O18 -0.00910 0.00205 0.00055
P1 0.00275 -0.00039 0.00224
P2 -0.00609 -0.00235 0.00321
Cr1 0.00006 0.00315 -0.00170
Cr2 0.00063 -0.00128 0.00085
Ga1 0.05033 0.02766 0.02006
Ga2 0.04840 -0.01894 -0.02206
Ru1 -0.00254 -0.00028 0.00035
Ru2 0.00086 0.00417 0.00175
Ru3 0.04184 -0.00392 0.00197
Ru4 0.00236 -0.00029 0.00011
Ru5 0.03114 0.01431 -0.00369
Ru6 0.00568 -0.00133 -0.00297

O10 moved by -0.01500 -0.00003 0.00005
O1 0.00091 -0.00001 0.00024
O2 0.00286 0.00045 -0.00138
O3 0.00193 0.00370 0.00101
O4 -0.00420 0.00161 0.00967
O5 -0.00241 -0.00464 -0.00988
O6 0.01281 0.00479 0.00019
O7 -0.00065 0.00179 0.00126
O8 -0.00170 0.00215 -0.00249
O9 -0.00592 -0.01735 0.02025
O10 0.21399 0.01742 -0.00848
O11 -0.05365 0.00210 0.00315
O12 -0.00204 0.00903 -0.01007
O13 -0.00608 0.00504 0.00127
O14 0.00130 -0.00419 -0.00305
O15 0.00120 0.00180 -0.00354
O16 0.00242 -0.00056 0.00363
O17 0.00262 -0.00298 -0.00557
O18 0.00868 0.00144 -0.00206
P1 0.00408 -0.01110 0.00185
P2 0.00152 -0.00114 0.00260
Cr1 0.00119 -0.00197 -0.00099
Cr2 -0.00089 0.00330 -0.00182
Ga1 -0.05312 -0.03272 -0.02054
Ga2 -0.04439 0.01590 0.01677
Ru1 0.00621 -0.00020 -0.00112
Ru2 0.00210 -0.00199 0.00340
Ru3 -0.04511 0.00187 0.00256
Ru4 -0.00360 -0.00004 0.00190
Ru5 -0.04325 -0.00247 0.00042
Ru6 0.00323 0.00900 0.00085

O10 moved by 0.00626 0.01363 -0.00002
O1 0.00004 0.00090 -0.00316
O2 -0.00013 0.00497 -0.01541
O3 -0.00603 0.03477 0.00672
O4 -0.00272 -0.00392 0.00045
O5 0.00503 -0.00126 0.00539
O6 -0.00503 0.02451 -0.01042
O7 -0.00236 0.00433 -0.00154
O8 -0.00146 0.00207 -0.00354
O9 0.01489 0.02351 -0.03409
O10 -0.10178 -0.23688 0.02800
O11 0.01918 -0.00254 0.00500
O12 -0.00386 0.00758 -0.00758
O13 -0.00719 0.00788 0.00663
O14 0.01112 0.00968 -0.00281
O15 -0.00132 0.00279 -0.00285
O16 -0.00072 -0.00348 -0.00019
O17 0.00010 -0.00467 0.00142
O18 -0.00284 -0.00682 -0.00089
P1 0.00788 -0.01348 0.00080
P2 0.00427 -0.02034 0.01470
Cr1 0.00404 0.00337 0.00170
Cr2 -0.00276 0.00189 0.00369
Ga1 0.03699 0.04094 0.01813
Ga2 0.00728 0.01645 -0.00350
Ru1 0.00010 -0.00163 0.00577
Ru2 0.00103 0.00697 0.00097
Ru3 0.01323 0.04413 -0.00090
Ru4 0.00028 0.00034 -0.00291
Ru5 0.00856 0.06062 -0.00656
Ru6 0.00420 -0.00267 -0.00302

O10 moved by -0.00626 -0.01363 0.00002
O1 0.00068 0.00013 0.00257
O2 0.00048 -0.00320 0.01499
O3 0.00566 -0.03906 -0.00921
O4 0.00197 0.00006 0.00352
O5 -0.00477 -0.00343 -0.00780
O6 0.00691 -0.02338 0.00974
O7 0.00177 -0.00215 0.00154
O8 -0.00052 0.00049 0.00041
O9 -0.01777 -0.02378 0.03552
O10 0.10928 0.22587 -0.02563
O11 -0.02180 0.00276 -0.00362
O12 0.00429 -0.00957 0.01322
O13 -0.00302 -0.00197 -0.00702
O14 -0.00031 -0.00601 -0.00106
O15 0.00215 0.00111 -0.00194
O16 -0.00076 0.00293 0.00151
O17 0.00232 -0.00194 -0.00498
O18 0.00249 0.01033 -0.00066
P1 -0.00098 0.00178 0.00327
P2 -0.00860 0.01687 -0.00887
Cr1 -0.00274 -0.00217 -0.00436
Cr2 0.00247 0.00017 -0.00465
Ga1 -0.04204 -0.04658 -0.01939
Ga2 -0.00803 -0.01590 0.00051
Ru1 0.00359 0.00114 -0.00642
Ru2 0.00202 -0.00488 0.00448
Ru3 -0.01692 -0.04595 0.00578
Ru4 -0.00155 -0.00073 0.00497
Ru5 -0.02089 -0.04339 0.00268
Ru6 0.00466 0.01046 0.00089

O10 moved by 0.00267 0.00442 0.01408
O1 -0.00079 0.00037 0.00163
O2 0.00035 -0.01752 0.01253
O3 -0.00412 0.02518 0.00059
O4 -0.00753 0.00365 0.01356
O5 0.00943 0.00403 0.01455
O6 -0.00221 0.00342 -0.00802
O7 -0.00039 0.00305 0.00034
O8 0.00014 0.00074 0.00158
O9 -0.00123 0.00157 -0.00681
O10 -0.03342 -0.05545 -0.16653
O11 0.00731 0.00061 -0.00548
O12 0.00037 -0.00194 0.00273
O13 -0.00580 0.00577 -0.00039
O14 0.00858 0.00548 -0.00500
O15 0.00044 0.00220 -0.00006
O16 -0.00428 -0.00145 0.00220
O17 0.00253 -0.00286 0.00133
O18 -0.00216 -0.00055 0.02116
P1 0.00420 -0.00492 -0.00114
P2 -0.00059 -0.01261 0.01175
Cr1 -0.00067 0.00453 -0.00649
Cr2 0.00175 0.00861 -0.00476
Ga1 0.02157 0.02009 0.02752
Ga2 -0.00698 0.01012 0.02030
Ru1 0.00369 -0.00631 -0.00249
Ru2 0.00175 0.00309 0.00328
Ru3 0.00635 -0.01191 0.05244
Ru4 -0.00266 -0.00861 -0.00670
Ru5 -0.00002 0.01996 0.02778
Ru6 0.00441 0.00170 -0.00141

O10 moved by -0.00267 -0.00442 -0.01408
O1 0.00150 0.00066 -0.00228
O2 0.00003 0.01957 -0.01280
O3 0.00362 -0.02942 -0.00277
O4 0.00699 -0.00757 -0.00983
O5 -0.00939 -0.00883 -0.01730
O6 0.00410 -0.00290 0.00759
O7 -0.00014 -0.00084 -0.00023
O8 -0.00209 0.00180 -0.00475
O9 -0.00092 -0.00080 0.00682
O10 0.03522 0.04930 0.16099
O11 -0.00971 -0.00036 0.00671
O12 -0.00007 -0.00014 0.00288
O13 -0.00438 0.00012 -0.00011
O14 0.00195 -0.00209 0.00111
O15 0.00037 0.00164 -0.00471
O16 0.00274 0.00083 -0.00092
O17 -0.00005 -0.00371 -0.00492
O18 0.00176 0.00388 -0.02220
P1 0.00262 -0.00667 0.00527
P2 -0.00384 0.00924 -0.00600
Cr1 0.00192 -0.00338 0.00381
Cr2 -0.00202 -0.00651 0.00379
Ga1 -0.02307 -0.02341 -0.02651
Ga2 0.00705 -0.01014 -0.02311
Ru1 0.00010 0.00586 0.00170
Ru2 0.00126 -0.00088 0.00224
Ru3 -0.00972 0.00881 -0.04202
Ru4 0.00131 0.00824 0.00877
Ru5 -0.01162 -0.00820 -0.03059
Ru6 0.00451 0.00596 -0.00062

O11 moved by 0.01500 0.00003 -0.00005
O1 0.00095 -0.00058 0.00033
O2 0.00062 0.00112 -0.00050
O3 -0.00225 -0.00156 -0.00088
O4 0.00297 0.00076 0.00529
O5 0.00103 -0.00487 -0.00582
O6 -0.01045 0.00451 0.00359
O7 -0.00247 0.00056 0.00040
O8 -0.00090 0.00263 -0.00456
O9 0.01486 -0.02300 0.02145
O10 0.05241 -0.00638 -0.00059
O11 -0.27378 0.02785 -0.01461
O12 0.01026 0.01824 -0.01478
O13 -0.00644 0.00421 0.00143
O14 0.01036 -0.01994 -0.00187
O15 -0.01281 0.00095 -0.00024
O16 -0.00495 -0.00785 -0.00080
O17 -0.00094 -0.00135 -0.00045
O18 -0.00033 0.00215 -0.00060
P1 0.00306 -0.01430 0.00177
P2 0.00658 -0.00500 0.00410
Cr1 0.00171 0.00006 -0.00015
Cr2 -0.00131 0.00275 -0.00072
Ga1 0.07793 -0.05188 -0.03550
Ga2 0.08253 0.04343 0.03992
Ru1 0.00177 -0.00059 -0.00073
Ru2 0.05940 0.00911 0.00258
Ru3 -0.00540 -0.00295 0.00255
Ru4 -0.00314 -0.00030 0.00096
Ru5 -0.00700 0.01015 -0.00362
Ru6 0.00579 0.01211 0.00207

O11 moved by -0.01500 -0.00003 0.00005
O1 -0.00025 0.00163 -0.00095
O2 -0.00028 0.00070 0.00036
O3 0.00162 -0.00209 -0.00118
O4 -0.00366 -0.00471 -0.00154
O5 -0.00077 0.00012 0.00341
O6 0.01245 -0.00361 -0.00387
O7 0.00194 0.00172 -0.00033
O8 -0.00107 -0.00012 0.00150
O9 -0.01707 0.02299 -0.02064
O10 -0.05235 -0.00336 0.00012
O11 0.27203 -0.01777 0.02344
O12 -0.01015 -0.02086 0.02087
O13 -0.00373 0.00159 -0.00193
O14 0.00039 0.02352 -0.00201
O15 0.01362 0.00298 -0.00470
O16 0.00345 0.00734 0.00224
O17 0.00348 -0.00533 -0.00307
O18 -0.00007 0.00135 -0.00080
P1 0.00381 0.00283 0.00234
P2 -0.01100 0.00155 0.00161
Cr1 -0.00048 0.00107 -0.00253
Cr2 0.00109 -0.00071 -0.00024
Ga1 -0.07196 0.04568 0.03344
Ga2 -0.08923 -0.04764 -0.04738
Ru1 0.00194 0.00023 -0.00004
Ru2 -0.05633 -0.00717 0.00258
Ru3 0.00208 0.00084 0.00182
Ru4 0.00183 -0.00002 0.00109
Ru5 -0.00441 0.00167 0.00055
Ru6 0.00311 -0.00441 -0.00416

O11 moved by 0.00626 0.01363 -0.00002
O1 0.00017 0.00059 -0.00030
O2 0.00051 0.00272 -0.00055
O3 -0.00282 0.00481 -0.00410
O4 0.00172 -0.00282 0.00162
O5 -0.00060 -0.00541 -0.00349
O6 -0.00159 0.04565 0.02940
O7 -0.00121 0.00599 -0.01057
O8 -0.00122 0.00219 -0.00459
O9 -0.01120 0.00473 -0.00540
O10 0.02006 -0.00746 0.00098
O11 -0.09047 -0.18463 -0.03834
O12 0.01253 0.01759 -0.01899
O13 -0.00624 0.00449 0.00118
O14 -0.01014 0.02994 0.00011
O15 -0.00427 -0.00391 0.00089
O16 -0.00142 -0.00427 0.00499
O17 0.00325 -0.00544 0.00034
O18 -0.00089 0.00252 -0.00115
P1 0.00374 -0.01532 0.00257
P2 0.00058 -0.02690 0.01557
Cr1 -0.00162 0.00269 0.00197
Cr2 0.00154 0.00216 0.00253
Ga1 -0.01562 0.02637 0.01209
Ga2 0.07808 0.05626 0.04028
Ru1 0.00107 0.00210 -0.00751
Ru2 0.02740 0.03366 -0.01423
Ru3 -0.00314 0.00291 -0.00004
Ru4 -0.00090 0.00008 0.00230
Ru5 -0.00269 0.00701 -0.00040
Ru6 0.00544 0.00173 -0.00714

O11 moved by -0.00626 -0.01363 0.00002
O1 0.00055 0.00046 -0.00031
O2 -0.00015 -0.00096 0.00037
O3 0.00215 -0.00834 0.00201
O4 -0.00238 -0.00109 0.00226
O5 0.00082 0.00069 0.00121
O6 0.00370 -0.04594 -0.03069
O7 0.00062 -0.00369 0.01044
O8 -0.00073 0.00035 0.00151
O9 0.00891 -0.00410 0.00557
O10 -0.02002 -0.00257 -0.00148
O11 0.09522 0.18652 0.04413
O12 -0.01276 -0.02013 0.02539
O13 -0.00395 0.00131 -0.00164
O14 0.02013 -0.02602 -0.00396
O15 0.00504 0.00764 -0.00572
O16 -0.00033 0.00368 -0.00373
O17 -0.00079 -0.00110 -0.00378
O18 0.00047 0.00101 -0.00029
P1 0.00311 0.00377 0.00151
P2 -0.00472 0.02298 -0.00946
Cr1 0.00290 -0.00150 -0.00464
Cr2 -0.00180 -0.00008 -0.00349
Ga1 0.01655 -0.02704 -0.01061
Ga2 -0.08510 -0.05825 -0.04730
Ru1 0.00267 -0.00262 0.00688
Ru2 -0.02422 -0.03053 0.01943
Ru3 -0.00018 -0.00513 0.00457
Ru4 -0.00040 -0.00047 -0.00029
Ru5 -0.00873 0.00531 -0.00285
Ru6 0.00343 0.00586 0.00499

O11 moved by 0.00267 0.00442 0.01408
O1 0.00082 0.00152 0.00481
O2 0.00140 0.00281 0.00316
O3 0.00044 -0.00128 -0.00177
O4 0.00700 0.00396 0.01420
O5 -0.00716 0.00260 0.01123
O6 0.00342 0.05784 0.01937
O7 -0.00181 -0.01246 0.01295
O8 -0.00102 0.00272 0.00383
O9 0.00531 -0.01197 -0.00251
O10 0.00637 -0.00036 -0.00716
O11 -0.05937 -0.09004 -0.22434
O12 -0.00327 -0.00253 -0.00459
O13 -0.00369 0.00103 -0.00581
O14 0.00365 0.00471 -0.01261
O15 0.00023 0.00043 0.02263
O16 0.00948 0.01479 0.01288
O17 -0.00068 0.00126 -0.00376
O18 0.00057 0.00245 0.00147
P1 0.00284 -0.00730 0.00069
P2 -0.00300 0.00800 0.01254
Cr1 0.00164 0.00721 -0.01006
Cr2 -0.00232 0.00380 -0.00857
Ga1 -0.01595 0.02018 0.03223
Ga2 0.05371 0.03393 0.05125
Ru1 0.00092 -0.00685 -0.01952
Ru2 0.00564 -0.02352 0.08486
Ru3 -0.00525 -0.00103 0.00891
Ru4 0.00150 -0.01137 -0.00389
Ru5 -0.00529 -0.00199 0.00767
Ru6 0.00389 0.00151 -0.00009

O11 moved by -0.00267 -0.00442 -0.01408
O1 0.00007 -0.00063 -0.00557
O2 -0.00101 -0.00107 -0.00314
O3 -0.00103 -0.00239 -0.00011
O4 -0.00781 -0.00796 -0.01072
O5 0.00740 -0.00739 -0.01360
O6 -0.00147 -0.05850 -0.01986
O7 0.00129 0.01501 -0.01293
O8 -0.00111 -0.00032 -0.00720
O9 -0.00815 0.01251 0.00281
O10 -0.00658 -0.00960 0.00686
O11 0.06097 0.09700 0.21930
O12 0.00436 0.00136 0.01011
O13 -0.00658 0.00487 0.00536
O14 0.00699 -0.00164 0.00868
O15 0.00040 0.00318 -0.02558
O16 -0.01214 -0.01596 -0.01182
O17 0.00336 -0.00765 0.00101
O18 -0.00105 0.00105 -0.00310
P1 0.00410 -0.00458 0.00396
P2 -0.00142 -0.01142 -0.00713
Cr1 -0.00042 -0.00548 0.00733
Cr2 0.00206 -0.00184 0.00766
Ga1 0.01805 -0.02206 -0.03098
Ga2 -0.05961 -0.03625 -0.05639
Ru1 0.00245 0.00631 0.01908
Ru2 -0.00145 0.02398 -0.07205
Ru3 0.00186 -0.00140 -0.00464
Ru4 -0.00246 0.01079 0.00573
Ru5 -0.00615 0.01402 -0.01110
Ru6 0.00511 0.00611 -0.00194

O12 moved by 0.01500 0.00003 -0.00005
O1 0.00147 -0.00136 -0.00389
O2 0.00054 -0.00040 -0.00224
O3 0.00095 -0.00077 0.00452
O4 -0.00061 -0.00163 0.00141
O5 -0.00053 -0.00257 -0.00205
O6 0.00246 -0.00268 -0.00785
O7 -0.00091 0.00185 -0.00019
O8 -0.01009 -0.00472 0.00106
O9 0.01554 -0.00527 -0.00339
O10 0.00218 -0.01038 0.00127
O11 0.00916 0.00966 -0.00874
O12 -0.24016 0.02821 0.02612
O13 0.02136 -0.05587 -0.00155
O14 0.00417 0.00276 0.00048
O15 -0.00150 0.00056 0.00550
O16 0.00983 -0.00706 -0.00628
O17 -0.00970 -0.00038 0.00459
O18 -0.00020 0.00177 -0.00234
P1 0.06975 0.03168 -0.00667
P2 0.00010 -0.00548 0.00149
Cr1 0.00067 0.00316 -0.00005
Cr2 0.00054 0.00077 0.00157
Ga1 -0.00642 0.00197 0.00118
Ga2 0.00822 0.00051 0.00284
Ru1 0.00162 -0.00039 0.00485
Ru2 0.06765 0.02070 0.00754
Ru3 0.05752 -0.03629 -0.01657
Ru4 0.00100 -0.00004 -0.00203
Ru5 -0.00717 0.01101 0.00510
Ru6 0.00261 0.02072 -0.00565

O12 moved by -0.01500 -0.00003 0.00005
O1 -0.00067 0.00233 0.00319
O2 -0.00019 0.00216 0.00217
O3 -0.00153 -0.00297 -0.00654
O4 -0.00003 -0.00224 0.00246
O5 0.00074 -0.00215 -0.00026
O6 -0.00066 0.00307 0.00728
O7 0.00036 0.00042 0.00025
O8 0.00800 0.00730 -0.00453
O9 -0.01895 0.00579 0.00380
O10 -0.00217 0.00046 -0.00178
O11 -0.01135 -0.00900 0.00913
O12 0.24008 -0.03774 -0.02325
O13 -0.03159 0.06093 0.00102
O14 0.00631 0.00068 -0.00429
O15 0.00224 0.00308 -0.00971
O16 -0.01195 0.00634 0.00771
O17 0.01199 -0.00616 -0.00776
O18 -0.00021 0.00168 0.00091
P1 -0.06216 -0.04201 0.01107
P2 -0.00455 0.00179 0.00426
Cr1 0.00065 -0.00174 -0.00254
Cr2 -0.00087 0.00133 -0.00243
Ga1 0.00710 -0.00315 0.00033
Ga2 -0.00842 0.00015 -0.00577
Ru1 0.00192 -0.00010 -0.00548
Ru2 -0.06062 -0.01540 -0.00062
Ru3 -0.06309 0.03766 0.02245
Ru4 -0.00218 -0.00040 0.00389
Ru5 -0.00423 0.00101 -0.00842
Ru6 0.00605 -0.01311 0.00348

O12 moved by 0.00626 0.01363 -0.00002
O1 0.00177 -0.00180 -0.00550
O2 -0.00051 0.00061 0.00107
O3 0.00043 -0.00689 0.00370
O4 -0.00020 0.00032 0.00017
O5 -0.00042 -0.00008 -0.00315
O6 0.00267 -0.00530 -0.00120
O7 0.00013 0.00114 -0.00033
O8 -0.00745 0.00807 -0.02984
O9 0.00985 -0.01251 -0.00286
O10 -0.00851 0.00557 -0.00273
O11 0.02110 0.01499 -0.01215
O12 -0.07099 -0.33885 0.05803
O13 -0.02657 0.04476 0.00449
O14 0.00359 0.00247 0.00246
O15 -0.00368 -0.00186 0.00680
O16 -0.00100 0.01260 0.01220
O17 -0.00517 0.00899 0.00814
O18 0.00035 -0.00199 0.00141
P1 0.05645 0.14638 -0.03746
P2 -0.00270 -0.00193 -0.00240
Cr1 0.00449 0.00506 0.00473
Cr2 -0.00327 0.00449 0.00608
Ga1 -0.00502 0.00661 0.00406
Ga2 0.00469 0.00299 0.01587
Ru1 -0.00052 -0.00077 -0.00234
Ru2 0.05061 0.04575 0.00165
Ru3 -0.01943 0.03113 -0.00370
Ru4 0.00070 -0.00098 -0.00369
Ru5 -0.00738 0.00275 -0.01271
Ru6 0.00603 0.02833 -0.01079

O12 moved by -0.00626 -0.01363 0.00002
O1 -0.00102 0.00284 0.00495
O2 0.00089 0.00117 -0.00118
O3 -0.00095 0.00334 -0.00558
O4 -0.00043 -0.00423 0.00373
O5 0.00063 -0.00470 0.00085
O6 -0.00097 0.00580 0.00089
O7 -0.00071 0.00115 0.00038
O8 0.00567 -0.00552 0.02688
O9 -0.01242 0.01293 0.00313
O10 0.00837 -0.01560 0.00226
O11 -0.02284 -0.01420 0.01249
O12 0.06752 0.35279 -0.06340
O13 0.01716 -0.03974 -0.00488
O14 0.00697 0.00100 -0.00638
O15 0.00439 0.00559 -0.01122
O16 -0.00033 -0.01377 -0.01077
O17 0.00756 -0.01537 -0.01128
O18 -0.00072 0.00552 -0.00290
P1 -0.05044 -0.17739 0.05093
P2 -0.00171 -0.00195 0.00824
Cr1 -0.00321 -0.00377 -0.00740
Cr2 0.00297 -0.00246 -0.00707
Ga1 0.00573 -0.00775 -0.00262
Ga2 -0.00484 -0.00198 -0.01938
Ru1 0.00407 0.00035 0.00171
Ru2 -0.04344 -0.04052 0.00540
Ru3 0.01557 -0.03211 0.00805
Ru4 -0.00191 0.00063 0.00558
Ru5 -0.00401 0.00923 0.00958
Ru6 0.00246 -0.02126 0.00901

O12 moved by 0.00267 0.00442 0.01408
O1 0.00226 -0.00020 -0.00216
O2 -0.00039 0.00223 0.00423
O3 0.00484 0.00097 0.01094
O4 -0.00105 -0.00197 0.00519
O5 0.00039 -0.00276 0.00196
O6 -0.00544 -0.00093 0.00933
O7 0.00061 0.00364 0.00394
O8 -0.00478 -0.03022 0.03439
O9 0.00760 -0.00726 -0.00581
O10 0.00962 -0.01804 0.00171
O11 -0.01031 -0.01004 -0.00297
O12 -0.01054 -0.06167 -0.15337
O13 -0.01379 0.01792 -0.01104
O14 0.00475 0.00155 -0.00239
O15 -0.00110 0.00338 0.00103
O16 -0.00726 0.01324 -0.01104
O17 -0.00291 0.00397 0.00679
O18 -0.00161 0.00375 -0.00104
P1 0.02145 -0.00174 0.06518
P2 -0.00359 -0.00700 0.00086
Cr1 -0.00487 -0.00051 -0.00661
Cr2 0.00574 -0.00075 -0.00559
Ga1 -0.00123 0.00098 0.00187
Ga2 0.00346 0.01523 -0.01438
Ru1 0.00083 0.00082 -0.00868
Ru2 0.03684 0.02967 0.04440
Ru3 -0.02878 0.02944 0.05288
Ru4 0.00047 -0.00053 -0.00612
Ru5 -0.00501 0.00645 -0.00531
Ru6 0.00384 0.01041 -0.00816

O12 moved by -0.00267 -0.00442 -0.01408
O1 -0.00154 0.00123 0.00156
O2 0.00073 -0.00043 -0.00433
O3 -0.00564 -0.00483 -0.01338
O4 0.00040 -0.00193 -0.00130
O5 -0.00016 -0.00194 -0.00427
O6 0.00747 0.00153 -0.01006
O7 -0.00116 -0.00142 -0.00388
O8 0.00290 0.03184 -0.03655
O9 -0.00979 0.00749 0.00614
O10 -0.00978 0.00838 -0.00228
O11 0.00798 0.01023 0.00455
O12 0.00980 0.05549 0.15964
O13 0.00357 -0.01175 0.01087
O14 0.00580 0.00183 -0.00147
O15 0.00190 0.00050 -0.00593
O16 0.00561 -0.01366 0.01191
O17 0.00528 -0.01025 -0.01032
O18 0.00115 -0.00018 -0.00042
P1 -0.01426 -0.00848 -0.06230
P2 -0.00084 0.00365 0.00483
Cr1 0.00611 0.00162 0.00389
Cr2 -0.00596 0.00278 0.00459
Ga1 0.00226 -0.00236 -0.00043
Ga2 -0.00395 -0.01462 0.01074
Ru1 0.00294 -0.00129 0.00810
Ru2 -0.03206 -0.02571 -0.03839
Ru3 0.02450 -0.03070 -0.04795
Ru4 -0.00182 0.00012 0.00818
Ru5 -0.00639 0.00542 0.00207
Ru6 0.00495 -0.00251 0.00620

O13 moved by 0.01500 0.00003 -0.00005
O1 0.00350 0.00142 0.00189
O2 -0.01597 -0.00357 -0.01448
O3 -0.00034 -0.00128 -0.00186
O4 0.00044 -0.00202 0.00087
O5 -0.00043 -0.00303 -0.00174
O6 0.00124 0.00249 -0.00324
O7 -0.00162 0.00058 -0.00115
O8 0.00827 0.00009 -0.01002
O9 0.00279 0.00337 0.00078
O10 0.00096 -0.00767 -0.00035
O11 -0.00253 -0.00054 0.00262
O12 0.02668 -0.03680 0.00001
O13 -0.40191 0.13110 0.10651
O14 0.00797 0.00106 -0.00501
O15 0.00135 0.00272 -0.00379
O16 0.00817 0.01570 -0.01441
O17 0.00464 -0.00737 -0.00303
O18 -0.00032 0.00180 -0.00080
P1 0.31641 -0.11605 -0.09431
P2 0.00608 -0.00088 0.01305
Cr1 0.00587 0.00069 -0.00129
Cr2 -0.00394 0.00154 0.00210
Ga1 0.00039 -0.00152 0.00099
Ga2 -0.00002 0.00039 -0.00357
Ru1 0.00296 0.00050 0.00424
Ru2 -0.00033 0.00114 0.00084
Ru3 -0.00493 0.00306 0.00608
Ru4 -0.00105 0.00070 0.00155
Ru5 0.02802 0.01342 0.02804
Ru6 0.00768 -0.00099 -0.01053

O13 moved by -0.01500 -0.00003 0.00005
O1 -0.00304 -0.00032 -0.00230
O2 0.01586 0.00557 0.01499
O3 -0.00021 -0.00243 -0.00014
O4 -0.00112 -0.00185 0.00305
O5 0.00069 -0.00167 -0.00053
O6 0.00057 -0.00201 0.00291
O7 0.00109 0.00168 0.00127
O8 -0.01037 0.00270 0.00746
O9 -0.00513 -0.00284 -0.00052
O10 -0.00106 -0.00213 -0.00022
O11 0.00017 0.00075 -0.00140
O12 -0.02617 0.03540 0.00569
O13 0.41242 -0.13985 -0.12260
O14 0.00294 0.00227 0.00089
O15 -0.00050 0.00115 -0.00092
O16 -0.00946 -0.01662 0.01593
O17 -0.00226 0.00079 -0.00041
O18 -0.00010 0.00171 -0.00060
P1 -0.33617 0.11814 0.11219
P2 -0.01080 -0.00270 -0.00736
Cr1 -0.00475 0.00043 -0.00156
Cr2 0.00387 0.00050 -0.00326
Ga1 0.00054 0.00022 0.00048
Ga2 -0.00042 0.00007 0.00067
Ru1 0.00074 -0.00097 -0.00513
Ru2 0.00327 0.00109 0.00454
Ru3 0.00160 -0.00511 -0.00145
Ru4 -0.00021 -0.00110 0.00039
Ru5 -0.03761 -0.00160 -0.03085
Ru6 0.00565 0.00874 0.00879

O13 moved by 0.00626 0.01363 -0.00002
O1 0.00333 0.00129 0.00157
O2 -0.00903 -0.00133 0.00938
O3 0.00006 -0.00255 -0.00101
O4 0.00003 -0.00230 0.00188
O5 -0.00017 -0.00273 -0.00109
O6 0.00075 -0.00138 -0.00608
O7 -0.00009 0.00141 0.00052
O8 -0.01226 0.00255 0.01446
O9 0.00635 0.00448 0.00083
O10 -0.00155 -0.00033 0.00094
O11 -0.00057 0.00089 -0.00095
O12 -0.04226 0.05058 0.00508
O13 -0.05325 -0.11958 -0.02810
O14 0.00555 0.00216 -0.00347
O15 0.00145 0.00291 -0.00119
O16 0.01459 0.02999 -0.02178
O17 -0.00200 -0.00224 -0.00185
O18 -0.00137 0.00266 -0.00077
P1 0.06427 0.00930 -0.00105
P2 -0.00141 -0.00257 0.00549
Cr1 -0.00271 -0.00035 -0.00569
Cr2 0.00488 -0.00037 -0.00376
Ga1 -0.00129 -0.00176 0.00292
Ga2 0.00121 -0.00208 0.00386
Ru1 0.00200 0.00200 0.00476
Ru2 -0.00367 -0.00485 -0.00268
Ru3 0.00503 -0.00508 -0.00707
Ru4 -0.00036 -0.00017 0.00064
Ru5 0.01139 0.02462 0.03539
Ru6 0.01115 0.01487 -0.00118

O13 moved by -0.00626 -0.01363 0.00002
O1 -0.00261 -0.00024 -0.00215
O2 0.00934 0.00316 -0.00945
O3 -0.00067 -0.00118 -0.00102
O4 -0.00071 -0.00155 0.00201
O5 0.00044 -0.00194 -0.00121
O6 0.00111 0.00197 0.00554
O7 -0.00047 0.00082 -0.00046
O8 0.01044 -0.00018 -0.01780
O9 -0.00833 -0.00384 -0.00050
O10 0.00155 -0.00967 -0.00155
O11 -0.00180 -0.00066 0.00219
O12 0.04202 -0.05252 0.00047
O13 0.04014 0.12682 0.02757
O14 0.00502 0.00121 -0.00042
O15 -0.00065 0.00093 -0.00353
O16 -0.01662 -0.03144 0.02407
O17 0.00444 -0.00434 -0.00164
O18 0.00098 0.00080 -0.00064
P1 -0.05484 -0.02194 0.00405
P2 -0.00303 -0.00088 0.00022
Cr1 0.00399 0.00158 0.00301
Cr2 -0.00516 0.00239 0.00283
Ga1 0.00220 0.00045 -0.00149
Ga2 -0.00166 0.00253 -0.00685
Ru1 0.00167 -0.00253 -0.00556
Ru2 0.00670 0.00702 0.00808
Ru3 -0.00839 0.00277 0.01168
Ru4 -0.00090 -0.00022 0.00135
Ru5 -0.02248 -0.01194 -0.03805
Ru6 -0.00168 -0.00735 -0.00074

O13 moved by 0.00267 0.00442 0.01408
O1 0.00607 0.00242 0.00502
O2 -0.01544 0.01518 0.04636
O3 0.00166 -0.00448 0.00156
O4 -0.00144 -0.00147 0.00440
O5 0.00085 -0.00179 0.00108
O6 -0.00089 -0.00751 0.00399
O7 0.00206 0.00287 0.00451
O8 -0.05477 0.02515 0.06429
O9 0.00132 0.00092 -0.00254
O10 -0.00194 0.00406 -0.00210
O11 0.00049 0.00106 -0.00584
O12 -0.01342 0.01914 -0.00907
O13 0.06969 -0.10775 -0.30907
O14 0.00304 0.00081 -0.00452
O15 0.00047 0.00146 0.00196
O16 -0.01071 -0.01898 0.00274
O17 0.00148 -0.00429 0.00209
O18 -0.00151 0.00177 0.00028
P1 -0.01848 0.03151 0.06454
P2 -0.00685 -0.00131 0.00105
Cr1 -0.01642 -0.00388 -0.01813
Cr2 0.02257 -0.00325 -0.01526
Ga1 -0.00069 -0.00039 0.00380
Ga2 0.00109 0.00016 0.00213
Ru1 0.00113 0.00228 -0.00827
Ru2 0.00277 -0.00104 0.00533
Ru3 -0.00087 0.00178 0.00023
Ru4 -0.00020 -0.00115 -0.00312
Ru5 0.01643 0.03492 0.14454
Ru6 0.01255 0.01185 0.01803

O13 moved by -0.00267 -0.00442 -0.01408
O1 -0.00519 -0.00141 -0.00573
O2 0.01624 -0.01376 -0.04767
O3 -0.00231 0.00080 -0.00364
O4 0.00079 -0.00248 -0.00051
O5 -0.00061 -0.00296 -0.00339
O6 0.00278 0.00827 -0.00444
O7 -0.00259 -0.00059 -0.00436
O8 0.05152 -0.02209 -0.06610
O9 -0.00362 -0.00049 0.00285
O10 0.00192 -0.01418 0.00167
O11 -0.00290 -0.00086 0.00724
O12 0.01418 -0.02205 0.01451
O13 -0.07856 0.11681 0.32362
O14 0.00745 0.00260 0.00071
O15 0.00039 0.00246 -0.00679
O16 0.00939 0.01882 -0.00183
O17 0.00102 -0.00234 -0.00576
O18 0.00111 0.00181 -0.00176
P1 0.02382 -0.04329 -0.06137
P2 0.00233 -0.00225 0.00463
Cr1 0.01782 0.00509 0.01553
Cr2 -0.02299 0.00531 0.01441
Ga1 0.00165 -0.00087 -0.00252
Ga2 -0.00158 0.00032 -0.00522
Ru1 0.00259 -0.00276 0.00771
Ru2 0.00022 0.00319 0.00010
Ru3 -0.00261 -0.00383 0.00444
Ru4 -0.00108 0.00079 0.00520
Ru5 -0.02790 -0.02578 -0.16130
Ru6 -0.00321 -0.00424 -0.02020

O14 moved by 0.01500 0.00003 -0.00005
O1 -0.01446 -0.00498 -0.01439
O2 0.00411 0.00147 0.00192
O3 0.01440 0.02178 -0.02008
O4 0.00028 -0.00098 0.00040
O5 0.00014 -0.00282 -0.00134
O6 0.00711 -0.00410 0.00066
O7 0.01039 -0.00383 -0.01238
O8 -0.00232 0.00121 -0.00293
O9 0.00013 -0.00435 -0.00053
O10 0.00408 -0.00054 0.00113
O11 0.00366 -0.01889 0.00398
O12 -0.00096 -0.00247 0.00294
O13 -0.00278 0.00208 -0.00267
O14 -0.39749 -0.04739 0.18118
O15 0.00112 0.00240 -0.00353
O16 -0.00071 0.00039 -0.00050
O17 0.00144 -0.00258 -0.00515
O18 -0.00072 0.00146 -0.00125
P1 0.01258 -0.00205 0.01188
P2 0.33318 0.04542 -0.16083
Cr1 -0.00391 0.00208 0.00158
Cr2 0.00559 0.00002 0.00031
Ga1 0.00154 0.00109 -0.00270
Ga2 -0.00163 -0.00574 -0.00475
Ru1 0.00164 -0.00004 0.00057
Ru2 0.00138 0.00043 0.00140
Ru3 -0.00174 -0.00086 0.00367
Ru4 0.00179 0.00111 0.00725
Ru5 -0.01106 0.00638 -0.01394
Ru6 0.03324 0.01435 0.02812

O14 moved by -0.01500 -0.00003 0.00005
O1 0.01562 0.00587 0.01313
O2 -0.00351 0.00025 -0.00226
O3 -0.01519 -0.02516 0.01755
O4 -0.00096 -0.00291 0.00347
O5 0.00012 -0.00186 -0.00101
O6 -0.00516 0.00485 -0.00119
O7 -0.01082 0.00593 0.01184
O8 0.00032 0.00132 -0.00024
O9 -0.00235 0.00464 0.00083
O10 -0.00410 -0.00940 -0.00165
O11 -0.00632 0.01885 -0.00252
O12 0.00118 0.00030 0.00278
O13 -0.00782 0.00380 0.00243
O14 0.38832 0.04669 -0.16392
O15 -0.00030 0.00146 -0.00124
O16 -0.00086 -0.00096 0.00176
O17 0.00099 -0.00392 0.00157
O18 0.00031 0.00204 -0.00019
P1 -0.00541 -0.00950 -0.00767
P2 -0.31190 -0.04430 0.14737
Cr1 0.00500 -0.00085 -0.00409
Cr2 -0.00571 0.00211 -0.00113
Ga1 -0.00064 -0.00229 0.00398
Ga2 0.00117 0.00610 0.00180
Ru1 0.00206 -0.00046 -0.00123
Ru2 0.00164 0.00177 0.00396
Ru3 -0.00161 -0.00124 0.00089
Ru4 -0.00311 -0.00149 -0.00512
Ru5 -0.00478 0.00540 0.01056
Ru6 -0.02619 -0.00700 -0.03047

O14 moved by 0.00626 0.01363 -0.00002
O1 -0.00935 -0.00367 0.00335
O2 0.00298 0.00154 0.00236
O3 0.04185 0.04309 -0.04238
O4 0.00146 0.00091 -0.00030
O5 -0.00066 -0.00173 -0.00067
O6 -0.00071 0.00134 0.00045
O7 -0.01198 -0.00107 0.01779
O8 -0.00121 0.00160 -0.00166
O9 -0.00307 0.00835 0.00407
O10 0.00698 0.00214 0.00127
O11 -0.01871 0.02916 -0.00279
O12 0.00063 -0.00137 0.00247
O13 -0.00462 0.00329 -0.00229
O14 -0.20408 -0.15529 0.05969
O15 0.00058 0.00147 -0.00323
O16 -0.00135 -0.00100 -0.00044
O17 0.00122 -0.00365 -0.00705
O18 -0.00067 0.00146 -0.00111
P1 0.00767 -0.00539 0.00805
P2 0.17591 0.05513 -0.08589
Cr1 0.00393 -0.00024 -0.00337
Cr2 -0.00099 -0.00125 -0.00415
Ga1 0.00779 -0.01124 -0.00298
Ga2 -0.00761 -0.01375 -0.00862
Ru1 0.00132 0.00015 0.00084
Ru2 0.00344 0.00013 0.00994
Ru3 -0.00309 -0.00177 0.00397
Ru4 0.00316 0.00187 0.01040
Ru5 -0.01093 0.01879 -0.00677
Ru6 0.02015 0.03104 0.04907

O14 moved by -0.00626 -0.01363 0.00002
O1 0.01020 0.00467 -0.00417
O2 -0.00259 0.00024 -0.00254
O3 -0.04137 -0.04528 0.03836
O4 -0.00210 -0.00474 0.00416
O5 0.00090 -0.00294 -0.00166
O6 0.00264 -0.00068 -0.00088
O7 0.01118 0.00340 -0.01744
O8 -0.00076 0.00096 -0.00144
O9 0.00073 -0.00778 -0.00357
O10 -0.00732 -0.01225 -0.00180
O11 0.01679 -0.02918 0.00413
O12 -0.00036 -0.00082 0.00322
O13 -0.00561 0.00255 0.00181
O14 0.20809 0.15945 -0.05809
O15 0.00025 0.00237 -0.00151
O16 -0.00018 0.00046 0.00175
O17 0.00120 -0.00291 0.00356
O18 0.00026 0.00202 -0.00031
P1 -0.00071 -0.00622 -0.00385
P2 -0.17382 -0.06000 0.08728
Cr1 -0.00266 0.00147 0.00067
Cr2 0.00073 0.00326 0.00319
Ga1 -0.00676 0.01000 0.00434
Ga2 0.00704 0.01419 0.00564
Ru1 0.00237 -0.00063 -0.00158
Ru2 -0.00040 0.00206 -0.00451
Ru3 -0.00028 -0.00033 0.00059
Ru4 -0.00438 -0.00221 -0.00822
Ru5 -0.00101 -0.00690 0.00377
Ru6 -0.01207 -0.02417 -0.05089

O14 moved by 0.00267 0.00442 0.01408
O1 -0.01566 0.01451 0.04539
O2 0.00589 0.00253 0.00522
O3 -0.01827 -0.02997 -0.00017
O4 0.00016 -0.00249 0.00542
O5 -0.00059 -0.00230 0.00116
O6 0.00211 -0.00164 0.00034
O7 -0.05684 0.02211 0.07099
O8 0.00104 0.00251 0.00246
O9 -0.00368 0.01053 -0.00219
O10 0.00351 -0.00382 -0.00252
O11 -0.00680 0.01107 -0.01166
O12 0.00251 0.00235 0.00071
O13 -0.00760 0.00268 -0.00305
O14 0.08159 -0.06687 -0.34312
O15 -0.00066 0.00189 -0.00019
O16 -0.00050 -0.00176 0.00244
O17 0.00061 -0.00875 0.00262
O18 0.00058 0.00221 0.00064
P1 0.00027 -0.00868 0.00261
P2 -0.02239 0.00255 0.07914
Cr1 0.02376 -0.00363 -0.01665
Cr2 -0.01755 -0.00415 -0.01730
Ga1 -0.00147 0.00035 0.00612
Ga2 0.00259 -0.00014 0.00164
Ru1 0.00143 -0.00089 -0.00403
Ru2 0.00151 0.00083 0.00746
Ru3 -0.00150 -0.00165 0.00329
Ru4 -0.00005 0.00108 -0.00691
Ru5 0.00050 0.00995 0.01850
Ru6 0.02549 0.04962 0.15164

O14 moved by -0.00267 -0.00442 -0.01408
O1 0.01594 -0.01310 -0.04491
O2 -0.00571 -0.00070 -0.00526
O3 0.01733 0.02578 -0.00129
O4 -0.00083 -0.00145 -0.00144
O5 0.00083 -0.00247 -0.00338
O6 -0.00025 0.00226 -0.00070
O7 0.05763 -0.02025 -0.07226
O8 -0.00305 0.00001 -0.00568
O9 0.00134 -0.00991 0.00237
O10 -0.00356 -0.00609 0.00200
O11 0.00424 -0.01041 0.01292
O12 -0.00217 -0.00444 0.00494
O13 -0.00258 0.00312 0.00248
O14 -0.07268 0.06599 0.32482
O15 0.00147 0.00204 -0.00455
O16 -0.00104 0.00120 -0.00114
O17 0.00181 0.00203 -0.00607
O18 -0.00099 0.00133 -0.00207
P1 0.00676 -0.00290 0.00165
P2 0.01963 -0.00553 -0.07242
Cr1 -0.02232 0.00480 0.01385
Cr2 0.01714 0.00620 0.01622
Ga1 0.00235 -0.00150 -0.00473
Ga2 -0.00300 0.00070 -0.00460
Ru1 0.00226 0.00038 0.00323
Ru2 0.00154 0.00133 -0.00192
Ru3 -0.00186 -0.00047 0.00134
Ru4 -0.00128 -0.00148 0.00873
Ru5 -0.01235 0.00196 -0.02151
Ru6 -0.01659 -0.03839 -0.14061

O15 moved by 0.01500 0.00003 -0.00005
O1 0.00480 -0.01029 0.00023
O2 0.00487 -0.01058 0.00769
O3 -0.00198 -0.00010 -0.00500
O4 -0.00822 -0.00302 0.00039
O5 0.01223 -0.00617 -0.00197
O6 0.00018 -0.00079 0.00434
O7 0.00136 0.00593 -0.00787
O8 0.00339 0.01261 0.00300
O9 -0.00333 0.00284 0.00012
O10 -0.00081 -0.00653 0.00040
O11 -0.01442 0.00104 0.00277
O12 -0.00177 -0.00472 0.00270
O13 -0.00413 0.00363 -0.00066
O14 0.00597 0.00155 -0.00319
O15 -0.23432 0.01349 0.00433
O16 0.01034 0.01874 -0.01614
O17 0.00652 -0.01008 0.00538
O18 0.01278 0.00178 -0.00149
P1 0.00480 -0.00847 -0.00175
P2 -0.00033 -0.00122 0.00840
Cr1 0.03192 0.00105 -0.00265
Cr2 -0.00696 -0.00074 0.00043
Ga1 0.00044 -0.00210 0.00210
Ga2 0.00100 -0.00118 -0.00060
Ru1 0.07666 0.02693 0.00279
Ru2 0.04409 -0.00200 0.00477
Ru3 -0.00694 0.00090 0.00259
Ru4 0.06340 -0.03580 -0.00834
Ru5 -0.00547 0.00713 -0.00377
Ru6 0.00394 0.00623 0.00098

O15 moved by -0.01500 -0.00003 0.00005
O1 -0.00402 0.01110 -0.00085
O2 -0.00450 0.01197 -0.00760
O3 0.00135 -0.00364 0.00293
O4 0.00775 -0.00096 0.00340
O5 -0.01229 0.00179 -0.00001
O6 0.00163 0.00128 -0.00457
O7 -0.00195 -0.00379 0.00802
O8 -0.00545 -0.01023 -0.00619
O9 0.00098 -0.00242 0.00021
O10 0.00076 -0.00344 -0.00093
O11 0.01202 -0.00081 -0.00132
O12 0.00201 0.00251 0.00292
O13 -0.00599 0.00218 0.00010
O14 0.00455 0.00183 -0.00072
O15 0.23493 -0.01837 -0.01302
O16 -0.01176 -0.01870 0.01689
O17 -0.00400 0.00357 -0.00906
O18 -0.01387 0.00207 0.00019
P1 0.00212 -0.00324 0.00592
P2 -0.00403 -0.00227 -0.00248
Cr1 -0.03063 0.00072 0.00010
Cr2 0.00667 0.00280 -0.00145
Ga1 0.00048 0.00071 -0.00068
Ga2 -0.00145 0.00147 -0.00227
Ru1 -0.06899 -0.02367 -0.00214
Ru2 -0.04104 0.00460 0.00115
Ru3 0.00347 -0.00295 0.00200
Ru4 -0.06768 0.03948 0.01193
Ru5 -0.00597 0.00492 0.00061
Ru6 0.00491 0.00150 -0.00306

O15 moved by 0.00626 0.01363 -0.00002
O1 -0.00918 0.00797 0.00423
O2 -0.00687 -0.00134 -0.00708
O3 0.00030 -0.00605 -0.00113
O4 -0.00280 0.00673 0.00449
O5 0.00366 0.02188 0.00891
O6 -0.00176 -0.00317 0.00574
O7 0.00496 0.00521 -0.01234
O8 0.01104 0.01845 0.00700
O9 -0.00059 -0.00052 0.00143
O10 -0.00021 -0.00481 0.00002
O11 -0.00761 -0.00494 0.00227
O12 -0.00170 -0.00567 0.00545
O13 -0.00399 0.00387 -0.00123
O14 0.00599 0.00099 -0.00242
O15 -0.08538 -0.25166 0.01562
O16 0.01435 0.01888 -0.02249
O17 -0.00221 0.00100 -0.00735
O18 0.00762 -0.00935 -0.00439
P1 0.00330 -0.00979 -0.00749
P2 -0.00102 0.00464 0.00934
Cr1 0.01435 0.04885 -0.00885
Cr2 -0.00199 -0.00153 0.00168
Ga1 -0.00036 0.00057 -0.00294
Ga2 0.00109 -0.00059 -0.00481
Ru1 0.07078 0.06768 0.01224
Ru2 0.02263 0.02950 -0.00199
Ru3 -0.00500 0.00331 0.00445
Ru4 -0.02651 0.05083 0.00502
Ru5 -0.00628 0.00805 0.00135
Ru6 0.00340 0.00104 -0.00477

O15 moved by -0.00626 -0.01363 0.00002
O1 0.01000 -0.00699 -0.00485
O2 0.00724 0.00315 0.00701
O3 -0.00088 0.00241 -0.00094
O4 0.00218 -0.01058 -0.00048
O5 -0.00318 -0.02696 -0.01087
O6 0.00347 0.00379 -0.00610
O7 -0.00562 -0.00303 0.01268
O8 -0.01345 -0.01651 -0.01044
O9 -0.00155 0.00081 -0.00124
O10 0.00020 -0.00509 -0.00054
O11 0.00523 0.00498 -0.00048
O12 0.00212 0.00375 0.00033
O13 -0.00618 0.00194 0.00073
O14 0.00454 0.00239 -0.00150
O15 0.08022 0.25780 -0.02521
O16 -0.01560 -0.01921 0.02274
O17 0.00432 -0.00748 0.00415
O18 -0.00826 0.01278 0.00293
P1 0.00355 -0.00198 0.01184
P2 -0.00342 -0.00814 -0.00355
Cr1 -0.01240 -0.05395 0.00820
Cr2 0.00174 0.00355 -0.00271
Ga1 0.00142 -0.00194 0.00443
Ga2 -0.00169 0.00100 0.00173
Ru1 -0.06155 -0.06372 -0.01081
Ru2 -0.01890 -0.02702 0.00749
Ru3 0.00170 -0.00545 0.00008
Ru4 0.02443 -0.05086 -0.00272
Ru5 -0.00513 0.00389 -0.00456
Ru6 0.00548 0.00671 0.00268

O15 moved by 0.00267 0.00442 0.01408
O1 -0.00247 0.00576 -0.00503
O2 0.00729 -0.01177 0.00864
O3 -0.00087 -0.00163 0.00156
O4 0.00101 0.00317 0.00597
O5 -0.00506 0.01582 -0.01144
O6 -0.00034 0.00140 0.00433
O7 -0.00487 -0.00536 0.00635
O8 0.00471 0.01132 -0.00505
O9 -0.00301 0.00290 0.00027
O10 0.00096 -0.00596 0.00230
O11 -0.00166 0.00114 0.02349
O12 0.00662 0.00333 0.00389
O13 -0.00605 0.00507 0.00346
O14 0.00444 0.00109 0.00038
O15 -0.02973 -0.06510 -0.22607
O16 -0.01653 -0.01715 -0.01742
O17 0.00732 -0.01365 0.00508
O18 0.00275 -0.00663 -0.00397
P1 0.00221 -0.01080 0.00101
P2 -0.00104 0.00179 -0.00381
Cr1 0.00685 0.00397 0.03683
Cr2 -0.00244 0.00126 0.00611
Ga1 0.00407 -0.00478 -0.00991
Ga2 -0.00464 -0.00390 -0.01166
Ru1 0.04273 0.04426 0.05324
Ru2 0.01556 -0.00071 0.08524
Ru3 -0.00028 0.00175 0.00266
Ru4 -0.02814 0.03272 0.05442
Ru5 -0.00494 0.00573 -0.00942
Ru6 0.00558 0.00498 -0.00144

O15 moved by -0.00267 -0.00442 -0.01408
O1 0.00323 -0.00486 0.00449
O2 -0.00679 0.01328 -0.00871
O3 0.00018 -0.00200 -0.00363
O4 -0.00179 -0.00708 -0.00208
O5 0.00563 -0.02000 0.00869
O6 0.00227 -0.00090 -0.00482
O7 0.00422 0.00756 -0.00641
O8 -0.00688 -0.00908 0.00196
O9 0.00038 -0.00245 0.00026
O10 -0.00106 -0.00397 -0.00277
O11 -0.00070 -0.00060 -0.02346
O12 -0.00622 -0.00539 0.00176
O13 -0.00415 0.00073 -0.00398
O14 0.00604 0.00235 -0.00423
O15 0.02923 0.06377 0.22863
O16 0.01461 0.01628 0.01915
O17 -0.00460 0.00704 -0.00874
O18 -0.00310 0.00990 0.00253
P1 0.00475 -0.00072 0.00326
P2 -0.00332 -0.00549 0.00969
Cr1 -0.00552 -0.00270 -0.03990
Cr2 0.00222 0.00073 -0.00709
Ga1 -0.00339 0.00366 0.01135
Ga2 0.00443 0.00444 0.00876
Ru1 -0.03662 -0.04197 -0.05262
Ru2 -0.01239 0.00436 -0.08752
Ru3 -0.00314 -0.00401 0.00179
Ru4 0.02572 -0.03182 -0.05190
Ru5 -0.00651 0.00627 0.00623
Ru6 0.00331 0.00271 -0.00069

O16 moved by 0.01500 0.00003 -0.00005
O1 -0.00049 0.00089 -0.00204
O2 -0.00059 0.00135 -0.00238
O3 -0.00154 -0.00191 -0.00276
O4 -0.00211 -0.00009 0.00054
O5 0.00270 -0.00289 0.00110
O6 -0.00688 0.00317 0.00175
O7 -0.00011 0.00082 0.00036
O8 -0.00561 0.00039 0.00064
O9 -0.01930 -0.00018 0.00209
O10 -0.00316 -0.00346 -0.00388
O11 -0.00534 0.00160 0.01214
O12 0.01145 -0.00662 -0.00443
O13 0.00357 0.01618 -0.01681
O14 0.00534 0.00104 -0.00146
O15 0.01136 0.01310 -0.02435
O16 -0.26688 0.01985 0.04098
O17 0.02323 -0.00687 -0.01622
O18 0.00936 -0.00848 0.01220
P1 0.02380 0.00620 -0.00085
P2 0.00005 -0.00085 0.00223
Cr1 -0.00098 -0.00379 -0.00207
Cr2 0.00160 0.00366 -0.00036
Ga1 0.00443 -0.00160 -0.00424
Ga2 -0.00331 -0.00395 0.00062
Ru1 0.05450 -0.00005 -0.01071
Ru2 0.07963 0.03744 0.01102
Ru3 0.09589 -0.06840 -0.00681
Ru4 -0.00504 0.00012 0.00650
Ru5 -0.00757 0.00666 0.00514
Ru6 0.00205 -0.00331 0.00209

O16 moved by -0.01500 -0.00003 0.00005
O1 0.00130 0.00010 0.00152
O2 0.00098 0.00037 0.00228
O3 0.00095 -0.00175 0.00076
O4 0.00170 -0.00389 0.00328
O5 -0.00257 -0.00194 -0.00338
O6 0.00859 -0.00280 -0.00237
O7 -0.00046 0.00144 -0.00035
O8 0.00362 0.00170 -0.00401
O9 0.01706 0.00024 -0.00174
O10 0.00316 -0.00640 0.00333
O11 0.00298 -0.00099 -0.01162
O12 -0.01038 0.00413 0.00985
O13 -0.01405 -0.01036 0.01635
O14 0.00517 0.00241 -0.00242
O15 -0.01071 -0.00992 0.02016
O16 0.26336 -0.01147 -0.03558
O17 -0.02103 0.00049 0.01316
O18 -0.00976 0.01183 -0.01340
P1 -0.01714 -0.01699 0.00462
P2 -0.00450 -0.00287 0.00366
Cr1 0.00236 0.00518 -0.00057
Cr2 -0.00199 -0.00163 -0.00056
Ga1 -0.00369 0.00039 0.00582
Ga2 0.00302 0.00450 -0.00356
Ru1 -0.05066 -0.00045 0.01066
Ru2 -0.08000 -0.03794 -0.00708
Ru3 -0.09394 0.06084 0.00855
Ru4 0.00375 -0.00051 -0.00470
Ru5 -0.00385 0.00532 -0.00841
Ru6 0.00677 0.01099 -0.00425

O16 moved by 0.00626 0.01363 -0.00002
O1 -0.00094 0.00225 -0.00018
O2 -0.00028 0.00021 -0.00296
O3 -0.00226 0.00023 -0.00387
O4 0.00009 -0.00315 0.00372
O5 0.00120 -0.00402 0.00296
O6 -0.00067 -0.00166 0.00550
O7 -0.00050 0.00134 0.00056
O8 -0.00475 0.02806 0.00987
O9 -0.01047 0.01097 0.00716
O10 -0.00095 -0.00775 -0.00170
O11 -0.00969 0.00026 0.02091
O12 -0.00089 0.01275 0.00948
O13 0.01331 0.03278 -0.03617
O14 0.00588 0.00049 -0.00295
O15 0.02150 0.01739 -0.03350
O16 -0.09466 -0.18510 0.01512
O17 0.01993 -0.01887 -0.02928
O18 -0.00533 0.00532 -0.00375
P1 0.01514 -0.04642 0.02148
P2 0.00097 -0.00167 0.00518
Cr1 -0.00484 -0.00766 -0.00647
Cr2 0.00470 -0.00045 -0.00513
Ga1 0.00512 -0.00249 -0.00883
Ga2 -0.00420 -0.00437 -0.00236
Ru1 0.02442 0.03814 -0.01863
Ru2 0.07632 0.08136 0.02473
Ru3 -0.03456 0.03226 0.01255
Ru4 -0.00370 0.00188 0.00919
Ru5 -0.00769 0.00979 0.01078
Ru6 -0.00214 0.00818 -0.00339

O16 moved by -0.00626 -0.01363 0.00002
O1 0.00196 -0.00141 -0.00026
O2 0.00069 0.00153 0.00296
O3 0.00170 -0.00380 0.00195
O4 -0.00057 -0.00084 0.00017
O5 -0.00120 -0.00102 -0.00532
O6 0.00242 0.00179 -0.00644
O7 -0.00007 0.00100 -0.00053
O8 0.00253 -0.02482 -0.01289
O9 0.00762 -0.01125 -0.00666
O10 0.00112 -0.00232 0.00151
O11 0.00738 0.00082 -0.02173
O12 0.00206 -0.01481 -0.00287
O13 -0.02306 -0.02629 0.03474
O14 0.00459 0.00307 -0.00091
O15 -0.02141 -0.01467 0.03072
O16 0.09747 0.18346 -0.01207
O17 -0.01715 0.01312 0.02678
O18 0.00484 -0.00159 0.00208
P1 -0.00834 0.03455 -0.01676
P2 -0.00552 -0.00243 0.00073
Cr1 0.00611 0.00953 0.00361
Cr2 -0.00502 0.00234 0.00416
Ga1 -0.00472 0.00143 0.01058
Ga2 0.00423 0.00512 -0.00098
Ru1 -0.02155 -0.03785 0.01915
Ru2 -0.07726 -0.08033 -0.02163
Ru3 0.03138 -0.03348 -0.00953
Ru4 0.00241 -0.00253 -0.00747
Ru5 -0.00366 0.00238 -0.01416
Ru6 0.01106 -0.00067 0.00109

O16 moved by 0.00267 0.00442 0.01408
O1 0.00054 0.00031 -0.00617
O2 -0.00060 0.00421 0.00140
O3 -0.00165 -0.00195 -0.00080
O4 -0.01012 0.00349 0.00615
O5 0.01069 0.00569 0.00298
O6 0.00242 0.00109 0.02499
O7 0.00020 0.00195 0.00372
O8 -0.00499 0.01893 -0.00164
O9 -0.00773 0.01037 0.00763
O10 -0.00317 -0.00544 0.00111
O11 -0.00561 0.00536 0.01882
O12 -0.00634 0.01825 -0.00993
O13 -0.01322 -0.00439 -0.00175
O14 0.00443 0.00063 -0.00008
O15 -0.00749 -0.00890 -0.02392
O16 -0.00815 -0.06010 -0.20216
O17 0.01575 -0.01678 -0.02910
O18 0.01626 -0.01396 -0.00500
P1 0.01386 -0.01179 0.02665
P2 0.00021 -0.00027 -0.00311
Cr1 -0.00587 -0.00473 -0.00303
Cr2 0.00505 0.00061 -0.00189
Ga1 0.00201 -0.00489 -0.01655
Ga2 -0.00158 -0.00695 -0.01211
Ru1 0.01573 -0.01235 0.07827
Ru2 0.04136 0.04794 0.06425
Ru3 -0.04360 0.02476 0.07202
Ru4 -0.00428 -0.00102 0.01183
Ru5 -0.00629 0.01074 -0.00423
Ru6 0.00223 -0.00078 0.00166

O16 moved by -0.00267 -0.00442 -0.01408
O1 0.00036 0.00063 0.00573
O2 0.00097 -0.00277 -0.00126
O3 0.00108 -0.00165 -0.00122
O4 0.00991 -0.00751 -0.00231
O5 -0.01065 -0.01045 -0.00521
O6 -0.00070 -0.00083 -0.02500
O7 -0.00077 0.00034 -0.00366
O8 0.00284 -0.01574 -0.00180
O9 0.00549 -0.01065 -0.00717
O10 0.00330 -0.00460 -0.00148
O11 0.00306 -0.00492 -0.01790
O12 0.00690 -0.02010 0.01644
O13 0.00260 0.00965 0.00189
O14 0.00612 0.00281 -0.00386
O15 0.00869 0.01227 0.01918
O16 0.00618 0.06278 0.19603
O17 -0.01329 0.01107 0.02576
O18 -0.01715 0.01755 0.00365
P1 -0.00679 0.00138 -0.02211
P2 -0.00468 -0.00350 0.00899
Cr1 0.00717 0.00603 0.00020
Cr2 -0.00537 0.00128 0.00087
Ga1 -0.00126 0.00355 0.01801
Ga2 0.00126 0.00736 0.00892
Ru1 -0.01222 0.01112 -0.07034
Ru2 -0.03905 -0.04655 -0.06037
Ru3 0.04163 -0.02858 -0.06897
Ru4 0.00302 0.00066 -0.00989
Ru5 -0.00513 0.00138 0.00070
Ru6 0.00651 0.00804 -0.00381

O17 moved by 0.01500 0.00003 -0.00005
O1 -0.00135 0.00087 0.00017
O2 0.00056 0.00099 -0.00005
O3 -0.00746 -0.00125 -0.00370
O4 -0.00229 -0.00350 0.00350
O5 0.00201 -0.00133 -0.00237
O6 0.00237 0.00010 0.00114
O7 -0.00057 0.00161 -0.00050
O8 -0.00228 0.00031 -0.00022
O9 -0.00129 0.00175 0.00081
O10 -0.00146 -0.00552 0.00149
O11 -0.00344 0.00336 -0.00176
O12 -0.01086 -0.00315 0.00115
O13 -0.00171 -0.00223 0.00081
O14 0.00551 0.00160 -0.00267
O15 0.00574 -0.00419 0.00461
O16 0.02155 0.01033 0.00888
O17 -0.24187 0.00147 -0.02277
O18 0.00302 0.00597 -0.01123
P1 0.00381 0.00091 0.00070
P2 -0.00270 -0.00401 0.00465
Cr1 -0.00132 0.00219 -0.00184
Cr2 0.00076 -0.00132 -0.00058
Ga1 -0.00018 0.00020 0.00015
Ga2 0.00169 -0.00083 0.00083
Ru1 0.00126 0.00019 -0.00503
Ru2 0.08607 -0.04771 -0.00735
Ru3 0.05977 0.03007 0.01887
Ru4 0.03437 0.00170 0.00911
Ru5 -0.00578 0.00746 -0.00142
Ru6 0.05612 0.00399 0.00462

O17 moved by -0.01500 -0.00003 0.00005
O1 0.00208 0.00003 -0.00066
O2 -0.00022 0.00083 -0.00009
O3 0.00688 -0.00242 0.00153
O4 0.00155 -0.00042 0.00041
O5 -0.00169 -0.00338 0.00012
O6 -0.00047 0.00063 -0.00154
O7 0.00002 0.00064 0.00059
O8 0.00026 0.00226 -0.00278
O9 -0.00159 -0.00238 -0.00084
O10 0.00138 -0.00437 -0.00213
O11 0.00101 -0.00310 0.00361
O12 0.01090 0.00091 0.00450
O13 -0.00864 0.00803 -0.00155
O14 0.00504 0.00176 -0.00130
O15 -0.00478 0.00775 -0.00972
O16 -0.02286 -0.01049 -0.00736
O17 0.24412 0.00124 0.02268
O18 -0.00342 -0.00260 0.01005
P1 0.00326 -0.01231 0.00330
P2 -0.00173 0.00046 0.00121
Cr1 0.00254 -0.00112 -0.00096
Cr2 -0.00097 0.00341 -0.00048
Ga1 0.00128 -0.00159 0.00122
Ga2 -0.00232 0.00115 -0.00372
Ru1 0.00258 -0.00062 0.00411
Ru2 -0.07837 0.04607 0.01124
Ru3 -0.06759 -0.03624 -0.01567
Ru4 -0.03611 -0.00241 -0.00694
Ru5 -0.00567 0.00449 -0.00157
Ru6 -0.04645 0.00383 -0.00725

O17 moved by 0.00626 0.01363 -0.00002
O1 -0.00132 0.02144 0.01060
O2 0.00030 0.00165 0.00100
O3 -0.00290 -0.00807 -0.00389
O4 -0.00175 -0.00534 0.00487
O5 0.00181 -0.00429 0.00025
O6 0.00115 0.00121 -0.00003
O7 0.00018 0.00210 0.00004
O8 0.00063 0.00175 -0.00074
O9 0.00216 0.03041 0.00835
O10 -0.00084 -0.00643 0.00134
O11 -0.00030 -0.00147 0.00417
O12 -0.00166 0.00902 0.00501
O13 -0.00740 0.00348 -0.00082
O14 0.00594 0.00102 -0.00738
O15 -0.00363 0.00655 -0.01026
O16 0.00504 -0.01050 -0.00422
O17 -0.09660 -0.28386 0.00474
O18 0.00531 0.00978 -0.01241
P1 -0.00154 -0.01075 0.00242
P2 -0.00500 -0.00407 0.00648
Cr1 0.00363 -0.00160 -0.00418
Cr2 -0.00354 -0.00235 -0.00364
Ga1 0.00083 0.00115 -0.00011
Ga2 -0.00033 0.00112 -0.00292
Ru1 0.00231 0.00063 0.00054
Ru2 -0.00393 0.05744 0.01359
Ru3 0.06155 0.06894 0.00707
Ru4 0.01447 0.04315 -0.00215
Ru5 -0.00501 0.00625 -0.00140
Ru6 0.03048 0.07166 -0.01631

O17 moved by -0.00626 -0.01363 0.00002
O1 0.00194 -0.01975 -0.01080
O2 0.00005 0.00014 -0.00109
O3 0.00233 0.00441 0.00174
O4 0.00101 0.00140 -0.00100
O5 -0.00153 -0.00046 -0.00254
O6 0.00067 -0.00069 -0.00045
O7 -0.00073 0.00017 0.00003
O8 -0.00259 0.00076 -0.00241
O9 -0.00524 -0.02951 -0.00847
O10 0.00090 -0.00348 -0.00187
O11 -0.00210 0.00182 -0.00336
O12 0.00219 -0.01124 0.00054
O13 -0.00285 0.00225 0.00039
O14 0.00457 0.00238 0.00343
O15 0.00448 -0.00264 0.00583
O16 -0.00678 0.00983 0.00564
O17 0.10471 0.27453 -0.00285
O18 -0.00599 -0.00649 0.01135
P1 0.00828 -0.00077 0.00163
P2 0.00057 0.00035 -0.00063
Cr1 -0.00232 0.00288 0.00148
Cr2 0.00323 0.00441 0.00266
Ga1 -0.00006 -0.00240 0.00157
Ga2 0.00001 -0.00061 0.00006
Ru1 0.00129 -0.00110 -0.00124
Ru2 0.00766 -0.05562 -0.00871
Ru3 -0.07144 -0.07570 -0.00440
Ru4 -0.01598 -0.04358 0.00431
Ru5 -0.00640 0.00573 -0.00184
Ru6 -0.01983 -0.05700 0.01105

O17 moved by 0.00267 0.00442 0.01408
O1 0.00153 0.01347 -0.00300
O2 -0.00001 0.00009 0.00215
O3 0.00031 -0.00914 0.02265
O4 0.00434 -0.00123 0.00318
O5 -0.00517 -0.00139 -0.00114
O6 -0.00058 -0.00109 -0.00008
O7 -0.00006 0.00001 0.00089
O8 -0.00090 0.00019 -0.00789
O9 -0.00274 0.01509 -0.01139
O10 0.00316 -0.00382 0.00227
O11 0.00024 0.00133 -0.00127
O12 0.00479 0.00937 0.00859
O13 -0.00687 0.00326 0.00352
O14 0.00240 -0.00253 0.00238
O15 0.00626 -0.00605 0.00349
O16 -0.01166 -0.02547 -0.01818
O17 -0.06191 -0.07821 -0.18546
O18 -0.01030 -0.00314 -0.00512
P1 0.00155 -0.00904 0.00644
P2 -0.00176 0.00980 -0.00309
Cr1 0.00401 0.00172 0.00003
Cr2 -0.00257 0.00040 0.00066
Ga1 0.00164 -0.00245 -0.00648
Ga2 -0.00202 -0.00085 -0.01050
Ru1 -0.00047 -0.00069 0.01061
Ru2 -0.00539 0.05130 0.04559
Ru3 0.05610 0.03302 0.04897
Ru4 0.01158 -0.00402 0.05964
Ru5 -0.00552 0.00543 -0.00745
Ru6 0.02005 0.00466 0.03999

O17 moved by -0.00267 -0.00442 -0.01408
O1 -0.00087 -0.01216 0.00258
O2 0.00037 0.00169 -0.00230
O3 -0.00101 0.00533 -0.02445
O4 -0.00502 -0.00273 0.00075
O5 0.00549 -0.00339 -0.00115
O6 0.00253 0.00175 -0.00028
O7 -0.00050 0.00224 -0.00087
O8 -0.00115 0.00240 0.00499
O9 0.00018 -0.01488 0.01163
O10 -0.00335 -0.00612 -0.00277
O11 -0.00258 -0.00098 0.00270
O12 -0.00461 -0.01178 -0.00299
O13 -0.00327 0.00239 -0.00421
O14 0.00820 0.00600 -0.00646
O15 -0.00521 0.00959 -0.00881
O16 0.01025 0.02577 0.01984
O17 0.06792 0.07521 0.17352
O18 0.01002 0.00684 0.00335
P1 0.00557 -0.00244 -0.00227
P2 -0.00270 -0.01335 0.00906
Cr1 -0.00289 -0.00058 -0.00289
Cr2 0.00243 0.00155 -0.00171
Ga1 -0.00064 0.00114 0.00771
Ga2 0.00148 0.00109 0.00757
Ru1 0.00423 0.00039 -0.01148
Ru2 0.00804 -0.04961 -0.03885
Ru3 -0.06291 -0.03741 -0.04454
Ru4 -0.01272 0.00297 -0.05028
Ru5 -0.00592 0.00662 0.00446
Ru6 -0.01134 0.00250 -0.04184

O18 moved by 0.01500 0.00003 -0.00005
O1 0.00364 0.01192 -0.00147
O2 0.00459 0.01087 -0.00620
O3 -0.00006 -0.00328 0.00188
O4 0.01069 0.00168 0.00527
O5 -0.01028 -0.00049 -0.00065
O6 0.00120 0.00150 -0.00262
O7 0.00289 -0.00294 0.00616
O8 0.00219 -0.00988 -0.00402
O9 -0.00184 -0.00082 0.00196
O10 -0.00892 -0.00383 -0.00107
O11 -0.00130 -0.00058 0.00174
O12 0.00015 -0.00050 0.00120
O13 -0.00518 0.00167 -0.00125
O14 0.00474 0.00142 -0.00092
O15 0.01407 0.00465 -0.00257
O16 0.00871 -0.01003 0.01948
O17 0.00445 0.00156 -0.01474
O18 -0.24232 -0.02289 -0.01103
P1 0.00354 -0.00144 0.00583
P2 -0.00377 -0.00200 -0.00206
Cr1 -0.00693 0.00194 -0.00244
Cr2 0.03421 0.00099 0.00058
Ga1 0.00205 -0.00008 -0.00020
Ga2 -0.00027 0.00032 -0.00302
Ru1 0.08282 -0.02537 -0.01078
Ru2 -0.00417 -0.00060 0.00354
Ru3 0.03742 0.00170 0.00308
Ru4 0.06877 0.03874 0.01515
Ru5 -0.00569 0.00544 0.00147
Ru6 0.00463 0.00036 -0.00227

O18 moved by -0.01500 -0.00003 0.00005
O1 -0.00294 -0.01108 0.00083
O2 -0.00429 -0.00942 0.00628
O3 -0.00059 -0.00049 -0.00389
O4 -0.01101 -0.00499 -0.00104
O5 0.01047 -0.00429 -0.00173
O6 0.00059 -0.00103 0.00233
O7 -0.00345 0.00512 -0.00602
O8 -0.00416 0.01229 0.00080
O9 -0.00041 0.00125 -0.00166
O10 0.00888 -0.00610 0.00061
O11 -0.00105 0.00079 -0.00045
O12 0.00014 -0.00163 0.00448
O13 -0.00497 0.00415 0.00073
O14 0.00576 0.00197 -0.00295
O15 -0.01258 -0.00056 -0.00208
O16 -0.01046 0.00987 -0.01872
O17 -0.00197 -0.00802 0.01114
O18 0.24250 0.01733 0.00573
P1 0.00334 -0.01027 -0.00170
P2 -0.00062 -0.00151 0.00790
Cr1 0.00821 -0.00072 -0.00025
Cr2 -0.03461 0.00164 -0.00142
Ga1 -0.00120 -0.00126 0.00162
Ga2 -0.00010 0.00008 0.00009
Ru1 -0.08405 0.02873 0.01165
Ru2 0.00725 0.00280 0.00185
Ru3 -0.04093 -0.00363 0.00182
Ru4 -0.06626 -0.03493 -0.01149
Ru5 -0.00572 0.00659 -0.00466
Ru6 0.00425 0.00736 0.00020

O18 moved by 0.00626 0.01363 -0.00002
O1 0.01085 0.01661 0.00365
O2 0.01129 0.00652 -0.01116
O3 -0.00053 -0.00678 0.00157
O4 0.00703 0.02581 0.01263
O5 -0.00662 0.00844 0.00337
O6 0.00168 -0.00217 0.00215
O7 -0.00493 0.00086 -0.00513
O8 -0.00669 0.00909 0.00350
O9 -0.00200 -0.00331 0.00322
O10 -0.00347 -0.01320 -0.00001
O11 -0.00087 0.00040 0.00155
O12 0.00020 -0.00459 0.00522
O13 -0.00509 0.00330 -0.00098
O14 0.00478 0.00142 -0.00100
O15 0.00592 -0.00801 -0.00707
O16 -0.00606 0.00326 -0.00733
O17 0.00655 0.00515 -0.01487
O18 -0.12279 -0.27971 0.00644
P1 0.00305 -0.00650 -0.00423
P2 -0.00237 0.00315 0.00458
Cr1 -0.00346 -0.00179 0.00039
Cr2 0.01352 0.05901 -0.01037
Ga1 0.00029 0.00049 -0.00328
Ga2 0.00066 0.00200 -0.00542
Ru1 -0.00041 0.04177 0.01236
Ru2 0.00086 0.00340 0.00340
Ru3 0.01471 0.04313 -0.00440
Ru4 0.08379 0.08529 0.01340
Ru5 -0.00514 0.00764 0.00402
Ru6 0.00529 -0.00064 -0.00617

O18 moved by -0.00626 -0.01363 0.00002
O1 -0.01048 -0.01619 -0.00438
O2 -0.01109 -0.00485 0.01131
O3 -0.00018 0.00307 -0.00359
O4 -0.00711 -0.02995 -0.00840
O5 0.00664 -0.01298 -0.00550
O6 0.00017 0.00277 -0.00256
O7 0.00442 0.00156 0.00524
O8 0.00482 -0.00660 -0.00674
O9 -0.00024 0.00378 -0.00290
O10 0.00336 0.00326 -0.00040
O11 -0.00150 -0.00021 -0.00021
O12 0.00008 0.00249 0.00044
O13 -0.00508 0.00251 0.00047
O14 0.00573 0.00197 -0.00290
O15 -0.00495 0.01181 0.00217
O16 0.00451 -0.00383 0.00855
O17 -0.00382 -0.01154 0.01102
O18 0.11476 0.28522 -0.01355
P1 0.00383 -0.00512 0.00844
P2 -0.00202 -0.00672 0.00123
Cr1 0.00478 0.00292 -0.00311
Cr2 -0.01400 -0.06420 0.01202
Ga1 0.00060 -0.00179 0.00459
Ga2 -0.00105 -0.00156 0.00246
Ru1 0.00408 -0.04244 -0.01251
Ru2 0.00213 -0.00127 0.00199
Ru3 -0.01781 -0.04515 0.00886
Ru4 -0.07781 -0.07964 -0.00897
Ru5 -0.00631 0.00434 -0.00724
Ru6 0.00357 0.00838 0.00419

O18 moved by 0.00267 0.00442 0.01408
O1 0.00368 0.01104 -0.00444
O2 -0.00469 -0.00711 0.00511
O3 0.00080 -0.00007 0.00132
O4 0.00350 0.01941 -0.00907
O5 -0.00223 0.00426 0.00412
O6 0.00026 -0.00027 0.00196
O7 0.00455 -0.00368 0.00562
O8 -0.00429 0.00776 -0.00436
O9 -0.00035 0.00042 0.00211
O10 -0.00017 -0.00817 0.02121
O11 -0.00099 -0.00032 0.00338
O12 -0.00135 0.00072 0.00264
O13 -0.00520 0.00296 0.00052
O14 0.00458 0.00141 -0.00008
O15 0.00189 -0.00467 -0.00593
O16 0.01003 -0.00812 -0.00488
O17 -0.00700 -0.00818 -0.00643
O18 -0.05880 -0.07939 -0.21501
P1 0.00404 -0.00880 0.00228
P2 -0.00314 -0.00143 -0.00390
Cr1 -0.00057 -0.00001 0.00327
Cr2 0.00747 -0.00184 0.03916
Ga1 -0.00321 -0.00442 -0.00718
Ga2 0.00402 -0.00273 -0.01238
Ru1 -0.01773 0.03429 0.05255
Ru2 0.00104 0.00128 0.00409
Ru3 0.00615 -0.00386 0.06921
Ru4 0.05841 0.04535 0.06316
Ru5 -0.00540 0.01190 -0.00634
Ru6 0.00471 0.00230 -0.00170

O18 moved by -0.00267 -0.00442 -0.01408
O1 -0.00305 -0.01020 0.00385
O2 0.00500 0.00891 -0.00534
O3 -0.00136 -0.00361 -0.00334
O4 -0.00414 -0.02269 0.01273
O5 0.00246 -0.00882 -0.00633
O6 0.00157 0.00093 -0.00248
O7 -0.00498 0.00580 -0.00550
O8 0.00239 -0.00532 0.00128
O9 -0.00186 0.00003 -0.00188
O10 0.00020 -0.00154 -0.02217
O11 -0.00139 0.00052 -0.00212
O12 0.00168 -0.00290 0.00311
O13 -0.00500 0.00285 -0.00102
O14 0.00592 0.00198 -0.00380
O15 -0.00118 0.00838 0.00115
O16 -0.01142 0.00750 0.00648
O17 0.00932 0.00138 0.00293
O18 0.05608 0.07736 0.22009
P1 0.00283 -0.00273 0.00177
P2 -0.00130 -0.00208 0.00965
Cr1 0.00182 0.00116 -0.00596
Cr2 -0.00767 0.00419 -0.04063
Ga1 0.00418 0.00318 0.00858
Ga2 -0.00451 0.00318 0.00948
Ru1 0.02069 -0.03377 -0.05305
Ru2 0.00196 0.00088 0.00136
Ru3 -0.01021 0.00303 -0.07192
Ru4 -0.05616 -0.04295 -0.05981
Ru5 -0.00602 -0.00004 0.00323
Ru6 0.00417 0.00543 -0.00034

P1 moved by 0.01500 0.00003 -0.00005
O1 0.00012 0.00576 0.01212
O2 -0.00026 0.00789 0.02179
O3 0.00187 0.00004 -0.00045
O4 0.00073 -0.00113 0.00211
O5 -0.00028 -0.00243 -0.00052
O6 -0.00050 -0.00407 0.00467
O7 0.00048 0.00017 -0.00251
O8 0.08889 0.01487 0.07333
O9 0.00070 0.00598 -0.00081
O10 -0.00073 0.00022 -0.00090
O11 -0.00155 0.00060 -0.00005
O12 0.06596 0.02724 0.00016
O13 0.33546 -0.08786 -0.06503
O14 0.01407 0.00215 -0.00716
O15 0.00176 0.00121 -0.00380
O16 0.01985 0.00301 0.00668
O17 0.00150 -0.00875 -0.00228
O18 -0.00011 0.00131 0.00005
P1 -0.61324 0.05578 0.02133
P2 -0.00851 -0.00106 0.01602
Cr1 0.00325 0.00201 0.00733
Cr2 -0.00756 -0.00076 -0.01355
Ga1 0.00266 -0.00206 0.00464
Ga2 -0.00004 0.00157 -0.00149
Ru1 0.00319 -0.00175 -0.00514
Ru2 -0.00268 0.01569 -0.00461
Ru3 -0.00191 -0.01748 0.01245
Ru4 -0.00032 -0.00020 -0.00077
Ru5 0.01062 -0.01350 -0.06694
Ru6 0.08661 -0.00442 -0.00666

P1 moved by -0.01500 -0.00003 0.00005
O1 0.00030 -0.00483 -0.01296
O2 0.00045 -0.00606 -0.02183
O3 -0.00256 -0.00376 -0.00166
O4 -0.00147 -0.00274 0.00181
O5 0.00059 -0.00225 -0.00176
O6 0.00242 0.00470 -0.00507
O7 -0.00111 0.00208 0.00261
O8 -0.09232 -0.01274 -0.07873
O9 -0.00324 -0.00568 0.00111
O10 0.00060 -0.01012 0.00039
O11 -0.00075 -0.00041 0.00143
O12 -0.06601 -0.03091 0.00581
O13 -0.31727 0.08086 0.05139
O14 -0.00384 0.00121 0.00348
O15 -0.00092 0.00266 -0.00101
O16 -0.02122 -0.00375 -0.00528
O17 0.00090 0.00235 -0.00133
O18 -0.00031 0.00221 -0.00147
P1 0.59631 -0.05153 -0.00189
P2 0.00449 -0.00237 -0.00992
Cr1 -0.00233 -0.00081 -0.00975
Cr2 0.00776 0.00289 0.01265
Ga1 -0.00172 0.00084 -0.00342
Ga2 -0.00046 -0.00129 -0.00123
Ru1 0.00053 0.00132 0.00427
Ru2 0.00564 -0.01334 0.01005
Ru3 -0.00125 0.01528 -0.00779
Ru4 -0.00097 -0.00023 0.00287
Ru5 -0.02134 0.02514 0.06315
Ru6 -0.08090 0.01132 0.00410

P1 moved by 0.00626 0.01363 -0.00002
O1 -0.00258 0.00445 0.00888
O2 0.00303 0.00080 0.00002
O3 0.00159 0.00649 0.00286
O4 -0.00095 -0.00085 0.00286
O5 0.00125 -0.00143 0.00001
O6 -0.00243 0.00240 0.00837
O7 -0.00220 0.00032 -0.00310
O8 0.05224 0.04577 0.07324
O9 -0.00331 0.00542 -0.00197
O10 0.00455 -0.01269 0.00250
O11 -0.00913 -0.00564 0.00258
O12 0.06147 0.16788 -0.05207
O13 0.02324 0.03293 0.01190
O14 0.01231 0.00075 -0.00732
O15 -0.00127 -0.00107 -0.00667
O16 0.01833 -0.04304 0.00872
O17 0.00742 -0.01345 -0.00407
O18 0.00379 -0.00086 -0.00331
P1 -0.19789 -0.33175 -0.06089
P2 -0.00005 -0.00802 0.01784
Cr1 0.00936 0.00244 0.00807
Cr2 -0.01229 0.00073 0.00249
Ga1 0.00094 -0.00243 -0.00306
Ga2 0.00239 0.01490 -0.03680
Ru1 0.00283 -0.00220 -0.01788
Ru2 0.03141 0.04261 0.01759
Ru3 -0.04466 0.04543 0.03390
Ru4 -0.00044 0.00216 0.00070
Ru5 -0.00501 0.00685 -0.00404
Ru6 0.04606 0.04111 -0.00134

P1 moved by -0.00626 -0.01363 0.00002
O1 0.00327 -0.00337 -0.00950
O2 -0.00266 0.00096 -0.00023
O3 -0.00223 -0.01008 -0.00500
O4 0.00035 -0.00320 0.00104
O5 -0.00105 -0.00347 -0.00228
O6 0.00433 -0.00163 -0.00891
O7 0.00164 0.00197 0.00325
O8 -0.05492 -0.04415 -0.07755
O9 0.00099 -0.00487 0.00235
O10 -0.00468 0.00273 -0.00300
O11 0.00673 0.00588 -0.00085
O12 -0.05947 -0.14943 0.04840
O13 -0.03642 -0.02563 -0.01189
O14 -0.00192 0.00262 0.00329
O15 0.00236 0.00516 0.00158
O16 -0.02015 0.04474 -0.00801
O17 -0.00486 0.00667 0.00014
O18 -0.00431 0.00459 0.00184
P1 0.20831 0.29658 0.07599
P2 -0.00426 0.00453 -0.01173
Cr1 -0.00838 -0.00160 -0.01097
Cr2 0.01238 0.00120 -0.00387
Ga1 0.00012 0.00106 0.00435
Ga2 -0.00295 -0.01442 0.03372
Ru1 0.00091 0.00197 0.01775
Ru2 -0.02878 -0.04071 -0.01240
Ru3 0.04147 -0.04742 -0.02975
Ru4 -0.00088 -0.00243 0.00154
Ru5 -0.00652 0.00527 0.00157
Ru6 -0.03843 -0.03349 -0.00085

P1 moved by 0.00267 0.00442 0.01408
O1 -0.01088 0.00553 0.01606
O2 0.00728 -0.00756 -0.02601
O3 -0.00231 0.00397 -0.00602
O4 0.00301 0.00349 -0.00716
O5 -0.00244 0.00275 -0.00902
O6 0.00164 0.00323 -0.00545
O7 -0.00736 -0.00643 -0.01914
O8 0.12250 0.07399 0.44674
O9 -0.00128 0.00474 0.00253
O10 0.00160 -0.00855 -0.00223
O11 -0.00398 -0.00099 -0.00073
O12 0.01457 0.00922 0.06541
O13 -0.07720 0.05064 0.07022
O14 0.01704 0.00328 -0.00588
O15 -0.00375 -0.00753 -0.00155
O16 0.00375 0.00650 0.02201
O17 0.00197 -0.00581 0.00192
O18 0.00472 -0.00740 0.00065
P1 -0.08492 -0.18323 -0.73613
P2 0.00994 0.00220 0.03293
Cr1 0.04497 0.01377 0.04428
Cr2 -0.05109 0.01569 0.05041
Ga1 0.00061 -0.00420 0.00962
Ga2 0.00010 -0.00502 0.00737
Ru1 0.00218 -0.01137 0.00238
Ru2 -0.00013 0.01039 -0.01098
Ru3 0.00213 0.00002 -0.00960
Ru4 -0.00024 0.00129 0.00070
Ru5 -0.02015 0.01874 0.03612
Ru6 0.02773 0.01870 0.03057

P1 moved by -0.00267 -0.00442 -0.01408
O1 0.01159 -0.00453 -0.01675
O2 -0.00686 0.00939 0.02600
O3 0.00182 -0.00792 0.00402
O4 -0.00370 -0.00732 0.01102
O5 0.00272 -0.00740 0.00672
O6 0.00020 -0.00271 0.00498
O7 0.00699 0.00875 0.01944
O8 -0.11452 -0.06579 -0.40007
O9 -0.00104 -0.00428 -0.00228
O10 -0.00169 -0.00127 0.00166
O11 0.00174 0.00135 0.00180
O12 -0.01429 -0.01246 -0.05868
O13 0.06903 -0.04480 -0.06890
O14 -0.00668 -0.00002 0.00174
O15 0.00446 0.01124 -0.00309
O16 -0.00535 -0.00724 -0.02051
O17 0.00039 -0.00076 -0.00526
O18 -0.00503 0.01075 -0.00203
P1 0.08132 0.16720 0.68572
P2 -0.01495 -0.00554 -0.02736
Cr1 -0.04358 -0.01258 -0.04652
Cr2 0.05058 -0.01357 -0.05082
Ga1 0.00025 0.00295 -0.00805
Ga2 -0.00049 0.00552 -0.01006
Ru1 0.00148 0.01090 -0.00327
Ru2 0.00314 -0.00834 0.01621
Ru3 -0.00526 -0.00233 0.01390
Ru4 -0.00102 -0.00165 0.00115
Ru5 0.00840 -0.00651 -0.03870
Ru6 -0.01962 -0.01101 -0.03199

P2 moved by 0.01500 0.00003 -0.00005
O1 -0.00023 0.00767 0.02056
O2 0.00029 0.00362 0.01288
O3 0.07354 -0.02907 0.01818
O4 0.00171 -0.00066 -0.00023
O5 0.00150 -0.00580 0.00314
O6 0.00252 -0.00758 0.00344
O7 0.09024 0.03614 0.06676
O8 -0.00018 0.00070 -0.00412
O9 -0.00255 0.00705 0.00090
O10 -0.00384 0.00396 -0.00059
O11 0.00750 -0.00120 -0.00142
O12 0.00250 -0.00264 0.00146
O13 0.00344 -0.00014 -0.00587
O14 0.31422 0.04433 -0.09084
O15 0.00229 0.00241 -0.00162
O16 0.00153 0.00226 0.00206
O17 0.00071 -0.00615 -0.00026
O18 -0.00181 0.00229 -0.00154
P1 -0.00328 -0.00059 0.01462
P2 -0.58214 -0.04885 0.03710
Cr1 -0.00709 -0.00469 -0.01266
Cr2 0.00324 0.00548 0.00750
Ga1 0.00267 -0.01427 0.00708
Ga2 -0.00292 0.01237 -0.00497
Ru1 0.00269 0.00042 -0.00556
Ru2 0.00094 0.00075 0.00215
Ru3 -0.00305 -0.00123 0.00504
Ru4 0.00178 -0.00291 0.00166
Ru5 0.07504 0.01049 -0.01151
Ru6 0.01878 -0.01412 -0.06332

P2 moved by -0.01500 -0.00003 0.00005
O1 0.00111 -0.00662 -0.02122
O2 0.00039 -0.00180 -0.01275
O3 -0.07389 0.02408 -0.02002
O4 -0.00236 -0.00326 0.00413
O5 -0.00128 0.00107 -0.00545
O6 -0.00043 0.00802 -0.00386
O7 -0.08937 -0.03258 -0.06432
O8 -0.00171 0.00185 0.00099
O9 0.00027 -0.00664 -0.00065
O10 0.00381 -0.01353 0.00011
O11 -0.01004 0.00125 0.00283
O12 -0.00214 0.00055 0.00428
O13 -0.01336 0.00583 0.00521
O14 -0.33122 -0.04530 0.10529
O15 -0.00138 0.00147 -0.00312
O16 -0.00304 -0.00278 -0.00076
O17 0.00168 -0.00043 -0.00334
O18 0.00132 0.00122 0.00011
P1 0.00974 -0.01109 -0.01085
P2 0.60114 0.05017 -0.05315
Cr1 0.00793 0.00585 0.00986
Cr2 -0.00318 -0.00351 -0.00875
Ga1 -0.00158 0.01320 -0.00568
Ga2 0.00232 -0.01198 0.00203
Ru1 0.00100 -0.00086 0.00465
Ru2 0.00205 0.00146 0.00316
Ru3 -0.00029 -0.00088 -0.00039
Ru4 -0.00303 0.00247 0.00063
Ru5 -0.08377 0.00107 0.00914
Ru6 -0.01065 0.02174 0.06189

P2 moved by 0.00626 0.01363 -0.00002
O1 0.00048 0.00032 0.00373
O2 -0.00256 0.00333 0.00680
O3 -0.00040 0.16468 -0.03065
O4 -0.00571 -0.01325 0.00734
O5 0.00672 -0.01555 0.00587
O6 0.00220 -0.00691 0.00034
O7 0.07941 0.14447 0.18219
O8 -0.00153 -0.00014 -0.00858
O9 0.00314 -0.00015 -0.00520
O10 -0.00213 -0.01963 -0.00506
O11 -0.00046 -0.02357 0.01668
O12 -0.00215 -0.00010 -0.00280
O13 -0.00078 0.00043 -0.00184
O14 0.17689 0.06014 -0.05666
O15 0.00166 0.00831 -0.00059
O16 0.00106 0.00066 0.00261
O17 -0.00096 -0.00582 0.01084
O18 -0.00112 0.00704 -0.00231
P1 0.00129 -0.01029 0.01308
P2 -0.28762 -0.47024 -0.09993
Cr1 -0.02362 0.00952 0.01629
Cr2 0.01998 0.01180 0.02146
Ga1 -0.04183 0.04230 0.01820
Ga2 0.04120 0.06289 0.00990
Ru1 0.00283 -0.00174 -0.00828
Ru2 0.00094 0.00196 -0.01552
Ru3 -0.00323 0.00003 0.00537
Ru4 -0.00197 0.00368 -0.04600
Ru5 0.02793 0.05043 -0.00921
Ru6 0.01040 -0.00457 -0.02808

P2 moved by -0.00626 -0.01363 0.00002
O1 0.00028 0.00073 -0.00433
O2 0.00293 -0.00151 -0.00683
O3 -0.00359 -0.14965 0.02346
O4 0.00515 0.00938 -0.00338
O5 -0.00658 0.01082 -0.00815
O6 -0.00028 0.00774 -0.00078
O7 -0.08116 -0.14616 -0.19452
O8 -0.00043 0.00267 0.00529
O9 -0.00550 0.00074 0.00544
O10 0.00211 0.00976 0.00464
O11 -0.00206 0.02460 -0.01623
O12 0.00255 -0.00182 0.00838
O13 -0.00945 0.00537 0.00142
O14 -0.17309 -0.05494 0.05683
O15 -0.00082 -0.00443 -0.00420
O16 -0.00269 -0.00137 -0.00138
O17 0.00341 -0.00087 -0.01436
O18 0.00066 -0.00348 0.00083
P1 0.00545 -0.00156 -0.00893
P2 0.29416 0.44799 0.12036
Cr1 0.02457 -0.00821 -0.01886
Cr2 -0.02003 -0.00955 -0.02257
Ga1 0.04302 -0.04369 -0.01699
Ga2 -0.04184 -0.06211 -0.01304
Ru1 0.00088 0.00123 0.00749
Ru2 0.00218 0.00033 0.02149
Ru3 -0.00011 -0.00209 -0.00076
Ru4 0.00060 -0.00394 0.04795
Ru5 -0.03872 -0.03808 0.00600
Ru6 -0.00156 0.01214 0.02574

P2 moved by 0.00267 0.00442 0.01408
O1 0.00716 -0.00795 -0.02475
O2 -0.01036 0.00577 0.01658
O3 0.01931 0.01578 0.06258
O4 -0.00285 -0.01057 0.00230
O5 0.00355 -0.01315 0.00189
O6 0.00031 -0.00509 0.00721
O7 0.11076 0.20198 0.36035
O8 -0.00763 -0.00329 -0.02111
O9 -0.00071 -0.00268 -0.00363
O10 -0.00060 0.00274 0.00324
O11 0.00061 0.00460 0.01168
O12 -0.00185 -0.00584 0.00086
O13 0.00632 0.00031 -0.00395
O14 -0.06934 -0.00146 0.08510
O15 0.00595 0.00831 -0.01079
O16 -0.00078 0.00284 -0.00541
O17 0.00207 -0.00127 -0.00496
O18 -0.00525 0.00732 -0.00833
P1 0.01501 0.00282 0.03101
P2 -0.07685 -0.27086 -0.65333
Cr1 -0.04842 0.02006 0.04570
Cr2 0.04295 0.01821 0.04178
Ga1 -0.00218 0.01058 -0.01076
Ga2 0.00290 0.01347 -0.01657
Ru1 0.00175 -0.00017 -0.00050
Ru2 0.00210 -0.00078 0.01156
Ru3 -0.00343 0.00110 0.01103
Ru4 0.00019 -0.01687 0.00444
Ru5 0.01799 0.01311 0.03178
Ru6 -0.00865 0.01101 0.03501

P2 moved by -0.00267 -0.00442 -0.01408
O1 -0.00650 0.00898 0.02403
O2 0.01073 -0.00396 -0.01662
O3 -0.02001 -0.02092 -0.06411
O4 0.00222 0.00675 0.00146
O5 -0.00336 0.00855 -0.00433
O6 0.00156 0.00578 -0.00775
O7 -0.12031 -0.22692 -0.40180
O8 0.00550 0.00579 0.01779
O9 -0.00157 0.00311 0.00407
O10 0.00056 -0.01259 -0.00366
O11 -0.00297 -0.00449 -0.01025
O12 0.00205 0.00356 0.00501
O13 -0.01637 0.00552 0.00374
O14 0.07787 0.00383 -0.09057
O15 -0.00514 -0.00451 0.00611
O16 -0.00079 -0.00329 0.00665
O17 0.00037 -0.00531 0.00135
O18 0.00487 -0.00390 0.00697
P1 -0.00758 -0.01419 -0.02682
P2 0.08187 0.29805 0.70340
Cr1 0.04987 -0.01926 -0.04877
Cr2 -0.04338 -0.01646 -0.04307
Ga1 0.00334 -0.01211 0.01202
Ga2 -0.00350 -0.01316 0.01351
Ru1 0.00192 -0.00025 -0.00007
Ru2 0.00091 0.00293 -0.00633
Ru3 0.00004 -0.00320 -0.00654
Ru4 -0.00142 0.01657 -0.00222
Ru5 -0.02860 -0.00155 -0.03546
Ru6 0.01787 -0.00330 -0.03773

Cr1 moved by 0.01500 0.00003 -0.00005
O1 0.12743 -0.01546 -0.06284
O2 0.12874 0.02891 0.07074
O3 0.00130 0.00565 0.00260
O4 -0.00708 -0.00085 0.00205
O5 0.03083 -0.00608 0.00090
O6 0.00073 -0.00458 -0.00051
O7 0.06839 -0.00213 -0.02129
O8 0.06321 0.01053 0.02001
O9 0.00008 -0.00317 0.00265
O10 -0.00059 -0.00097 -0.00275
O11 -0.00010 -0.00289 0.00253
O12 0.00012 0.00313 -0.00427
O13 0.00016 -0.00320 -0.01748
O14 0.00081 0.00736 0.02170
O15 0.03168 0.00221 -0.00200
O16 -0.00242 -0.00549 -0.00433
O17 -0.00072 0.00085 0.00096
O18 -0.00778 0.00059 -0.00022
P1 0.00619 0.00262 0.04562
P2 -0.00977 -0.02481 -0.04076
Cr1 -0.55038 -0.00866 -0.00491
Cr2 0.12867 0.00283 -0.00053
Ga1 -0.00017 0.00005 -0.00174
Ga2 0.00160 -0.00040 -0.00069
Ru1 -0.00203 0.02013 -0.01082
Ru2 0.00293 0.00360 0.00241
Ru3 -0.00012 -0.00091 0.00321
Ru4 0.00203 -0.01650 0.01178
Ru5 -0.01180 0.01473 0.02276
Ru6 -0.00191 -0.00705 -0.03477

Cr1 moved by -0.01500 -0.00003 0.00005
O1 -0.11877 0.01456 0.05528
O2 -0.12152 -0.02434 -0.06439
O3 -0.00187 -0.00940 -0.00468
O4 0.00643 -0.00287 0.00181
O5 -0.03078 0.00156 -0.00317
O6 0.00106 0.00522 0.00010
O7 -0.07345 0.00584 0.02534
O8 -0.07058 -0.00911 -0.02745
O9 -0.00235 0.00361 -0.00237
O10 0.00056 -0.00895 0.00224
O11 -0.00230 0.00310 -0.00121
O12 0.00016 -0.00532 0.01005
O13 -0.01038 0.00902 0.01705
O14 0.00960 -0.00399 -0.02556
O15 -0.03087 0.00113 -0.00273
O16 0.00096 0.00507 0.00565
O17 0.00313 -0.00748 -0.00450
O18 0.00734 0.00274 -0.00118
P1 0.00041 -0.01430 -0.04203
P2 0.00537 0.02144 0.04678
Cr1 0.54593 0.00864 0.00300
Cr2 -0.12791 -0.00057 -0.00027
Ga1 0.00109 -0.00134 0.00305
Ga2 -0.00204 0.00078 -0.00217
Ru1 0.00581 -0.02060 0.01012
Ru2 0.00001 -0.00141 0.00312
Ru3 -0.00326 -0.00119 0.00133
Ru4 -0.00335 0.01621 -0.00988
Ru5 0.00043 -0.00278 -0.02599
Ru6 0.01115 0.01477 0.03270

Cr1 moved by 0.00626 0.01363 -0.00002
O1 0.03430 0.01681 -0.00486
O2 0.08374 0.04447 0.05926
O3 0.00424 -0.00474 0.00133
O4 -0.00310 -0.00341 0.00246
O5 0.01201 0.02985 -0.01501
O6 -0.00359 -0.00652 0.00081
O7 0.01675 0.01668 0.00158
O8 0.03629 0.02013 0.01671
O9 -0.00166 -0.00024 0.00103
O10 0.00206 -0.00161 0.00154
O11 -0.00116 0.00117 0.00683
O12 0.00239 0.00414 -0.00262
O13 -0.00282 -0.00066 -0.01145
O14 0.00470 0.00262 0.00408
O15 0.01314 0.05702 -0.01613
O16 -0.00558 -0.00927 -0.00381
O17 0.00192 -0.00449 0.00119
O18 -0.00218 -0.00160 -0.00041
P1 0.00586 -0.00090 0.03230
P2 -0.01016 -0.00050 0.00100
Cr1 -0.23599 -0.24229 -0.05598
Cr2 0.05334 -0.01539 -0.01483
Ga1 0.00079 0.00447 -0.02037
Ga2 0.00010 -0.00099 -0.00327
Ru1 0.02534 0.04548 0.00980
Ru2 0.00347 0.00537 -0.01912
Ru3 0.00038 0.00020 0.00042
Ru4 -0.02611 0.03122 0.02223
Ru5 -0.00879 0.01065 0.01459
Ru6 0.00036 0.00235 -0.00929

Cr1 moved by -0.00626 -0.01363 0.00002
O1 -0.03457 -0.01591 0.00483
O2 -0.08003 -0.04237 -0.05617
O3 -0.00485 0.00110 -0.00340
O4 0.00251 -0.00046 0.00144
O5 -0.01182 -0.04054 0.01505
O6 0.00541 0.00713 -0.00129
O7 -0.01677 -0.01440 -0.00184
O8 -0.03984 -0.01733 -0.02129
O9 -0.00067 0.00066 -0.00066
O10 -0.00212 -0.00834 -0.00207
O11 -0.00119 -0.00095 -0.00572
O12 -0.00200 -0.00619 0.00839
O13 -0.00743 0.00648 0.01105
O14 0.00573 0.00081 -0.00790
O15 -0.01289 -0.04612 0.00935
O16 0.00397 0.00863 0.00505
O17 0.00049 -0.00210 -0.00460
O18 0.00169 0.00511 -0.00105
P1 0.00082 -0.01082 -0.02839
P2 0.00568 -0.00334 0.00461
Cr1 0.23612 0.24237 0.05117
Cr2 -0.05326 0.01732 0.01388
Ga1 0.00010 -0.00585 0.02205
Ga2 -0.00053 0.00144 0.00037
Ru1 -0.02166 -0.04592 -0.01044
Ru2 -0.00033 -0.00313 0.02451
Ru3 -0.00371 -0.00235 0.00406
Ru4 0.02491 -0.03153 -0.02029
Ru5 -0.00252 0.00125 -0.01774
Ru6 0.00879 0.00538 0.00706

Cr1 moved by 0.00267 0.00442 0.01408
O1 -0.04758 0.02489 0.08136
O2 0.10762 0.04487 0.11503
O3 0.00259 -0.01180 -0.00013
O4 -0.00160 0.00006 0.00801
O5 0.00596 0.00423 0.03693
O6 -0.00079 -0.00767 -0.00018
O7 -0.03367 0.01685 0.04951
O8 0.04578 0.01885 0.04896
O9 -0.00114 0.00206 -0.00513
O10 0.00026 -0.00039 -0.00592
O11 -0.00007 0.00323 -0.00702
O12 0.00200 0.00651 -0.00648
O13 -0.00403 -0.00305 -0.01998
O14 0.00747 -0.00107 -0.01364
O15 0.00487 0.01025 0.03484
O16 -0.00304 -0.00820 -0.00095
O17 0.00098 -0.00626 0.00165
O18 -0.00219 0.00287 0.00351
P1 0.01214 0.00226 0.05541
P2 -0.01590 0.02078 0.04248
Cr1 -0.10590 -0.13309 -0.40191
Cr2 0.02287 -0.01821 -0.06124
Ga1 -0.00098 -0.00680 0.00612
Ga2 0.00142 -0.00246 0.00331
Ru1 -0.00033 0.01749 -0.01351
Ru2 0.00317 -0.00544 0.00628
Ru3 -0.00016 -0.00123 0.00464
Ru4 0.00271 0.00334 -0.01047
Ru5 -0.00252 0.01728 0.03233
Ru6 0.00010 0.00989 0.01620

Cr1 moved by -0.00267 -0.00442 -0.01408
O1 0.05110 -0.02428 -0.08337
O2 -0.09800 -0.04011 -0.10869
O3 -0.00312 0.00809 -0.00187
O4 0.00093 -0.00387 -0.00410
O5 -0.00575 -0.00876 -0.03927
O6 0.00261 0.00824 -0.00021
O7 0.03046 -0.01374 -0.04735
O8 -0.05317 -0.01729 -0.05591
O9 -0.00117 -0.00163 0.00545
O10 -0.00032 -0.00949 0.00535
O11 -0.00233 -0.00302 0.00840
O12 -0.00169 -0.00867 0.01223
O13 -0.00615 0.00890 0.01963
O14 0.00293 0.00448 0.00990
O15 -0.00397 -0.00677 -0.03932
O16 0.00159 0.00787 0.00227
O17 0.00147 -0.00035 -0.00525
O18 0.00174 0.00058 -0.00493
P1 -0.00604 -0.01398 -0.05190
P2 0.01088 -0.02425 -0.03665
Cr1 0.10370 0.13203 0.39583
Cr2 -0.02293 0.02027 0.06024
Ga1 0.00190 0.00540 -0.00477
Ga2 -0.00186 0.00286 -0.00629
Ru1 0.00402 -0.01793 0.01274
Ru2 -0.00015 0.00757 -0.00077
Ru3 -0.00325 -0.00092 0.00000
Ru4 -0.00399 -0.00367 0.01243
Ru5 -0.00858 -0.00532 -0.03554
Ru6 0.00917 -0.00219 -0.01827

Cr2 moved by 0.01500 0.00003 -0.00005
O1 0.12193 0.02488 0.06486
O2 0.11774 -0.01744 -0.05335
O3 -0.00001 -0.00864 -0.00441
O4 0.03139 0.00089 0.00065
O5 -0.00635 -0.00350 -0.00101
O6 0.00094 0.00440 0.00021
O7 0.06550 0.00391 0.02637
O8 0.07435 -0.01010 -0.02611
O9 -0.00195 0.00328 -0.00254
O10 0.00073 -0.00821 0.00263
O11 -0.00239 0.00249 -0.00217
O12 0.00089 -0.00485 0.01017
O13 -0.00889 0.01022 0.02248
O14 0.01087 -0.00185 -0.02036
O15 -0.00638 0.00291 -0.00390
O16 0.00101 0.00428 0.00443
O17 0.00208 -0.00744 -0.00329
O18 0.03423 0.00106 0.00090
P1 -0.00433 -0.01590 -0.04775
P2 0.00119 0.01886 0.04193
Cr1 0.12842 0.00028 -0.00110
Cr2 -0.54455 -0.00062 -0.00097
Ga1 0.00105 -0.00091 0.00191
Ga2 -0.00199 0.00060 -0.00064
Ru1 -0.00122 -0.02006 0.00986
Ru2 0.00162 0.00038 0.00444
Ru3 -0.00182 -0.00202 0.00020
Ru4 0.00066 0.01669 -0.01141
Ru5 -0.01256 -0.00423 -0.03539
Ru6 -0.00214 0.01065 0.02339

Cr2 moved by -0.01500 -0.00003 0.00005
O1 -0.12816 -0.02626 -0.07209
O2 -0.12529 0.02155 0.05998
O3 -0.00066 0.00485 0.00234
O4 -0.03181 -0.00437 0.00313
O5 0.00659 -0.00103 -0.00131
O6 0.00096 -0.00377 -0.00065
O7 -0.06083 -0.00042 -0.02214
O8 -0.07166 0.01126 0.01888
O9 -0.00034 -0.00282 0.00281
O10 -0.00080 -0.00173 -0.00320
O11 0.00003 -0.00227 0.00345
O12 -0.00058 0.00270 -0.00441
O13 -0.00118 -0.00443 -0.02299
O14 -0.00031 0.00520 0.01639
O15 0.00727 0.00078 -0.00080
O16 -0.00259 -0.00482 -0.00316
O17 0.00035 0.00079 -0.00020
O18 -0.03459 0.00196 -0.00218
P1 0.01118 0.00426 0.05155
P2 -0.00535 -0.02214 -0.03569
Cr1 -0.12818 0.00073 -0.00179
Cr2 0.55003 0.00301 -0.00013
Ga1 -0.00014 -0.00041 -0.00042
Ga2 0.00155 -0.00015 -0.00239
Ru1 0.00485 0.01957 -0.01049
Ru2 0.00143 0.00184 0.00088
Ru3 -0.00150 -0.00008 0.00442
Ru4 -0.00198 -0.01704 0.01335
Ru5 0.00075 0.01619 0.03223
Ru6 0.01096 -0.00291 -0.02536

Cr2 moved by 0.00626 0.01363 -0.00002
O1 0.07581 0.04096 0.04991
O2 0.02957 0.01903 -0.00138
O3 -0.00268 -0.01101 -0.00214
O4 0.01307 0.04263 -0.01565
O5 -0.00255 -0.00590 -0.00117
O6 0.00517 -0.00450 0.00119
O7 0.03422 0.01684 0.01928
O8 0.01464 0.01515 -0.00042
O9 -0.00072 0.00305 -0.00124
O10 -0.00176 -0.00451 0.00805
O11 -0.00012 0.00149 0.00175
O12 0.00018 0.00100 0.00309
O13 -0.00620 0.00435 0.00550
O14 0.00666 -0.00159 -0.01391
O15 -0.00406 0.00058 -0.00191
O16 0.00239 -0.00089 0.00225
O17 -0.00056 -0.00742 -0.00178
O18 0.01375 0.06729 -0.02371
P1 -0.00138 -0.00949 -0.00425
P2 0.00340 0.01557 0.03250
Cr1 0.05553 -0.01651 -0.01480
Cr2 -0.22926 -0.26131 -0.04223
Ga1 0.00000 -0.00031 0.00037
Ga2 -0.00073 0.00694 -0.02321
Ru1 -0.02622 0.02898 0.01732
Ru2 0.00165 -0.00020 0.00093
Ru3 -0.00287 -0.00057 -0.01584
Ru4 0.02781 0.04666 0.01231
Ru5 -0.00889 0.00453 -0.00983
Ru6 0.00418 0.00919 0.01905

Cr2 moved by -0.00626 -0.01363 0.00002
O1 -0.07805 -0.03982 -0.05338
O2 -0.02810 -0.01726 0.00062
O3 0.00201 0.00731 0.00002
O4 -0.01354 -0.05327 0.02180
O5 0.00285 0.00121 -0.00110
O6 -0.00331 0.00514 -0.00166
O7 -0.03308 -0.01452 -0.01776
O8 -0.01718 -0.01251 -0.00234
O9 -0.00156 -0.00259 0.00155
O10 0.00172 -0.00543 -0.00863
O11 -0.00226 -0.00130 -0.00050
O12 0.00011 -0.00304 0.00258
O13 -0.00392 0.00143 -0.00601
O14 0.00391 0.00499 0.00994
O15 0.00483 0.00329 -0.00288
O16 -0.00393 0.00033 -0.00093
O17 0.00300 0.00081 -0.00169
O18 -0.01391 -0.05585 0.01944
P1 0.00832 -0.00212 0.00857
P2 -0.00754 -0.01914 -0.02636
Cr1 -0.05457 0.01782 0.01203
Cr2 0.22957 0.26183 0.04307
Ga1 0.00091 -0.00099 0.00108
Ga2 0.00032 -0.00660 0.02059
Ru1 0.02981 -0.02949 -0.01807
Ru2 0.00138 0.00236 0.00443
Ru3 -0.00048 -0.00147 0.02029
Ru4 -0.02906 -0.04706 -0.01030
Ru5 -0.00277 0.00744 0.00681
Ru6 0.00455 -0.00147 -0.02119

Cr2 moved by 0.00267 0.00442 0.01408
O1 0.09852 0.03902 0.11035
O2 -0.04995 0.02899 0.08074
O3 -0.00040 -0.01367 -0.00179
O4 0.00523 0.00865 0.03800
O5 -0.00134 -0.00109 0.00416
O6 0.00204 -0.00552 0.00018
O7 0.04860 0.01525 0.05469
O8 -0.03354 0.01801 0.04716
O9 -0.00157 0.00338 -0.00584
O10 0.00067 -0.00121 -0.00312
O11 -0.00115 0.00390 -0.00821
O12 0.00201 0.00537 -0.00408
O13 -0.00308 -0.00090 -0.01136
O14 0.00658 -0.00366 -0.02227
O15 -0.00039 0.00337 0.00356
O16 0.00041 -0.00514 0.00141
O17 0.00064 -0.00804 0.00038
O18 0.00684 0.00946 0.03603
P1 -0.01032 0.00150 0.04798
P2 0.00781 0.02415 0.04929
Cr1 0.02356 -0.01977 -0.06173
Cr2 -0.09772 -0.12694 -0.40156
Ga1 -0.00082 -0.00214 0.00614
Ga2 0.00124 -0.01001 0.00620
Ru1 0.00146 0.01011 -0.00978
Ru2 0.00147 -0.00116 0.00754
Ru3 -0.00130 -0.00824 0.00230
Ru4 -0.00234 0.01008 -0.01440
Ru5 -0.01088 0.01121 0.01544
Ru6 0.00778 0.01508 0.03261

Cr2 moved by -0.00267 -0.00442 -0.01408
O1 -0.10713 -0.04048 -0.11759
O2 0.04753 -0.02668 -0.07946
O3 -0.00029 0.00986 -0.00027
O4 -0.00578 -0.01220 -0.03432
O5 0.00160 -0.00354 -0.00645
O6 -0.00014 0.00612 -0.00058
O7 -0.04386 -0.01178 -0.05085
O8 0.03429 -0.01612 -0.05242
O9 -0.00071 -0.00296 0.00616
O10 -0.00072 -0.00871 0.00259
O11 -0.00122 -0.00366 0.00947
O12 -0.00175 -0.00750 0.00975
O13 -0.00698 0.00666 0.01073
O14 0.00395 0.00697 0.01822
O15 0.00127 0.00043 -0.00832
O16 -0.00200 0.00460 -0.00018
O17 0.00179 0.00145 -0.00389
O18 -0.00728 -0.00639 -0.03708
P1 0.01781 -0.01311 -0.04392
P2 -0.01142 -0.02738 -0.04297
Cr1 -0.02250 0.02093 0.05910
Cr2 0.10096 0.13053 0.40387
Ga1 0.00174 0.00086 -0.00478
Ga2 -0.00171 0.01033 -0.00920
Ru1 0.00223 -0.01062 0.00913
Ru2 0.00157 0.00336 -0.00212
Ru3 -0.00205 0.00619 0.00226
Ru4 0.00103 -0.01048 0.01637
Ru5 -0.00097 0.00078 -0.01864
Ru6 0.00078 -0.00740 -0.03461

Ga1 moved by 0.01500 0.00003 -0.00005
O1 0.00071 0.00105 -0.00094
O2 0.00051 -0.00415 0.00039
O3 -0.00297 0.01474 -0.00268
O4 -0.00866 -0.00092 0.00259
O5 0.01774 -0.00173 -0.00036
O6 0.03429 0.01045 0.00865
O7 0.00012 0.01203 0.00270
O8 -0.00127 0.00128 -0.00024
O9 0.01253 -0.00427 0.00127
O10 0.05361 0.01664 0.00839
O11 0.07126 -0.04970 -0.01384
O12 -0.00656 -0.00383 0.00309
O13 -0.00516 0.00102 -0.00090
O14 0.00636 0.00922 -0.00659
O15 0.00043 0.00097 0.00198
O16 0.00327 0.00334 0.00057
O17 0.00053 -0.00248 -0.00063
O18 0.00140 0.00085 -0.00467
P1 0.00560 -0.00640 0.00202
P2 0.00003 -0.04958 0.01464
Cr1 0.00001 0.00131 -0.00302
Cr2 0.00044 0.00029 -0.00177
Ga1 -0.29417 -0.00514 0.00532
Ga2 0.11163 -0.00052 0.00096
Ru1 0.00245 0.00045 0.02124
Ru2 -0.00012 0.00108 -0.03606
Ru3 0.00090 0.00144 0.02913
Ru4 0.00139 -0.00047 -0.01992
Ru5 -0.01047 0.05129 -0.01298
Ru6 0.00419 0.00177 0.00166

Ga1 moved by -0.01500 -0.00003 0.00005
O1 0.00004 -0.00003 0.00034
O2 -0.00013 0.00591 -0.00048
O3 0.00366 -0.01941 0.00009
O4 0.00801 -0.00293 0.00143
O5 -0.01754 -0.00305 -0.00168
O6 -0.03597 -0.01305 -0.01041
O7 -0.00071 -0.00972 -0.00259
O8 -0.00073 0.00127 -0.00292
O9 -0.01496 0.00480 -0.00128
O10 -0.04981 -0.02290 -0.00712
O11 -0.07877 0.05463 0.01822
O12 0.00693 0.00179 0.00249
O13 -0.00502 0.00482 0.00040
O14 0.00422 -0.00577 0.00263
O15 0.00045 0.00288 -0.00661
O16 -0.00487 -0.00388 0.00072
O17 0.00198 -0.00414 -0.00283
O18 -0.00183 0.00264 0.00322
P1 0.00125 -0.00533 0.00220
P2 -0.00441 0.04570 -0.00870
Cr1 0.00126 -0.00021 0.00035
Cr2 -0.00073 0.00183 0.00075
Ga1 0.29901 -0.00065 -0.00703
Ga2 -0.11241 0.00137 -0.00394
Ru1 0.00131 -0.00096 -0.02213
Ru2 0.00327 0.00114 0.04152
Ru3 -0.00435 -0.00355 -0.02441
Ru4 -0.00277 0.00006 0.02175
Ru5 -0.00103 -0.03935 0.00981
Ru6 0.00471 0.00610 -0.00379

Ga1 moved by 0.00626 0.01363 -0.00002
O1 -0.00046 0.00076 0.00290
O2 -0.00108 -0.00601 0.00024
O3 0.00730 0.00157 -0.00299
O4 -0.00461 0.00450 0.00268
O5 0.00651 0.01756 0.00365
O6 0.02654 0.03267 0.00745
O7 0.00093 -0.00324 -0.00223
O8 -0.00018 0.00158 -0.00029
O9 0.00405 0.01824 0.00057
O10 0.05188 0.03663 0.01029
O11 -0.01408 0.02501 0.00796
O12 -0.00036 0.00385 0.00221
O13 -0.00588 0.00137 0.00006
O14 0.00722 -0.00645 0.00026
O15 -0.00085 0.00337 -0.00500
O16 0.00006 -0.00026 -0.00280
O17 0.00172 -0.00155 -0.00365
O18 0.00098 0.00225 -0.00641
P1 0.00299 -0.00715 -0.00081
P2 -0.01378 0.02719 0.00572
Cr1 0.00093 0.00573 -0.00966
Cr2 -0.00009 0.00115 -0.00260
Ga1 -0.12577 -0.16219 -0.04194
Ga2 0.04663 -0.04355 -0.01481
Ru1 0.00069 -0.00432 0.02679
Ru2 0.00523 -0.00583 0.00814
Ru3 -0.00356 -0.00915 0.02958
Ru4 0.00210 -0.00739 0.00559
Ru5 0.00105 0.06177 -0.00867
Ru6 0.00391 0.01191 -0.01224

Ga1 moved by -0.00626 -0.01363 0.00002
O1 0.00119 0.00028 -0.00350
O2 0.00143 0.00772 -0.00027
O3 -0.00791 -0.00545 0.00099
O4 0.00393 -0.00839 0.00128
O5 -0.00622 -0.02229 -0.00584
O6 -0.02977 -0.03597 -0.00965
O7 -0.00149 0.00547 0.00234
O8 -0.00180 0.00099 -0.00283
O9 -0.00635 -0.01778 -0.00033
O10 -0.04605 -0.04221 -0.00838
O11 0.01198 -0.02558 -0.00680
O12 0.00065 -0.00603 0.00343
O13 -0.00425 0.00444 -0.00063
O14 0.00317 0.00995 -0.00420
O15 0.00174 0.00049 0.00026
O16 -0.00150 -0.00016 0.00414
O17 0.00072 -0.00505 0.00008
O18 -0.00141 0.00122 0.00499
P1 0.00381 -0.00441 0.00496
P2 0.00954 -0.03052 -0.00011
Cr1 0.00026 -0.00463 0.00682
Cr2 -0.00012 0.00090 0.00154
Ga1 0.12551 0.16109 0.04297
Ga2 -0.04691 0.04405 0.01188
Ru1 0.00299 0.00392 -0.02770
Ru2 -0.00214 0.00788 -0.00303
Ru3 0.00014 0.00701 -0.02486
Ru4 -0.00347 0.00710 -0.00347
Ru5 -0.01267 -0.04988 0.00558
Ru6 0.00502 -0.00411 0.01036

Ga1 moved by 0.00267 0.00442 0.01408
O1 0.00351 0.00144 -0.01205
O2 0.00141 -0.00017 0.00315
O3 0.00208 -0.00513 0.01089
O4 -0.00140 0.00279 0.00403
O5 0.00084 -0.00796 0.01523
O6 0.01985 0.01842 0.02434
O7 -0.00129 0.00092 0.00317
O8 -0.00422 0.00143 -0.01102
O9 0.00295 -0.00979 0.03267
O10 0.03835 0.02026 0.02335
O11 -0.03515 0.03297 0.03172
O12 0.00008 0.00369 0.00274
O13 -0.00511 0.00450 0.00229
O14 0.00284 -0.00301 0.00535
O15 0.00127 -0.00204 -0.01252
O16 -0.00509 -0.00803 -0.01439
O17 0.00081 -0.00332 -0.00915
O18 -0.00063 -0.00179 -0.00929
P1 0.00724 -0.01184 0.01096
P2 0.00001 0.02109 -0.01301
Cr1 -0.00144 -0.01859 0.00831
Cr2 0.00101 0.00016 0.00433
Ga1 -0.04755 -0.09964 -0.20485
Ga2 0.01823 -0.02843 -0.03400
Ru1 0.02369 0.01871 0.03991
Ru2 -0.01618 0.01919 0.03961
Ru3 0.01988 0.01976 0.04056
Ru4 -0.02169 0.01804 0.02830
Ru5 -0.00794 0.03333 -0.01692
Ru6 0.00367 -0.01693 0.00632

Ga1 moved by -0.00267 -0.00442 -0.01408
O1 -0.00280 -0.00041 0.01147
O2 -0.00104 0.00193 -0.00332
O3 -0.00252 0.00122 -0.01295
O4 0.00075 -0.00670 -0.00020
O5 -0.00043 0.00435 -0.02231
O6 -0.01997 -0.01932 -0.02503
O7 0.00071 0.00127 -0.00319
O8 0.00225 0.00112 0.00791
O9 -0.00481 0.00848 -0.02754
O10 -0.03596 -0.02821 -0.02350
O11 0.03156 -0.03221 -0.03046
O12 0.00019 -0.00582 0.00302
O13 -0.00507 0.00131 -0.00274
O14 0.00766 0.00638 -0.00922
O15 -0.00046 0.00592 0.00780
O16 0.00357 0.00749 0.01572
O17 0.00159 -0.00326 0.00555
O18 0.00020 0.00531 0.00787
P1 -0.00034 0.00025 -0.00690
P2 -0.00441 -0.02451 0.01884
Cr1 0.00271 0.01981 -0.01105
Cr2 -0.00128 0.00189 -0.00527
Ga1 0.04854 0.09818 0.20619
Ga2 -0.01867 0.02884 0.03115
Ru1 -0.02037 -0.01940 -0.04121
Ru2 0.01885 -0.01691 -0.03397
Ru3 -0.02282 -0.02166 -0.03537
Ru4 0.02069 -0.01854 -0.02663
Ru5 -0.00350 -0.02139 0.01376
Ru6 0.00521 0.02462 -0.00842

Ga2 moved by 0.01500 0.00003 -0.00005
O1 0.00013 0.00013 -0.00056
O2 -0.00122 0.00668 -0.00141
O3 0.01296 -0.01417 0.00011
O4 0.01623 -0.00240 0.00372
O5 -0.00870 -0.00359 -0.00200
O6 0.03503 -0.01099 -0.00567
O7 -0.00110 -0.01122 -0.00278
O8 -0.00078 0.00082 -0.00203
O9 -0.00920 0.00282 0.00084
O10 0.04397 -0.01601 -0.01136
O11 0.08785 0.05282 0.03095
O12 0.00850 0.00030 0.00492
O13 -0.00488 0.00436 0.00068
O14 0.00391 -0.00575 0.00364
O15 0.00157 0.00291 -0.00761
O16 -0.00407 -0.00359 0.00068
O17 0.00319 -0.00437 -0.00353
O18 -0.00029 0.00276 0.00354
P1 0.00363 -0.00270 0.00133
P2 -0.00493 0.04521 -0.00783
Cr1 0.00246 0.00018 0.00016
Cr2 -0.00189 0.00130 0.00130
Ga1 0.11264 -0.00073 -0.00069
Ga2 -0.30308 -0.00554 -0.02989
Ru1 0.00332 -0.00217 -0.02197
Ru2 0.00347 -0.00026 0.03948
Ru3 0.00057 -0.00166 -0.02340
Ru4 0.00203 0.00112 0.02300
Ru5 -0.00581 -0.04016 0.00819
Ru6 0.00451 0.00395 -0.00177

Ga2 moved by -0.01500 -0.00003 0.00005
O1 0.00058 0.00089 -0.00009
O2 0.00155 -0.00496 0.00131
O3 -0.01472 0.00921 -0.00266
O4 -0.01681 -0.00164 0.00095
O5 0.00892 -0.00104 -0.00014
O6 -0.03074 0.00877 0.00432
O7 0.00057 0.01346 0.00287
O8 -0.00118 0.00168 -0.00108
O9 0.00690 -0.00243 -0.00061
O10 -0.04885 0.00974 0.01326
O11 -0.08378 -0.04800 -0.02543
O12 -0.00811 -0.00245 0.00086
O13 -0.00530 0.00144 -0.00115
O14 0.00664 0.00913 -0.00748
O15 -0.00081 0.00094 0.00306
O16 0.00229 0.00283 0.00051
O17 -0.00080 -0.00218 0.00019
O18 -0.00015 0.00077 -0.00501
P1 0.00323 -0.00871 0.00276
P2 0.00051 -0.04886 0.01369
Cr1 -0.00118 0.00114 -0.00289
Cr2 0.00164 0.00063 -0.00220
Ga1 -0.11137 -0.00072 0.00232
Ga2 0.29939 0.00234 0.02010
Ru1 0.00017 0.00161 0.02122
Ru2 -0.00023 0.00264 -0.03401
Ru3 -0.00388 -0.00042 0.02803
Ru4 -0.00308 -0.00157 -0.02113
Ru5 -0.00577 0.05210 -0.01127
Ru6 0.00440 0.00370 -0.00029

Ga2 moved by 0.00626 0.01363 -0.00002
O1 0.00110 0.00032 -0.00026
O2 0.00306 -0.00267 -0.00119
O3 0.00593 -0.01000 -0.00116
O4 0.00743 0.01812 0.00294
O5 -0.00287 0.00308 -0.00119
O6 -0.00220 0.02900 -0.00054
O7 -0.00515 -0.01534 -0.00394
O8 -0.00067 -0.00089 0.00268
O9 -0.00545 0.00805 -0.00047
O10 0.00370 0.01299 0.00001
O11 0.07913 0.06071 0.02839
O12 0.00381 0.00180 0.01738
O13 -0.00485 0.00114 0.00078
O14 -0.00067 -0.01298 0.00454
O15 -0.00034 0.00206 -0.00825
O16 -0.00602 -0.00468 -0.00462
O17 0.00116 -0.00246 -0.00365
O18 -0.00013 0.00388 -0.00235
P1 0.00477 0.00957 -0.00791
P2 0.00755 0.07505 -0.00882
Cr1 0.00089 -0.00057 -0.00291
Cr2 -0.00063 0.00773 -0.01181
Ga1 0.04622 -0.04395 -0.01382
Ga2 -0.13167 -0.14556 -0.06286
Ru1 0.00261 -0.00361 0.01270
Ru2 0.00058 -0.00393 0.03566
Ru3 0.00408 -0.00859 0.00300
Ru4 -0.00071 -0.00636 0.02676
Ru5 -0.01389 0.02376 0.00199
Ru6 0.00330 0.00437 -0.00108

Ga2 moved by -0.00626 -0.01363 0.00002
O1 -0.00036 0.00071 -0.00042
O2 -0.00269 0.00445 0.00109
O3 -0.00884 0.00358 -0.00170
O4 -0.00804 -0.02212 0.00155
O5 0.00311 -0.00776 -0.00108
O6 0.00478 -0.02869 -0.00011
O7 0.00452 0.01751 0.00416
O8 -0.00131 0.00340 -0.00580
O9 0.00315 -0.00766 0.00076
O10 -0.00335 -0.02315 -0.00063
O11 -0.07509 -0.05788 -0.02337
O12 -0.00352 -0.00417 -0.01158
O13 -0.00532 0.00466 -0.00127
O14 0.01115 0.01624 -0.00854
O15 0.00109 0.00172 0.00366
O16 0.00434 0.00401 0.00586
O17 0.00130 -0.00410 0.00024
O18 -0.00026 -0.00042 0.00093
P1 0.00214 -0.02105 0.01217
P2 -0.01198 -0.07905 0.01461
Cr1 0.00045 0.00176 0.00014
Cr2 0.00027 -0.00577 0.01065
Ga1 -0.04563 0.04287 0.01527
Ga2 0.12662 0.14740 0.05657
Ru1 0.00093 0.00327 -0.01319
Ru2 0.00258 0.00622 -0.03032
Ru3 -0.00739 0.00645 0.00131
Ru4 -0.00051 0.00607 -0.02500
Ru5 0.00236 -0.01182 -0.00514
Ru6 0.00556 0.00337 -0.00083

Ga2 moved by 0.00267 0.00442 0.01408
O1 -0.00143 0.00052 -0.00841
O2 -0.00354 0.00266 0.00432
O3 0.00615 -0.00757 0.01169
O4 0.00552 -0.01592 0.06968
O5 -0.00145 0.00082 0.00159
O6 -0.00694 0.01438 0.01944
O7 0.00280 -0.00251 0.00350
O8 -0.00168 0.00597 -0.01865
O9 -0.00364 0.00654 -0.00145
O10 -0.01535 0.00681 0.02243
O11 0.07139 0.04939 0.04899
O12 0.00564 0.01627 -0.01043
O13 -0.00703 0.00889 0.00219
O14 0.00023 -0.00933 0.00602
O15 0.00098 -0.00170 -0.01371
O16 -0.00065 -0.00344 -0.01143
O17 0.00338 -0.00559 -0.01111
O18 -0.00165 -0.00092 -0.01061
P1 0.00392 -0.03727 0.01896
P2 -0.00251 0.03861 -0.01999
Cr1 0.00150 -0.00201 0.00363
Cr2 0.00058 -0.01978 0.01071
Ga1 0.02234 -0.02955 -0.03245
Ga2 -0.08124 -0.09993 -0.22838
Ru1 -0.02038 0.01944 0.03152
Ru2 0.01847 0.00864 0.05106
Ru3 -0.01799 0.01071 0.03124
Ru4 0.02270 0.02161 0.03939
Ru5 -0.00373 0.01873 -0.01323
Ru6 0.00365 0.00556 0.00351

Ga2 moved by -0.00267 -0.00442 -0.01408
O1 0.00213 0.00050 0.00776
O2 0.00387 -0.00092 -0.00451
O3 -0.00762 0.00289 -0.01393
O4 -0.00625 0.01362 -0.07473
O5 0.00172 -0.00552 -0.00397
O6 0.00909 -0.01385 -0.01973
O7 -0.00334 0.00472 -0.00349
O8 -0.00029 -0.00340 0.01547
O9 0.00137 -0.00613 0.00183
O10 0.01471 -0.01640 -0.02309
O11 -0.06800 -0.04624 -0.04573
O12 -0.00534 -0.01855 0.01691
O13 -0.00319 -0.00301 -0.00261
O14 0.01027 0.01270 -0.00984
O15 -0.00018 0.00558 0.00898
O16 -0.00090 0.00286 0.01270
O17 -0.00097 -0.00099 0.00761
O18 0.00128 0.00441 0.00926
P1 0.00298 0.02542 -0.01479
P2 -0.00185 -0.04213 0.02574
Cr1 -0.00023 0.00319 -0.00624
Cr2 -0.00083 0.02189 -0.01168
Ga1 -0.02144 0.02831 0.03382
Ga2 0.07621 0.09708 0.23218
Ru1 0.02432 -0.02005 -0.03258
Ru2 -0.01502 -0.00634 -0.04529
Ru3 0.01436 -0.01278 -0.02648
Ru4 -0.02432 -0.02222 -0.03802
Ru5 -0.00775 -0.00683 0.01004
Ru6 0.00522 0.00223 -0.00559

Ru1 moved by 0.01500 0.00003 -0.00005
O1 -0.00018 0.00057 0.00016
O2 0.00099 0.00119 0.00063
O3 -0.00364 -0.00193 -0.00157
O4 0.05953 -0.03390 -0.00511
O5 0.07503 0.03729 0.01086
O6 0.04400 0.00330 0.00300
O7 -0.00042 0.00133 0.00013
O8 -0.00144 0.00129 -0.00085
O9 0.00010 0.00005 0.00114
O10 -0.00437 -0.00498 0.00242
O11 -0.00122 -0.00067 0.00010
O12 0.00003 -0.00345 0.00256
O13 -0.00395 0.00262 -0.00110
O14 0.00505 0.00123 -0.00219
O15 0.07155 0.03958 0.01284
O16 0.05146 0.00143 0.00389
O17 0.00050 -0.00238 -0.00420
O18 0.08562 -0.04086 -0.02544
P1 0.00479 -0.00561 0.00200
P2 -0.00129 -0.00108 0.00259
Cr1 -0.00326 0.02831 -0.01152
Cr2 -0.00324 -0.02843 0.00898
Ga1 0.00091 -0.00230 0.02476
Ga2 0.00147 0.00030 -0.02539
Ru1 -0.47360 -0.00157 0.00125
Ru2 0.00038 0.00155 0.02517
Ru3 -0.00123 -0.00177 -0.02365
Ru4 0.09592 0.00013 0.00198
Ru5 -0.00349 0.00528 -0.00220
Ru6 0.00403 0.00352 -0.00123

Ru1 moved by -0.01500 -0.00003 0.00005
O1 0.00088 0.00060 -0.00063
O2 -0.00061 0.00005 -0.00093
O3 0.00292 -0.00173 -0.00057
O4 -0.06242 0.03350 0.01013
O5 -0.07105 -0.03848 -0.01160
O6 -0.04268 -0.00326 -0.00256
O7 -0.00019 0.00079 -0.00021
O8 -0.00052 0.00151 -0.00227
O9 -0.00236 0.00028 -0.00082
O10 0.00437 -0.00511 -0.00300
O11 -0.00105 0.00096 0.00106
O12 0.00035 0.00144 0.00315
O13 -0.00613 0.00330 0.00058
O14 0.00547 0.00220 -0.00172
O15 -0.07406 -0.03938 -0.01913
O16 -0.05379 -0.00122 -0.00467
O17 0.00181 -0.00409 0.00120
O18 -0.08123 0.04073 0.02175
P1 0.00211 -0.00662 0.00215
P2 -0.00301 -0.00249 0.00355
Cr1 0.00461 -0.02717 0.00887
Cr2 0.00278 0.03042 -0.00994
Ga1 -0.00026 0.00093 -0.02277
Ga2 -0.00163 0.00004 0.02303
Ru1 0.47452 0.00147 -0.00004
Ru2 0.00336 0.00063 -0.02029
Ru3 -0.00231 -0.00037 0.02797
Ru4 -0.09685 -0.00045 -0.00027
Ru5 -0.00785 0.00725 -0.00099
Ru6 0.00485 0.00430 -0.00102

Ru1 moved by 0.00626 0.01363 -0.00002
O1 -0.00013 -0.00480 0.00053
O2 -0.00146 -0.01043 0.00622
O3 -0.00202 0.00245 -0.00236
O4 0.00442 0.03321 0.00965
O5 0.05388 0.06608 0.01430
O6 0.02103 0.03760 -0.01166
O7 -0.00044 -0.00264 0.00032
O8 0.00065 -0.00528 0.00408
O9 -0.00116 0.00109 -0.00013
O10 -0.00193 -0.00630 -0.00464
O11 -0.00156 0.00230 -0.00671
O12 0.00004 -0.00259 0.00396
O13 -0.00397 0.00471 0.00112
O14 0.00536 0.00178 -0.00278
O15 0.05074 0.07124 0.02300
O16 0.02113 0.03812 -0.02093
O17 0.00129 -0.00223 -0.00364
O18 0.01043 0.03794 0.01010
P1 0.00252 -0.00710 -0.00812
P2 -0.00129 -0.00319 0.00324
Cr1 0.01740 0.04939 -0.00365
Cr2 -0.01944 0.02623 0.00514
Ga1 0.00146 -0.00578 0.03061
Ga2 -0.00120 -0.00244 0.00853
Ru1 -0.19676 -0.29155 -0.05517
Ru2 0.00470 -0.00047 0.03021
Ru3 -0.00445 -0.00204 0.00764
Ru4 0.04010 -0.03582 -0.02008
Ru5 -0.00388 0.00569 -0.01851
Ru6 0.00457 0.00486 -0.00026

Ru1 moved by -0.00626 -0.01363 0.00002
O1 0.00070 0.00590 -0.00111
O2 0.00162 0.01211 -0.00649
O3 0.00128 -0.00619 0.00034
O4 -0.00559 -0.03595 -0.00529
O5 -0.04780 -0.06654 -0.01426
O6 -0.01954 -0.03734 0.01191
O7 -0.00004 0.00480 -0.00031
O8 -0.00244 0.00779 -0.00708
O9 -0.00114 -0.00071 0.00043
O10 0.00181 -0.00362 0.00400
O11 -0.00069 -0.00208 0.00788
O12 0.00042 0.00046 0.00181
O13 -0.00622 0.00107 -0.00156
O14 0.00516 0.00158 -0.00109
O15 -0.05590 -0.07196 -0.03051
O16 -0.02280 -0.03885 0.02191
O17 0.00112 -0.00433 0.00021
O18 -0.01000 -0.03483 -0.01183
P1 0.00425 -0.00462 0.01202
P2 -0.00318 -0.00026 0.00267
Cr1 -0.01613 -0.04819 0.00096
Cr2 0.01922 -0.02422 -0.00608
Ga1 -0.00047 0.00440 -0.02861
Ga2 0.00081 0.00276 -0.01177
Ru1 0.20080 0.29149 0.05356
Ru2 -0.00192 0.00252 -0.02491
Ru3 0.00108 0.00010 -0.00276
Ru4 -0.04130 0.03551 0.02220
Ru5 -0.00742 0.00637 0.01564
Ru6 0.00434 0.00287 -0.00188

Ru1 moved by 0.00267 0.00442 0.01408
O1 0.00057 -0.00312 0.00561
O2 0.00094 0.00010 0.00583
O3 0.00096 -0.00007 0.00030
O4 0.01146 0.00718 0.04658
O5 0.01815 0.02370 0.05346
O6 0.01216 0.01405 0.03370
O7 0.00044 -0.00122 0.00297
O8 -0.00021 0.00255 0.00259
O9 -0.00131 -0.00412 -0.00822
O10 -0.00015 0.00063 -0.00556
O11 -0.00169 -0.00648 -0.01878
O12 0.00497 -0.00601 -0.00469
O13 -0.00036 0.00675 -0.00964
O14 0.00610 0.00257 -0.00629
O15 0.02147 0.03617 0.05531
O16 -0.00142 -0.00276 0.07039
O17 -0.00306 0.00000 0.00842
O18 -0.00294 0.02863 0.05101
P1 -0.00117 -0.02235 0.00757
P2 -0.00666 -0.00817 0.00547
Cr1 -0.00407 0.03265 -0.01852
Cr2 0.00301 0.02198 -0.01392
Ga1 0.02151 0.01659 0.04240
Ga2 -0.02099 0.02222 0.02968
Ru1 -0.08298 -0.15084 -0.38298
Ru2 0.03303 0.02016 0.04380
Ru3 -0.02526 0.01697 0.03362
Ru4 0.01779 -0.03575 -0.04012
Ru5 -0.00589 -0.01695 0.00883
Ru6 0.00562 0.00498 0.00117

Ru1 moved by -0.00267 -0.00442 -0.01408
O1 0.00015 0.00412 -0.00631
O2 -0.00066 0.00211 -0.00589
O3 -0.00155 -0.00371 -0.00228
O4 -0.01301 -0.01013 -0.04147
O5 -0.01519 -0.02594 -0.05387
O6 -0.01020 -0.01356 -0.02813
O7 -0.00096 0.00346 -0.00281
O8 -0.00175 -0.00023 -0.00585
O9 -0.00092 0.00448 0.00858
O10 0.00011 -0.01048 0.00522
O11 -0.00067 0.00674 0.01992
O12 -0.00455 0.00383 0.01055
O13 -0.00991 -0.00105 0.00929
O14 0.00439 0.00081 0.00241
O15 -0.02420 -0.03531 -0.06155
O16 -0.00065 0.00221 -0.07776
O17 0.00545 -0.00653 -0.01203
O18 0.00416 -0.02688 -0.05258
P1 0.00798 0.01122 -0.00349
P2 0.00220 0.00462 0.00021
Cr1 0.00524 -0.03133 0.01577
Cr2 -0.00314 -0.01974 0.01289
Ga1 -0.02003 -0.01761 -0.04043
Ga2 0.02002 -0.02151 -0.03239
Ru1 0.08718 0.15109 0.38449
Ru2 -0.03040 -0.01771 -0.03925
Ru3 0.02231 -0.01914 -0.02988
Ru4 -0.01908 0.03478 0.04181
Ru5 -0.00556 0.02876 -0.01198
Ru6 0.00326 0.00267 -0.00319

Ru2 moved by 0.01500 0.00003 -0.00005
O1 0.00025 0.00520 -0.00014
O2 0.00146 -0.00100 0.00141
O3 -0.00111 -0.00170 0.00370
O4 0.00430 -0.00281 0.00240
O5 -0.00021 -0.00527 -0.00353
O6 -0.00014 -0.00132 -0.00523
O7 -0.00065 0.00144 -0.00165
O8 0.00050 -0.00477 0.00084
O9 0.07861 -0.02006 -0.02080
O10 -0.00060 -0.00521 0.00018
O11 0.05662 0.00202 -0.00802
O12 0.06216 0.01958 0.01927
O13 -0.00693 -0.00191 0.00309
O14 0.00509 0.00388 -0.00257
O15 0.04301 0.00424 0.00376
O16 0.08055 0.04900 0.01382
O17 0.08115 -0.04550 -0.00965
O18 -0.00596 0.00369 -0.00074
P1 -0.00101 0.02959 -0.00985
P2 -0.00276 -0.00228 0.00371
Cr1 0.00203 0.00244 -0.00021
Cr2 -0.00006 0.00115 -0.00057
Ga1 -0.00139 0.00411 -0.01927
Ga2 0.00174 -0.00181 0.01646
Ru1 0.00012 0.00424 0.03258
Ru2 -0.48406 -0.00534 0.00350
Ru3 0.09607 -0.00320 0.00022
Ru4 0.00073 -0.00238 -0.02694
Ru5 -0.00560 0.00506 -0.00397
Ru6 -0.00391 -0.03103 0.00818

Ru2 moved by -0.01500 -0.00003 0.00005
O1 0.00059 -0.00430 -0.00060
O2 -0.00105 0.00271 -0.00146
O3 0.00047 -0.00198 -0.00582
O4 -0.00488 -0.00114 0.00141
O5 0.00043 0.00027 0.00117
O6 0.00187 0.00146 0.00456
O7 0.00006 0.00083 0.00169
O8 -0.00255 0.00709 -0.00419
O9 -0.07673 0.01599 0.01877
O10 0.00061 -0.00472 -0.00075
O11 -0.05905 -0.00197 0.00841
O12 -0.06622 -0.02532 -0.01562
O13 -0.00337 0.00786 -0.00336
O14 0.00537 -0.00042 -0.00122
O15 -0.04206 -0.00255 -0.00727
O16 -0.07891 -0.04665 -0.01111
O17 -0.08328 0.04265 0.00813
O18 0.00549 -0.00017 -0.00070
P1 0.00743 -0.04061 0.01391
P2 -0.00166 -0.00154 0.00209
Cr1 -0.00089 -0.00062 -0.00219
Cr2 -0.00023 0.00093 -0.00033
Ga1 0.00194 -0.00542 0.02057
Ga2 -0.00188 0.00225 -0.01950
Ru1 0.00308 -0.00425 -0.03269
Ru2 0.48894 0.01071 0.00258
Ru3 -0.09940 0.00117 0.00416
Ru4 -0.00187 0.00202 0.02913
Ru5 -0.00580 0.00698 0.00049
Ru6 0.01359 0.03878 -0.01026

Ru2 moved by 0.00626 0.01363 -0.00002
O1 0.00304 -0.00205 0.00146
O2 0.00113 -0.00005 0.00089
O3 0.00054 -0.00339 -0.00263
O4 0.00366 -0.00294 0.00208
O5 -0.00313 -0.00306 -0.00261
O6 -0.00123 0.00286 -0.01053
O7 -0.00048 0.00226 -0.00148
O8 -0.00104 -0.00301 0.00178
O9 0.02451 0.02661 -0.00401
O10 0.00273 -0.00038 -0.00007
O11 0.02991 0.02933 -0.03720
O12 0.04170 0.04221 0.02236
O13 -0.00610 -0.00506 0.00131
O14 0.00456 0.00200 -0.00210
O15 0.01376 0.03221 -0.01020
O16 0.06806 0.08437 0.02473
O17 -0.00914 0.05544 0.02967
O18 -0.00438 0.00568 -0.00119
P1 0.01408 0.04442 -0.00762
P2 -0.00298 -0.00101 0.00116
Cr1 0.00377 0.00490 -0.00850
Cr2 -0.00096 0.00010 -0.00216
Ga1 -0.00061 -0.00547 0.01254
Ga2 -0.00047 -0.00472 0.01456
Ru1 0.00131 0.00000 0.03311
Ru2 -0.20359 -0.29086 -0.04434
Ru3 0.03825 -0.03363 -0.01621
Ru4 -0.00195 -0.00252 0.00005
Ru5 -0.00509 0.00639 -0.00108
Ru6 -0.00983 0.01941 0.00628

Ru2 moved by -0.00626 -0.01363 0.00002
O1 -0.00206 0.00276 -0.00199
O2 -0.00070 0.00169 -0.00079
O3 -0.00084 -0.00043 0.00118
O4 -0.00379 -0.00101 0.00168
O5 0.00270 -0.00197 0.00018
O6 0.00246 -0.00302 0.00938
O7 -0.00005 -0.00001 0.00150
O8 -0.00093 0.00523 -0.00573
O9 -0.02622 -0.02811 0.00317
O10 -0.00230 -0.00944 -0.00032
O11 -0.03256 -0.02987 0.03609
O12 -0.04448 -0.04758 -0.01721
O13 -0.00468 0.01098 -0.00097
O14 0.00588 0.00158 -0.00170
O15 -0.01549 -0.02990 0.00765
O16 -0.06673 -0.08569 -0.02325
O17 0.00746 -0.05995 -0.02872
O18 0.00349 -0.00202 -0.00025
P1 -0.00864 -0.05623 0.01153
P2 -0.00187 -0.00259 0.00450
Cr1 -0.00189 -0.00275 0.00617
Cr2 0.00028 0.00197 0.00147
Ga1 0.00067 0.00427 -0.01003
Ga2 0.00057 0.00596 -0.01826
Ru1 0.00155 -0.00022 -0.03164
Ru2 0.21554 0.29924 0.04777
Ru3 -0.04115 0.03128 0.01991
Ru4 0.00070 0.00215 0.00035
Ru5 -0.00611 0.00550 -0.00289
Ru6 0.01922 -0.01173 -0.00874

Ru2 moved by 0.00267 0.00442 0.01408
O1 -0.00352 0.00340 0.00472
O2 -0.00163 0.00091 -0.00814
O3 -0.00119 0.00050 -0.00732
O4 -0.00189 -0.00712 -0.00763
O5 0.00410 -0.00554 -0.01416
O6 0.00017 -0.01170 -0.01670
O7 0.00079 0.00585 -0.01322
O8 0.00230 -0.00044 0.00690
O9 0.00850 0.00951 0.04385
O10 -0.00003 -0.00488 0.00090
O11 0.01148 -0.00732 0.06887
O12 0.01943 0.00992 0.05140
O13 -0.00708 -0.00478 0.00458
O14 0.00390 0.00975 0.00024
O15 0.00895 0.00614 0.08706
O16 0.03514 0.05180 0.06481
O17 -0.00700 0.02979 0.04626
O18 -0.00092 0.00346 0.00027
P1 0.00000 0.03065 -0.01986
P2 -0.00282 -0.02023 0.01732
Cr1 0.00142 -0.02076 0.00686
Cr2 0.00136 -0.00186 0.00414
Ga1 -0.03560 0.02032 0.03983
Ga2 0.03375 0.01655 0.04008
Ru1 0.02358 0.01877 0.04339
Ru2 -0.08866 -0.14396 -0.42880
Ru3 0.01331 -0.03368 -0.03304
Ru4 -0.02282 0.02119 0.02925
Ru5 -0.00632 0.01058 0.00163
Ru6 0.01134 0.01321 -0.01347

Ru2 moved by -0.00267 -0.00442 -0.01408
O1 0.00418 -0.00216 -0.00502
O2 0.00198 0.00094 0.00810
O3 0.00063 -0.00417 0.00520
O4 0.00122 0.00322 0.01153
O5 -0.00391 0.00093 0.01189
O6 0.00174 0.01286 0.01659
O7 -0.00131 -0.00359 0.01339
O8 -0.00417 0.00327 -0.00973
O9 -0.00950 -0.01057 -0.04428
O10 -0.00009 -0.00488 -0.00147
O11 -0.01442 0.00829 -0.07437
O12 -0.02190 -0.01362 -0.04654
O13 -0.00305 0.01035 -0.00533
O14 0.00678 -0.00662 -0.00439
O15 -0.00816 -0.00282 -0.08333
O16 -0.03276 -0.04760 -0.06057
O17 0.00870 -0.03493 -0.04998
O18 0.00052 0.00007 -0.00162
P1 0.00701 -0.04230 0.02367
P2 -0.00166 0.01714 -0.01161
Cr1 -0.00007 0.02150 -0.00973
Cr2 -0.00163 0.00388 -0.00532
Ga1 0.03771 -0.02195 -0.03906
Ga2 -0.03527 -0.01634 -0.04394
Ru1 -0.01904 -0.01904 -0.04362
Ru2 0.09060 0.14376 0.43130
Ru3 -0.01737 0.03082 0.03795
Ru4 0.02102 -0.02171 -0.02660
Ru5 -0.00512 0.00116 -0.00445
Ru6 -0.00263 -0.00582 0.01133

Ru3 moved by 0.01500 0.00003 -0.00005
O1 0.00128 -0.00458 0.00015
O2 0.00016 0.00218 0.00001
O3 0.00051 -0.00261 -0.00271
O4 -0.00024 -0.00018 0.00095
O5 0.00194 -0.00055 0.00021
O6 -0.00205 -0.00105 0.00156
O7 0.00025 0.00134 0.00058
O8 -0.00174 0.00805 -0.00788
O9 0.06084 0.04918 0.02436
O10 0.04345 -0.00813 0.00056
O11 -0.00493 0.00026 -0.00240
O12 0.06199 -0.04985 -0.02320
O13 -0.00837 0.01173 -0.00145
O14 0.00519 0.00015 -0.00127
O15 -0.00475 0.00061 0.00043
O16 0.09093 -0.07712 -0.03601
O17 0.06763 0.04302 0.03685
O18 0.03902 0.00155 0.00066
P1 0.00319 -0.05318 0.02098
P2 -0.00359 -0.00284 0.00161
Cr1 0.00221 0.00211 -0.00046
Cr2 -0.00026 -0.00003 0.00030
Ga1 0.00316 -0.00401 0.02376
Ga2 0.00190 0.00546 -0.02087
Ru1 0.00233 -0.00354 -0.02483
Ru2 0.09913 0.00013 0.00110
Ru3 -0.45974 0.03718 0.00116
Ru4 0.00562 0.00122 0.02288
Ru5 -0.00458 0.00733 -0.00301
Ru6 -0.00045 0.03620 -0.01399

Ru3 moved by -0.01500 -0.00003 0.00005
O1 -0.00063 0.00559 -0.00083
O2 0.00013 -0.00033 -0.00019
O3 -0.00113 -0.00113 0.00071
O4 -0.00042 -0.00375 0.00298
O5 -0.00169 -0.00414 -0.00252
O6 0.00391 0.00171 -0.00193
O7 -0.00077 0.00089 -0.00048
O8 -0.00019 -0.00546 0.00475
O9 -0.06607 -0.05289 -0.02633
O10 -0.04351 -0.00165 -0.00176
O11 0.00258 0.00004 0.00390
O12 -0.05864 0.04391 0.02720
O13 -0.00178 -0.00613 0.00103
O14 0.00532 0.00320 -0.00262
O15 0.00562 0.00321 -0.00541
O16 -0.09874 0.08262 0.04101
O17 -0.05981 -0.04518 -0.03796
O18 -0.03932 0.00147 -0.00137
P1 0.00365 0.04133 -0.01675
P2 -0.00081 -0.00066 0.00415
Cr1 -0.00092 -0.00098 -0.00217
Cr2 0.00004 0.00234 -0.00125
Ga1 -0.00209 0.00266 -0.02265
Ga2 -0.00257 -0.00502 0.01786
Ru1 0.00124 0.00314 0.02406
Ru2 -0.09640 0.00248 0.00463
Ru3 0.45722 -0.04207 0.00103
Ru4 -0.00683 -0.00137 -0.02075
Ru5 -0.00681 0.00442 -0.00010
Ru6 0.00945 -0.02821 0.01179

Ru3 moved by 0.00626 0.01363 -0.00002
O1 0.00118 -0.00441 0.00284
O2 0.00019 0.00204 -0.00138
O3 0.00018 -0.00135 -0.00842
O4 0.00049 0.00033 0.00082
O5 0.00045 -0.00276 -0.00141
O6 -0.00174 0.00044 -0.00682
O7 -0.00014 0.00111 -0.00081
O8 -0.00004 -0.00130 0.00062
O9 0.04399 0.08877 0.01965
O10 0.01532 0.03993 -0.02383
O11 -0.00445 0.00493 -0.00167
O12 -0.00797 0.02568 0.01335
O13 -0.00256 0.00080 0.00303
O14 0.00541 0.00023 -0.00204
O15 -0.00003 0.00496 0.00019
O16 -0.02007 0.02549 0.00307
O17 0.06185 0.07585 0.02519
O18 0.01837 0.04475 -0.01719
P1 -0.01174 0.02804 -0.00293
P2 -0.00295 -0.00109 0.00412
Cr1 0.00139 0.00245 -0.00154
Cr2 -0.00106 0.00136 -0.00718
Ga1 0.00383 -0.01114 0.03266
Ga2 0.00018 -0.00486 0.00421
Ru1 0.00149 -0.00242 0.00713
Ru2 0.04036 -0.03043 -0.01888
Ru3 -0.15761 -0.33650 -0.02585
Ru4 0.00365 -0.00365 0.02498
Ru5 -0.00427 0.00701 -0.01205
Ru6 0.01635 0.04577 -0.00983

Ru3 moved by -0.00626 -0.01363 0.00002
O1 -0.00056 0.00551 -0.00342
O2 0.00014 -0.00020 0.00128
O3 -0.00084 -0.00230 0.00653
O4 -0.00128 -0.00424 0.00309
O5 -0.00017 -0.00189 -0.00084
O6 0.00360 0.00014 0.00645
O7 -0.00040 0.00114 0.00092
O8 -0.00181 0.00376 -0.00367
O9 -0.05259 -0.09561 -0.02333
O10 -0.01533 -0.04987 0.02314
O11 0.00216 -0.00478 0.00298
O12 0.00889 -0.02929 -0.00702
O13 -0.00729 0.00463 -0.00349
O14 0.00511 0.00310 -0.00190
O15 0.00082 -0.00111 -0.00491
O16 0.01820 -0.02752 -0.00115
O17 -0.05140 -0.07789 -0.02611
O18 -0.01884 -0.04133 0.01639
P1 0.01852 -0.03907 0.00683
P2 -0.00148 -0.00245 0.00167
Cr1 -0.00016 -0.00128 -0.00114
Cr2 0.00088 0.00064 0.00631
Ga1 -0.00309 0.00990 -0.03162
Ga2 -0.00066 0.00529 -0.00712
Ru1 0.00219 0.00194 -0.00812
Ru2 -0.03725 0.03355 0.02447
Ru3 0.15178 0.33915 0.03077
Ru4 -0.00449 0.00341 -0.02322
Ru5 -0.00719 0.00499 0.00869
Ru6 -0.00741 -0.03829 0.00754

Ru3 moved by 0.00267 0.00442 0.01408
O1 0.00137 0.00033 0.00549
O2 0.00283 0.00563 -0.01133
O3 -0.00208 -0.00454 -0.01031
O4 0.00012 -0.00537 -0.00835
O5 -0.00174 -0.00656 -0.00933
O6 0.00317 0.00615 -0.00688
O7 -0.00329 0.00019 -0.00626
O8 -0.00092 -0.00109 0.00743
O9 0.03092 0.02806 0.05928
O10 0.00652 0.00638 0.03714
O11 -0.00204 -0.00086 0.00736
O12 -0.01762 0.00770 0.05780
O13 -0.00085 -0.00873 0.00155
O14 0.00661 0.00229 -0.00159
O15 0.00030 0.00500 -0.00172
O16 -0.01080 0.02030 0.06731
O17 0.04029 0.02285 0.05248
O18 0.00853 0.00810 0.07047
P1 0.00781 0.03160 -0.02128
P2 0.00007 0.00037 0.01092
Cr1 0.00184 -0.00104 0.00151
Cr2 -0.00235 -0.01672 0.00337
Ga1 0.02666 0.01233 0.03973
Ga2 -0.02396 0.01076 0.02899
Ru1 -0.02262 0.01541 0.03258
Ru2 0.01658 -0.02711 -0.03387
Ru3 -0.07244 -0.13709 -0.39696
Ru4 0.02035 0.01323 0.03809
Ru5 -0.00510 -0.01356 0.00759
Ru6 -0.00812 0.02604 -0.02121

Ru3 moved by -0.00267 -0.00442 -0.01408
O1 -0.00066 0.00079 -0.00612
O2 -0.00250 -0.00381 0.01120
O3 0.00150 0.00084 0.00829
O4 -0.00076 0.00156 0.01213
O5 0.00197 0.00185 0.00691
O6 -0.00132 -0.00548 0.00628
O7 0.00274 0.00208 0.00635
O8 -0.00099 0.00371 -0.01049
O9 -0.03615 -0.03093 -0.06199
O10 -0.00689 -0.01574 -0.04441
O11 -0.00033 0.00107 -0.00588
O12 0.01902 -0.01077 -0.05293
O13 -0.00924 0.01440 -0.00201
O14 0.00390 0.00106 -0.00234
O15 0.00047 -0.00113 -0.00305
O16 0.00758 -0.01953 -0.06530
O17 -0.03454 -0.02762 -0.05566
O18 -0.00856 -0.00546 -0.06411
P1 -0.00108 -0.04330 0.02529
P2 -0.00448 -0.00397 -0.00511
Cr1 -0.00058 0.00219 -0.00417
Cr2 0.00214 0.01872 -0.00425
Ga1 -0.02621 -0.01377 -0.03910
Ga2 0.02374 -0.01031 -0.03240
Ru1 0.02593 -0.01592 -0.03260
Ru2 -0.01310 0.02941 0.03948
Ru3 0.06921 0.13664 0.40273
Ru4 -0.02140 -0.01360 -0.03511
Ru5 -0.00637 0.02540 -0.01078
Ru6 0.01698 -0.01835 0.01918

Ru4 moved by 0.01500 0.00003 -0.00005
O1 -0.00009 0.00057 -0.00057
O2 -0.00035 0.00030 -0.00028
O3 0.02890 -0.00243 -0.00287
O4 0.05798 0.04981 0.01764
O5 0.05544 -0.05048 -0.01821
O6 -0.00468 0.00027 0.00039
O7 -0.00116 0.00044 0.00006
O8 -0.00113 0.00120 -0.00200
O9 -0.00069 0.00187 -0.00021
O10 0.00294 -0.00530 -0.00287
O11 -0.00368 0.00094 0.00295
O12 0.00175 -0.00033 0.00357
O13 -0.00550 0.00339 0.00015
O14 0.00764 0.00467 -0.00267
O15 0.06791 -0.05837 -0.02640
O16 -0.00518 -0.00153 -0.00201
O17 0.03672 -0.00237 0.00372
O18 0.06502 0.05730 0.02820
P1 0.00373 -0.00572 0.00234
P2 0.00016 -0.00394 0.00389
Cr1 0.00330 -0.02867 0.01096
Cr2 0.00110 0.03175 -0.01210
Ga1 0.00252 0.00138 -0.02277
Ga2 0.00237 -0.00116 0.02363
Ru1 0.09832 0.00029 0.00085
Ru2 0.00283 -0.00106 -0.02040
Ru3 0.00451 0.00040 0.02278
Ru4 -0.41970 -0.00164 -0.00351
Ru5 -0.00712 0.00521 -0.00260
Ru6 0.00617 0.00323 -0.00167

Ru4 moved by -0.01500 -0.00003 0.00005
O1 0.00082 0.00057 -0.00008
O2 0.00072 0.00142 0.00024
O3 -0.02919 -0.00178 0.00118
O4 -0.05546 -0.04979 -0.01187
O5 -0.05909 0.05018 0.01792
O6 0.00652 0.00029 -0.00083
O7 0.00060 0.00165 0.00010
O8 -0.00083 0.00141 -0.00112
O9 -0.00158 -0.00131 0.00047
O10 -0.00301 -0.00461 0.00226
O11 0.00128 -0.00078 -0.00165
O12 -0.00144 -0.00176 0.00213
O13 -0.00466 0.00241 -0.00066
O14 0.00279 -0.00133 -0.00124
O15 -0.06317 0.05775 0.01961
O16 0.00367 0.00123 0.00337
O17 -0.03375 -0.00377 -0.00799
O18 -0.07000 -0.05888 -0.03160
P1 0.00307 -0.00593 0.00169
P2 -0.00465 0.00074 0.00171
Cr1 -0.00215 0.02994 -0.01365
Cr2 -0.00147 -0.02976 0.01113
Ga1 -0.00162 -0.00272 0.02454
Ga2 -0.00277 0.00158 -0.02617
Ru1 -0.09451 -0.00072 -0.00174
Ru2 0.00019 0.00306 0.02560
Ru3 -0.00793 -0.00270 -0.01817
Ru4 0.41924 0.00272 0.00571
Ru5 -0.00426 0.00673 -0.00055
Ru6 0.00268 0.00422 -0.00032

Ru4 moved by 0.00626 0.01363 -0.00002
O1 0.00006 -0.00366 0.00160
O2 -0.00025 -0.00604 0.00087
O3 0.01100 0.04116 -0.01635
O4 0.05745 0.08120 0.01560
O5 -0.00461 0.03066 -0.00146
O6 -0.00156 0.00476 -0.00027
O7 -0.00041 -0.00069 -0.00034
O8 -0.00117 -0.00342 -0.00021
O9 -0.00173 0.00313 0.00051
O10 0.00108 -0.00452 -0.00969
O11 -0.00238 0.00079 -0.00914
O12 0.00096 -0.00168 0.00307
O13 -0.00444 0.00275 -0.00107
O14 0.00742 0.00444 -0.00172
O15 -0.00596 0.04396 0.00505
O16 -0.00227 0.00132 -0.00199
O17 0.01780 0.03960 -0.01679
O18 0.05724 0.08996 0.02539
P1 0.00359 -0.00347 0.00282
P2 -0.00363 0.00232 -0.01372
Cr1 -0.01313 0.02658 -0.00201
Cr2 0.01558 0.05371 -0.01076
Ga1 0.00119 -0.00693 0.01073
Ga2 0.00222 -0.00714 0.03218
Ru1 0.04236 -0.03577 -0.02282
Ru2 -0.00001 -0.00118 0.01471
Ru3 0.00202 -0.00454 0.02496
Ru4 -0.17677 -0.35836 -0.01453
Ru5 -0.00564 0.00718 -0.00028
Ru6 0.00403 0.00392 -0.01433

Ru4 moved by -0.00626 -0.01363 0.00002
O1 0.00061 0.00483 -0.00220
O2 0.00064 0.00771 -0.00102
O3 -0.01141 -0.04514 0.01513
O4 -0.05116 -0.07940 -0.00874
O5 0.00424 -0.03575 -0.00052
O6 0.00336 -0.00418 -0.00007
O7 -0.00016 0.00262 0.00051
O8 -0.00082 0.00605 -0.00282
O9 -0.00052 -0.00268 -0.00017
O10 -0.00112 -0.00541 0.00907
O11 0.00002 -0.00060 0.01053
O12 -0.00071 -0.00052 0.00262
O13 -0.00572 0.00305 0.00055
O14 0.00304 -0.00107 -0.00221
O15 0.00786 -0.04069 -0.00943
O16 0.00087 -0.00167 0.00325
O17 -0.01504 -0.04599 0.01236
O18 -0.06587 -0.09267 -0.03029
P1 0.00330 -0.00814 0.00115
P2 -0.00061 -0.00557 0.01985
Cr1 0.01450 -0.02538 -0.00072
Cr2 -0.01590 -0.05162 0.00983
Ga1 -0.00021 0.00563 -0.00947
Ga2 -0.00256 0.00755 -0.03477
Ru1 -0.03866 0.03536 0.02198
Ru2 0.00275 0.00338 -0.00921
Ru3 -0.00564 0.00231 -0.02018
Ru4 0.17595 0.35959 0.01587
Ru5 -0.00579 0.00475 -0.00281
Ru6 0.00478 0.00369 0.01194

Ru4 moved by 0.00267 0.00442 0.01408
O1 0.00035 -0.00164 0.00547
O2 0.00045 -0.00436 0.00409
O3 -0.00201 0.01830 0.05217
O4 0.02004 0.02199 0.05853
O5 0.00300 0.00414 0.05307
O6 -0.00086 -0.00114 0.00072
O7 0.00023 0.00355 0.00681
O8 -0.00055 -0.00184 0.00395
O9 -0.00241 0.00041 -0.00791
O10 -0.00041 -0.00849 -0.00988
O11 -0.00178 0.00174 -0.00753
O12 -0.00232 -0.00477 -0.00253
O13 -0.00436 0.00224 -0.00458
O14 0.01183 0.00968 -0.01301
O15 -0.00791 0.02102 0.05106
O16 0.00389 0.00648 0.00780
O17 0.01583 0.00377 0.04544
O18 0.03353 0.03808 0.06614
P1 0.00178 -0.00465 0.00227
P2 -0.00190 -0.04947 0.01616
Cr1 0.00630 0.02511 -0.01986
Cr2 -0.00670 0.03651 -0.02286
Ga1 -0.01885 0.01110 0.03001
Ga2 0.02164 0.01512 0.04013
Ru1 0.01998 -0.03410 -0.04182
Ru2 -0.02512 0.01221 0.03445
Ru3 0.02016 0.01332 0.03794
Ru4 -0.08102 -0.12938 -0.39488
Ru5 -0.00618 0.00907 0.00195
Ru6 0.00339 -0.01395 0.00671

Ru4 moved by -0.00267 -0.00442 -0.01408
O1 0.00036 0.00235 -0.00595
O2 -0.00008 0.00619 -0.00421
O3 0.00170 -0.02310 -0.04697
O4 -0.01790 -0.02327 -0.05237
O5 -0.00357 -0.00786 -0.05424
O6 0.00274 0.00175 -0.00128
O7 -0.00082 -0.00101 -0.00675
O8 -0.00142 0.00439 -0.00697
O9 0.00013 -0.00004 0.00827
O10 0.00034 -0.00138 0.00925
O11 -0.00063 -0.00153 0.00909
O12 0.00258 0.00258 0.00829
O13 -0.00580 0.00352 0.00405
O14 -0.00132 -0.00630 0.00910
O15 0.00972 -0.01821 -0.05632
O16 -0.00528 -0.00687 -0.00615
O17 -0.01327 -0.01037 -0.05695
O18 -0.03746 -0.03763 -0.06904
P1 0.00507 -0.00687 0.00173
P2 -0.00245 0.04585 -0.01014
Cr1 -0.00511 -0.02391 0.01713
Cr2 0.00645 -0.03435 0.02186
Ga1 0.01956 -0.01235 -0.02829
Ga2 -0.02169 -0.01448 -0.04245
Ru1 -0.01646 0.03363 0.04091
Ru2 0.02820 -0.00996 -0.02971
Ru3 -0.02396 -0.01560 -0.03417
Ru4 0.08014 0.13053 0.39623
Ru5 -0.00528 0.00284 -0.00505
Ru6 0.00554 0.02150 -0.00889

Ru5 moved by 0.01500 0.00003 -0.00005
O1 -0.00042 -0.00057 -0.00432
O2 0.06215 -0.01372 -0.04687
O3 -0.00569 -0.00307 -0.00362
O4 0.00059 -0.00329 0.00491
O5 0.00105 0.00044 -0.00518
O6 0.04133 0.01860 -0.00237
O7 0.00395 0.00363 0.00399
O8 0.00425 -0.00093 -0.00463
O9 0.00006 -0.00078 -0.00274
O10 0.03764 -0.00556 -0.00095
O11 -0.00250 0.00398 0.00007
O12 -0.00132 -0.00216 0.00428
O13 0.02741 0.00634 0.01532
O14 0.00446 -0.00208 0.00741
O15 0.00069 0.00116 -0.00132
O16 -0.00265 -0.00167 0.00083
O17 0.00116 -0.00251 -0.00178
O18 -0.00021 0.00239 -0.00054
P1 0.01959 -0.01243 -0.01443
P2 0.07494 -0.00094 0.01246
Cr1 -0.00575 -0.00012 0.00302
Cr2 -0.00677 0.00066 -0.00463
Ga1 -0.00409 0.00913 -0.00381
Ga2 -0.00045 -0.00871 0.00355
Ru1 0.00405 0.00077 -0.00135
Ru2 0.00158 0.00160 0.00191
Ru3 -0.00053 0.00006 0.00232
Ru4 -0.00208 0.00055 0.00062
Ru5 -0.26396 -0.00018 0.01730
Ru6 0.01154 0.00946 0.02056

Ru5 moved by -0.01500 -0.00003 0.00005
O1 0.00098 0.00161 0.00368
O2 -0.06173 0.01613 0.04857
O3 0.00442 0.00008 0.00103
O4 -0.00125 -0.00063 -0.00093
O5 -0.00079 -0.00509 0.00282
O6 -0.03917 -0.01875 0.00195
O7 -0.00513 -0.00165 -0.00452
O8 -0.00597 0.00352 0.00174
O9 -0.00235 0.00128 0.00295
O10 -0.03681 -0.00414 0.00047
O11 0.00009 -0.00384 0.00124
O12 0.00163 0.00013 0.00150
O13 -0.03815 -0.00069 -0.01637
O14 0.01056 0.00583 -0.00988
O15 0.00015 0.00268 -0.00342
O16 0.00110 0.00113 0.00045
O17 0.00127 -0.00409 -0.00177
O18 -0.00021 0.00113 -0.00087
P1 -0.01263 0.00071 0.01816
P2 -0.08407 -0.00163 -0.00669
Cr1 0.00657 0.00121 -0.00599
Cr2 0.00638 0.00131 0.00332
Ga1 0.00514 -0.01053 0.00510
Ga2 -0.00021 0.00898 -0.00647
Ru1 -0.00030 -0.00125 0.00064
Ru2 0.00138 0.00056 0.00355
Ru3 -0.00277 -0.00220 0.00226
Ru4 0.00078 -0.00092 0.00151
Ru5 0.25307 0.01099 -0.02119
Ru6 -0.00198 -0.00186 -0.02282

Ru5 moved by 0.00626 0.01363 -0.00002
O1 0.00047 -0.00146 -0.00441
O2 0.01659 0.02929 0.04153
O3 -0.01577 0.00420 -0.01330
O4 0.00641 -0.00800 0.00170
O5 -0.00654 -0.00739 -0.00378
O6 0.02604 0.10291 -0.02346
O7 0.01149 0.00068 0.01421
O8 0.00260 -0.00200 -0.00829
O9 -0.00611 -0.00459 -0.00072
O10 0.02324 0.04031 -0.00312
O11 0.00202 0.00071 -0.00773
O12 0.00410 -0.00682 0.00473
O13 0.01544 0.01922 0.02944
O14 0.00509 0.01291 0.00157
O15 0.00153 0.00326 -0.00291
O16 -0.00092 0.00259 0.00405
O17 0.00253 -0.00334 -0.00249
O18 -0.00071 0.00393 0.00462
P1 -0.00738 0.00029 0.00796
P2 0.03460 0.04060 0.00003
Cr1 0.00598 0.00146 0.00957
Cr2 -0.01217 0.00363 0.00378
Ga1 0.03967 0.04039 0.00587
Ga2 -0.04223 0.03362 0.00923
Ru1 0.00178 0.00026 -0.02274
Ru2 0.00067 0.00214 0.00685
Ru3 0.00002 -0.00018 -0.01689
Ru4 -0.00191 0.00165 0.00346
Ru5 -0.11920 -0.31315 -0.05548
Ru6 0.01274 0.00291 0.01672

Ru5 moved by -0.00626 -0.01363 0.00002
O1 0.00020 0.00248 0.00373
O2 -0.01569 -0.02653 -0.04068
O3 0.01520 -0.00793 0.01105
O4 -0.00710 0.00411 0.00221
O5 0.00684 0.00272 0.00147
O6 -0.02307 -0.09270 0.01903
O7 -0.01219 0.00166 -0.01433
O8 -0.00454 0.00455 0.00520
O9 0.00375 0.00499 0.00102
O10 -0.02276 -0.05610 0.00353
O11 -0.00455 -0.00072 0.00910
O12 -0.00379 0.00481 0.00095
O13 -0.02564 -0.01401 -0.03040
O14 0.00689 -0.00906 -0.00527
O15 -0.00069 0.00064 -0.00186
O16 -0.00059 -0.00311 -0.00277
O17 -0.00010 -0.00328 -0.00104
O18 0.00029 -0.00036 -0.00607
P1 0.01426 -0.01194 -0.00398
P2 -0.04000 -0.04426 0.00597
Cr1 -0.00484 -0.00009 -0.01239
Cr2 0.01185 -0.00170 -0.00475
Ga1 -0.03864 -0.04165 -0.00458
Ga2 0.04174 -0.03307 -0.01228
Ru1 0.00188 -0.00073 0.02196
Ru2 0.00231 0.00004 -0.00138
Ru3 -0.00343 -0.00193 0.02148
Ru4 0.00065 -0.00203 -0.00149
Ru5 0.10546 0.32060 0.05523
Ru6 -0.00368 0.00463 -0.01865

Ru5 moved by 0.00267 0.00442 0.01408
O1 0.00139 -0.00427 -0.01491
O2 -0.01174 0.07326 0.22630
O3 0.00251 -0.00401 -0.00678
O4 0.00366 -0.00823 0.00277
O5 -0.00346 -0.00857 -0.00187
O6 0.01199 0.00631 0.03419
O7 0.02932 0.01164 0.02582
O8 0.00831 -0.00592 -0.03017
O9 -0.00238 -0.00187 -0.00097
O10 0.00742 0.00675 0.02924
O11 -0.00210 0.00264 0.00702
O12 0.00784 -0.01752 0.00317
O13 0.03098 0.03528 0.15711
O14 -0.00565 0.00497 0.02189
O15 -0.00129 0.00634 -0.01118
O16 0.00547 0.01069 -0.00504
O17 0.00170 -0.00309 -0.00807
O18 0.00248 0.00698 -0.00571
P1 -0.06093 0.02125 0.04472
P2 0.00335 0.00869 0.03911
Cr1 0.02520 0.00693 0.02984
Cr2 -0.03592 0.00786 0.02178
Ga1 0.00221 0.01062 -0.01036
Ga2 -0.00476 0.01012 -0.01094
Ru1 0.00148 -0.01739 0.00824
Ru2 -0.00084 0.00333 0.00683
Ru3 -0.00243 -0.01086 0.00872
Ru4 -0.00207 0.00218 0.00495
Ru5 -0.03887 -0.16075 -0.59112
Ru6 0.02715 0.00669 0.02544

Ru5 moved by -0.00267 -0.00442 -0.01408
O1 -0.00065 0.00526 0.01412
O2 0.01554 -0.07787 -0.24781
O3 -0.00305 0.00031 0.00463
O4 -0.00438 0.00436 0.00114
O5 0.00380 0.00389 -0.00046
O6 -0.00978 -0.00643 -0.03436
O7 -0.03053 -0.00957 -0.02603
O8 -0.01039 0.00846 0.02703
O9 0.00006 0.00231 0.00132
O10 -0.00702 -0.01662 -0.03010
O11 -0.00025 -0.00248 -0.00564
O12 -0.00736 0.01525 0.00255
O13 -0.04125 -0.02634 -0.14319
O14 0.01808 -0.00149 -0.02553
O15 0.00216 -0.00245 0.00645
O16 -0.00691 -0.01106 0.00629
O17 0.00076 -0.00353 0.00447
O18 -0.00289 -0.00348 0.00429
P1 0.06679 -0.03249 -0.03994
P2 -0.00844 -0.01201 -0.03282
Cr1 -0.02373 -0.00591 -0.03298
Cr2 0.03585 -0.00581 -0.02301
Ga1 -0.00131 -0.01193 0.01171
Ga2 0.00429 -0.00973 0.00807
Ru1 0.00228 0.01703 -0.00911
Ru2 0.00384 -0.00114 -0.00147
Ru3 -0.00103 0.00869 -0.00406
Ru4 0.00080 -0.00258 -0.00288
Ru5 0.02299 0.17632 0.59424
Ru6 -0.01823 0.00108 -0.02690

Ru6 moved by 0.01500 0.00003 -0.00005
O1 0.06225 -0.01358 -0.04742
O2 -0.00070 -0.00049 -0.00364
O3 -0.00191 -0.00322 0.00036
O4 -0.00031 -0.00297 0.00228
O5 -0.00021 -0.00110 -0.00098
O6 0.00139 0.00120 -0.00161
O7 0.00477 0.00001 -0.00400
O8 0.00381 0.00166 0.00288
O9 0.04295 -0.01655 0.00713
O10 0.00120 -0.00580 -0.00027
O11 0.00016 0.00065 -0.00053
O12 -0.00122 0.00224 0.00170
O13 -0.00633 0.00934 0.00518
O14 0.03519 0.00585 0.01346
O15 -0.00006 0.00103 -0.00073
O16 -0.00315 -0.00659 0.00077
O17 0.05195 0.00119 0.00389
O18 -0.00003 0.00261 -0.00072
P1 0.08974 0.00281 0.00861
P2 0.01256 -0.00189 -0.01390
Cr1 -0.00574 -0.00098 -0.00431
Cr2 -0.00652 0.00387 0.00367
Ga1 0.00018 -0.00106 -0.00003
Ga2 -0.00015 -0.00107 -0.00189
Ru1 0.00142 0.00007 0.00090
Ru2 -0.00708 -0.01083 0.01553
Ru3 -0.00647 0.01432 -0.01481
Ru4 0.00108 -0.00140 -0.00020
Ru5 0.00069 0.01189 0.01946
Ru6 -0.26942 0.00884 0.00924

Ru6 moved by -0.01500 -0.00003 0.00005
O1 -0.06169 0.01402 0.04499
O2 0.00121 0.00227 0.00352
O3 0.00131 -0.00045 -0.00242
O4 -0.00036 -0.00087 0.00158
O5 0.00047 -0.00364 -0.00132
O6 0.00048 -0.00061 0.00115
O7 -0.00558 0.00212 0.00388
O8 -0.00519 0.00104 -0.00545
O9 -0.04611 0.01610 -0.00672
O10 -0.00125 -0.00416 -0.00021
O11 -0.00252 -0.00036 0.00162
O12 0.00214 -0.00343 0.00395
O13 -0.00842 -0.00397 -0.00702
O14 -0.02417 -0.00217 -0.01683
O15 0.00089 0.00286 -0.00390
O16 0.00161 0.00574 0.00062
O17 -0.05058 -0.00752 -0.00709
O18 -0.00039 0.00088 -0.00068
P1 -0.07782 -0.01354 -0.00487
P2 -0.01708 -0.00155 0.02008
Cr1 0.00715 0.00233 0.00197
Cr2 0.00669 -0.00167 -0.00437
Ga1 0.00072 -0.00022 0.00140
Ga2 -0.00027 0.00148 -0.00098
Ru1 0.00223 -0.00057 -0.00156
Ru2 0.01053 0.01297 -0.01030
Ru3 0.00337 -0.01659 0.01952
Ru4 -0.00241 0.00095 0.00216
Ru5 -0.01282 0.00011 -0.02245
Ru6 0.27788 -0.00152 -0.01023

Ru6 moved by 0.00626 0.01363 -0.00002
O1 0.02298 0.03207 0.04590
O2 -0.00035 -0.00133 -0.00347
O3 0.00028 0.00304 0.00481
O4 0.00010 -0.00078 0.00159
O5 -0.00073 -0.00060 -0.00141
O6 0.00350 0.00012 0.00122
O7 0.00510 -0.00309 -0.00771
O8 0.00829 -0.00212 0.00489
O9 0.01246 0.10355 -0.01981
O10 -0.00416 -0.00971 -0.00007
O11 0.00690 -0.00522 -0.00172
O12 0.01520 0.01829 0.00005
O13 -0.00981 0.01874 0.00657
O14 0.02749 0.02694 0.03786
O15 0.00236 -0.00226 0.00019
O16 -0.00834 0.00459 -0.00464
O17 0.02177 0.05907 -0.01698
O18 -0.00334 -0.00094 -0.00067
P1 0.03201 0.03847 0.00783
P2 -0.01224 -0.00279 0.00626
Cr1 -0.01198 0.00305 0.00412
Cr2 0.00336 0.00450 0.01023
Ga1 -0.00174 0.00820 -0.02227
Ga2 -0.00008 0.00012 -0.00020
Ru1 0.00133 0.00105 0.00099
Ru2 -0.03396 0.02634 0.01380
Ru3 0.02555 0.03416 0.00206
Ru4 -0.00042 -0.00041 -0.01653
Ru5 0.00214 0.00532 0.00989
Ru6 -0.10366 -0.35831 -0.06277

Ru6 moved by -0.00626 -0.01363 0.00002
O1 -0.02243 -0.03186 -0.04723
O2 0.00074 0.00313 0.00340
O3 -0.00097 -0.00673 -0.00695
O4 -0.00075 -0.00310 0.00233
O5 0.00100 -0.00412 -0.00089
O6 -0.00163 0.00052 -0.00165
O7 -0.00568 0.00533 0.00767
O8 -0.00998 0.00460 -0.00770
O9 -0.01603 -0.09422 0.01763
O10 0.00417 -0.00021 -0.00047
O11 -0.00923 0.00539 0.00301
O12 -0.01401 -0.01954 0.00543
O13 -0.00173 -0.01309 -0.00750
O14 -0.01680 -0.02270 -0.04164
O15 -0.00155 0.00615 -0.00492
O16 0.00670 -0.00504 0.00601
O17 -0.02078 -0.07316 0.01669
O18 0.00285 0.00444 -0.00075
P1 -0.02339 -0.04950 -0.00379
P2 0.00793 -0.00089 -0.00015
Cr1 0.01320 -0.00164 -0.00679
Cr2 -0.00351 -0.00281 -0.01097
Ga1 0.00261 -0.00929 0.02333
Ga2 -0.00036 0.00028 -0.00272
Ru1 0.00238 -0.00153 -0.00167
Ru2 0.03686 -0.02404 -0.00845
Ru3 -0.02871 -0.03593 0.00249
Ru4 -0.00086 -0.00008 0.01874
Ru5 -0.01382 0.00684 -0.01311
Ru6 0.11382 0.36282 0.06061

Ru6 moved by 0.00267 0.00442 0.01408
O1 -0.01133 0.08443 0.24038
O2 0.00101 -0.00368 -0.01427
O3 0.00596 0.01317 -0.00956
O4 -0.00356 0.00208 -0.00521
O5 0.00259 0.00273 -0.00766
O6 0.00034 0.00234 -0.00491
O7 0.00987 -0.01026 -0.02763
O8 0.02889 0.00794 0.02510
O9 0.00668 0.01315 0.03983
O10 -0.00309 -0.00774 0.00013
O11 0.00439 -0.00914 0.00258
O12 0.00049 -0.00303 -0.00186
O13 -0.01631 0.01222 0.02176
O14 0.04159 0.04708 0.13329
O15 0.00295 -0.00418 -0.00075
O16 -0.00036 -0.00268 0.00225
O17 0.01580 0.00191 0.03792
O18 -0.00237 -0.00390 0.00034
P1 0.01135 0.01078 0.03555
P2 -0.06305 -0.00294 0.05063
Cr1 -0.03545 0.00742 0.02172
Cr2 0.02355 0.01271 0.02940
Ga1 0.00237 -0.01065 0.00421
Ga2 -0.00087 0.00032 0.00354
Ru1 0.00156 0.00107 0.00203
Ru2 -0.00167 0.01256 -0.00844
Ru3 -0.00515 0.00753 -0.01528
Ru4 -0.00109 -0.01364 0.00739
Ru5 0.01754 0.01480 0.02225
Ru6 -0.03261 -0.18236 -0.58474

Ru6 moved by -0.00267 -0.00442 -0.01408
O1 0.00880 -0.07608 -0.22005
O2 -0.00068 0.00554 0.01433
O3 -0.00666 -0.01699 0.00762
O4 0.00286 -0.00601 0.00910
O5 -0.00232 -0.00745 0.00536
O6 0.00154 -0.00172 0.00448
O7 -0.01032 0.01252 0.02774
O8 -0.03020 -0.00533 -0.02791
O9 -0.00974 -0.01372 -0.03934
O10 0.00309 -0.00218 -0.00064
O11 -0.00686 0.00950 -0.00131
O12 -0.00027 0.00100 0.00754
O13 0.00428 -0.00654 -0.02251
O14 -0.03100 -0.04752 -0.15114
O15 -0.00210 0.00807 -0.00403
O16 -0.00127 0.00209 -0.00096
O17 -0.01385 -0.00794 -0.04180
O18 0.00191 0.00743 -0.00178
P1 -0.00381 -0.02255 -0.03197
P2 0.05955 -0.00064 -0.04553
Cr1 0.03655 -0.00616 -0.02420
Cr2 -0.02404 -0.01047 -0.02992
Ga1 -0.00144 0.00946 -0.00277
Ga2 0.00040 0.00010 -0.00647
Ru1 0.00213 -0.00156 -0.00279
Ru2 0.00483 -0.01040 0.01373
Ru3 0.00198 -0.00966 0.01997
Ru4 -0.00026 0.01318 -0.00525
Ru5 -0.02904 -0.00306 -0.02601
Ru6 0.04599 0.18713 0.57655
```

### The stretched cell

Its vectors, as rows in Å, are:

```
 5.9602   0.0112  -0.0189
 2.9488   6.4439  -0.0224
 1.5557   2.5663   8.2094
```

It returned this stress in GPa, positive in tension:

```
 2.1596  -0.0018  -0.0050
-0.0018   2.1514   0.0045
-0.0050   0.0045   2.1607
```

So its pressure is -2.1547 GPa from the relaxed cell's -0.0025, at a volume +1.20% from it. The largest force left on an atom is 8.2 meV/Å. Its displaced cells returned these forces in eV/Å, with the shifts in Å:

```
at rest
O1 0.00029 0.00064 -0.00027
O2 0.00022 0.00061 -0.00017
O3 -0.00029 -0.00194 -0.00084
O4 -0.00022 -0.00214 0.00172
O5 0.00000 -0.00253 -0.00126
O6 0.00094 0.00028 -0.00010
O7 -0.00023 0.00120 0.00037
O8 -0.00083 0.00135 -0.00154
O9 -0.00101 0.00055 0.00021
O10 0.00002 -0.00475 -0.00029
O11 -0.00097 0.00022 -0.00035
O12 0.00038 -0.00113 0.00260
O13 -0.00498 0.00307 0.00027
O14 0.00530 0.00163 -0.00229
O15 0.00059 0.00208 -0.00163
O16 -0.00079 -0.00084 -0.00025
O17 0.00070 -0.00333 -0.00126
O18 -0.00034 0.00186 -0.00052
P1 0.00321 -0.00544 0.00157
P2 -0.00256 -0.00191 0.00264
Cr1 0.00067 0.00059 -0.00107
Cr2 -0.00017 0.00105 -0.00037
Ga1 0.00015 -0.00059 0.00076
Ga2 0.00006 0.00018 -0.00093
Ru1 0.00147 -0.00019 -0.00008
Ru2 0.00137 0.00081 0.00279
Ru3 -0.00153 -0.00068 0.00211
Ru4 -0.00033 -0.00003 0.00088
Ru5 -0.00558 0.00574 -0.00179
Ru6 0.00446 0.00367 -0.00088

O1 moved by 0.01500 0.00003 -0.00005
O1 -0.31136 0.00100 0.02621
O2 -0.01730 -0.00259 -0.00755
O3 -0.00090 -0.00145 -0.00158
O4 0.00261 -0.00957 0.00805
O5 0.00263 0.00560 -0.00762
O6 0.00217 0.00028 -0.00071
O7 0.02016 0.00034 -0.00076
O8 0.01181 0.00076 -0.00352
O9 -0.00275 0.00117 0.00107
O10 -0.00052 -0.00488 -0.00128
O11 -0.00044 -0.00006 -0.00023
O12 0.00160 -0.00002 0.00407
O13 -0.00143 0.00463 0.00468
O14 -0.00920 -0.00213 -0.01510
O15 0.00470 -0.00992 -0.00133
O16 -0.00195 -0.00229 0.00013
O17 -0.00097 -0.00418 0.00064
O18 0.00280 0.01187 -0.00079
P1 0.00293 -0.00861 -0.00885
P2 -0.00336 -0.00168 0.00985
Cr1 0.11364 -0.01544 -0.06235
Cr2 0.12388 0.02794 0.07526
Ga1 0.00040 -0.00159 0.00434
Ga2 -0.00008 0.00106 -0.00307
Ru1 0.00086 -0.00035 0.00043
Ru2 0.00157 0.00369 -0.00169
Ru3 -0.00062 -0.00036 0.00276
Ru4 -0.00071 -0.00025 0.00105
Ru5 -0.00650 0.00626 -0.00087
Ru6 0.06632 0.00074 -0.02123

O1 moved by -0.01500 -0.00003 0.00005
O1 0.31242 -0.00453 -0.04102
O2 0.01780 0.00384 0.00728
O3 0.00029 -0.00245 -0.00008
O4 -0.00312 0.00521 -0.00455
O5 -0.00258 -0.01083 0.00517
O6 -0.00030 0.00030 0.00052
O7 -0.02081 0.00227 0.00208
O8 -0.01359 0.00191 0.00022
O9 0.00074 -0.00012 -0.00054
O10 0.00056 -0.00466 0.00073
O11 -0.00150 0.00050 -0.00045
O12 -0.00090 -0.00228 0.00112
O13 -0.00869 0.00146 -0.00424
O14 0.01944 0.00546 0.01103
O15 -0.00352 0.01429 -0.00197
O16 0.00034 0.00058 -0.00069
O17 0.00239 -0.00238 -0.00313
O18 -0.00350 -0.00807 -0.00029
P1 0.00390 -0.00222 0.01216
P2 -0.00150 -0.00218 -0.00486
Cr1 -0.11911 0.01857 0.06689
Cr2 -0.11780 -0.02351 -0.06962
Ga1 -0.00012 0.00046 -0.00294
Ga2 0.00021 -0.00071 0.00116
Ru1 0.00207 0.00003 -0.00053
Ru2 0.00119 -0.00207 0.00733
Ru3 -0.00243 -0.00093 0.00146
Ru4 0.00005 0.00016 0.00076
Ru5 -0.00472 0.00518 -0.00290
Ru6 -0.05717 0.00671 0.01991

O1 moved by 0.00624 0.01364 -0.00005
O1 -0.12924 -0.11513 -0.11460
O2 -0.00963 0.00213 0.01543
O3 -0.00140 -0.00201 -0.00159
O4 -0.00459 -0.00267 -0.00226
O5 0.00518 0.00291 -0.00852
O6 0.00137 0.00173 -0.00029
O7 0.00755 -0.00128 0.00999
O8 0.00326 -0.00062 -0.00766
O9 0.00002 0.00325 -0.01249
O10 0.00029 -0.00465 -0.00097
O11 -0.00159 0.00044 0.00085
O12 -0.00082 -0.00226 0.00341
O13 -0.00292 0.00410 0.00366
O14 -0.00562 -0.00194 0.00636
O15 -0.00692 0.00847 0.00132
O16 -0.00085 0.00002 -0.00093
O17 0.00010 0.01610 0.00511
O18 0.01118 0.01758 0.00387
P1 0.00763 -0.00496 0.00043
P2 0.00327 -0.00478 -0.00230
Cr1 0.03725 0.01608 -0.00991
Cr2 0.07320 0.04083 0.05461
Ga1 0.00078 -0.00109 0.00312
Ga2 -0.00038 0.00053 -0.00173
Ru1 0.00131 -0.00562 -0.00160
Ru2 0.00555 -0.00217 0.00383
Ru3 -0.00566 -0.00322 0.00407
Ru4 -0.00061 -0.00505 0.00075
Ru5 -0.00679 0.00440 -0.00530
Ru6 0.01911 0.03888 0.05335

O1 moved by -0.00624 -0.01364 0.00005
O1 0.12574 0.11614 0.11173
O2 0.00997 -0.00101 -0.01569
O3 0.00081 -0.00192 -0.00006
O4 0.00421 -0.00158 0.00573
O5 -0.00533 -0.00807 0.00628
O6 0.00049 -0.00117 0.00011
O7 -0.00781 0.00370 -0.00917
O8 -0.00490 0.00333 0.00454
O9 -0.00210 -0.00227 0.01291
O10 -0.00026 -0.00487 0.00038
O11 -0.00034 0.00001 -0.00153
O12 0.00154 -0.00006 0.00178
O13 -0.00712 0.00204 -0.00320
O14 0.01619 0.00527 -0.01089
O15 0.00802 -0.00429 -0.00457
O16 -0.00075 -0.00170 0.00040
O17 0.00143 -0.02332 -0.00795
O18 -0.01148 -0.01329 -0.00474
P1 -0.00113 -0.00595 0.00286
P2 -0.00824 0.00098 0.00752
Cr1 -0.03528 -0.01462 0.00735
Cr2 -0.07075 -0.03921 -0.05258
Ga1 -0.00051 -0.00006 -0.00169
Ga2 0.00051 -0.00017 -0.00018
Ru1 0.00169 0.00522 0.00144
Ru2 -0.00284 0.00384 0.00177
Ru3 0.00263 0.00193 0.00024
Ru4 -0.00017 0.00495 0.00097
Ru5 -0.00442 0.00708 0.00166
Ru6 -0.00977 -0.03092 -0.05542

O1 moved by 0.00267 0.00440 0.01409
O1 -0.02904 -0.16767 -0.51121
O2 -0.01073 0.02069 0.05698
O3 -0.00315 -0.00335 0.00192
O4 0.00480 -0.01135 0.00810
O5 -0.00232 -0.00849 0.00162
O6 0.00192 0.00146 0.00281
O7 0.00069 0.01349 0.02670
O8 -0.00221 -0.00344 -0.02188
O9 0.00108 -0.01411 0.01514
O10 -0.00036 -0.00738 0.00232
O11 -0.00029 -0.00008 0.00530
O12 -0.00328 -0.00544 0.00307
O13 -0.00301 0.00444 0.00627
O14 -0.01229 0.00917 0.04248
O15 -0.00146 0.00770 -0.00685
O16 -0.00270 -0.00061 -0.00654
O17 0.00023 0.01387 -0.00468
O18 0.00236 0.01186 -0.00444
P1 0.01618 -0.00103 0.01327
P2 0.01833 -0.00742 -0.02426
Cr1 -0.03393 0.02440 0.07720
Cr2 0.09291 0.03912 0.11436
Ga1 -0.00028 0.00254 -0.01068
Ga2 -0.00037 0.00050 -0.00925
Ru1 0.00178 -0.00130 0.00540
Ru2 0.00337 0.00224 0.00694
Ru3 -0.00229 0.00171 0.00730
Ru4 -0.00069 0.00082 0.00565
Ru5 -0.00922 0.00269 -0.01601
Ru6 -0.02598 0.07496 0.21299

O1 moved by -0.00267 -0.00440 -0.01409
O1 0.01986 0.17206 0.52107
O2 0.01078 -0.01877 -0.05541
O3 0.00258 -0.00039 -0.00365
O4 -0.00531 0.00688 -0.00474
O5 0.00243 0.00351 -0.00430
O6 -0.00002 -0.00084 -0.00309
O7 -0.00061 -0.01108 -0.02595
O8 0.00051 0.00611 0.01878
O9 -0.00314 0.01554 -0.01476
O10 0.00040 -0.00217 -0.00291
O11 -0.00163 0.00048 -0.00598
O12 0.00409 0.00327 0.00215
O13 -0.00723 0.00172 -0.00567
O14 0.02308 -0.00613 -0.04807
O15 0.00273 -0.00371 0.00354
O16 0.00104 -0.00115 0.00604
O17 0.00107 -0.02068 0.00241
O18 -0.00311 -0.00806 0.00329
P1 -0.00978 -0.00999 -0.01043
P2 -0.02364 0.00349 0.02966
Cr1 0.03216 -0.02272 -0.07766
Cr2 -0.08470 -0.03458 -0.10861
Ga1 0.00058 -0.00378 0.01232
Ga2 0.00049 -0.00013 0.00741
Ru1 0.00115 0.00096 -0.00547
Ru2 -0.00059 -0.00047 -0.00155
Ru3 -0.00074 -0.00312 -0.00315
Ru4 0.00003 -0.00093 -0.00384
Ru5 -0.00181 0.00879 0.01237
Ru6 0.03938 -0.07410 -0.23378

O2 moved by 0.01500 0.00003 -0.00005
O1 -0.01728 -0.00219 -0.00770
O2 -0.31413 0.01226 0.03979
O3 -0.00020 -0.00203 0.00085
O4 0.00482 -0.01440 0.00093
O5 0.00355 0.00795 -0.00124
O6 0.00016 -0.00028 0.00117
O7 0.01255 0.00033 -0.00092
O8 0.02023 0.00054 -0.00314
O9 -0.00139 0.00062 -0.00002
O10 -0.00264 -0.00385 0.00001
O11 -0.00055 0.00038 0.00061
O12 0.00083 -0.00213 0.00220
O13 -0.01997 0.00007 -0.01327
O14 0.00952 0.00293 0.00242
O15 0.00499 -0.00731 0.00734
O16 -0.00163 -0.00112 -0.00098
O17 0.00111 -0.00336 -0.00148
O18 0.00376 0.01199 -0.00940
P1 0.00244 -0.00203 0.00834
P2 -0.00328 -0.00494 -0.00733
Cr1 0.11799 0.02946 0.06651
Cr2 0.11796 -0.02185 -0.06589
Ga1 0.00041 -0.00204 0.00253
Ga2 -0.00127 0.00405 -0.00578
Ru1 0.00223 -0.00208 0.00114
Ru2 0.00273 0.00128 0.00069
Ru3 -0.00154 -0.00065 0.00489
Ru4 -0.00084 -0.00025 0.00128
Ru5 0.05611 -0.00484 -0.02390
Ru6 0.00338 0.00350 0.00036

O2 moved by -0.01500 -0.00003 0.00005
O1 0.01782 0.00345 0.00708
O2 0.31408 -0.00596 -0.02595
O3 -0.00032 -0.00187 -0.00250
O4 -0.00528 0.00993 0.00257
O5 -0.00351 -0.01314 -0.00122
O6 0.00168 0.00071 -0.00142
O7 -0.01292 0.00215 0.00185
O8 -0.02170 0.00199 -0.00054
O9 -0.00064 0.00050 0.00041
O10 0.00265 -0.00559 -0.00071
O11 -0.00137 0.00005 -0.00133
O12 -0.00003 -0.00016 0.00295
O13 0.01037 0.00585 0.01331
O14 0.00126 0.00035 -0.00688
O15 -0.00372 0.01158 -0.01069
O16 0.00007 -0.00054 0.00043
O17 0.00030 -0.00332 -0.00103
O18 -0.00449 -0.00809 0.00823
P1 0.00372 -0.00872 -0.00495
P2 -0.00220 0.00109 0.01245
Cr1 -0.12299 -0.03094 -0.07489
Cr2 -0.11156 0.02168 0.05864
Ga1 -0.00013 0.00085 -0.00100
Ga2 0.00142 -0.00365 0.00387
Ru1 0.00072 0.00192 -0.00139
Ru2 0.00002 0.00033 0.00493
Ru3 -0.00152 -0.00072 -0.00057
Ru4 0.00018 0.00019 0.00047
Ru5 -0.06745 0.01619 0.01982
Ru6 0.00561 0.00386 -0.00196

O2 moved by 0.00624 0.01364 -0.00005
O1 -0.00982 0.00243 0.01522
O2 -0.12028 -0.11181 -0.11594
O3 -0.00109 -0.00102 -0.00103
O4 -0.00925 0.00621 0.00607
O5 0.01190 0.01602 0.00285
O6 -0.00029 0.02201 0.00893
O7 0.00467 -0.00174 -0.00517
O8 0.00788 -0.00313 0.00812
O9 -0.00031 0.00055 0.00098
O10 -0.00074 -0.00058 -0.01806
O11 -0.00050 0.00205 0.00144
O12 -0.00056 -0.00124 0.00380
O13 -0.01557 0.00158 0.00901
O14 0.00742 0.00253 0.00095
O15 -0.00717 0.00056 -0.00806
O16 -0.00076 -0.00169 0.00262
O17 0.00080 -0.00262 -0.00214
O18 0.01001 0.00770 -0.01371
P1 0.00912 -0.00717 -0.00380
P2 -0.00033 -0.00184 0.00240
Cr1 0.07133 0.04462 0.05144
Cr2 0.03154 0.01770 -0.00543
Ga1 -0.00425 -0.00592 0.00280
Ga2 0.00479 -0.00427 -0.00024
Ru1 0.00222 -0.01227 0.00311
Ru2 0.00037 0.00092 0.00207
Ru3 -0.00040 -0.00011 0.00731
Ru4 -0.00094 -0.00651 -0.00179
Ru5 0.00738 0.03499 0.05039
Ru6 0.00290 0.00205 -0.00416

O2 moved by -0.00624 -0.01364 0.00005
O1 0.01049 -0.00105 -0.01583
O2 0.12503 0.11387 0.11833
O3 0.00053 -0.00289 -0.00062
O4 0.00893 -0.01051 -0.00266
O5 -0.01227 -0.02167 -0.00553
O6 0.00197 -0.02087 -0.00867
O7 -0.00512 0.00412 0.00596
O8 -0.00970 0.00584 -0.01128
O9 -0.00171 0.00054 -0.00057
O10 0.00087 -0.00887 0.01763
O11 -0.00141 -0.00155 -0.00212
O12 0.00134 -0.00106 0.00140
O13 0.00569 0.00443 -0.00855
O14 0.00327 0.00072 -0.00546
O15 0.00838 0.00355 0.00482
O16 -0.00082 0.00004 -0.00323
O17 0.00061 -0.00403 -0.00037
O18 -0.01049 -0.00390 0.01229
P1 -0.00285 -0.00361 0.00695
P2 -0.00481 -0.00186 0.00271
Cr1 -0.07315 -0.04339 -0.05661
Cr2 -0.03250 -0.01578 0.00512
Ga1 0.00451 0.00473 -0.00135
Ga2 -0.00461 0.00455 -0.00163
Ru1 0.00078 0.01177 -0.00308
Ru2 0.00240 0.00072 0.00351
Ru3 -0.00264 -0.00122 -0.00302
Ru4 0.00024 0.00649 0.00356
Ru5 -0.01899 -0.02437 -0.05412
Ru6 0.00607 0.00527 0.00244

O2 moved by 0.00267 0.00440 0.01409
O1 -0.01040 0.02013 0.05496
O2 -0.01850 -0.17311 -0.52674
O3 -0.00388 0.00135 -0.00549
O4 -0.00390 0.00338 -0.00340
O5 0.00477 0.00800 -0.00686
O6 0.00221 0.02364 -0.00410
O7 -0.00171 -0.00666 -0.01857
O8 0.00000 0.00746 0.02758
O9 -0.00064 -0.00077 0.00403
O10 0.00101 -0.01910 0.01022
O11 -0.00111 0.00078 0.00346
O12 -0.00198 0.00094 0.00685
O13 -0.02355 0.01842 0.04601
O14 0.00764 0.00356 0.00315
O15 0.00499 -0.00890 0.00665
O16 -0.00286 -0.00315 0.00305
O17 0.00090 -0.00209 0.00015
O18 -0.00228 -0.00466 0.00366
P1 0.02529 -0.01520 -0.02589
P2 0.00997 -0.00070 0.01616
Cr1 0.08438 0.04336 0.10357
Cr2 -0.03112 0.02706 0.07406
Ga1 -0.00089 -0.00244 0.00447
Ga2 0.00031 -0.00183 0.00398
Ru1 0.00239 0.00242 0.00457
Ru2 0.00239 0.00109 -0.00549
Ru3 -0.00108 -0.00188 -0.00666
Ru4 -0.00079 -0.00114 0.00390
Ru5 -0.04240 0.07882 0.23778
Ru6 0.00087 0.00123 -0.01502

O2 moved by -0.00267 -0.00440 -0.01409
O1 0.01138 -0.01956 -0.05740
O2 0.02887 0.17185 0.51539
O3 0.00329 -0.00518 0.00375
O4 0.00333 -0.00748 0.00689
O5 -0.00467 -0.01310 0.00447
O6 -0.00025 -0.02280 0.00366
O7 0.00129 0.00904 0.01930
O8 -0.00220 -0.00471 -0.03066
O9 -0.00138 0.00190 -0.00359
O10 -0.00090 0.00936 -0.01094
O11 -0.00084 -0.00035 -0.00418
O12 0.00273 -0.00307 -0.00167
O13 0.01340 -0.01206 -0.04440
O14 0.00327 -0.00028 -0.00779
O15 -0.00376 0.01326 -0.00978
O16 0.00128 0.00143 -0.00353
O17 0.00049 -0.00461 -0.00260
O18 0.00147 0.00831 -0.00449
P1 -0.01865 0.00416 0.02895
P2 -0.01503 -0.00305 -0.01051
Cr1 -0.09153 -0.04506 -0.11203
Cr2 0.03385 -0.02559 -0.07644
Ga1 0.00113 0.00115 -0.00283
Ga2 -0.00011 0.00205 -0.00564
Ru1 0.00054 -0.00254 -0.00484
Ru2 0.00035 0.00050 0.01101
Ru3 -0.00197 0.00052 0.01079
Ru4 0.00015 0.00108 -0.00218
Ru5 0.02658 -0.06129 -0.22195
Ru6 0.00792 0.00611 0.01327

O3 moved by 0.01500 0.00003 -0.00005
O1 -0.00030 -0.00031 -0.00293
O2 0.00026 -0.00031 -0.00369
O3 -0.14392 -0.00624 0.00864
O4 0.00313 0.00784 -0.01037
O5 0.00621 -0.01310 0.01263
O6 0.04086 0.00122 -0.00194
O7 -0.01149 0.00744 -0.00037
O8 -0.00065 0.00100 -0.00080
O9 0.00201 -0.00215 -0.00513
O10 -0.00226 -0.01004 -0.00214
O11 -0.00293 -0.00109 0.00150
O12 0.00133 -0.00107 0.00724
O13 -0.00516 0.00355 0.00223
O14 0.01829 0.03906 -0.03541
O15 -0.00098 0.00327 -0.00259
O16 -0.00192 -0.00230 -0.00095
O17 -0.00613 -0.00296 0.00032
O18 -0.00006 0.00158 0.00067
P1 0.00556 -0.00455 -0.00110
P2 0.07192 -0.03338 0.01955
Cr1 0.00234 0.00471 0.00026
Cr2 0.00008 -0.00166 0.00037
Ga1 -0.00661 0.01198 0.00212
Ga2 0.01225 -0.00002 0.00250
Ru1 -0.00172 -0.00039 0.00212
Ru2 0.00067 0.00201 0.00185
Ru3 -0.00081 -0.00047 0.00009
Ru4 0.02804 -0.00059 -0.00642
Ru5 -0.01084 -0.00820 0.00629
Ru6 0.00286 0.00516 0.00548

O3 moved by -0.01500 -0.00003 0.00005
O1 0.00090 0.00158 0.00239
O2 0.00017 0.00152 0.00334
O3 0.14355 -0.00197 -0.01217
O4 -0.00351 -0.01188 0.01371
O5 -0.00635 0.00842 -0.01548
O6 -0.03847 -0.00061 0.00169
O7 0.01106 -0.00454 0.00133
O8 -0.00101 0.00171 -0.00227
O9 -0.00401 0.00326 0.00571
O10 0.00235 0.00047 0.00156
O11 0.00101 0.00156 -0.00221
O12 -0.00057 -0.00119 -0.00197
O13 -0.00481 0.00259 -0.00170
O14 -0.00771 -0.03614 0.03113
O15 0.00215 0.00086 -0.00067
O16 0.00035 0.00063 0.00044
O17 0.00760 -0.00372 -0.00286
O18 -0.00060 0.00211 -0.00174
P1 0.00086 -0.00632 0.00424
P2 -0.07767 0.03098 -0.01429
Cr1 -0.00091 -0.00358 -0.00248
Cr2 -0.00050 0.00375 -0.00117
Ga1 0.00578 -0.01239 -0.00014
Ga2 -0.01114 0.00162 -0.00387
Ru1 0.00472 0.00005 -0.00218
Ru2 0.00208 -0.00041 0.00374
Ru3 -0.00226 -0.00093 0.00416
Ru4 -0.02909 0.00071 0.00876
Ru5 -0.00002 0.01965 -0.00982
Ru6 0.00607 0.00220 -0.00719

O3 moved by 0.00624 0.01364 -0.00005
O1 0.00049 -0.00001 -0.00282
O2 0.00016 0.00120 0.00123
O3 -0.06405 -0.33524 0.07207
O4 0.01380 0.01843 -0.02444
O5 -0.00817 0.00599 -0.01255
O6 0.02402 -0.00461 0.00000
O7 -0.00662 0.05057 0.02316
O8 -0.00116 0.00144 -0.00060
O9 -0.00195 -0.00260 0.00235
O10 -0.00604 0.03156 0.01381
O11 -0.00164 0.00530 -0.00132
O12 0.00171 -0.00658 0.00845
O13 -0.00454 0.00235 -0.00117
O14 0.03047 0.04964 -0.05651
O15 0.00133 -0.00230 -0.00031
O16 -0.00154 0.00003 -0.00144
O17 -0.00188 -0.00941 -0.00552
O18 -0.00144 -0.00261 0.00330
P1 0.00574 0.00241 0.00317
P2 0.00581 0.14592 -0.01886
Cr1 0.00817 -0.00360 -0.00947
Cr2 -0.00614 -0.00641 -0.00820
Ga1 0.01520 -0.00038 -0.00447
Ga2 -0.00670 -0.00315 -0.00224
Ru1 -0.00004 0.00401 0.00126
Ru2 0.00144 0.00006 0.00484
Ru3 -0.00182 0.00049 -0.00169
Ru4 0.01153 0.04207 0.00505
Ru5 -0.00852 0.00580 -0.00198
Ru6 0.00242 0.00963 0.01489

O3 moved by -0.00624 -0.01364 0.00005
O1 0.00009 0.00129 0.00228
O2 0.00027 0.00002 -0.00159
O3 0.05764 0.34828 -0.08048
O4 -0.01369 -0.02213 0.02697
O5 0.00805 -0.01118 0.01000
O6 -0.02187 0.00506 -0.00029
O7 0.00646 -0.04989 -0.02302
O8 -0.00049 0.00127 -0.00254
O9 -0.00003 0.00366 -0.00203
O10 0.00587 -0.04038 -0.01391
O11 -0.00035 -0.00492 0.00058
O12 -0.00097 0.00433 -0.00326
O13 -0.00542 0.00381 0.00173
O14 -0.02088 -0.04796 0.05372
O15 -0.00014 0.00647 -0.00293
O16 -0.00005 -0.00175 0.00095
O17 0.00322 0.00261 0.00313
O18 0.00077 0.00636 -0.00432
P1 0.00067 -0.01336 0.00000
P2 -0.00744 -0.16750 0.02911
Cr1 -0.00694 0.00481 0.00742
Cr2 0.00594 0.00844 0.00756
Ga1 -0.01497 -0.00032 0.00605
Ga2 0.00916 0.00611 0.00127
Ru1 0.00291 -0.00432 -0.00145
Ru2 0.00131 0.00158 0.00070
Ru3 -0.00123 -0.00182 0.00584
Ru4 -0.01188 -0.04174 -0.00312
Ru5 -0.00250 0.00554 -0.00155
Ru6 0.00653 -0.00238 -0.01682

O3 moved by 0.00267 0.00440 0.01409
O1 -0.00035 -0.00008 0.00185
O2 0.00177 -0.00018 -0.00448
O3 -0.01737 -0.04001 -0.14946
O4 0.00024 -0.00069 -0.00291
O5 0.00126 -0.00305 -0.00330
O6 0.01135 0.00279 -0.00659
O7 -0.00921 0.03895 0.00351
O8 -0.00045 0.00081 0.00227
O9 -0.00526 0.00266 0.00954
O10 -0.00402 0.01567 0.00335
O11 -0.00113 -0.00094 -0.00025
O12 0.00546 -0.00078 0.01417
O13 -0.00577 0.00325 0.00230
O14 -0.00292 -0.01434 -0.00717
O15 -0.00267 0.00217 0.00124
O16 -0.00259 -0.00243 0.00065
O17 -0.00207 -0.00746 0.02035
O18 0.00200 0.00182 0.00212
P1 0.00474 0.00055 -0.00389
P2 0.02084 0.01095 0.06759
Cr1 0.00653 0.00021 -0.00385
Cr2 -0.00524 -0.00118 -0.00317
Ga1 0.00478 -0.00248 0.01127
Ga2 -0.00117 -0.00231 0.01124
Ru1 0.00049 0.00024 0.00208
Ru2 0.00540 -0.00298 -0.00188
Ru3 -0.00332 -0.00715 -0.00569
Ru4 0.00245 0.00059 0.04834
Ru5 -0.00888 -0.00576 -0.00316
Ru6 0.00517 0.01114 -0.00609

O3 moved by -0.00267 -0.00440 -0.01409
O1 0.00096 0.00135 -0.00241
O2 -0.00133 0.00140 0.00417
O3 0.01634 0.03254 0.15500
O4 -0.00079 -0.00380 0.00650
O5 -0.00116 -0.00214 0.00086
O6 -0.00938 -0.00233 0.00629
O7 0.00876 -0.03755 -0.00296
O8 -0.00120 0.00187 -0.00530
O9 0.00310 -0.00151 -0.00891
O10 0.00396 -0.02459 -0.00378
O11 -0.00081 0.00143 -0.00049
O12 -0.00454 -0.00146 -0.00859
O13 -0.00419 0.00287 -0.00182
O14 0.01370 0.01807 0.00197
O15 0.00386 0.00198 -0.00450
O16 0.00103 0.00078 -0.00114
O17 0.00354 0.00101 -0.02336
O18 -0.00267 0.00190 -0.00316
P1 0.00167 -0.01127 0.00704
P2 -0.02618 -0.01295 -0.06338
Cr1 -0.00521 0.00098 0.00168
Cr2 0.00492 0.00328 0.00240
Ga1 -0.00446 0.00141 -0.00975
Ga2 0.00187 0.00329 -0.01295
Ru1 0.00244 -0.00063 -0.00226
Ru2 -0.00272 0.00459 0.00751
Ru3 0.00032 0.00576 0.00986
Ru4 -0.00332 0.00023 -0.05251
Ru5 -0.00221 0.01730 -0.00049
Ru6 0.00372 -0.00382 0.00450

O4 moved by 0.01500 0.00003 -0.00005
O1 0.00317 -0.00543 0.00641
O2 0.00527 -0.01169 -0.00108
O3 0.00305 0.01172 -0.00517
O4 -0.19447 -0.01167 -0.00703
O5 0.01362 -0.00347 -0.00042
O6 0.00579 -0.01371 0.00793
O7 0.00351 0.01309 0.00180
O8 0.00041 0.00677 -0.00774
O9 0.00023 -0.00084 0.00092
O10 0.00390 -0.00890 -0.00733
O11 0.00218 0.00098 0.00689
O12 0.00004 -0.00108 0.00187
O13 -0.00429 0.00302 -0.00109
O14 0.00588 0.00325 -0.00244
O15 -0.00711 0.00301 0.00059
O16 -0.00273 0.00007 -0.01111
O17 -0.00105 -0.00391 0.00392
O18 0.00982 0.00450 0.00050
P1 0.00441 -0.00632 0.00512
P2 -0.00052 -0.00864 0.00177
Cr1 -0.00604 0.00053 -0.00117
Cr2 0.03133 0.00118 -0.00073
Ga1 -0.00797 -0.00146 0.00131
Ga2 0.01728 0.00106 0.00127
Ru1 0.05909 -0.02015 0.00962
Ru2 0.00624 0.00311 -0.00017
Ru3 -0.00160 0.00019 0.00241
Ru4 0.05081 0.02810 -0.00264
Ru5 -0.00472 0.01264 0.00018
Ru6 0.00450 0.00406 -0.00437

O4 moved by -0.01500 -0.00003 0.00005
O1 -0.00256 0.00679 -0.00700
O2 -0.00483 0.01292 0.00077
O3 -0.00363 -0.01569 0.00353
O4 0.19439 0.01431 0.01368
O5 -0.01402 -0.00191 -0.00217
O6 -0.00403 0.01405 -0.00787
O7 -0.00397 -0.01056 -0.00104
O8 -0.00207 -0.00391 0.00453
O9 -0.00225 0.00191 -0.00050
O10 -0.00380 -0.00063 0.00673
O11 -0.00411 -0.00048 -0.00757
O12 0.00074 -0.00119 0.00330
O13 -0.00564 0.00314 0.00160
O14 0.00472 0.00001 -0.00215
O15 0.00854 0.00124 -0.00377
O16 0.00105 -0.00165 0.01005
O17 0.00244 -0.00272 -0.00634
O18 -0.01074 -0.00116 -0.00179
P1 0.00203 -0.00466 -0.00194
P2 -0.00455 0.00480 0.00355
Cr1 0.00734 0.00057 -0.00093
Cr2 -0.03181 0.00056 -0.00017
Ga1 0.00819 0.00025 0.00019
Ga2 -0.01710 -0.00093 -0.00345
Ru1 -0.05354 0.01671 -0.01040
Ru2 -0.00335 -0.00141 0.00571
Ru3 -0.00152 -0.00148 0.00185
Ru4 -0.05391 -0.03114 0.00282
Ru5 -0.00642 -0.00103 -0.00378
Ru6 0.00444 0.00330 0.00255

O4 moved by 0.00624 0.01364 -0.00005
O1 -0.00529 0.00052 -0.00581
O2 -0.00881 0.00894 0.00267
O3 0.00982 0.01982 -0.00773
O4 -0.08924 -0.23588 0.03057
O5 0.00460 -0.01287 -0.00441
O6 -0.00912 0.00646 -0.00658
O7 0.01034 0.01989 0.00659
O8 0.00325 0.00575 -0.01231
O9 -0.00091 0.00017 0.00003
O10 -0.00158 -0.00708 0.00277
O11 0.00279 -0.00145 0.00854
O12 0.00043 0.00115 0.00140
O13 -0.00468 0.00275 0.00017
O14 0.00635 0.00470 -0.00372
O15 -0.00335 0.01135 0.00141
O16 0.00030 -0.00192 0.00115
O17 -0.00121 -0.00645 0.00245
O18 0.00688 0.02781 0.01087
P1 0.00451 -0.00543 0.00803
P2 -0.00051 -0.01660 -0.00245
Cr1 -0.00124 -0.00141 0.00113
Cr2 0.01518 0.03935 -0.00244
Ga1 -0.00229 0.00496 0.00346
Ga2 0.00675 0.02168 -0.02016
Ru1 -0.00103 0.03747 0.00091
Ru2 0.00218 0.00083 -0.00301
Ru3 0.00001 0.00111 -0.00172
Ru4 0.05883 0.06579 -0.00795
Ru5 -0.00644 0.00312 -0.00506
Ru6 0.00349 0.00547 0.00122

O4 moved by -0.00624 -0.01364 0.00005
O1 0.00584 0.00055 0.00529
O2 0.00912 -0.00766 -0.00290
O3 -0.01083 -0.02401 0.00638
O4 0.09519 0.23117 -0.02212
O5 -0.00453 0.00794 0.00206
O6 0.01097 -0.00560 0.00633
O7 -0.01044 -0.01697 -0.00566
O8 -0.00483 -0.00302 0.00899
O9 -0.00114 0.00098 0.00038
O10 0.00169 -0.00243 -0.00350
O11 -0.00478 0.00186 -0.00933
O12 0.00033 -0.00337 0.00375
O13 -0.00526 0.00338 0.00034
O14 0.00423 -0.00147 -0.00083
O15 0.00475 -0.00733 -0.00482
O16 -0.00188 0.00023 -0.00149
O17 0.00273 -0.00019 -0.00501
O18 -0.00809 -0.02382 -0.01243
P1 0.00193 -0.00544 -0.00478
P2 -0.00464 0.01269 0.00758
Cr1 0.00249 0.00261 -0.00325
Cr2 -0.01572 -0.03178 -0.00023
Ga1 0.00263 -0.00615 -0.00200
Ga2 -0.00666 -0.02118 0.01823
Ru1 0.00407 -0.03831 -0.00177
Ru2 0.00047 0.00074 0.00869
Ru3 -0.00307 -0.00255 0.00606
Ru4 -0.06520 -0.07101 0.00758
Ru5 -0.00476 0.00832 0.00144
Ru6 0.00544 0.00183 -0.00298

O4 moved by 0.00267 0.00440 0.01409
O1 0.00454 -0.00641 0.00566
O2 -0.00328 0.00767 -0.00588
O3 -0.00809 -0.01566 0.00077
O4 -0.04778 -0.04436 -0.20733
O5 0.00092 -0.01029 -0.00769
O6 0.01476 -0.01629 0.00347
O7 0.00465 0.01060 -0.00217
O8 -0.00350 -0.00339 0.00424
O9 -0.00029 -0.00086 0.00409
O10 -0.00758 -0.00404 0.01281
O11 0.00359 -0.00229 0.01542
O12 -0.00011 -0.00200 0.00590
O13 -0.00589 0.00342 0.00272
O14 0.00429 0.00113 0.00137
O15 -0.00240 0.00822 0.00260
O16 -0.00173 0.00128 0.00370
O17 0.00136 -0.00202 0.00050
O18 0.00540 0.01943 -0.01060
P1 0.00380 -0.00459 -0.00537
P2 -0.00386 -0.00042 -0.00025
Cr1 -0.00009 0.00041 0.00546
Cr2 0.00516 -0.00189 0.04000
Ga1 -0.00041 0.00177 0.00354
Ga2 0.00450 0.00707 0.06678
Ru1 -0.00191 0.01989 0.04084
Ru2 0.00206 0.00077 -0.00894
Ru3 -0.00195 -0.00079 -0.00877
Ru4 0.03244 0.02617 0.04656
Ru5 -0.00308 0.00363 -0.00211
Ru6 0.00452 0.00384 -0.00730

O4 moved by -0.00267 -0.00440 -0.01409
O1 -0.00405 0.00781 -0.00621
O2 0.00368 -0.00633 0.00544
O3 0.00749 0.01181 -0.00252
O4 0.04967 0.04485 0.20336
O5 -0.00078 0.00541 0.00514
O6 -0.01268 0.01658 -0.00376
O7 -0.00495 -0.00798 0.00286
O8 0.00191 0.00612 -0.00728
O9 -0.00172 0.00194 -0.00363
O10 0.00732 -0.00531 -0.01305
O11 -0.00527 0.00272 -0.01563
O12 0.00086 -0.00027 -0.00068
O13 -0.00409 0.00271 -0.00216
O14 0.00631 0.00216 -0.00592
O15 0.00357 -0.00412 -0.00590
O16 0.00026 -0.00304 -0.00383
O17 -0.00001 -0.00472 -0.00304
O18 -0.00613 -0.01616 0.01001
P1 0.00262 -0.00623 0.00846
P2 -0.00127 -0.00345 0.00542
Cr1 0.00139 0.00080 -0.00753
Cr2 -0.00566 0.00381 -0.04031
Ga1 0.00073 -0.00283 -0.00203
Ga2 -0.00427 -0.00787 -0.06022
Ru1 0.00500 -0.02101 -0.04172
Ru2 0.00062 0.00084 0.01437
Ru3 -0.00106 -0.00062 0.01292
Ru4 -0.03580 -0.02881 -0.04659
Ru5 -0.00806 0.00773 -0.00147
Ru6 0.00443 0.00347 0.00550

O5 moved by 0.01500 0.00003 -0.00005
O1 0.00289 0.00526 -0.00478
O2 0.00374 0.01233 0.00060
O3 0.00597 -0.01372 0.00299
O4 0.01376 -0.00354 0.00041
O5 -0.20404 0.01198 0.00859
O6 0.00893 0.01430 -0.00794
O7 0.00198 -0.00953 -0.00078
O8 0.00105 -0.00215 0.00245
O9 -0.00200 0.00191 -0.00027
O10 0.00252 -0.00075 0.00765
O11 0.00008 -0.00095 -0.00786
O12 -0.00013 -0.00114 0.00304
O13 -0.00549 0.00309 0.00121
O14 0.00531 0.00078 -0.00275
O15 0.01284 0.00019 -0.00829
O16 0.00181 -0.00048 0.01016
O17 0.00218 -0.00245 -0.00692
O18 -0.01051 -0.00057 -0.00013
P1 0.00260 -0.00443 -0.00140
P2 -0.00130 0.00452 0.00385
Cr1 0.03171 -0.00044 -0.00057
Cr2 -0.00656 0.00105 -0.00067
Ga1 0.01836 -0.00189 -0.00109
Ga2 -0.00862 0.00095 -0.00115
Ru1 0.06751 0.01705 -0.00552
Ru2 0.00091 -0.00248 0.00735
Ru3 0.00037 -0.00108 -0.00008
Ru4 0.05460 -0.02909 0.00342
Ru5 -0.00462 -0.00177 -0.00351
Ru6 0.00418 0.00303 0.00202

O5 moved by -0.01500 -0.00003 0.00005
O1 -0.00234 -0.00394 0.00420
O2 -0.00332 -0.01108 -0.00088
O3 -0.00653 0.00969 -0.00455
O4 -0.01387 -0.00091 0.00300
O5 0.20405 -0.00972 -0.00794
O6 -0.00708 -0.01398 0.00794
O7 -0.00245 0.01203 0.00157
O8 -0.00273 0.00497 -0.00565
O9 -0.00003 -0.00082 0.00069
O10 -0.00256 -0.00878 -0.00824
O11 -0.00197 0.00143 0.00716
O12 0.00090 -0.00112 0.00212
O13 -0.00444 0.00306 -0.00070
O14 0.00529 0.00247 -0.00183
O15 -0.01140 0.00343 0.00469
O16 -0.00345 -0.00111 -0.01093
O17 -0.00079 -0.00417 0.00443
O18 0.00976 0.00433 -0.00084
P1 0.00384 -0.00650 0.00460
P2 -0.00380 -0.00834 0.00141
Cr1 -0.03035 0.00137 -0.00179
Cr2 0.00626 0.00095 -0.00004
Ga1 -0.01811 0.00046 0.00285
Ga2 0.00880 -0.00061 -0.00080
Ru1 -0.06812 -0.02057 0.00424
Ru2 0.00193 0.00413 -0.00171
Ru3 -0.00349 -0.00024 0.00432
Ru4 -0.05216 0.02592 -0.00338
Ru5 -0.00654 0.01335 -0.00009
Ru6 0.00474 0.00431 -0.00381

O5 moved by 0.00624 0.01364 -0.00005
O1 0.00887 0.00461 -0.01006
O2 0.01138 0.02012 0.00408
O3 -0.00754 0.00642 -0.00194
O4 0.00499 -0.01272 -0.00304
O5 -0.07230 -0.20895 0.01052
O6 0.01772 0.01766 -0.01215
O7 -0.00468 0.00963 0.00599
O8 -0.00521 0.00148 -0.00703
O9 -0.00141 0.00179 -0.00029
O10 0.00304 -0.00318 0.00858
O11 -0.00257 -0.00231 0.00219
O12 -0.00008 0.00136 0.00162
O13 -0.00571 0.00303 0.00127
O14 0.00488 0.00209 -0.00257
O15 0.00204 0.02609 0.00532
O16 0.00013 -0.00146 0.01206
O17 0.00223 -0.00543 -0.00216
O18 -0.00294 0.01073 0.00258
P1 0.00283 -0.00461 0.00501
P2 -0.00504 -0.01085 -0.00275
Cr1 0.01012 0.02789 -0.00185
Cr2 -0.00400 -0.00206 0.00182
Ga1 0.00806 0.01867 -0.00968
Ga2 -0.00462 0.00625 0.00037
Ru1 0.05712 0.05410 -0.00276
Ru2 -0.00173 -0.00014 0.00185
Ru3 0.00088 -0.00193 -0.00276
Ru4 -0.01924 0.04036 -0.00176
Ru5 -0.00268 -0.00339 -0.00704
Ru6 0.00548 0.00476 0.00455

O5 moved by -0.00624 -0.01364 0.00005
O1 -0.00821 -0.00334 0.00940
O2 -0.01070 -0.01854 -0.00430
O3 0.00693 -0.01003 0.00026
O4 -0.00509 0.00854 0.00663
O5 0.07707 0.20175 -0.00929
O6 -0.01622 -0.01733 0.01232
O7 0.00413 -0.00714 -0.00519
O8 0.00351 0.00119 0.00385
O9 -0.00062 -0.00070 0.00070
O10 -0.00309 -0.00647 -0.00927
O11 0.00071 0.00278 -0.00303
O12 0.00087 -0.00358 0.00355
O13 -0.00423 0.00313 -0.00073
O14 0.00573 0.00117 -0.00204
O15 -0.00117 -0.02190 -0.00859
O16 -0.00176 -0.00020 -0.01289
O17 -0.00087 -0.00128 -0.00018
O18 0.00220 -0.00717 -0.00369
P1 0.00361 -0.00638 -0.00177
P2 -0.00006 0.00689 0.00807
Cr1 -0.00864 -0.02184 -0.00227
Cr2 0.00363 0.00418 -0.00253
Ga1 -0.00786 -0.01994 0.01191
Ga2 0.00478 -0.00595 -0.00228
Ru1 -0.05901 -0.05800 0.00080
Ru2 0.00454 0.00174 0.00382
Ru3 -0.00397 0.00059 0.00703
Ru4 0.01883 -0.03975 0.00269
Ru5 -0.00848 0.01495 0.00332
Ru6 0.00346 0.00263 -0.00631

O5 moved by 0.00267 0.00440 0.01409
O1 -0.00283 -0.00274 0.00206
O2 0.00392 0.01176 -0.00585
O3 0.01095 -0.01761 -0.00005
O4 0.00279 -0.00931 -0.00533
O5 -0.02515 -0.06015 -0.15092
O6 -0.01073 -0.01125 -0.00045
O7 -0.00336 0.00650 -0.00329
O8 0.00262 -0.00264 0.00400
O9 -0.00101 0.00049 0.00234
O10 0.00914 -0.00110 0.01610
O11 -0.00538 -0.00139 0.01304
O12 -0.00056 -0.00198 0.00602
O13 -0.00588 0.00343 0.00293
O14 0.00493 0.00229 -0.00031
O15 0.00050 0.01982 -0.01269
O16 0.00173 0.00214 0.00679
O17 -0.00002 -0.00199 -0.00188
O18 -0.00125 0.00894 0.00418
P1 0.00359 -0.00421 -0.00554
P2 0.00066 0.00081 0.00163
Cr1 0.00714 -0.00271 0.03994
Cr2 -0.00155 0.00000 0.00559
Ga1 0.00427 0.01179 0.00569
Ga2 -0.00265 0.00263 0.00255
Ru1 0.03060 0.02606 0.04588
Ru2 -0.00189 -0.00006 -0.00935
Ru3 0.00063 -0.00191 -0.00769
Ru4 -0.01801 0.01717 0.05334
Ru5 -0.00818 0.00150 -0.00334
Ru6 0.00500 0.00374 -0.00537

O5 moved by -0.00267 -0.00440 -0.01409
O1 0.00340 0.00406 -0.00252
O2 -0.00343 -0.01039 0.00542
O3 -0.01143 0.01355 -0.00157
O4 -0.00329 0.00514 0.00872
O5 0.02631 0.05866 0.14550
O6 0.01259 0.01180 0.00010
O7 0.00283 -0.00405 0.00396
O8 -0.00435 0.00545 -0.00713
O9 -0.00102 0.00061 -0.00192
O10 -0.00881 -0.00820 -0.01624
O11 0.00327 0.00187 -0.01341
O12 0.00132 -0.00028 -0.00081
O13 -0.00409 0.00271 -0.00239
O14 0.00567 0.00098 -0.00424
O15 0.00038 -0.01602 0.00991
O16 -0.00336 -0.00391 -0.00703
O17 0.00147 -0.00474 -0.00061
O18 0.00059 -0.00536 -0.00521
P1 0.00286 -0.00663 0.00869
P2 -0.00575 -0.00461 0.00361
Cr1 -0.00579 0.00389 -0.04183
Cr2 0.00127 0.00212 -0.00629
Ga1 -0.00409 -0.01364 -0.00026
Ga2 0.00269 -0.00220 -0.00441
Ru1 -0.02946 -0.02836 -0.04743
Ru2 0.00455 0.00167 0.01479
Ru3 -0.00361 0.00053 0.01182
Ru4 0.01835 -0.01808 -0.05253
Ru5 -0.00297 0.00986 -0.00024
Ru6 0.00391 0.00357 0.00355

O6 moved by 0.01500 0.00003 -0.00005
O1 0.00154 0.00056 0.00055
O2 -0.00056 -0.00020 0.00162
O3 0.03909 0.00502 0.00044
O4 0.00471 -0.01525 0.01943
O5 0.00805 0.01267 -0.02010
O6 -0.16376 -0.01543 -0.01358
O7 -0.00038 0.00169 0.00170
O8 -0.00168 0.00177 -0.00262
O9 0.00257 0.00390 0.00804
O10 -0.01104 -0.00613 -0.00103
O11 -0.01243 0.00215 0.00281
O12 0.00170 0.00016 -0.00402
O13 -0.00459 0.00276 -0.00155
O14 0.01164 -0.00264 -0.00090
O15 -0.00024 -0.00050 -0.00163
O16 -0.00866 0.00072 0.00196
O17 0.00169 -0.00371 -0.00250
O18 -0.00014 0.00266 -0.00148
P1 0.00157 -0.00815 0.00343
P2 -0.00140 -0.00114 0.00146
Cr1 0.00050 -0.00418 -0.00129
Cr2 -0.00026 0.00566 -0.00068
Ga1 0.03077 0.01036 0.00920
Ga2 0.02754 -0.01175 -0.00760
Ru1 0.04438 0.00217 0.00288
Ru2 0.00028 -0.00077 0.00294
Ru3 -0.00423 -0.00224 0.00546
Ru4 -0.00573 -0.00011 -0.00014
Ru5 0.03412 0.01371 -0.00051
Ru6 0.00497 0.00627 -0.00228

O6 moved by -0.01500 -0.00003 0.00005
O1 -0.00094 0.00071 -0.00108
O2 0.00096 0.00155 -0.00195
O3 -0.04024 -0.00914 -0.00223
O4 -0.00517 0.01118 -0.01610
O5 -0.00789 -0.01740 0.01719
O6 0.16517 0.00975 0.01122
O7 -0.00005 0.00067 -0.00097
O8 0.00002 0.00092 -0.00047
O9 -0.00459 -0.00274 -0.00743
O10 0.01111 -0.00323 0.00036
O11 0.01037 -0.00196 -0.00359
O12 -0.00095 -0.00238 0.00932
O13 -0.00537 0.00337 0.00210
O14 -0.00091 0.00569 -0.00350
O15 0.00144 0.00466 -0.00167
O16 0.00707 -0.00237 -0.00232
O17 -0.00026 -0.00297 -0.00007
O18 -0.00053 0.00106 0.00041
P1 0.00487 -0.00270 -0.00029
P2 -0.00397 -0.00242 0.00375
Cr1 0.00080 0.00532 -0.00086
Cr2 -0.00005 -0.00354 -0.00005
Ga1 -0.02743 -0.00876 -0.00647
Ga2 -0.02956 0.01469 0.00656
Ru1 -0.04108 -0.00229 -0.00309
Ru2 0.00239 0.00231 0.00265
Ru3 0.00119 0.00084 -0.00118
Ru4 0.00502 0.00003 0.00208
Ru5 -0.04537 -0.00192 -0.00273
Ru6 0.00397 0.00106 0.00045

O6 moved by 0.00624 0.01364 -0.00005
O1 0.00081 0.00205 0.00070
O2 -0.00049 0.02162 0.01611
O3 0.01708 -0.00415 0.00365
O4 -0.01092 0.00405 -0.00800
O5 0.01635 0.01548 -0.02661
O6 -0.08003 -0.27010 0.00034
O7 0.00234 0.00352 0.00427
O8 -0.00047 0.00186 -0.00136
O9 0.00419 0.00049 0.00248
O10 -0.00861 0.01836 -0.00468
O11 -0.00188 0.04415 0.04320
O12 -0.00156 -0.00506 0.00028
O13 -0.00264 0.00045 -0.00740
O14 0.00442 0.00256 -0.00371
O15 -0.00063 -0.00216 0.00058
O16 -0.00108 -0.00293 0.00176
O17 0.00020 -0.00239 -0.00302
O18 0.00080 -0.00079 -0.00061
P1 -0.00148 -0.00264 0.00444
P2 -0.00928 -0.00491 -0.00095
Cr1 -0.00372 -0.00626 -0.00641
Cr2 0.00344 -0.00349 -0.00480
Ga1 0.02055 0.03191 0.01072
Ga2 0.00695 0.02427 -0.00032
Ru1 0.02197 0.03608 0.00328
Ru2 -0.00067 0.00352 -0.00985
Ru3 -0.00384 -0.00023 0.00912
Ru4 -0.00256 0.00461 -0.00260
Ru5 0.02533 0.08585 -0.02136
Ru6 0.00545 0.00428 0.00071

O6 moved by -0.00624 -0.01364 0.00005
O1 -0.00020 -0.00079 -0.00130
O2 0.00103 -0.02097 -0.01695
O3 -0.01763 0.00038 -0.00538
O4 0.01036 -0.00853 0.01158
O5 -0.01586 -0.02022 0.02330
O6 0.07869 0.27490 -0.00598
O7 -0.00284 -0.00110 -0.00356
O8 -0.00121 0.00082 -0.00176
O9 -0.00629 0.00063 -0.00199
O10 0.00879 -0.02835 0.00416
O11 -0.00037 -0.04284 -0.04287
O12 0.00235 0.00288 0.00484
O13 -0.00737 0.00576 0.00809
O14 0.00617 0.00081 -0.00093
O15 0.00184 0.00637 -0.00378
O16 -0.00048 0.00128 -0.00193
O17 0.00127 -0.00433 0.00046
O18 -0.00140 0.00447 -0.00046
P1 0.00798 -0.00831 -0.00128
P2 0.00408 0.00077 0.00638
Cr1 0.00513 0.00739 0.00432
Cr2 -0.00383 0.00565 0.00411
Ga1 -0.01535 -0.02950 -0.00738
Ga2 -0.00770 -0.02337 -0.00131
Ru1 -0.01869 -0.03648 -0.00390
Ru2 0.00330 -0.00192 0.01534
Ru3 0.00082 -0.00116 -0.00495
Ru4 0.00184 -0.00463 0.00435
Ru5 -0.03787 -0.08265 0.02124
Ru6 0.00347 0.00303 -0.00246

O6 moved by 0.00267 0.00440 0.01409
O1 -0.00005 0.00116 0.00314
O2 0.00115 0.01576 -0.00152
O3 0.00534 -0.00139 -0.00570
O4 0.00403 -0.01073 0.00475
O5 -0.00192 -0.00540 -0.00600
O6 -0.04488 -0.08164 -0.14262
O7 -0.00098 0.00042 -0.00268
O8 -0.00033 0.00142 0.00274
O9 0.00655 0.00549 0.01223
O10 -0.00354 -0.00683 -0.00610
O11 0.00180 0.04408 0.02326
O12 -0.00660 -0.00008 0.01085
O13 -0.00705 -0.00200 0.00388
O14 0.00608 0.00207 -0.00249
O15 0.00419 0.00476 0.00152
O16 0.00117 0.00416 0.02229
O17 0.00161 -0.00357 -0.00168
O18 -0.00232 0.00449 0.00103
P1 0.00598 0.00103 -0.00547
P2 -0.00122 -0.00363 0.00833
Cr1 -0.00094 -0.00066 -0.00297
Cr2 0.00130 0.00107 -0.00184
Ga1 0.01521 0.01378 0.02574
Ga2 0.00032 0.00790 0.01898
Ru1 0.01284 -0.00001 0.02751
Ru2 -0.00459 -0.00699 -0.01410
Ru3 -0.00078 -0.00777 0.00033
Ru4 -0.00074 0.00114 0.00058
Ru5 0.00472 0.01573 0.03143
Ru6 0.00367 0.00627 -0.00542

O6 moved by -0.00267 -0.00440 -0.01409
O1 0.00065 0.00012 -0.00366
O2 -0.00066 -0.01500 0.00120
O3 -0.00586 -0.00239 0.00408
O4 -0.00446 0.00650 -0.00118
O5 0.00187 0.00024 0.00370
O6 0.04496 0.07869 0.14750
O7 0.00053 0.00201 0.00345
O8 -0.00133 0.00129 -0.00581
O9 -0.00842 -0.00429 -0.01154
O10 0.00357 -0.00260 0.00554
O11 -0.00381 -0.04276 -0.02380
O12 0.00728 -0.00214 -0.00557
O13 -0.00295 0.00801 -0.00324
O14 0.00455 0.00118 -0.00214
O15 -0.00302 -0.00064 -0.00481
O16 -0.00271 -0.00579 -0.02328
O17 -0.00017 -0.00308 -0.00082
O18 0.00164 -0.00081 -0.00205
P1 0.00047 -0.01194 0.00860
P2 -0.00391 -0.00031 -0.00300
Cr1 0.00224 0.00187 0.00079
Cr2 -0.00161 0.00104 0.00108
Ga1 -0.01297 -0.01349 -0.02403
Ga2 -0.00048 -0.00726 -0.02103
Ru1 -0.01002 0.00015 -0.03266
Ru2 0.00744 0.00864 0.01967
Ru3 -0.00237 0.00641 0.00394
Ru4 0.00009 -0.00125 0.00112
Ru5 -0.01574 -0.00349 -0.03573
Ru6 0.00523 0.00110 0.00366

O7 moved by 0.01500 0.00003 -0.00005
O1 0.02073 -0.00045 -0.00352
O2 0.01298 0.00018 -0.00399
O3 -0.01159 -0.00426 -0.00766
O4 0.00351 0.00750 0.00312
O5 0.00220 -0.00843 -0.00309
O6 0.00075 0.00320 -0.00176
O7 -0.25624 -0.03019 -0.04336
O8 -0.00460 0.00286 0.00426
O9 -0.00074 -0.00026 0.00102
O10 0.00050 -0.00720 0.00023
O11 -0.00294 0.00045 -0.00162
O12 -0.00028 -0.00036 0.00341
O13 -0.00624 0.00393 0.00285
O14 0.01477 -0.01571 -0.05851
O15 0.00220 0.00708 -0.00844
O16 -0.00057 -0.00110 0.00031
O17 0.00040 -0.00270 -0.00121
O18 0.00282 -0.00458 0.00591
P1 0.00419 -0.00783 -0.00518
P2 0.08793 0.04409 0.09036
Cr1 0.06816 -0.01232 -0.04081
Cr2 0.05432 0.00695 0.02687
Ga1 0.00054 0.00041 -0.00076
Ga2 -0.00068 -0.00472 0.00390
Ru1 0.00135 -0.00027 0.00076
Ru2 0.00105 0.00080 0.00407
Ru3 -0.00102 -0.00077 -0.00102
Ru4 -0.00104 0.00023 0.00146
Ru5 -0.00187 0.01630 0.02461
Ru6 0.00943 0.00716 0.00779

O7 moved by -0.01500 -0.00003 0.00005
O1 -0.02024 0.00150 0.00237
O2 -0.01247 0.00105 0.00366
O3 0.01097 -0.00021 0.00580
O4 -0.00399 -0.01196 0.00035
O5 -0.00221 0.00329 0.00063
O6 0.00110 -0.00263 0.00158
O7 0.25765 0.03678 0.05438
O8 0.00297 -0.00016 -0.00741
O9 -0.00129 0.00137 -0.00064
O10 -0.00045 -0.00236 -0.00083
O11 0.00101 0.00010 0.00075
O12 0.00106 -0.00186 0.00174
O13 -0.00371 0.00220 -0.00235
O14 -0.00417 0.01890 0.05405
O15 -0.00105 -0.00287 0.00512
O16 -0.00102 -0.00061 -0.00083
O17 0.00101 -0.00399 -0.00128
O18 -0.00349 0.00841 -0.00705
P1 0.00223 -0.00307 0.00845
P2 -0.09486 -0.04875 -0.08689
Cr1 -0.06300 0.01205 0.03467
Cr2 -0.05895 -0.00597 -0.03152
Ga1 -0.00031 -0.00156 0.00229
Ga2 0.00089 0.00519 -0.00581
Ru1 0.00159 -0.00012 -0.00092
Ru2 0.00170 0.00083 0.00160
Ru3 -0.00203 -0.00060 0.00530
Ru4 0.00038 -0.00031 0.00019
Ru5 -0.00883 -0.00487 -0.02811
Ru6 -0.00048 0.00024 -0.00928

O7 moved by 0.00624 0.01364 -0.00005
O1 0.00788 -0.00183 0.01113
O2 0.00468 -0.00213 -0.00835
O3 0.00035 0.04568 0.01788
O4 0.01188 0.01518 0.00491
O5 -0.00883 0.00785 0.00088
O6 0.00130 0.00357 -0.00230
O7 -0.13700 -0.23403 -0.24314
O8 -0.00020 0.00397 0.01301
O9 -0.00187 0.00070 0.00245
O10 -0.00041 -0.00219 0.00083
O11 -0.00222 0.00490 -0.01406
O12 0.00079 -0.00115 0.00528
O13 -0.00601 0.00399 0.00302
O14 0.00490 -0.00597 -0.00506
O15 0.00556 0.00624 -0.01194
O16 -0.00106 -0.00073 0.00066
O17 0.00098 -0.00227 -0.00253
O18 -0.00257 0.00040 -0.00203
P1 0.00281 -0.00675 -0.00825
P2 0.06677 0.15055 0.20071
Cr1 0.02572 0.01226 -0.00804
Cr2 0.02321 0.01865 0.01800
Ga1 0.01001 -0.00892 0.00079
Ga2 -0.01137 -0.01329 0.00330
Ru1 0.00156 -0.00384 -0.00075
Ru2 0.00159 0.00180 0.00730
Ru3 -0.00113 -0.00084 -0.00016
Ru4 -0.00098 -0.00183 0.00428
Ru5 -0.00208 0.00858 0.01916
Ru6 0.00576 0.00142 -0.00697

O7 moved by -0.00624 -0.01364 0.00005
O1 -0.00751 0.00315 -0.01170
O2 -0.00422 0.00334 0.00802
O3 -0.00111 -0.04810 -0.01862
O4 -0.01269 -0.01993 -0.00171
O5 0.00895 -0.01300 -0.00347
O6 0.00055 -0.00303 0.00209
O7 0.13800 0.23154 0.23276
O8 -0.00142 -0.00124 -0.01620
O9 -0.00016 0.00038 -0.00200
O10 0.00044 -0.00723 -0.00138
O11 0.00033 -0.00446 0.01353
O12 -0.00002 -0.00113 -0.00008
O13 -0.00394 0.00214 -0.00251
O14 0.00573 0.00905 0.00010
O15 -0.00424 -0.00206 0.00844
O16 -0.00051 -0.00094 -0.00117
O17 0.00043 -0.00437 -0.00001
O18 0.00189 0.00327 0.00102
P1 0.00364 -0.00411 0.01137
P2 -0.07132 -0.15017 -0.18335
Cr1 -0.02499 -0.01142 0.00609
Cr2 -0.02483 -0.01642 -0.02014
Ga1 -0.00960 0.00767 0.00069
Ga2 0.01146 0.01366 -0.00526
Ru1 0.00134 0.00351 0.00064
Ru2 0.00117 -0.00017 -0.00173
Ru3 -0.00192 -0.00053 0.00438
Ru4 0.00037 0.00197 -0.00246
Ru5 -0.00892 0.00269 -0.02260
Ru6 0.00314 0.00591 0.00527

O7 moved by 0.00267 0.00440 0.01409
O1 0.00225 0.01037 0.02661
O2 0.00086 -0.00546 -0.01999
O3 -0.00143 0.03756 0.00059
O4 0.00520 0.00965 -0.00168
O5 -0.00392 0.00691 -0.00599
O6 0.00229 0.00498 -0.00530
O7 -0.10506 -0.31474 -0.60043
O8 0.00463 0.01070 0.03399
O9 -0.00089 0.00066 0.00486
O10 -0.00119 -0.00513 0.00091
O11 -0.00107 -0.00764 0.00902
O12 0.00035 -0.00127 0.00741
O13 -0.00651 0.00454 0.00587
O14 -0.00609 0.02198 0.06102
O15 -0.00508 -0.00583 0.00520
O16 -0.00054 -0.00047 0.00342
O17 0.00025 -0.00282 -0.00077
O18 0.00478 -0.00679 0.00619
P1 0.00085 -0.00807 -0.01982
P2 0.08841 0.22387 0.39519
Cr1 -0.00433 0.01377 0.03881
Cr2 0.02583 0.01403 0.04761
Ga1 0.00592 -0.00697 0.00426
Ga2 -0.00647 -0.00769 0.00552
Ru1 0.00165 -0.00090 0.00257
Ru2 -0.00006 0.00030 -0.00746
Ru3 -0.00086 -0.00181 -0.00467
Ru4 -0.00058 -0.00067 0.00876
Ru5 -0.00110 0.01986 0.02620
Ru6 0.00197 -0.00291 -0.02788

O7 moved by -0.00267 -0.00440 -0.01409
O1 -0.00194 -0.00909 -0.02709
O2 -0.00043 0.00673 0.01979
O3 0.00080 -0.04104 -0.00223
O4 -0.00567 -0.01396 0.00516
O5 0.00389 -0.01186 0.00352
O6 -0.00041 -0.00435 0.00504
O7 0.10073 0.29168 0.56612
O8 -0.00631 -0.00836 -0.03809
O9 -0.00115 0.00048 -0.00444
O10 0.00123 -0.00440 -0.00149
O11 -0.00088 0.00804 -0.00984
O12 0.00044 -0.00091 -0.00222
O13 -0.00342 0.00159 -0.00534
O14 0.01598 -0.01809 -0.06402
O15 0.00626 0.00998 -0.00831
O16 -0.00105 -0.00126 -0.00390
O17 0.00115 -0.00389 -0.00170
O18 -0.00546 0.01057 -0.00716
P1 0.00555 -0.00291 0.02274
P2 -0.08626 -0.20096 -0.35059
Cr1 0.00746 -0.01342 -0.04303
Cr2 -0.03039 -0.01308 -0.05178
Ga1 -0.00555 0.00563 -0.00264
Ga2 0.00652 0.00790 -0.00727
Ru1 0.00128 0.00056 -0.00273
Ru2 0.00280 0.00133 0.01302
Ru3 -0.00218 0.00043 0.00884
Ru4 -0.00006 0.00059 -0.00698
Ru5 -0.00984 -0.00815 -0.02939
Ru6 0.00695 0.01022 0.02600

O8 moved by 0.01500 0.00003 -0.00005
O1 0.01296 -0.00068 -0.00366
O2 0.02123 0.00075 -0.00276
O3 -0.00010 -0.00238 -0.00034
O4 0.00105 0.00174 -0.00263
O5 0.00189 -0.00822 0.00385
O6 0.00008 0.00109 0.00034
O7 -0.00403 0.00360 0.00609
O8 -0.26496 -0.00400 -0.07487
O9 0.00022 -0.00176 0.00017
O10 0.00064 -0.00560 0.00091
O11 -0.00101 -0.00007 0.00042
O12 -0.00945 -0.00440 0.00092
O13 0.00347 -0.01320 -0.05218
O14 0.00410 0.00200 0.00015
O15 0.00499 0.01326 -0.00036
O16 -0.00460 -0.00209 -0.00246
O17 -0.00032 -0.00103 -0.00215
O18 0.00274 -0.00563 -0.00216
P1 0.09672 0.01053 0.10305
P2 -0.00158 -0.00288 -0.00399
Cr1 0.06270 0.01080 0.03141
Cr2 0.06551 -0.01256 -0.03773
Ga1 0.00003 0.00030 -0.00305
Ga2 0.00011 0.00026 -0.00170
Ru1 0.00111 0.00171 0.00011
Ru2 0.00250 -0.00040 0.00629
Ru3 -0.00246 0.00092 0.00191
Ru4 -0.00050 -0.00013 0.00157
Ru5 -0.00075 0.00725 0.00663
Ru6 0.00772 0.01082 0.02623

O8 moved by -0.01500 -0.00003 0.00005
O1 -0.01243 0.00195 0.00310
O2 -0.02069 0.00070 0.00303
O3 -0.00047 -0.00146 -0.00132
O4 -0.00145 -0.00607 0.00610
O5 -0.00190 0.00303 -0.00630
O6 0.00177 -0.00050 -0.00052
O7 0.00354 -0.00116 -0.00530
O8 0.26130 0.00386 0.06103
O9 -0.00221 0.00288 0.00025
O10 -0.00059 -0.00396 -0.00146
O11 -0.00096 0.00048 -0.00105
O12 0.01024 0.00180 0.00486
O13 -0.01339 0.01922 0.05267
O14 0.00649 0.00126 -0.00470
O15 -0.00378 -0.00891 -0.00294
O16 0.00305 0.00068 0.00200
O17 0.00172 -0.00566 -0.00042
O18 -0.00338 0.00942 0.00107
P1 -0.08848 -0.02115 -0.09832
P2 -0.00353 -0.00101 0.00916
Cr1 -0.05688 -0.00852 -0.02948
Cr2 -0.06984 0.01605 0.04115
Ga1 0.00028 -0.00149 0.00448
Ga2 0.00002 0.00014 -0.00034
Ru1 0.00184 -0.00210 -0.00016
Ru2 0.00026 0.00204 -0.00065
Ru3 -0.00064 -0.00220 0.00235
Ru4 -0.00017 0.00011 0.00022
Ru5 -0.01043 0.00418 -0.01049
Ru6 0.00076 -0.00361 -0.02802

O8 moved by 0.00624 0.01364 -0.00005
O1 0.00502 -0.00164 -0.00562
O2 0.00839 -0.00355 0.00593
O3 -0.00054 -0.00191 -0.00115
O4 0.00507 0.00163 -0.00618
O5 -0.00245 -0.00324 -0.00295
O6 0.00096 0.00094 -0.00003
O7 -0.00043 0.00415 0.01105
O8 -0.11516 -0.10668 -0.10634
O9 0.00062 -0.00131 0.00053
O10 -0.00052 -0.00394 -0.00055
O11 0.00035 0.00042 0.00120
O12 -0.00977 0.00653 -0.03060
O13 -0.00273 -0.00202 0.00110
O14 0.00475 0.00213 -0.00011
O15 0.01245 0.01918 0.00263
O16 -0.00284 0.02158 0.00570
O17 -0.00078 -0.00129 -0.00265
O18 -0.00871 0.01066 0.00299
P1 0.05355 0.04187 0.08812
P2 -0.00264 -0.00336 -0.00387
Cr1 0.03393 0.01928 0.02237
Cr2 0.01985 0.01335 -0.00562
Ga1 0.00014 0.00004 -0.00065
Ga2 -0.00032 -0.00176 0.00393
Ru1 0.00128 -0.00601 0.00316
Ru2 -0.00353 -0.00203 0.00417
Ru3 0.00405 -0.00532 0.00065
Ru4 -0.00052 -0.00466 -0.00042
Ru5 -0.00539 0.00391 -0.00414
Ru6 0.00595 0.00303 0.01737

O8 moved by -0.00624 -0.01364 0.00005
O1 -0.00449 0.00292 0.00507
O2 -0.00780 0.00480 -0.00619
O3 -0.00004 -0.00199 -0.00051
O4 -0.00564 -0.00595 0.00987
O5 0.00248 -0.00182 0.00046
O6 0.00090 -0.00041 -0.00013
O7 -0.00005 -0.00177 -0.01022
O8 0.11074 0.10849 0.10033
O9 -0.00264 0.00238 -0.00012
O10 0.00056 -0.00556 -0.00002
O11 -0.00229 0.00001 -0.00193
O12 0.01043 -0.00886 0.03570
O13 -0.00727 0.00824 -0.00026
O14 0.00584 0.00113 -0.00446
O15 -0.01085 -0.01443 -0.00563
O16 0.00137 -0.02398 -0.00656
O17 0.00217 -0.00536 0.00017
O18 0.00790 -0.00684 -0.00400
P1 -0.04616 -0.05149 -0.08352
P2 -0.00250 -0.00046 0.00911
Cr1 -0.03138 -0.01864 -0.02325
Cr2 -0.01962 -0.01121 0.00458
Ga1 0.00014 -0.00122 0.00215
Ga2 0.00046 0.00214 -0.00590
Ru1 0.00158 0.00558 -0.00331
Ru2 0.00635 0.00371 0.00149
Ru3 -0.00719 0.00401 0.00364
Ru4 -0.00010 0.00458 0.00215
Ru5 -0.00573 0.00756 0.00044
Ru6 0.00287 0.00442 -0.01915

O8 moved by 0.00267 0.00440 0.01409
O1 0.00059 -0.00573 -0.02051
O2 0.00275 0.00992 0.02765
O3 0.00033 -0.00121 0.00249
O4 -0.00417 -0.00911 0.00833
O5 0.00315 -0.01041 0.00553
O6 -0.00008 0.00123 0.00417
O7 0.00511 0.01509 0.03563
O8 -0.11226 -0.11132 -0.62580
O9 0.00051 -0.00128 0.00025
O10 0.00078 -0.00671 0.00332
O11 -0.00288 -0.00179 0.00653
O12 -0.00033 -0.02908 0.03497
O13 -0.01196 0.02034 0.05775
O14 0.00377 0.00239 0.00298
O15 0.00845 0.01487 -0.00633
O16 0.00022 0.01487 -0.00282
O17 0.00048 -0.00196 -0.00742
O18 -0.00519 0.01052 -0.00373
P1 0.09080 0.04697 0.39579
P2 -0.00481 -0.00855 -0.01642
Cr1 0.03311 0.01597 0.05126
Cr2 -0.00775 0.01404 0.04375
Ga1 0.00129 0.00033 -0.00945
Ga2 -0.00058 0.00403 -0.01712
Ru1 0.00199 0.00318 0.00349
Ru2 0.00276 0.00291 0.00977
Ru3 -0.00566 0.00331 0.01001
Ru4 -0.00071 0.00006 0.00517
Ru5 -0.00778 -0.00056 -0.02873
Ru6 0.00811 0.00768 0.02950

O8 moved by -0.00267 -0.00440 -0.01409
O1 0.00002 0.00694 0.01980
O2 -0.00200 -0.00869 -0.02810
O3 -0.00092 -0.00260 -0.00422
O4 0.00371 0.00482 -0.00504
O5 -0.00311 0.00526 -0.00810
O6 0.00196 -0.00063 -0.00441
O7 -0.00556 -0.01237 -0.03388
O8 0.11537 0.11642 0.66624
O9 -0.00258 0.00246 0.00023
O10 -0.00075 -0.00283 -0.00389
O11 0.00094 0.00226 -0.00726
O12 0.00106 0.02727 -0.03021
O13 0.00261 -0.01463 -0.05882
O14 0.00679 0.00088 -0.00754
O15 -0.00725 -0.01070 0.00301
O16 -0.00176 -0.01659 0.00253
O17 0.00098 -0.00477 0.00491
O18 0.00460 -0.00694 0.00262
P1 -0.09249 -0.06185 -0.44043
P2 -0.00026 0.00473 0.02193
Cr1 -0.02741 -0.01386 -0.04980
Cr2 0.00554 -0.01129 -0.04231
Ga1 -0.00101 -0.00152 0.01100
Ga2 0.00073 -0.00370 0.01537
Ru1 0.00095 -0.00362 -0.00355
Ru2 -0.00005 -0.00128 -0.00429
Ru3 0.00264 -0.00474 -0.00592
Ru4 0.00005 -0.00011 -0.00336
Ru5 -0.00337 0.01209 0.02526
Ru6 0.00059 -0.00044 -0.03172

O9 moved by 0.01500 0.00003 -0.00005
O1 -0.00143 0.00266 0.00155
O2 -0.00015 0.00154 -0.00001
O3 0.00270 -0.00439 -0.00512
O4 0.00101 -0.00258 0.00237
O5 -0.00098 -0.00252 -0.00108
O6 0.00451 0.00436 0.00580
O7 0.00004 0.00014 0.00077
O8 0.00036 0.00257 -0.00053
O9 -0.21221 -0.01999 -0.01934
O10 0.00418 0.01029 -0.00662
O11 0.01388 -0.01659 0.01111
O12 0.01641 0.00284 0.00677
O13 -0.00076 0.00847 -0.00018
O14 0.00653 -0.00097 -0.00451
O15 -0.00150 0.00324 -0.00561
O16 -0.01809 0.00022 -0.00251
O17 0.00123 0.00185 -0.00576
O18 -0.00105 0.00123 0.00083
P1 0.00525 -0.00879 0.00205
P2 -0.00401 0.00305 0.00213
Cr1 0.00176 -0.00111 -0.00129
Cr2 -0.00086 0.00185 -0.00130
Ga1 0.01513 -0.00111 0.00135
Ga2 -0.00847 -0.00126 -0.00174
Ru1 0.00311 -0.00054 -0.00075
Ru2 0.07088 -0.00328 0.00332
Ru3 0.05977 0.02007 0.01848
Ru4 -0.00033 -0.00067 -0.00001
Ru5 -0.00449 -0.00013 -0.00089
Ru6 0.04759 -0.00046 0.00074

O9 moved by -0.01500 -0.00003 0.00005
O1 0.00207 -0.00138 -0.00218
O2 0.00061 -0.00034 -0.00033
O3 -0.00333 0.00054 0.00344
O4 -0.00147 -0.00170 0.00107
O5 0.00098 -0.00257 -0.00144
O6 -0.00263 -0.00393 -0.00614
O7 -0.00051 0.00228 -0.00004
O8 -0.00206 0.00010 -0.00258
O9 0.21029 0.01418 0.01604
O10 -0.00430 -0.01981 0.00602
O11 -0.01599 0.01757 -0.01263
O12 -0.01446 -0.00500 -0.00147
O13 -0.00939 -0.00253 0.00073
O14 0.00401 0.00438 -0.00002
O15 0.00263 0.00077 0.00269
O16 0.01624 -0.00228 0.00188
O17 0.00003 -0.00794 0.00357
O18 0.00038 0.00248 -0.00194
P1 0.00138 -0.00215 0.00115
P2 -0.00105 -0.00703 0.00311
Cr1 -0.00044 0.00244 -0.00084
Cr2 0.00054 0.00021 0.00061
Ga1 -0.01506 0.00012 0.00025
Ga2 0.00879 0.00167 -0.00007
Ru1 -0.00029 0.00017 0.00067
Ru2 -0.07135 0.00801 0.00397
Ru3 -0.06057 -0.01869 -0.01236
Ru4 -0.00031 0.00064 0.00168
Ru5 -0.00669 0.01170 -0.00272
Ru6 -0.03801 0.00807 -0.00209

O9 moved by 0.00624 0.01364 -0.00005
O1 0.00010 0.00403 -0.01459
O2 0.00011 0.00098 -0.00140
O3 -0.00152 -0.00490 0.00053
O4 -0.00095 -0.00217 0.00082
O5 0.00083 -0.00186 -0.00167
O6 0.00549 0.00057 0.00698
O7 -0.00085 0.00126 0.00060
O8 -0.00242 0.00097 -0.00225
O9 -0.10801 -0.29141 0.02850
O10 0.01708 0.01726 -0.00999
O11 -0.01455 0.00540 -0.00740
O12 0.00200 -0.00974 0.00110
O13 -0.00081 0.00792 -0.00044
O14 0.00171 0.00997 0.00424
O15 0.00233 0.00110 -0.00011
O16 -0.00802 0.01133 0.00610
O17 0.00423 0.02558 0.00250
O18 -0.00148 -0.00156 0.00129
P1 0.00930 -0.00346 0.00427
P2 0.00302 -0.00245 -0.00095
Cr1 -0.00194 0.00088 0.00108
Cr2 0.00234 0.00299 0.00146
Ga1 0.00248 0.01942 -0.01113
Ga2 -0.00117 0.00644 0.00237
Ru1 0.00202 0.00039 -0.00522
Ru2 0.01648 0.03022 0.00240
Ru3 0.06797 0.07760 0.00640
Ru4 0.00123 0.00194 -0.00006
Ru5 -0.00594 -0.00119 -0.00212
Ru6 0.00899 0.09251 -0.01332

O9 moved by -0.00624 -0.01364 0.00005
O1 0.00049 -0.00263 0.01434
O2 0.00033 0.00024 0.00107
O3 0.00083 0.00116 -0.00209
O4 0.00052 -0.00214 0.00264
O5 -0.00083 -0.00323 -0.00081
O6 -0.00352 0.00000 -0.00715
O7 0.00040 0.00116 0.00013
O8 0.00079 0.00171 -0.00083
O9 0.09754 0.29388 -0.03341
O10 -0.01652 -0.02630 0.00896
O11 0.01278 -0.00517 0.00629
O12 -0.00112 0.00751 0.00398
O13 -0.00948 -0.00199 0.00100
O14 0.00899 -0.00690 -0.00904
O15 -0.00114 0.00305 -0.00299
O16 0.00602 -0.01305 -0.00647
O17 -0.00208 -0.03290 -0.00432
O18 0.00071 0.00523 -0.00236
P1 -0.00298 -0.00752 -0.00119
P2 -0.00820 -0.00155 0.00630
Cr1 0.00331 0.00036 -0.00325
Cr2 -0.00271 -0.00093 -0.00220
Ga1 -0.00236 -0.02040 0.01191
Ga2 0.00136 -0.00603 -0.00428
Ru1 0.00086 -0.00074 0.00507
Ru2 -0.01340 -0.02811 0.00413
Ru3 -0.06521 -0.07243 0.00064
Ru4 -0.00181 -0.00199 0.00170
Ru5 -0.00517 0.01270 -0.00145
Ru6 0.00162 -0.09301 0.01368

O9 moved by 0.00267 0.00440 0.01409
O1 0.00099 -0.01187 0.01439
O2 -0.00003 0.00167 0.00299
O3 -0.00549 0.00150 0.00800
O4 0.00027 -0.00264 0.00533
O5 -0.00022 -0.00260 0.00092
O6 0.00968 -0.00046 0.01308
O7 0.00036 0.00310 0.00434
O8 -0.00135 0.00165 -0.00182
O9 -0.06206 -0.05825 -0.16203
O10 -0.01200 -0.02289 0.00182
O11 0.01476 -0.01271 -0.00460
O12 -0.00122 -0.00491 -0.00234
O13 -0.00274 0.00543 -0.00261
O14 0.00349 0.00831 -0.00347
O15 0.00091 0.00349 -0.00086
O16 -0.00258 0.00909 0.00645
O17 0.00263 0.01430 -0.01513
O18 0.00100 0.00318 0.00097
P1 0.00423 -0.00668 0.00543
P2 -0.00013 -0.00755 -0.00081
Cr1 0.00215 0.00065 -0.00577
Cr2 -0.00192 0.00149 -0.00509
Ga1 0.00170 0.00866 0.01733
Ga2 0.00018 0.00117 -0.00165
Ru1 0.00241 -0.00092 -0.00975
Ru2 -0.00585 0.01316 0.04926
Ru3 0.04524 0.03458 0.05624
Ru4 -0.00002 0.00094 -0.00728
Ru5 -0.00819 0.00385 -0.00271
Ru6 0.01381 0.01527 0.03939

O9 moved by -0.00267 -0.00440 -0.01409
O1 -0.00041 0.01272 -0.01448
O2 0.00046 -0.00046 -0.00338
O3 0.00516 -0.00556 -0.00999
O4 -0.00072 -0.00163 -0.00190
O5 0.00023 -0.00246 -0.00343
O6 -0.00816 0.00099 -0.01366
O7 -0.00084 -0.00074 -0.00364
O8 -0.00034 0.00107 -0.00126
O9 0.05726 0.05345 0.16461
O10 0.01200 0.01335 -0.00226
O11 -0.01679 0.01328 0.00427
O12 0.00181 0.00252 0.00759
O13 -0.00726 0.00066 0.00318
O14 0.00721 -0.00544 -0.00121
O15 0.00027 0.00073 -0.00263
O16 0.00100 -0.01057 -0.00686
O17 -0.00113 -0.02061 0.01194
O18 -0.00160 0.00064 -0.00205
P1 0.00235 -0.00431 -0.00238
P2 -0.00503 0.00392 0.00611
Cr1 -0.00079 0.00043 0.00363
Cr2 0.00159 0.00056 0.00437
Ga1 -0.00169 -0.00866 -0.01995
Ga2 -0.00014 -0.00097 -0.00025
Ru1 0.00057 0.00055 0.00970
Ru2 0.00858 -0.01079 -0.04329
Ru3 -0.04523 -0.03247 -0.04970
Ru4 -0.00070 -0.00095 0.00920
Ru5 -0.00294 0.00774 -0.00083
Ru6 -0.00470 -0.00698 -0.04144

O10 moved by 0.01500 0.00003 -0.00005
O1 -0.00024 0.00120 -0.00075
O2 -0.00242 0.00100 0.00117
O3 -0.00265 -0.00738 -0.00295
O4 0.00363 -0.00577 -0.00594
O5 0.00256 -0.00035 0.00701
O6 -0.01004 -0.00425 -0.00035
O7 0.00025 0.00051 -0.00079
O8 -0.00021 0.00047 -0.00056
O9 0.00322 0.01698 -0.01851
O10 -0.20201 -0.02151 0.01183
O11 0.04969 -0.00131 -0.00168
O12 0.00230 -0.01054 0.01463
O13 -0.00397 0.00077 -0.00136
O14 0.00929 0.00703 -0.00121
O15 -0.00012 0.00214 -0.00085
O16 -0.00381 -0.00038 -0.00297
O17 -0.00032 -0.00355 0.00208
O18 -0.00873 0.00220 0.00060
P1 0.00269 -0.00025 0.00193
P2 -0.00652 -0.00222 0.00293
Cr1 0.00002 0.00309 -0.00153
Cr2 0.00066 -0.00132 0.00094
Ga1 0.04684 0.02390 0.01787
Ga2 0.04308 -0.01500 -0.01867
Ru1 -0.00287 -0.00018 0.00063
Ru2 0.00084 0.00373 0.00167
Ru3 0.04118 -0.00345 0.00173
Ru4 0.00262 -0.00010 0.00025
Ru5 0.02943 0.01614 -0.00437
Ru6 0.00562 -0.00159 -0.00276

O10 moved by -0.01500 -0.00003 0.00005
O1 0.00083 0.00010 0.00023
O2 0.00286 0.00021 -0.00148
O3 0.00197 0.00356 0.00120
O4 -0.00407 0.00142 0.00922
O5 -0.00253 -0.00477 -0.00966
O6 0.01209 0.00463 0.00022
O7 -0.00068 0.00188 0.00154
O8 -0.00144 0.00222 -0.00247
O9 -0.00517 -0.01615 0.01908
O10 0.20185 0.01932 -0.00862
O11 -0.05177 0.00175 0.00129
O12 -0.00148 0.00797 -0.00914
O13 -0.00596 0.00533 0.00185
O14 0.00155 -0.00356 -0.00336
O15 0.00130 0.00202 -0.00240
O16 0.00230 -0.00128 0.00252
O17 0.00170 -0.00311 -0.00457
O18 0.00805 0.00150 -0.00174
P1 0.00371 -0.01055 0.00120
P2 0.00127 -0.00156 0.00237
Cr1 0.00130 -0.00192 -0.00061
Cr2 -0.00098 0.00336 -0.00167
Ga1 -0.05021 -0.02869 -0.01812
Ga2 -0.03873 0.01214 0.01458
Ru1 0.00579 -0.00017 -0.00080
Ru2 0.00183 -0.00212 0.00367
Ru3 -0.04416 0.00213 0.00254
Ru4 -0.00326 0.00011 0.00153
Ru5 -0.04129 -0.00465 0.00066
Ru6 0.00333 0.00889 0.00095

O10 moved by 0.00624 0.01364 -0.00005
O1 -0.00003 0.00102 -0.00301
O2 -0.00015 0.00455 -0.01488
O3 -0.00595 0.03366 0.00653
O4 -0.00240 -0.00424 0.00009
O5 0.00471 -0.00164 0.00488
O6 -0.00505 0.02263 -0.00959
O7 -0.00227 0.00440 -0.00119
O8 -0.00133 0.00215 -0.00325
O9 0.01404 0.02261 -0.03203
O10 -0.09867 -0.21122 0.02432
O11 0.01848 -0.00192 0.00459
O12 -0.00328 0.00668 -0.00691
O13 -0.00724 0.00797 0.00687
O14 0.01070 0.00900 -0.00323
O15 -0.00103 0.00283 -0.00238
O16 -0.00059 -0.00345 -0.00087
O17 -0.00018 -0.00465 0.00160
O18 -0.00280 -0.00625 -0.00084
P1 0.00778 -0.01297 0.00041
P2 0.00362 -0.02033 0.01450
Cr1 0.00399 0.00326 0.00194
Cr2 -0.00274 0.00182 0.00376
Ga1 0.03284 0.03783 0.01572
Ga2 0.00857 0.01699 -0.00345
Ru1 -0.00033 -0.00138 0.00576
Ru2 0.00108 0.00634 0.00080
Ru3 0.01302 0.04291 -0.00005
Ru4 0.00056 0.00059 -0.00280
Ru5 0.01049 0.04371 -0.00438
Ru6 0.00419 -0.00292 -0.00290

O10 moved by -0.00624 -0.01364 0.00005
O1 0.00063 0.00025 0.00250
O2 0.00059 -0.00336 0.01424
O3 0.00560 -0.03808 -0.00865
O4 0.00188 -0.00002 0.00342
O5 -0.00470 -0.00342 -0.00750
O6 0.00694 -0.02157 0.00916
O7 0.00176 -0.00208 0.00185
O8 -0.00033 0.00057 0.00016
O9 -0.01661 -0.02214 0.03351
O10 0.10571 0.20133 -0.02237
O11 -0.02067 0.00239 -0.00521
O12 0.00417 -0.00880 0.01205
O13 -0.00276 -0.00172 -0.00623
O14 0.00018 -0.00550 -0.00134
O15 0.00221 0.00136 -0.00092
O16 -0.00093 0.00177 0.00039
O17 0.00158 -0.00205 -0.00414
O18 0.00218 0.00997 -0.00033
P1 -0.00132 0.00197 0.00270
P2 -0.00865 0.01656 -0.00917
Cr1 -0.00263 -0.00207 -0.00406
Cr2 0.00237 0.00026 -0.00447
Ga1 -0.03822 -0.04313 -0.01665
Ga2 -0.00869 -0.01656 0.00151
Ru1 0.00326 0.00101 -0.00583
Ru2 0.00169 -0.00481 0.00484
Ru3 -0.01639 -0.04402 0.00463
Ru4 -0.00122 -0.00065 0.00463
Ru5 -0.02233 -0.02780 0.00020
Ru6 0.00471 0.01033 0.00107

O10 moved by 0.00267 0.00440 0.01409
O1 -0.00077 0.00052 0.00168
O2 0.00042 -0.01657 0.01144
O3 -0.00397 0.02429 0.00063
O4 -0.00727 0.00331 0.01300
O5 0.00903 0.00364 0.01383
O6 -0.00212 0.00290 -0.00750
O7 -0.00035 0.00311 0.00066
O8 0.00017 0.00079 0.00157
O9 -0.00174 0.00158 -0.00594
O10 -0.03188 -0.05106 -0.15429
O11 0.00699 0.00109 -0.00652
O12 0.00063 -0.00226 0.00279
O13 -0.00574 0.00579 0.00020
O14 0.00848 0.00513 -0.00530
O15 0.00068 0.00236 0.00075
O16 -0.00430 -0.00247 0.00154
O17 0.00251 -0.00294 0.00184
O18 -0.00223 -0.00035 0.02010
P1 0.00413 -0.00440 -0.00160
P2 -0.00108 -0.01267 0.01137
Cr1 -0.00061 0.00452 -0.00607
Cr2 0.00166 0.00836 -0.00450
Ga1 0.01811 0.01757 0.02678
Ga2 -0.00417 0.00900 0.02101
Ru1 0.00309 -0.00627 -0.00210
Ru2 0.00170 0.00286 0.00345
Ru3 0.00636 -0.00840 0.04141
Ru4 -0.00223 -0.00825 -0.00663
Ru5 0.00011 0.01731 0.02778
Ru6 0.00440 0.00151 -0.00134

O10 moved by -0.00267 -0.00440 -0.01409
O1 0.00136 0.00075 -0.00225
O2 0.00005 0.01802 -0.01192
O3 0.00350 -0.02867 -0.00244
O4 0.00695 -0.00762 -0.00971
O5 -0.00923 -0.00881 -0.01677
O6 0.00403 -0.00242 0.00730
O7 -0.00010 -0.00075 0.00011
O8 -0.00181 0.00191 -0.00469
O9 -0.00018 -0.00016 0.00611
O10 0.03358 0.04491 0.14926
O11 -0.00896 -0.00059 0.00574
O12 0.00013 0.00004 0.00234
O13 -0.00421 0.00043 0.00034
O14 0.00215 -0.00188 0.00071
O15 0.00049 0.00177 -0.00404
O16 0.00271 0.00069 -0.00205
O17 -0.00104 -0.00370 -0.00441
O18 0.00156 0.00390 -0.02079
P1 0.00226 -0.00649 0.00477
P2 -0.00404 0.00899 -0.00614
Cr1 0.00194 -0.00338 0.00394
Cr2 -0.00200 -0.00624 0.00376
Ga1 -0.02008 -0.02065 -0.02561
Ga2 0.00484 -0.00914 -0.02279
Ru1 -0.00006 0.00594 0.00192
Ru2 0.00102 -0.00121 0.00225
Ru3 -0.00940 0.00626 -0.03197
Ru4 0.00149 0.00821 0.00846
Ru5 -0.01147 -0.00587 -0.03101
Ru6 0.00456 0.00577 -0.00040

O11 moved by 0.01500 0.00003 -0.00005
O1 0.00082 -0.00030 0.00061
O2 0.00062 0.00093 -0.00052
O3 -0.00228 -0.00171 -0.00071
O4 0.00290 0.00053 0.00486
O5 0.00104 -0.00487 -0.00545
O6 -0.01040 0.00475 0.00377
O7 -0.00219 0.00077 0.00073
O8 -0.00086 0.00279 -0.00403
O9 0.01401 -0.02145 0.02122
O10 0.05079 -0.00638 -0.00082
O11 -0.26758 0.02833 -0.01331
O12 0.00965 0.01696 -0.01474
O13 -0.00611 0.00418 0.00141
O14 0.00902 -0.01702 -0.00241
O15 -0.01169 0.00199 -0.00055
O16 -0.00377 -0.00643 -0.00036
O17 -0.00052 -0.00165 -0.00148
O18 -0.00032 0.00219 -0.00040
P1 0.00312 -0.01376 0.00142
P2 0.00527 -0.00487 0.00356
Cr1 0.00145 -0.00015 -0.00041
Cr2 -0.00119 0.00264 -0.00087
Ga1 0.07879 -0.05105 -0.03507
Ga2 0.08031 0.04019 0.03991
Ru1 0.00156 -0.00033 -0.00114
Ru2 0.05777 0.00591 0.00180
Ru3 -0.00558 -0.00273 0.00296
Ru4 -0.00301 -0.00023 0.00122
Ru5 -0.00713 0.00928 -0.00321
Ru6 0.00555 0.01147 0.00202

O11 moved by -0.01500 -0.00003 0.00005
O1 -0.00024 0.00157 -0.00116
O2 -0.00019 0.00032 0.00014
O3 0.00168 -0.00212 -0.00098
O4 -0.00336 -0.00488 -0.00158
O5 -0.00104 -0.00025 0.00281
O6 0.01240 -0.00392 -0.00383
O7 0.00174 0.00166 0.00000
O8 -0.00079 -0.00013 0.00099
O9 -0.01594 0.02212 -0.02030
O10 -0.05068 -0.00296 0.00030
O11 0.26604 -0.01825 0.02001
O12 -0.00901 -0.01962 0.02033
O13 -0.00385 0.00197 -0.00086
O14 0.00180 0.02043 -0.00216
O15 0.01285 0.00221 -0.00280
O16 0.00212 0.00464 -0.00007
O17 0.00201 -0.00509 -0.00095
O18 -0.00036 0.00153 -0.00063
P1 0.00329 0.00295 0.00174
P2 -0.01038 0.00112 0.00164
Cr1 -0.00013 0.00130 -0.00171
Cr2 0.00088 -0.00058 0.00016
Ga1 -0.07332 0.04497 0.03311
Ga2 -0.08629 -0.04423 -0.04635
Ru1 0.00139 0.00006 0.00101
Ru2 -0.05489 -0.00436 0.00367
Ru3 0.00258 0.00135 0.00102
Ru4 0.00234 0.00024 0.00058
Ru5 -0.00402 0.00209 -0.00032
Ru6 0.00341 -0.00411 -0.00381

O11 moved by 0.00624 0.01364 -0.00005
O1 0.00026 0.00058 -0.00024
O2 0.00054 0.00245 -0.00037
O3 -0.00236 0.00388 -0.00349
O4 0.00173 -0.00300 0.00109
O5 -0.00064 -0.00556 -0.00373
O6 -0.00180 0.04426 0.02933
O7 -0.00095 0.00565 -0.00864
O8 -0.00110 0.00226 -0.00459
O9 -0.01039 0.00397 -0.00469
O10 0.01979 -0.00705 0.00106
O11 -0.08723 -0.17583 -0.04071
O12 0.01278 0.01689 -0.01807
O13 -0.00618 0.00468 0.00150
O14 -0.00786 0.02702 -0.00058
O15 -0.00332 -0.00319 0.00259
O16 -0.00243 -0.00532 0.00394
O17 0.00282 -0.00516 0.00137
O18 -0.00106 0.00258 -0.00098
P1 0.00332 -0.01488 0.00252
P2 -0.00099 -0.02394 0.01333
Cr1 -0.00141 0.00278 0.00195
Cr2 0.00135 0.00198 0.00245
Ga1 -0.01553 0.02681 0.01190
Ga2 0.07548 0.05390 0.03987
Ru1 0.00063 0.00201 -0.00689
Ru2 0.02570 0.03299 -0.01431
Ru3 -0.00303 0.00261 -0.00060
Ru4 -0.00046 0.00004 0.00190
Ru5 -0.00320 0.00498 -0.00024
Ru6 0.00559 0.00161 -0.00664

O11 moved by -0.00624 -0.01364 0.00005
O1 0.00033 0.00070 -0.00030
O2 -0.00009 -0.00127 -0.00004
O3 0.00173 -0.00760 0.00176
O4 -0.00217 -0.00130 0.00233
O5 0.00062 0.00048 0.00122
O6 0.00394 -0.04457 -0.03039
O7 0.00045 -0.00321 0.00919
O8 -0.00055 0.00042 0.00154
O9 0.00835 -0.00268 0.00499
O10 -0.01966 -0.00257 -0.00161
O11 0.09202 0.17774 0.04436
O12 -0.01250 -0.01952 0.02391
O13 -0.00379 0.00146 -0.00094
O14 0.01801 -0.02327 -0.00398
O15 0.00446 0.00722 -0.00591
O16 0.00065 0.00357 -0.00449
O17 -0.00138 -0.00147 -0.00380
O18 0.00038 0.00116 -0.00008
P1 0.00310 0.00403 0.00061
P2 -0.00388 0.01979 -0.00779
Cr1 0.00276 -0.00159 -0.00407
Cr2 -0.00168 0.00012 -0.00316
Ga1 0.01576 -0.02737 -0.01027
Ga2 -0.08152 -0.05569 -0.04570
Ru1 0.00234 -0.00241 0.00686
Ru2 -0.02280 -0.03048 0.01975
Ru3 0.00002 -0.00407 0.00477
Ru4 -0.00022 -0.00010 -0.00013
Ru5 -0.00796 0.00683 -0.00343
Ru6 0.00332 0.00562 0.00479

O11 moved by 0.00267 0.00440 0.01409
O1 0.00049 0.00172 0.00497
O2 0.00128 0.00264 0.00301
O3 0.00072 -0.00184 -0.00129
O4 0.00729 0.00382 0.01380
O5 -0.00717 0.00232 0.01045
O6 0.00253 0.05743 0.01921
O7 -0.00158 -0.01100 0.01144
O8 -0.00029 0.00298 0.00364
O9 0.00745 -0.01142 -0.00319
O10 0.00710 0.00012 -0.00744
O11 -0.05576 -0.08989 -0.21403
O12 -0.00402 -0.00391 -0.00346
O13 -0.00348 0.00124 -0.00487
O14 0.00419 0.00432 -0.01226
O15 0.00015 0.00043 0.02110
O16 0.01072 0.01402 0.01120
O17 -0.00435 0.00170 -0.00183
O18 0.00028 0.00248 0.00209
P1 0.00174 -0.00628 -0.00120
P2 -0.00408 0.00725 0.01148
Cr1 0.00204 0.00642 -0.00911
Cr2 -0.00237 0.00404 -0.00824
Ga1 -0.01539 0.01921 0.03318
Ga2 0.05179 0.03218 0.05253
Ru1 0.00069 -0.00679 -0.01914
Ru2 0.00420 -0.02205 0.07500
Ru3 -0.00447 0.00044 0.00957
Ru4 0.00155 -0.01042 -0.00477
Ru5 -0.00535 -0.00283 0.00787
Ru6 0.00413 0.00169 0.00029

O11 moved by -0.00267 -0.00440 -0.01409
O1 0.00023 -0.00055 -0.00562
O2 -0.00080 -0.00145 -0.00325
O3 -0.00129 -0.00200 -0.00030
O4 -0.00790 -0.00820 -0.01073
O5 0.00721 -0.00745 -0.01302
O6 -0.00053 -0.05798 -0.01939
O7 0.00114 0.01365 -0.01072
O8 -0.00152 -0.00038 -0.00687
O9 -0.01014 0.01272 0.00362
O10 -0.00720 -0.00969 0.00705
O11 0.05787 0.09659 0.20807
O12 0.00529 0.00240 0.00839
O13 -0.00653 0.00497 0.00536
O14 0.00653 -0.00135 0.00760
O15 0.00095 0.00357 -0.02294
O16 -0.01298 -0.01583 -0.01154
O17 0.00624 -0.00829 -0.00037
O18 -0.00098 0.00123 -0.00332
P1 0.00484 -0.00487 0.00484
P2 -0.00103 -0.01091 -0.00655
Cr1 -0.00078 -0.00483 0.00687
Cr2 0.00206 -0.00205 0.00753
Ga1 0.01695 -0.02096 -0.03187
Ga2 -0.05733 -0.03464 -0.05670
Ru1 0.00204 0.00635 0.01907
Ru2 -0.00072 0.02198 -0.06256
Ru3 0.00136 -0.00208 -0.00555
Ru4 -0.00197 0.01018 0.00651
Ru5 -0.00585 0.01438 -0.01161
Ru6 0.00486 0.00550 -0.00199

O12 moved by 0.01500 0.00003 -0.00005
O1 0.00158 -0.00128 -0.00389
O2 0.00065 -0.00066 -0.00237
O3 0.00066 -0.00092 0.00394
O4 -0.00057 -0.00191 0.00118
O5 -0.00052 -0.00282 -0.00209
O6 0.00226 -0.00259 -0.00694
O7 -0.00090 0.00195 0.00019
O8 -0.01072 -0.00510 0.00128
O9 0.01384 -0.00473 -0.00256
O10 0.00188 -0.00966 0.00116
O11 0.00845 0.01013 -0.01048
O12 -0.23169 0.02613 0.02646
O13 0.01905 -0.05475 -0.00199
O14 0.00412 0.00264 0.00014
O15 -0.00100 0.00044 0.00606
O16 0.00995 -0.00773 -0.00633
O17 -0.00832 -0.00035 0.00360
O18 -0.00025 0.00185 -0.00224
P1 0.07184 0.03398 -0.00676
P2 -0.00017 -0.00555 0.00120
Cr1 0.00031 0.00339 -0.00008
Cr2 0.00071 0.00063 0.00164
Ga1 -0.00669 0.00218 0.00093
Ga2 0.00850 0.00041 0.00331
Ru1 0.00125 -0.00013 0.00490
Ru2 0.06383 0.01950 0.00733
Ru3 0.05604 -0.03548 -0.01575
Ru4 0.00122 -0.00015 -0.00148
Ru5 -0.00720 0.01071 0.00498
Ru6 0.00195 0.01984 -0.00531

O12 moved by -0.01500 -0.00003 0.00005
O1 -0.00091 0.00250 0.00328
O2 -0.00021 0.00185 0.00205
O3 -0.00123 -0.00297 -0.00563
O4 0.00013 -0.00235 0.00224
O5 0.00052 -0.00226 -0.00044
O6 -0.00041 0.00299 0.00666
O7 0.00044 0.00047 0.00053
O8 0.00893 0.00784 -0.00467
O9 -0.01702 0.00600 0.00313
O10 -0.00182 0.00012 -0.00173
O11 -0.01029 -0.00925 0.00904
O12 0.23209 -0.03590 -0.02390
O13 -0.02910 0.06021 0.00243
O14 0.00646 0.00066 -0.00466
O15 0.00217 0.00354 -0.00892
O16 -0.01182 0.00611 0.00624
O17 0.00983 -0.00636 -0.00602
O18 -0.00040 0.00181 0.00119
P1 -0.06460 -0.04347 0.01017
P2 -0.00495 0.00160 0.00404
Cr1 0.00104 -0.00201 -0.00200
Cr2 -0.00109 0.00148 -0.00228
Ga1 0.00679 -0.00327 0.00063
Ga2 -0.00815 0.00011 -0.00516
Ru1 0.00160 -0.00024 -0.00504
Ru2 -0.05761 -0.01498 -0.00036
Ru3 -0.06135 0.03755 0.02123
Ru4 -0.00180 0.00003 0.00321
Ru5 -0.00394 0.00084 -0.00870
Ru6 0.00673 -0.01264 0.00346

O12 moved by 0.00624 0.01364 -0.00005
O1 0.00184 -0.00172 -0.00563
O2 -0.00048 0.00040 0.00090
O3 0.00020 -0.00692 0.00321
O4 -0.00033 0.00017 -0.00004
O5 -0.00023 -0.00021 -0.00320
O6 0.00263 -0.00539 -0.00070
O7 0.00015 0.00120 0.00008
O8 -0.00776 0.00765 -0.02977
O9 0.00879 -0.01190 -0.00202
O10 -0.00772 0.00476 -0.00281
O11 0.01979 0.01510 -0.01424
O12 -0.06904 -0.34196 0.05893
O13 -0.02672 0.04477 0.00539
O14 0.00347 0.00231 0.00213
O15 -0.00313 -0.00223 0.00702
O16 -0.00085 0.01256 0.01186
O17 -0.00432 0.00888 0.00654
O18 0.00029 -0.00201 0.00153
P1 0.05852 0.15968 -0.04114
P2 -0.00298 -0.00171 -0.00273
Cr1 0.00415 0.00527 0.00493
Cr2 -0.00317 0.00453 0.00631
Ga1 -0.00546 0.00685 0.00360
Ga2 0.00501 0.00201 0.01764
Ru1 -0.00081 -0.00047 -0.00306
Ru2 0.04680 0.04178 0.00347
Ru3 -0.01785 0.02893 -0.00160
Ru4 0.00080 -0.00108 -0.00310
Ru5 -0.00670 0.00231 -0.01340
Ru6 0.00514 0.02644 -0.01008

O12 moved by -0.00624 -0.01364 0.00005
O1 -0.00123 0.00302 0.00517
O2 0.00094 0.00081 -0.00126
O3 -0.00072 0.00320 -0.00479
O4 -0.00012 -0.00447 0.00350
O5 0.00023 -0.00492 0.00069
O6 -0.00084 0.00591 0.00064
O7 -0.00064 0.00124 0.00064
O8 0.00627 -0.00494 0.02689
O9 -0.01118 0.01306 0.00245
O10 0.00766 -0.01439 0.00227
O11 -0.02121 -0.01416 0.01288
O12 0.06604 0.35692 -0.06524
O13 0.01753 -0.03946 -0.00481
O14 0.00720 0.00101 -0.00677
O15 0.00431 0.00632 -0.01016
O16 -0.00016 -0.01445 -0.01192
O17 0.00591 -0.01546 -0.00898
O18 -0.00089 0.00573 -0.00265
P1 -0.05289 -0.19105 0.05402
P2 -0.00211 -0.00242 0.00807
Cr1 -0.00284 -0.00406 -0.00710
Cr2 0.00282 -0.00248 -0.00708
Ga1 0.00563 -0.00792 -0.00211
Ga2 -0.00464 -0.00119 -0.01994
Ru1 0.00369 0.00017 0.00288
Ru2 -0.04040 -0.03737 0.00365
Ru3 0.01420 -0.02919 0.00567
Ru4 -0.00144 0.00106 0.00486
Ru5 -0.00445 0.00922 0.00991
Ru6 0.00338 -0.01976 0.00859

O12 moved by 0.00267 0.00440 0.01409
O1 0.00222 0.00000 -0.00201
O2 -0.00034 0.00191 0.00397
O3 0.00417 0.00051 0.00977
O4 -0.00092 -0.00229 0.00483
O5 0.00035 -0.00297 0.00178
O6 -0.00460 -0.00111 0.00849
O7 0.00066 0.00363 0.00418
O8 -0.00513 -0.03072 0.03327
O9 0.00680 -0.00708 -0.00532
O10 0.00878 -0.01669 0.00168
O11 -0.01038 -0.00883 -0.00330
O12 -0.00903 -0.06154 -0.14515
O13 -0.01370 0.01853 -0.01019
O14 0.00478 0.00137 -0.00275
O15 -0.00078 0.00309 0.00106
O16 -0.00718 0.01048 -0.01259
O17 -0.00248 0.00411 0.00584
O18 -0.00164 0.00390 -0.00095
P1 0.02202 0.00023 0.06424
P2 -0.00397 -0.00703 0.00057
Cr1 -0.00501 -0.00044 -0.00650
Cr2 0.00578 -0.00086 -0.00546
Ga1 -0.00130 0.00057 0.00173
Ga2 0.00371 0.01529 -0.01645
Ru1 0.00063 0.00117 -0.00787
Ru2 0.03348 0.02935 0.04393
Ru3 -0.02605 0.02984 0.05191
Ru4 0.00054 -0.00039 -0.00560
Ru5 -0.00488 0.00615 -0.00559
Ru6 0.00351 0.00982 -0.00750

O12 moved by -0.00267 -0.00440 -0.01409
O1 -0.00165 0.00128 0.00151
O2 0.00077 -0.00068 -0.00431
O3 -0.00492 -0.00451 -0.01181
O4 0.00049 -0.00200 -0.00139
O5 -0.00035 -0.00210 -0.00430
O6 0.00665 0.00172 -0.00895
O7 -0.00112 -0.00127 -0.00346
O8 0.00356 0.03254 -0.03546
O9 -0.00873 0.00800 0.00575
O10 -0.00885 0.00741 -0.00233
O11 0.00848 0.00923 0.00305
O12 0.00873 0.05533 0.15096
O13 0.00376 -0.01209 0.01105
O14 0.00588 0.00186 -0.00183
O15 0.00195 0.00109 -0.00459
O16 0.00566 -0.01198 0.01177
O17 0.00383 -0.01050 -0.00843
O18 0.00094 -0.00012 -0.00011
P1 -0.01528 -0.00962 -0.06248
P2 -0.00115 0.00341 0.00463
Cr1 0.00633 0.00152 0.00432
Cr2 -0.00608 0.00292 0.00470
Ga1 0.00174 -0.00189 -0.00018
Ga2 -0.00370 -0.01493 0.01413
Ru1 0.00241 -0.00151 0.00783
Ru2 -0.02927 -0.02608 -0.03789
Ru3 0.02220 -0.03032 -0.04738
Ru4 -0.00129 0.00033 0.00742
Ru5 -0.00626 0.00526 0.00195
Ru6 0.00532 -0.00232 0.00586

O13 moved by 0.01500 0.00003 -0.00005
O1 0.00380 0.00132 0.00118
O2 -0.01519 -0.00413 -0.01528
O3 -0.00045 -0.00137 -0.00182
O4 0.00045 -0.00212 0.00064
O5 -0.00052 -0.00312 -0.00192
O6 0.00130 0.00266 -0.00310
O7 -0.00149 0.00064 -0.00086
O8 0.00765 0.00002 -0.01034
O9 0.00328 0.00341 0.00092
O10 0.00100 -0.00764 -0.00039
O11 -0.00209 -0.00057 0.00172
O12 0.02453 -0.03608 -0.00016
O13 -0.37122 0.13320 0.10625
O14 0.00686 0.00118 -0.00479
O15 0.00136 0.00281 -0.00301
O16 0.00644 0.01267 -0.01305
O17 0.00375 -0.00710 -0.00229
O18 -0.00034 0.00173 -0.00069
P1 0.30470 -0.11465 -0.09264
P2 0.00542 -0.00100 0.01287
Cr1 0.00606 0.00073 -0.00045
Cr2 -0.00418 0.00174 0.00272
Ga1 0.00008 -0.00148 0.00089
Ga2 0.00017 0.00032 -0.00297
Ru1 0.00245 0.00027 0.00428
Ru2 -0.00022 0.00044 0.00107
Ru3 -0.00502 0.00422 0.00526
Ru4 -0.00071 0.00091 0.00146
Ru5 0.02761 0.01307 0.02680
Ru6 -0.00544 -0.00210 -0.01229

O13 moved by -0.01500 -0.00003 0.00005
O1 -0.00343 0.00002 -0.00148
O2 0.01516 0.00555 0.01552
O3 -0.00008 -0.00251 0.00016
O4 -0.00090 -0.00214 0.00283
O5 0.00053 -0.00196 -0.00056
O6 0.00053 -0.00222 0.00298
O7 0.00105 0.00178 0.00163
O8 -0.00944 0.00294 0.00781
O9 -0.00536 -0.00218 -0.00054
O10 -0.00100 -0.00177 -0.00023
O11 0.00015 0.00102 -0.00249
O12 -0.02354 0.03446 0.00536
O13 0.38141 -0.14153 -0.12086
O14 0.00414 0.00203 -0.00001
O15 -0.00015 0.00136 -0.00022
O16 -0.00779 -0.01462 0.01272
O17 -0.00236 0.00043 -0.00016
O18 -0.00034 0.00198 -0.00034
P1 -0.32332 0.11741 0.10934
P2 -0.01081 -0.00287 -0.00767
Cr1 -0.00484 0.00039 -0.00185
Cr2 0.00402 0.00032 -0.00364
Ga1 0.00022 0.00028 0.00071
Ga2 -0.00003 0.00005 0.00115
Ru1 0.00050 -0.00063 -0.00455
Ru2 0.00286 0.00122 0.00450
Ru3 0.00199 -0.00553 -0.00098
Ru4 0.00005 -0.00098 0.00025
Ru5 -0.03694 -0.00174 -0.03008
Ru6 0.01775 0.00944 0.01070

O13 moved by 0.00624 0.01364 -0.00005
O1 0.00324 0.00128 0.00122
O2 -0.00868 -0.00161 0.00864
O3 0.00007 -0.00264 -0.00086
O4 0.00000 -0.00241 0.00170
O5 -0.00019 -0.00283 -0.00119
O6 0.00082 -0.00123 -0.00543
O7 0.00002 0.00152 0.00093
O8 -0.01178 0.00226 0.01365
O9 0.00591 0.00448 0.00107
O10 -0.00161 -0.00024 0.00081
O11 -0.00045 0.00105 -0.00183
O12 -0.04224 0.05035 0.00549
O13 -0.03828 -0.11818 -0.02767
O14 0.00522 0.00214 -0.00358
O15 0.00169 0.00301 -0.00059
O16 0.01197 0.02654 -0.01926
O17 -0.00176 -0.00239 -0.00166
O18 -0.00139 0.00264 -0.00052
P1 0.05771 0.01554 0.00091
P2 -0.00186 -0.00267 0.00518
Cr1 -0.00260 -0.00031 -0.00517
Cr2 0.00468 -0.00017 -0.00345
Ga1 -0.00157 -0.00162 0.00273
Ga2 0.00150 -0.00208 0.00414
Ru1 0.00155 0.00172 0.00441
Ru2 -0.00398 -0.00590 -0.00205
Ru3 0.00536 -0.00599 -0.00651
Ru4 -0.00009 -0.00008 0.00066
Ru5 0.01135 0.02385 0.03033
Ru6 0.00542 0.01396 -0.00207

O13 moved by -0.00624 -0.01364 0.00005
O1 -0.00264 0.00000 -0.00172
O2 0.00906 0.00286 -0.00896
O3 -0.00065 -0.00126 -0.00082
O4 -0.00046 -0.00184 0.00174
O5 0.00021 -0.00222 -0.00133
O6 0.00107 0.00178 0.00512
O7 -0.00049 0.00086 -0.00021
O8 0.01025 0.00027 -0.01692
O9 -0.00768 -0.00319 -0.00061
O10 0.00171 -0.00936 -0.00147
O11 -0.00150 -0.00059 0.00110
O12 0.04242 -0.05235 -0.00044
O13 0.02559 0.12573 0.02827
O14 0.00545 0.00110 -0.00101
O15 -0.00052 0.00112 -0.00266
O16 -0.01397 -0.02899 0.01963
O17 0.00319 -0.00426 -0.00082
O18 0.00074 0.00104 -0.00051
P1 -0.04875 -0.02768 0.00113
P2 -0.00326 -0.00108 0.00004
Cr1 0.00396 0.00153 0.00303
Cr2 -0.00504 0.00222 0.00276
Ga1 0.00185 0.00041 -0.00118
Ga2 -0.00136 0.00244 -0.00604
Ru1 0.00137 -0.00212 -0.00460
Ru2 0.00674 0.00750 0.00763
Ru3 -0.00843 0.00448 0.01074
Ru4 -0.00057 0.00002 0.00110
Ru5 -0.02219 -0.01170 -0.03339
Ru6 0.00392 -0.00674 0.00042

O13 moved by 0.00267 0.00440 0.01409
O1 0.00568 0.00249 0.00488
O2 -0.01548 0.01440 0.04437
O3 0.00166 -0.00447 0.00154
O4 -0.00137 -0.00176 0.00419
O5 0.00081 -0.00205 0.00102
O6 -0.00075 -0.00724 0.00419
O7 0.00226 0.00304 0.00512
O8 -0.05379 0.02527 0.06401
O9 0.00093 0.00136 -0.00212
O10 -0.00199 0.00395 -0.00200
O11 0.00019 0.00120 -0.00623
O12 -0.01414 0.01973 -0.00887
O13 0.07492 -0.10732 -0.29782
O14 0.00348 0.00070 -0.00495
O15 0.00097 0.00176 0.00212
O16 -0.00933 -0.01671 0.00230
O17 0.00166 -0.00444 0.00141
O18 -0.00156 0.00197 0.00048
P1 -0.02047 0.03393 0.06903
P2 -0.00713 -0.00128 0.00099
Cr1 -0.01637 -0.00385 -0.01791
Cr2 0.02258 -0.00309 -0.01529
Ga1 -0.00082 -0.00025 0.00355
Ga2 0.00128 0.00009 0.00247
Ru1 0.00088 0.00230 -0.00794
Ru2 0.00216 -0.00176 0.00550
Ru3 -0.00051 0.00087 0.00018
Ru4 0.00000 -0.00103 -0.00277
Ru5 0.01620 0.03111 0.13169
Ru6 0.00806 0.01106 0.01687

O13 moved by -0.00267 -0.00440 -0.01409
O1 -0.00494 -0.00125 -0.00552
O2 0.01636 -0.01354 -0.04587
O3 -0.00228 0.00062 -0.00325
O4 0.00094 -0.00257 -0.00075
O5 -0.00082 -0.00307 -0.00355
O6 0.00266 0.00795 -0.00442
O7 -0.00271 -0.00062 -0.00433
O8 0.05090 -0.02207 -0.06579
O9 -0.00296 -0.00025 0.00256
O10 0.00206 -0.01367 0.00150
O11 -0.00215 -0.00078 0.00565
O12 0.01534 -0.02275 0.01379
O13 -0.08316 0.11623 0.31222
O14 0.00711 0.00257 0.00043
O15 0.00024 0.00246 -0.00548
O16 0.00797 0.01537 -0.00314
O17 -0.00021 -0.00226 -0.00404
O18 0.00089 0.00182 -0.00158
P1 0.02498 -0.04479 -0.06672
P2 0.00191 -0.00257 0.00416
Cr1 0.01784 0.00505 0.01586
Cr2 -0.02307 0.00517 0.01468
Ga1 0.00115 -0.00092 -0.00214
Ga2 -0.00119 0.00030 -0.00447
Ru1 0.00209 -0.00267 0.00796
Ru2 0.00053 0.00334 0.00010
Ru3 -0.00266 -0.00217 0.00414
Ru4 -0.00068 0.00100 0.00461
Ru5 -0.02736 -0.02212 -0.14793
Ru6 0.00127 -0.00382 -0.01866

O14 moved by 0.01500 0.00003 -0.00005
O1 -0.01380 -0.00496 -0.01510
O2 0.00445 0.00096 0.00110
O3 0.01269 0.02066 -0.01943
O4 0.00034 -0.00123 0.00023
O5 0.00001 -0.00299 -0.00154
O6 0.00725 -0.00346 0.00067
O7 0.00942 -0.00377 -0.01214
O8 -0.00205 0.00128 -0.00294
O9 0.00029 -0.00411 -0.00056
O10 0.00391 -0.00076 0.00111
O11 0.00252 -0.01567 0.00278
O12 -0.00083 -0.00268 0.00272
O13 -0.00383 0.00235 -0.00156
O14 -0.36882 -0.04859 0.18099
O15 0.00118 0.00249 -0.00293
O16 -0.00086 -0.00041 -0.00156
O17 0.00075 -0.00245 -0.00447
O18 -0.00085 0.00158 -0.00107
P1 0.01201 -0.00157 0.01139
P2 0.32145 0.04481 -0.15873
Cr1 -0.00396 0.00219 0.00232
Cr2 0.00559 0.00027 0.00082
Ga1 0.00129 0.00116 -0.00289
Ga2 -0.00150 -0.00585 -0.00417
Ru1 0.00129 0.00001 0.00112
Ru2 0.00135 0.00040 0.00179
Ru3 -0.00150 -0.00033 0.00338
Ru4 0.00200 0.00119 0.00719
Ru5 -0.02245 0.00586 -0.01587
Ru6 0.03267 0.01360 0.02736

O14 moved by -0.01500 -0.00003 0.00005
O1 0.01484 0.00610 0.01396
O2 -0.00379 0.00018 -0.00170
O3 -0.01345 -0.02428 0.01731
O4 -0.00080 -0.00305 0.00319
O5 0.00000 -0.00206 -0.00103
O6 -0.00529 0.00419 -0.00098
O7 -0.00976 0.00602 0.01227
O8 0.00036 0.00140 -0.00019
O9 -0.00225 0.00508 0.00098
O10 -0.00384 -0.00881 -0.00169
O11 -0.00471 0.01597 -0.00333
O12 0.00152 0.00038 0.00249
O13 -0.00655 0.00385 0.00233
O14 0.36013 0.04769 -0.16479
O15 -0.00001 0.00165 -0.00036
O16 -0.00075 -0.00129 0.00103
O17 0.00067 -0.00412 0.00190
O18 0.00018 0.00214 0.00001
P1 -0.00528 -0.00929 -0.00817
P2 -0.30226 -0.04401 0.14492
Cr1 0.00514 -0.00096 -0.00428
Cr2 -0.00581 0.00188 -0.00140
Ga1 -0.00103 -0.00226 0.00430
Ga2 0.00161 0.00613 0.00230
Ru1 0.00166 -0.00038 -0.00118
Ru2 0.00140 0.00124 0.00377
Ru3 -0.00155 -0.00102 0.00082
Ru4 -0.00272 -0.00124 -0.00530
Ru5 0.00793 0.00550 0.01220
Ru6 -0.02556 -0.00663 -0.02938

O14 moved by 0.00624 0.01364 -0.00005
O1 -0.00898 -0.00372 0.00219
O2 0.00312 0.00113 0.00188
O3 0.03973 0.04131 -0.04194
O4 0.00150 0.00067 -0.00045
O5 -0.00077 -0.00190 -0.00085
O6 -0.00021 0.00133 0.00057
O7 -0.01190 -0.00111 0.01771
O8 -0.00100 0.00167 -0.00155
O9 -0.00295 0.00825 0.00412
O10 0.00631 0.00188 0.00120
O11 -0.01635 0.02644 -0.00335
O12 0.00078 -0.00157 0.00216
O13 -0.00483 0.00347 -0.00158
O14 -0.19319 -0.15140 0.06457
O15 0.00077 0.00160 -0.00237
O16 -0.00148 -0.00153 -0.00132
O17 0.00087 -0.00349 -0.00648
O18 -0.00079 0.00154 -0.00091
P1 0.00734 -0.00494 0.00765
P2 0.17106 0.05767 -0.08621
Cr1 0.00376 -0.00018 -0.00287
Cr2 -0.00085 -0.00115 -0.00378
Ga1 0.00726 -0.01079 -0.00285
Ga2 -0.00717 -0.01364 -0.00785
Ru1 0.00095 0.00017 0.00121
Ru2 0.00338 -0.00005 0.00949
Ru3 -0.00298 -0.00148 0.00361
Ru4 0.00345 0.00184 0.01042
Ru5 -0.01628 0.01787 -0.00778
Ru6 0.01948 0.03007 0.04538

O14 moved by -0.00624 -0.01364 0.00005
O1 0.00972 0.00496 -0.00291
O2 -0.00264 0.00007 -0.00231
O3 -0.03928 -0.04373 0.03834
O4 -0.00191 -0.00490 0.00386
O5 0.00076 -0.00314 -0.00169
O6 0.00216 -0.00072 -0.00078
O7 0.01122 0.00358 -0.01673
O8 -0.00065 0.00103 -0.00150
O9 0.00086 -0.00702 -0.00350
O10 -0.00652 -0.01157 -0.00178
O11 0.01482 -0.02623 0.00269
O12 -0.00004 -0.00075 0.00302
O13 -0.00519 0.00270 0.00213
O14 0.19740 0.15547 -0.06353
O15 0.00042 0.00253 -0.00089
O16 -0.00009 -0.00016 0.00082
O17 0.00053 -0.00314 0.00399
O18 0.00011 0.00216 -0.00013
P1 -0.00082 -0.00598 -0.00442
P2 -0.16983 -0.06272 0.08696
Cr1 -0.00242 0.00140 0.00072
Cr2 0.00051 0.00320 0.00305
Ga1 -0.00687 0.00965 0.00434
Ga2 0.00719 0.01399 0.00595
Ru1 0.00199 -0.00054 -0.00135
Ru2 -0.00062 0.00168 -0.00389
Ru3 -0.00009 0.00013 0.00060
Ru4 -0.00406 -0.00186 -0.00847
Ru5 0.00475 -0.00653 0.00437
Ru6 -0.01136 -0.02356 -0.04695

O14 moved by 0.00267 0.00440 0.01409
O1 -0.01574 0.01381 0.04350
O2 0.00564 0.00214 0.00483
O3 -0.01828 -0.03014 0.00035
O4 0.00023 -0.00265 0.00512
O5 -0.00067 -0.00246 0.00096
O6 0.00206 -0.00154 0.00040
O7 -0.05566 0.02174 0.07053
O8 0.00134 0.00266 0.00280
O9 -0.00374 0.01074 -0.00183
O10 0.00327 -0.00385 -0.00250
O11 -0.00608 0.01003 -0.01168
O12 0.00272 0.00226 0.00044
O13 -0.00712 0.00285 -0.00263
O14 0.08657 -0.06086 -0.33327
O15 -0.00035 0.00208 0.00072
O16 -0.00057 -0.00188 0.00166
O17 0.00054 -0.00873 0.00282
O18 0.00050 0.00228 0.00086
P1 0.00003 -0.00842 0.00246
P2 -0.02508 0.00311 0.08427
Cr1 0.02362 -0.00381 -0.01625
Cr2 -0.01732 -0.00415 -0.01696
Ga1 -0.00184 0.00046 0.00619
Ga2 0.00304 0.00014 0.00219
Ru1 0.00108 -0.00083 -0.00367
Ru2 0.00119 0.00051 0.00701
Ru3 -0.00148 -0.00155 0.00290
Ru4 0.00015 0.00108 -0.00682
Ru5 -0.00330 0.00936 0.01699
Ru6 0.02526 0.04560 0.13856

O14 moved by -0.00267 -0.00440 -0.01409
O1 0.01590 -0.01220 -0.04300
O2 -0.00535 -0.00089 -0.00510
O3 0.01740 0.02580 -0.00146
O4 -0.00068 -0.00168 -0.00160
O5 0.00067 -0.00268 -0.00342
O6 -0.00018 0.00212 -0.00054
O7 0.05650 -0.01974 -0.07115
O8 -0.00303 0.00003 -0.00597
O9 0.00165 -0.00944 0.00214
O10 -0.00322 -0.00566 0.00191
O11 0.00398 -0.00918 0.01096
O12 -0.00192 -0.00448 0.00470
O13 -0.00285 0.00329 0.00309
O14 -0.07795 0.06010 0.31550
O15 0.00152 0.00213 -0.00398
O16 -0.00102 0.00018 -0.00215
O17 0.00087 0.00195 -0.00527
O18 -0.00116 0.00148 -0.00191
P1 0.00655 -0.00246 0.00085
P2 0.02200 -0.00628 -0.07825
Cr1 -0.02212 0.00497 0.01400
Cr2 0.01684 0.00623 0.01613
Ga1 0.00209 -0.00151 -0.00467
Ga2 -0.00287 0.00032 -0.00407
Ru1 0.00186 0.00043 0.00347
Ru2 0.00157 0.00108 -0.00130
Ru3 -0.00158 0.00018 0.00137
Ru4 -0.00087 -0.00115 0.00840
Ru5 -0.00823 0.00207 -0.02051
Ru6 -0.01635 -0.03502 -0.12816

O15 moved by 0.01500 0.00003 -0.00005
O1 0.00443 -0.00956 -0.00009
O2 0.00459 -0.01007 0.00699
O3 -0.00187 -0.00045 -0.00452
O4 -0.00796 -0.00304 0.00024
O5 0.01199 -0.00614 -0.00209
O6 0.00008 -0.00075 0.00429
O7 0.00137 0.00581 -0.00744
O8 0.00354 0.01211 0.00261
O9 -0.00310 0.00339 0.00006
O10 -0.00068 -0.00624 0.00038
O11 -0.01326 0.00155 0.00113
O12 -0.00125 -0.00456 0.00248
O13 -0.00420 0.00394 0.00020
O14 0.00590 0.00154 -0.00339
O15 -0.22528 0.01294 0.00715
O16 0.01034 0.01702 -0.01736
O17 0.00513 -0.00988 0.00646
O18 0.01244 0.00164 -0.00142
P1 0.00426 -0.00752 -0.00256
P2 -0.00071 -0.00126 0.00785
Cr1 0.03246 0.00151 -0.00235
Cr2 -0.00696 -0.00051 0.00071
Ga1 -0.00004 -0.00180 0.00212
Ga2 0.00143 -0.00096 -0.00009
Ru1 0.07256 0.02296 0.00241
Ru2 0.04329 -0.00519 0.00384
Ru3 -0.00674 0.00169 0.00240
Ru4 0.05932 -0.03102 -0.00701
Ru5 -0.00526 0.00677 -0.00417
Ru6 0.00420 0.00607 0.00117

O15 moved by -0.01500 -0.00003 0.00005
O1 -0.00378 0.01062 -0.00045
O2 -0.00412 0.01093 -0.00715
O3 0.00128 -0.00346 0.00281
O4 0.00771 -0.00132 0.00310
O5 -0.01229 0.00139 -0.00011
O6 0.00175 0.00121 -0.00432
O7 -0.00187 -0.00352 0.00825
O8 -0.00525 -0.00956 -0.00575
O9 0.00102 -0.00229 0.00037
O10 0.00073 -0.00333 -0.00097
O11 0.01129 -0.00109 -0.00170
O12 0.00197 0.00223 0.00266
O13 -0.00572 0.00221 0.00029
O14 0.00471 0.00171 -0.00122
O15 0.22612 -0.01698 -0.01405
O16 -0.01183 -0.01820 0.01629
O17 -0.00367 0.00330 -0.00906
O18 -0.01377 0.00242 0.00049
P1 0.00221 -0.00347 0.00574
P2 -0.00435 -0.00252 -0.00246
Cr1 -0.03106 0.00011 0.00039
Cr2 0.00660 0.00261 -0.00148
Ga1 0.00033 0.00052 -0.00057
Ga2 -0.00130 0.00118 -0.00172
Ru1 -0.06571 -0.01984 -0.00119
Ru2 -0.04045 0.00719 0.00212
Ru3 0.00360 -0.00298 0.00182
Ru4 -0.06289 0.03483 0.01024
Ru5 -0.00590 0.00481 0.00058
Ru6 0.00471 0.00127 -0.00294

O15 moved by 0.00624 0.01364 -0.00005
O1 -0.00896 0.00784 0.00385
O2 -0.00659 -0.00132 -0.00707
O3 0.00017 -0.00616 -0.00099
O4 -0.00266 0.00649 0.00418
O5 0.00369 0.02037 0.00841
O6 -0.00180 -0.00330 0.00576
O7 0.00489 0.00518 -0.01193
O8 0.01086 0.01778 0.00672
O9 -0.00066 0.00018 0.00168
O10 -0.00021 -0.00465 0.00004
O11 -0.00619 -0.00446 0.00060
O12 -0.00167 -0.00610 0.00495
O13 -0.00400 0.00407 -0.00043
O14 0.00595 0.00094 -0.00267
O15 -0.08209 -0.23234 0.01507
O16 0.01508 0.01762 -0.02272
O17 -0.00214 0.00011 -0.00700
O18 0.00738 -0.00926 -0.00417
P1 0.00302 -0.00827 -0.00827
P2 -0.00132 0.00445 0.00895
Cr1 0.01488 0.03806 -0.00482
Cr2 -0.00201 -0.00140 0.00187
Ga1 -0.00090 0.00086 -0.00308
Ga2 0.00162 -0.00057 -0.00401
Ru1 0.06501 0.06347 0.01114
Ru2 0.01887 0.02825 -0.00120
Ru3 -0.00503 0.00423 0.00432
Ru4 -0.02261 0.04906 0.00429
Ru5 -0.00620 0.00784 0.00092
Ru6 0.00364 0.00099 -0.00438

O15 moved by -0.00624 -0.01364 0.00005
O1 0.00965 -0.00661 -0.00439
O2 0.00705 0.00256 0.00676
O3 -0.00073 0.00236 -0.00075
O4 0.00227 -0.01074 -0.00063
O5 -0.00345 -0.02583 -0.01061
O6 0.00355 0.00389 -0.00589
O7 -0.00546 -0.00285 0.01292
O8 -0.01294 -0.01564 -0.01007
O9 -0.00121 0.00080 -0.00135
O10 0.00027 -0.00487 -0.00062
O11 0.00420 0.00478 -0.00072
O12 0.00248 0.00400 0.00030
O13 -0.00594 0.00207 0.00094
O14 0.00468 0.00230 -0.00196
O15 0.07766 0.23823 -0.02280
O16 -0.01629 -0.01901 0.02122
O17 0.00326 -0.00668 0.00470
O18 -0.00828 0.01292 0.00309
P1 0.00342 -0.00277 0.01164
P2 -0.00381 -0.00827 -0.00365
Cr1 -0.01297 -0.04256 0.00446
Cr2 0.00169 0.00345 -0.00266
Ga1 0.00135 -0.00215 0.00468
Ga2 -0.00165 0.00085 0.00203
Ru1 -0.05683 -0.05965 -0.00925
Ru2 -0.01548 -0.02633 0.00689
Ru3 0.00202 -0.00561 -0.00011
Ru4 0.02116 -0.04865 -0.00223
Ru5 -0.00493 0.00365 -0.00453
Ru6 0.00527 0.00639 0.00260

O15 moved by 0.00267 0.00440 0.01409
O1 -0.00224 0.00537 -0.00505
O2 0.00680 -0.01113 0.00782
O3 -0.00115 -0.00144 0.00144
O4 0.00063 0.00290 0.00560
O5 -0.00434 0.01498 -0.01170
O6 0.00009 0.00131 0.00440
O7 -0.00487 -0.00494 0.00629
O8 0.00430 0.01077 -0.00468
O9 -0.00504 0.00386 0.00139
O10 0.00063 -0.00588 0.00246
O11 -0.00205 0.00282 0.02004
O12 0.00669 0.00279 0.00306
O13 -0.00594 0.00510 0.00355
O14 0.00433 0.00122 0.00020
O15 -0.02651 -0.06096 -0.21293
O16 -0.01622 -0.01711 -0.01641
O17 0.00908 -0.01383 0.00259
O18 0.00293 -0.00643 -0.00412
P1 0.00272 -0.01016 0.00125
P2 -0.00104 0.00054 -0.00388
Cr1 0.00609 0.00412 0.03671
Cr2 -0.00205 0.00119 0.00611
Ga1 0.00335 -0.00422 -0.01006
Ga2 -0.00386 -0.00403 -0.01069
Ru1 0.03819 0.04118 0.05146
Ru2 0.01441 -0.00010 0.07953
Ru3 -0.00074 0.00159 0.00212
Ru4 -0.02466 0.03035 0.05421
Ru5 -0.00488 0.00582 -0.00934
Ru6 0.00536 0.00431 -0.00139

O15 moved by -0.00267 -0.00440 -0.01409
O1 0.00286 -0.00421 0.00460
O2 -0.00623 0.01209 -0.00814
O3 0.00050 -0.00237 -0.00315
O4 -0.00119 -0.00717 -0.00214
O5 0.00462 -0.01954 0.00877
O6 0.00186 -0.00080 -0.00465
O7 0.00431 0.00728 -0.00568
O8 -0.00614 -0.00836 0.00165
O9 0.00275 -0.00274 -0.00078
O10 -0.00063 -0.00365 -0.00301
O11 0.00014 -0.00222 -0.02172
O12 -0.00589 -0.00498 0.00209
O13 -0.00403 0.00102 -0.00306
O14 0.00627 0.00207 -0.00477
O15 0.02629 0.06038 0.21646
O16 0.01437 0.01525 0.01639
O17 -0.00739 0.00713 -0.00524
O18 -0.00353 0.00992 0.00309
P1 0.00380 -0.00067 0.00203
P2 -0.00403 -0.00444 0.00923
Cr1 -0.00461 -0.00300 -0.03925
Cr2 0.00176 0.00083 -0.00686
Ga1 -0.00322 0.00317 0.01162
Ga2 0.00415 0.00446 0.00887
Ru1 -0.03292 -0.03898 -0.05041
Ru2 -0.01163 0.00310 -0.08130
Ru3 -0.00235 -0.00309 0.00201
Ru4 0.02292 -0.02922 -0.05199
Ru5 -0.00630 0.00570 0.00574
Ru6 0.00357 0.00301 -0.00042

O16 moved by 0.01500 0.00003 -0.00005
O1 -0.00085 0.00112 -0.00211
O2 -0.00062 0.00099 -0.00238
O3 -0.00145 -0.00220 -0.00250
O4 -0.00199 -0.00015 0.00034
O5 0.00260 -0.00277 0.00103
O6 -0.00694 0.00351 0.00234
O7 -0.00002 0.00079 0.00069
O8 -0.00467 0.00063 0.00044
O9 -0.01826 0.00061 0.00158
O10 -0.00307 -0.00317 -0.00399
O11 -0.00398 0.00008 0.01283
O12 0.01140 -0.00687 -0.00482
O13 0.00205 0.01411 -0.01385
O14 0.00527 0.00090 -0.00184
O15 0.01170 0.01403 -0.02380
O16 -0.26462 0.02198 0.03880
O17 0.02168 -0.00756 -0.01483
O18 0.00924 -0.00834 0.01258
P1 0.02141 0.00579 -0.00212
P2 -0.00043 -0.00042 0.00196
Cr1 -0.00057 -0.00444 -0.00138
Cr2 0.00153 0.00395 -0.00019
Ga1 0.00467 -0.00165 -0.00409
Ga2 -0.00358 -0.00395 0.00120
Ru1 0.05535 -0.00052 -0.01124
Ru2 0.07681 0.03446 0.00848
Ru3 0.09702 -0.06549 -0.00544
Ru4 -0.00460 0.00042 0.00603
Ru5 -0.00734 0.00605 0.00445
Ru6 0.00230 -0.00190 0.00184

O16 moved by -0.01500 -0.00003 0.00005
O1 0.00146 0.00018 0.00169
O2 0.00109 0.00018 0.00199
O3 0.00083 -0.00161 0.00075
O4 0.00172 -0.00422 0.00305
O5 -0.00261 -0.00239 -0.00349
O6 0.00880 -0.00302 -0.00260
O7 -0.00046 0.00161 -0.00001
O8 0.00295 0.00170 -0.00353
O9 0.01605 0.00034 -0.00101
O10 0.00305 -0.00631 0.00331
O11 0.00184 0.00075 -0.01366
O12 -0.01041 0.00391 0.00945
O13 -0.01218 -0.00805 0.01427
O14 0.00536 0.00238 -0.00278
O15 -0.01045 -0.01038 0.02053
O16 0.26183 -0.01378 -0.03465
O17 -0.02004 0.00078 0.01193
O18 -0.00985 0.01190 -0.01336
P1 -0.01496 -0.01580 0.00493
P2 -0.00465 -0.00352 0.00345
Cr1 0.00188 0.00564 -0.00082
Cr2 -0.00190 -0.00188 -0.00057
Ga1 -0.00437 0.00048 0.00560
Ga2 0.00371 0.00423 -0.00291
Ru1 -0.05212 0.00019 0.01150
Ru2 -0.07839 -0.03624 -0.00433
Ru3 -0.09467 0.05881 0.00709
Ru4 0.00385 -0.00046 -0.00419
Ru5 -0.00385 0.00546 -0.00796
Ru6 0.00651 0.00912 -0.00365

O16 moved by 0.00624 0.01364 -0.00005
O1 -0.00141 0.00227 -0.00090
O2 -0.00039 0.00002 -0.00301
O3 -0.00212 -0.00049 -0.00331
O4 -0.00016 -0.00277 0.00355
O5 0.00133 -0.00352 0.00278
O6 -0.00088 -0.00120 0.00614
O7 -0.00037 0.00126 0.00085
O8 -0.00381 0.02481 0.00763
O9 -0.00739 0.01212 0.00649
O10 -0.00082 -0.00698 -0.00244
O11 -0.00729 -0.00167 0.02076
O12 -0.00138 0.01278 0.00688
O13 0.01054 0.02999 -0.03086
O14 0.00569 0.00049 -0.00292
O15 0.02098 0.01777 -0.03248
O16 -0.09078 -0.17406 0.01322
O17 0.01547 -0.01931 -0.02572
O18 -0.00524 0.00454 -0.00297
P1 0.01376 -0.04059 0.01790
P2 0.00048 -0.00111 0.00426
Cr1 -0.00387 -0.00822 -0.00484
Cr2 0.00427 0.00016 -0.00437
Ga1 0.00510 -0.00222 -0.00868
Ga2 -0.00439 -0.00407 -0.00153
Ru1 0.02484 0.03595 -0.02014
Ru2 0.07232 0.07348 0.02323
Ru3 -0.03265 0.03157 0.01520
Ru4 -0.00316 0.00247 0.00805
Ru5 -0.00752 0.00875 0.00956
Ru6 -0.00114 0.00777 -0.00232

O16 moved by -0.00624 -0.01364 0.00005
O1 0.00216 -0.00104 0.00054
O2 0.00086 0.00119 0.00268
O3 0.00150 -0.00323 0.00157
O4 -0.00023 -0.00159 -0.00008
O5 -0.00139 -0.00180 -0.00530
O6 0.00284 0.00157 -0.00661
O7 -0.00011 0.00119 -0.00014
O8 0.00190 -0.02147 -0.01033
O9 0.00463 -0.01130 -0.00584
O10 0.00088 -0.00270 0.00206
O11 0.00505 0.00285 -0.02228
O12 0.00207 -0.01548 -0.00113
O13 -0.01999 -0.02337 0.03034
O14 0.00492 0.00284 -0.00171
O15 -0.02009 -0.01432 0.03008
O16 0.09545 0.17270 -0.01070
O17 -0.01304 0.01283 0.02277
O18 0.00459 -0.00065 0.00177
P1 -0.00714 0.02972 -0.01435
P2 -0.00562 -0.00307 0.00116
Cr1 0.00501 0.00970 0.00240
Cr2 -0.00454 0.00178 0.00353
Ga1 -0.00496 0.00109 0.01026
Ga2 0.00470 0.00440 -0.00042
Ru1 -0.02239 -0.03546 0.02053
Ru2 -0.07524 -0.07424 -0.01988
Ru3 0.02946 -0.03176 -0.01219
Ru4 0.00238 -0.00269 -0.00613
Ru5 -0.00363 0.00294 -0.01306
Ru6 0.01000 -0.00065 0.00045

O16 moved by 0.00267 0.00440 0.01409
O1 0.00007 0.00033 -0.00660
O2 -0.00068 0.00363 0.00127
O3 -0.00158 -0.00240 -0.00045
O4 -0.01006 0.00362 0.00605
O5 0.01043 0.00557 0.00264
O6 0.00208 0.00096 0.02446
O7 0.00027 0.00191 0.00388
O8 -0.00414 0.01640 -0.00313
O9 -0.00577 0.01165 0.00705
O10 -0.00294 -0.00491 0.00095
O11 -0.00340 0.00399 0.01756
O12 -0.00597 0.01807 -0.01193
O13 -0.01192 -0.00266 -0.00048
O14 0.00425 0.00066 -0.00021
O15 -0.00779 -0.00784 -0.02172
O16 -0.00784 -0.05751 -0.19546
O17 0.01224 -0.01763 -0.02535
O18 0.01647 -0.01420 -0.00436
P1 0.01162 -0.01247 0.02333
P2 -0.00025 0.00000 -0.00338
Cr1 -0.00501 -0.00500 -0.00165
Cr2 0.00465 0.00105 -0.00124
Ga1 0.00169 -0.00461 -0.01601
Ga2 -0.00150 -0.00652 -0.01099
Ru1 0.01555 -0.01084 0.07113
Ru2 0.03620 0.04296 0.06362
Ru3 -0.04019 0.02564 0.07301
Ru4 -0.00338 -0.00070 0.01079
Ru5 -0.00599 0.01004 -0.00480
Ru6 0.00293 0.00083 0.00202

O16 moved by -0.00267 -0.00440 -0.01409
O1 0.00058 0.00098 0.00622
O2 0.00111 -0.00270 -0.00146
O3 0.00098 -0.00139 -0.00135
O4 0.00995 -0.00801 -0.00261
O5 -0.01048 -0.01062 -0.00502
O6 -0.00020 -0.00049 -0.02407
O7 -0.00075 0.00050 -0.00314
O8 0.00230 -0.01306 0.00002
O9 0.00378 -0.01086 -0.00649
O10 0.00302 -0.00474 -0.00152
O11 0.00106 -0.00344 -0.01748
O12 0.00614 -0.02056 0.01758
O13 0.00173 0.00824 0.00137
O14 0.00642 0.00257 -0.00448
O15 0.00961 0.01177 0.01752
O16 0.00743 0.06046 0.18908
O17 -0.01041 0.01132 0.02197
O18 -0.01753 0.01795 0.00349
P1 -0.00480 0.00278 -0.01991
P2 -0.00483 -0.00390 0.00877
Cr1 0.00623 0.00596 -0.00070
Cr2 -0.00494 0.00090 0.00038
Ga1 -0.00124 0.00320 0.01735
Ga2 0.00148 0.00656 0.00914
Ru1 -0.01246 0.00991 -0.06358
Ru2 -0.03580 -0.04347 -0.05972
Ru3 0.03844 -0.02838 -0.06993
Ru4 0.00262 0.00080 -0.00876
Ru5 -0.00521 0.00159 0.00111
Ru6 0.00581 0.00610 -0.00376

O17 moved by 0.01500 0.00003 -0.00005
O1 -0.00139 0.00062 -0.00033
O2 0.00062 0.00054 -0.00002
O3 -0.00715 -0.00160 -0.00275
O4 -0.00201 -0.00352 0.00321
O5 0.00152 -0.00153 -0.00263
O6 0.00193 -0.00072 0.00098
O7 -0.00054 0.00164 -0.00019
O8 -0.00186 0.00020 -0.00122
O9 -0.00064 0.00338 0.00099
O10 -0.00099 -0.00526 0.00190
O11 -0.00226 0.00313 -0.00653
O12 -0.00876 -0.00263 0.00142
O13 -0.00200 -0.00102 0.00189
O14 0.00536 0.00181 -0.00258
O15 0.00502 -0.00298 0.00773
O16 0.02017 0.00539 0.00599
O17 -0.22856 0.00263 -0.01807
O18 0.00248 0.00567 -0.01094
P1 0.00249 0.00096 0.00037
P2 -0.00315 -0.00403 0.00393
Cr1 -0.00085 0.00295 -0.00086
Cr2 0.00045 -0.00124 0.00001
Ga1 -0.00160 0.00082 0.00059
Ga2 0.00300 -0.00002 0.00107
Ru1 0.00015 -0.00011 -0.00393
Ru2 0.07924 -0.04417 -0.00520
Ru3 0.05479 0.02750 0.01542
Ru4 0.03559 0.00222 0.00724
Ru5 -0.00548 0.00715 -0.00258
Ru6 0.05446 0.00220 0.00509

O17 moved by -0.01500 -0.00003 0.00005
O1 0.00199 0.00050 -0.00014
O2 -0.00019 0.00069 -0.00035
O3 0.00660 -0.00227 0.00100
O4 0.00151 -0.00077 0.00024
O5 -0.00148 -0.00355 0.00014
O6 -0.00005 0.00133 -0.00118
O7 0.00007 0.00075 0.00093
O8 0.00016 0.00250 -0.00183
O9 -0.00189 -0.00308 -0.00092
O10 0.00104 -0.00424 -0.00256
O11 0.00031 -0.00259 0.00600
O12 0.00942 0.00032 0.00378
O13 -0.00814 0.00720 -0.00150
O14 0.00526 0.00144 -0.00204
O15 -0.00379 0.00687 -0.01115
O16 -0.02165 -0.00703 -0.00642
O17 0.22952 -0.00060 0.01909
O18 -0.00318 -0.00208 0.01008
P1 0.00405 -0.01168 0.00267
P2 -0.00197 0.00017 0.00139
Cr1 0.00216 -0.00182 -0.00131
Cr2 -0.00075 0.00336 -0.00078
Ga1 0.00195 -0.00207 0.00093
Ga2 -0.00294 0.00033 -0.00288
Ru1 0.00287 -0.00023 0.00367
Ru2 -0.07192 0.04179 0.00953
Ru3 -0.06190 -0.03255 -0.01253
Ru4 -0.03654 -0.00249 -0.00546
Ru5 -0.00569 0.00435 -0.00093
Ru6 -0.04481 0.00545 -0.00746

O17 moved by 0.00624 0.01364 -0.00005
O1 -0.00128 0.02107 0.01050
O2 0.00037 0.00129 0.00090
O3 -0.00279 -0.00792 -0.00396
O4 -0.00153 -0.00562 0.00463
O5 0.00145 -0.00457 0.00010
O6 0.00101 0.00094 -0.00020
O7 0.00022 0.00218 0.00029
O8 0.00085 0.00193 -0.00078
O9 0.00327 0.02937 0.00797
O10 -0.00056 -0.00618 0.00142
O11 0.00005 -0.00107 0.00217
O12 -0.00058 0.00912 0.00515
O13 -0.00717 0.00382 -0.00020
O14 0.00608 0.00119 -0.00760
O15 -0.00359 0.00620 -0.00849
O16 0.00407 -0.01260 -0.00634
O17 -0.08991 -0.25862 0.00137
O18 0.00481 0.00954 -0.01195
P1 -0.00203 -0.01110 0.00200
P2 -0.00539 -0.00465 0.00632
Cr1 0.00385 -0.00136 -0.00391
Cr2 -0.00374 -0.00246 -0.00355
Ga1 0.00019 0.00111 0.00042
Ga2 0.00027 0.00119 -0.00245
Ru1 0.00159 0.00093 0.00145
Ru2 -0.00261 0.05526 0.01230
Ru3 0.05490 0.06528 0.00502
Ru4 0.01526 0.04349 -0.00166
Ru5 -0.00485 0.00615 -0.00167
Ru6 0.02783 0.05609 -0.00924

O17 moved by -0.00624 -0.01364 0.00005
O1 0.00178 -0.01916 -0.01062
O2 0.00007 -0.00007 -0.00123
O3 0.00224 0.00412 0.00215
O4 0.00101 0.00129 -0.00122
O5 -0.00141 -0.00055 -0.00262
O6 0.00086 -0.00045 -0.00005
O7 -0.00069 0.00024 0.00044
O8 -0.00251 0.00074 -0.00230
O9 -0.00611 -0.02774 -0.00795
O10 0.00069 -0.00334 -0.00200
O11 -0.00205 0.00166 -0.00327
O12 0.00155 -0.01148 -0.00012
O13 -0.00286 0.00224 0.00077
O14 0.00453 0.00209 0.00293
O15 0.00483 -0.00198 0.00549
O16 -0.00579 0.01091 0.00603
O17 0.09679 0.25002 0.00068
O18 -0.00571 -0.00602 0.01124
P1 0.00836 0.00027 0.00110
P2 0.00026 0.00064 -0.00098
Cr1 -0.00248 0.00262 0.00174
Cr2 0.00335 0.00454 0.00280
Ga1 -0.00003 -0.00226 0.00115
Ga2 -0.00002 -0.00079 0.00067
Ru1 0.00128 -0.00129 -0.00159
Ru2 0.00594 -0.05417 -0.00718
Ru3 -0.06406 -0.07110 -0.00253
Ru4 -0.01616 -0.04364 0.00369
Ru5 -0.00629 0.00538 -0.00197
Ru6 -0.01731 -0.04271 0.00476

O17 moved by 0.00267 0.00440 0.01409
O1 0.00141 0.01325 -0.00251
O2 0.00008 0.00001 0.00182
O3 0.00015 -0.00905 0.02139
O4 0.00409 -0.00168 0.00309
O5 -0.00478 -0.00174 -0.00094
O6 -0.00008 -0.00075 0.00016
O7 -0.00006 0.00021 0.00117
O8 -0.00117 0.00042 -0.00685
O9 -0.00393 0.01531 -0.01161
O10 0.00283 -0.00371 0.00240
O11 -0.00093 0.00266 -0.00104
O12 0.00402 0.00790 0.00775
O13 -0.00650 0.00312 0.00301
O14 0.00263 -0.00252 0.00178
O15 0.00685 -0.00628 0.00164
O16 -0.01059 -0.02324 -0.01695
O17 -0.05593 -0.07564 -0.18187
O18 -0.00993 -0.00276 -0.00537
P1 0.00253 -0.00871 0.00661
P2 -0.00188 0.00889 -0.00276
Cr1 0.00329 0.00142 -0.00043
Cr2 -0.00221 0.00016 0.00036
Ga1 0.00162 -0.00262 -0.00666
Ga2 -0.00188 -0.00161 -0.00945
Ru1 -0.00040 -0.00017 0.01020
Ru2 -0.00450 0.04870 0.04800
Ru3 0.05012 0.02998 0.04814
Ru4 0.01163 -0.00207 0.05625
Ru5 -0.00554 0.00560 -0.00688
Ru6 0.01912 0.00492 0.03956

O17 moved by -0.00267 -0.00440 -0.01409
O1 -0.00093 -0.01163 0.00215
O2 0.00036 0.00121 -0.00222
O3 -0.00079 0.00504 -0.02285
O4 -0.00458 -0.00264 0.00040
O5 0.00486 -0.00337 -0.00156
O6 0.00206 0.00145 -0.00025
O7 -0.00040 0.00217 -0.00048
O8 -0.00052 0.00234 0.00399
O9 0.00184 -0.01440 0.01201
O10 -0.00295 -0.00583 -0.00301
O11 -0.00098 -0.00226 0.00087
O12 -0.00356 -0.01057 -0.00270
O13 -0.00339 0.00290 -0.00265
O14 0.00806 0.00583 -0.00656
O15 -0.00546 0.01028 -0.00562
O16 0.00964 0.02264 0.01703
O17 0.06043 0.07231 0.17158
O18 0.00939 0.00663 0.00404
P1 0.00411 -0.00198 -0.00356
P2 -0.00326 -0.01262 0.00819
Cr1 -0.00207 -0.00039 -0.00183
Cr2 0.00200 0.00185 -0.00117
Ga1 -0.00115 0.00136 0.00799
Ga2 0.00184 0.00173 0.00766
Ru1 0.00346 -0.00006 -0.01065
Ru2 0.00651 -0.04811 -0.04173
Ru3 -0.05636 -0.03329 -0.04405
Ru4 -0.01221 0.00145 -0.04749
Ru5 -0.00564 0.00594 0.00348
Ru6 -0.01026 0.00200 -0.04101

O18 moved by 0.01500 0.00003 -0.00005
O1 0.00343 0.01157 -0.00137
O2 0.00434 0.00987 -0.00584
O3 -0.00003 -0.00332 0.00202
O4 0.01023 0.00168 0.00503
O5 -0.01017 -0.00075 -0.00092
O6 0.00110 0.00133 -0.00253
O7 0.00292 -0.00271 0.00642
O8 0.00224 -0.00925 -0.00406
O9 -0.00171 -0.00034 0.00200
O10 -0.00837 -0.00368 -0.00110
O11 -0.00094 -0.00057 0.00057
O12 0.00045 -0.00054 0.00102
O13 -0.00497 0.00191 -0.00069
O14 0.00479 0.00137 -0.00123
O15 0.01402 0.00479 -0.00145
O16 0.00867 -0.01036 0.01879
O17 0.00355 0.00124 -0.01352
O18 -0.23189 -0.02039 -0.01143
P1 0.00320 -0.00145 0.00539
P2 -0.00411 -0.00216 -0.00229
Cr1 -0.00676 0.00185 -0.00201
Cr2 0.03442 0.00045 0.00097
Ga1 0.00172 0.00001 -0.00004
Ga2 0.00001 0.00036 -0.00257
Ru1 0.07762 -0.02167 -0.00951
Ru2 -0.00468 -0.00116 0.00335
Ru3 0.03708 0.00221 0.00242
Ru4 0.06479 0.03429 0.01366
Ru5 -0.00560 0.00513 0.00111
Ru6 0.00469 0.00026 -0.00217

O18 moved by -0.01500 -0.00003 0.00005
O1 -0.00286 -0.01048 0.00082
O2 -0.00394 -0.00897 0.00567
O3 -0.00059 -0.00061 -0.00369
O4 -0.01034 -0.00542 -0.00128
O5 0.01011 -0.00440 -0.00167
O6 0.00072 -0.00089 0.00245
O7 -0.00339 0.00504 -0.00563
O8 -0.00389 0.01183 0.00088
O9 -0.00029 0.00144 -0.00158
O10 0.00843 -0.00586 0.00057
O11 -0.00098 0.00103 -0.00125
O12 0.00031 -0.00173 0.00415
O13 -0.00497 0.00425 0.00120
O14 0.00580 0.00189 -0.00335
O15 -0.01219 -0.00042 -0.00172
O16 -0.01046 0.00904 -0.01983
O17 -0.00210 -0.00778 0.01094
O18 0.23184 0.01560 0.00676
P1 0.00325 -0.00955 -0.00222
P2 -0.00097 -0.00164 0.00762
Cr1 0.00811 -0.00063 -0.00013
Cr2 -0.03491 0.00207 -0.00152
Ga1 -0.00150 -0.00125 0.00158
Ga2 0.00019 -0.00006 0.00072
Ru1 -0.07941 0.02492 0.01090
Ru2 0.00749 0.00281 0.00222
Ru3 -0.04027 -0.00338 0.00208
Ru4 -0.06186 -0.03036 -0.01036
Ru5 -0.00554 0.00645 -0.00471
Ru6 0.00424 0.00708 0.00040

O18 moved by 0.00624 0.01364 -0.00005
O1 0.01049 0.01621 0.00363
O2 0.01098 0.00609 -0.01096
O3 -0.00045 -0.00688 0.00172
O4 0.00689 0.02385 0.01224
O5 -0.00656 0.00827 0.00319
O6 0.00176 -0.00221 0.00221
O7 -0.00484 0.00093 -0.00479
O8 -0.00634 0.00882 0.00341
O9 -0.00185 -0.00293 0.00328
O10 -0.00317 -0.01258 -0.00017
O11 -0.00065 0.00046 0.00042
O12 0.00044 -0.00474 0.00508
O13 -0.00509 0.00344 -0.00030
O14 0.00484 0.00133 -0.00137
O15 0.00577 -0.00779 -0.00606
O16 -0.00609 0.00190 -0.00817
O17 0.00552 0.00481 -0.01362
O18 -0.11627 -0.26018 0.00387
P1 0.00289 -0.00575 -0.00492
P2 -0.00271 0.00312 0.00427
Cr1 -0.00337 -0.00171 0.00071
Cr2 0.01302 0.04831 -0.00649
Ga1 -0.00003 0.00064 -0.00305
Ga2 0.00095 0.00208 -0.00483
Ru1 0.00097 0.04132 0.01185
Ru2 0.00095 0.00326 0.00344
Ru3 0.01466 0.04290 -0.00371
Ru4 0.07693 0.08055 0.01140
Ru5 -0.00502 0.00733 0.00366
Ru6 0.00542 -0.00085 -0.00594

O18 moved by -0.00624 -0.01364 0.00005
O1 -0.01024 -0.01553 -0.00428
O2 -0.01069 -0.00499 0.01086
O3 -0.00022 0.00301 -0.00339
O4 -0.00678 -0.02838 -0.00848
O5 0.00634 -0.01319 -0.00554
O6 0.00011 0.00278 -0.00240
O7 0.00442 0.00163 0.00555
O8 0.00479 -0.00617 -0.00660
O9 -0.00014 0.00408 -0.00284
O10 0.00316 0.00302 -0.00032
O11 -0.00128 -0.00003 -0.00106
O12 0.00031 0.00253 0.00008
O13 -0.00486 0.00271 0.00083
O14 0.00576 0.00192 -0.00323
O15 -0.00444 0.01189 0.00266
O16 0.00451 -0.00362 0.00759
O17 -0.00384 -0.01128 0.01081
O18 0.10844 0.26540 -0.01010
P1 0.00355 -0.00517 0.00816
P2 -0.00238 -0.00700 0.00102
Cr1 0.00476 0.00283 -0.00289
Cr2 -0.01361 -0.05284 0.00811
Ga1 0.00029 -0.00184 0.00449
Ga2 -0.00076 -0.00173 0.00294
Ru1 0.00194 -0.04182 -0.01140
Ru2 0.00176 -0.00170 0.00211
Ru3 -0.01745 -0.04412 0.00776
Ru4 -0.07074 -0.07478 -0.00740
Ru5 -0.00616 0.00419 -0.00731
Ru6 0.00349 0.00820 0.00425

O18 moved by 0.00267 0.00440 0.01409
O1 0.00348 0.01070 -0.00427
O2 -0.00436 -0.00683 0.00465
O3 0.00084 -0.00015 0.00147
O4 0.00345 0.01826 -0.00902
O5 -0.00219 0.00418 0.00387
O6 0.00032 -0.00011 0.00210
O7 0.00460 -0.00351 0.00587
O8 -0.00400 0.00756 -0.00425
O9 0.00001 0.00069 0.00210
O10 -0.00016 -0.00787 0.01997
O11 -0.00075 -0.00025 0.00275
O12 -0.00120 0.00060 0.00234
O13 -0.00519 0.00321 0.00109
O14 0.00463 0.00135 -0.00040
O15 0.00186 -0.00441 -0.00543
O16 0.01018 -0.00845 -0.00552
O17 -0.00758 -0.00811 -0.00623
O18 -0.05705 -0.07556 -0.20345
P1 0.00388 -0.00848 0.00167
P2 -0.00350 -0.00161 -0.00406
Cr1 -0.00060 -0.00006 0.00350
Cr2 0.00748 -0.00103 0.03909
Ga1 -0.00335 -0.00437 -0.00700
Ga2 0.00409 -0.00278 -0.01156
Ru1 -0.01515 0.03216 0.05128
Ru2 0.00087 0.00096 0.00396
Ru3 0.00627 -0.00159 0.06207
Ru4 0.05371 0.04200 0.06137
Ru5 -0.00527 0.01134 -0.00634
Ru6 0.00471 0.00214 -0.00163

O18 moved by -0.00267 -0.00440 -0.01409
O1 -0.00296 -0.00961 0.00377
O2 0.00477 0.00805 -0.00511
O3 -0.00137 -0.00369 -0.00314
O4 -0.00387 -0.02197 0.01224
O5 0.00218 -0.00911 -0.00631
O6 0.00154 0.00073 -0.00238
O7 -0.00494 0.00577 -0.00509
O8 0.00241 -0.00496 0.00121
O9 -0.00197 0.00044 -0.00175
O10 0.00028 -0.00147 -0.02096
O11 -0.00119 0.00069 -0.00349
O12 0.00199 -0.00291 0.00291
O13 -0.00479 0.00293 -0.00055
O14 0.00598 0.00191 -0.00417
O15 -0.00078 0.00842 0.00215
O16 -0.01163 0.00670 0.00532
O17 0.00890 0.00125 0.00374
O18 0.05419 0.07412 0.20844
P1 0.00255 -0.00235 0.00143
P2 -0.00163 -0.00220 0.00930
Cr1 0.00192 0.00121 -0.00565
Cr2 -0.00776 0.00330 -0.04027
Ga1 0.00368 0.00323 0.00852
Ga2 -0.00400 0.00314 0.00973
Ru1 0.01743 -0.03155 -0.05121
Ru2 0.00185 0.00064 0.00167
Ru3 -0.01000 0.00141 -0.06468
Ru4 -0.05107 -0.03940 -0.05832
Ru5 -0.00588 0.00008 0.00279
Ru6 0.00422 0.00521 -0.00012

P1 moved by 0.01500 0.00003 -0.00005
O1 -0.00028 0.00565 0.01193
O2 -0.00046 0.00757 0.02127
O3 0.00204 -0.00022 -0.00020
O4 0.00092 -0.00128 0.00189
O5 -0.00058 -0.00269 -0.00067
O6 -0.00067 -0.00415 0.00458
O7 0.00072 0.00031 -0.00197
O8 0.09098 0.01369 0.07200
O9 0.00078 0.00637 -0.00101
O10 -0.00053 0.00046 -0.00081
O11 -0.00104 0.00036 -0.00198
O12 0.06844 0.02856 -0.00008
O13 0.32248 -0.08880 -0.06367
O14 0.01377 0.00212 -0.00749
O15 0.00163 0.00142 -0.00222
O16 0.01751 0.00213 0.00402
O17 -0.00008 -0.00863 -0.00031
O18 -0.00037 0.00154 0.00029
P1 -0.59463 0.05715 0.02201
P2 -0.00937 -0.00115 0.01511
Cr1 0.00328 0.00183 0.00727
Cr2 -0.00781 -0.00044 -0.01322
Ga1 0.00210 -0.00188 0.00505
Ga2 0.00042 0.00184 -0.00116
Ru1 0.00258 -0.00174 -0.00431
Ru2 -0.00238 0.01475 -0.00470
Ru3 -0.00166 -0.01652 0.01180
Ru4 0.00007 0.00000 -0.00137
Ru5 0.01134 -0.01330 -0.06538
Ru6 0.08084 -0.00498 -0.00667

P1 moved by -0.01500 -0.00003 0.00005
O1 0.00058 -0.00447 -0.01266
O2 0.00074 -0.00632 -0.02155
O3 -0.00269 -0.00366 -0.00155
O4 -0.00143 -0.00299 0.00157
O5 0.00064 -0.00237 -0.00184
O6 0.00260 0.00473 -0.00476
O7 -0.00126 0.00209 0.00273
O8 -0.09407 -0.01137 -0.07728
O9 -0.00305 -0.00537 0.00142
O10 0.00050 -0.00998 0.00024
O11 -0.00082 0.00007 0.00134
O12 -0.06806 -0.03251 0.00558
O13 -0.30570 0.08203 0.05116
O14 -0.00344 0.00110 0.00307
O15 -0.00044 0.00275 -0.00108
O16 -0.01895 -0.00398 -0.00448
O17 0.00142 0.00213 -0.00224
O18 -0.00032 0.00219 -0.00133
P1 0.57854 -0.05220 -0.00385
P2 0.00460 -0.00258 -0.00955
Cr1 -0.00224 -0.00063 -0.00914
Cr2 0.00788 0.00260 0.01257
Ga1 -0.00180 0.00076 -0.00368
Ga2 -0.00033 -0.00163 -0.00050
Ru1 0.00038 0.00144 0.00408
Ru2 0.00507 -0.01291 0.01032
Ru3 -0.00117 0.01511 -0.00749
Ru4 -0.00075 -0.00009 0.00321
Ru5 -0.02180 0.02450 0.06123
Ru6 -0.07464 0.01158 0.00448

P1 moved by 0.00624 0.01364 -0.00005
O1 -0.00277 0.00459 0.00913
O2 0.00299 0.00031 -0.00020
O3 0.00148 0.00635 0.00262
O4 -0.00046 -0.00151 0.00263
O5 0.00068 -0.00224 -0.00014
O6 -0.00219 0.00249 0.00730
O7 -0.00198 0.00053 -0.00252
O8 0.05156 0.04624 0.06527
O9 -0.00325 0.00647 -0.00190
O10 0.00448 -0.01221 0.00262
O11 -0.00858 -0.00569 0.00180
O12 0.06439 0.18162 -0.05525
O13 0.01905 0.03823 0.01279
O14 0.01230 0.00074 -0.00776
O15 -0.00070 0.00001 -0.00568
O16 0.01664 -0.03822 0.00441
O17 0.00618 -0.01399 -0.00278
O18 0.00327 -0.00015 -0.00325
P1 -0.18916 -0.35512 -0.04649
P2 -0.00084 -0.00844 0.01723
Cr1 0.00867 0.00174 0.00719
Cr2 -0.01161 0.00038 0.00154
Ga1 0.00077 -0.00264 -0.00266
Ga2 0.00243 0.01419 -0.03470
Ru1 0.00229 -0.00137 -0.01454
Ru2 0.03070 0.04159 0.01614
Ru3 -0.04352 0.04530 0.03099
Ru4 0.00002 0.00253 0.00064
Ru5 -0.00512 0.00743 -0.00233
Ru6 0.04229 0.04081 -0.00208

P1 moved by -0.00624 -0.01364 0.00005
O1 0.00333 -0.00327 -0.00967
O2 -0.00252 0.00088 -0.00025
O3 -0.00209 -0.01012 -0.00439
O4 0.00008 -0.00291 0.00081
O5 -0.00071 -0.00301 -0.00236
O6 0.00411 -0.00176 -0.00761
O7 0.00150 0.00190 0.00332
O8 -0.05393 -0.04433 -0.06992
O9 0.00123 -0.00523 0.00239
O10 -0.00450 0.00265 -0.00319
O11 0.00665 0.00613 -0.00207
O12 -0.06186 -0.16228 0.05073
O13 -0.03195 -0.03045 -0.01171
O14 -0.00181 0.00251 0.00303
O15 0.00211 0.00436 0.00209
O16 -0.01836 0.03859 -0.00535
O17 -0.00471 0.00714 -0.00007
O18 -0.00404 0.00406 0.00217
P1 0.19883 0.31958 0.06114
P2 -0.00418 0.00465 -0.01167
Cr1 -0.00758 -0.00090 -0.00952
Cr2 0.01160 0.00159 -0.00266
Ga1 -0.00035 0.00137 0.00408
Ga2 -0.00242 -0.01381 0.03271
Ru1 0.00072 0.00120 0.01496
Ru2 -0.02835 -0.04023 -0.01080
Ru3 0.04061 -0.04648 -0.02715
Ru4 -0.00073 -0.00247 0.00133
Ru5 -0.00613 0.00423 -0.00061
Ru6 -0.03451 -0.03361 0.00024

P1 moved by 0.00267 0.00440 0.01409
O1 -0.01055 0.00539 0.01596
O2 0.00730 -0.00765 -0.02517
O3 -0.00209 0.00347 -0.00552
O4 0.00302 0.00324 -0.00713
O5 -0.00264 0.00239 -0.00896
O6 0.00156 0.00287 -0.00556
O7 -0.00712 -0.00628 -0.01840
O8 0.12107 0.06510 0.43379
O9 -0.00126 0.00535 0.00246
O10 0.00177 -0.00825 -0.00222
O11 -0.00354 -0.00055 -0.00326
O12 0.01613 0.00974 0.06503
O13 -0.07649 0.05378 0.07486
O14 0.01706 0.00334 -0.00596
O15 -0.00375 -0.00724 0.00016
O16 0.00229 0.00504 0.01815
O17 0.00134 -0.00600 0.00344
O18 0.00449 -0.00731 0.00071
P1 -0.08058 -0.17614 -0.72255
P2 0.00891 0.00177 0.03137
Cr1 0.04460 0.01338 0.04353
Cr2 -0.05091 0.01514 0.04963
Ga1 -0.00008 -0.00386 0.00968
Ga2 0.00071 -0.00441 0.00745
Ru1 0.00146 -0.01042 0.00270
Ru2 0.00010 0.00967 -0.01009
Ru3 0.00244 0.00017 -0.00926
Ru4 0.00026 0.00141 0.00026
Ru5 -0.02046 0.01884 0.03564
Ru6 0.02500 0.01800 0.02926

P1 moved by -0.00267 -0.00440 -0.01409
O1 0.01114 -0.00417 -0.01658
O2 -0.00679 0.00889 0.02490
O3 0.00162 -0.00756 0.00388
O4 -0.00348 -0.00747 0.01054
O5 0.00267 -0.00742 0.00644
O6 0.00030 -0.00240 0.00530
O7 0.00683 0.00875 0.01934
O8 -0.11304 -0.05783 -0.38842
O9 -0.00085 -0.00420 -0.00207
O10 -0.00176 -0.00121 0.00160
O11 0.00171 0.00116 0.00228
O12 -0.01534 -0.01322 -0.05871
O13 0.06886 -0.04778 -0.07268
O14 -0.00661 -0.00020 0.00113
O15 0.00482 0.01124 -0.00328
O16 -0.00399 -0.00691 -0.01849
O17 0.00003 -0.00065 -0.00576
O18 -0.00507 0.01088 -0.00173
P1 0.07642 0.16223 0.67288
P2 -0.01457 -0.00543 -0.02631
Cr1 -0.04313 -0.01218 -0.04522
Cr2 0.05032 -0.01301 -0.04979
Ga1 0.00030 0.00272 -0.00799
Ga2 -0.00050 0.00483 -0.00910
Ru1 0.00144 0.01007 -0.00295
Ru2 0.00267 -0.00816 0.01550
Ru3 -0.00525 -0.00174 0.01317
Ru4 -0.00090 -0.00144 0.00137
Ru5 0.00904 -0.00710 -0.03876
Ru6 -0.01685 -0.01071 -0.03046

P2 moved by 0.01500 0.00003 -0.00005
O1 -0.00052 0.00746 0.02018
O2 -0.00010 0.00334 0.01243
O3 0.07465 -0.02896 0.01818
O4 0.00178 -0.00082 -0.00044
O5 0.00126 -0.00586 0.00295
O6 0.00237 -0.00771 0.00354
O7 0.09182 0.03584 0.06557
O8 0.00019 0.00084 -0.00395
O9 -0.00249 0.00741 0.00094
O10 -0.00387 0.00385 -0.00065
O11 0.00677 -0.00191 -0.00277
O12 0.00280 -0.00266 0.00114
O13 0.00322 0.00007 -0.00522
O14 0.30431 0.04439 -0.09188
O15 0.00244 0.00262 -0.00052
O16 0.00134 0.00156 0.00107
O17 0.00011 -0.00617 0.00048
O18 -0.00193 0.00240 -0.00137
P1 -0.00395 -0.00047 0.01358
P2 -0.56674 -0.04836 0.03919
Cr1 -0.00702 -0.00461 -0.01209
Cr2 0.00289 0.00532 0.00705
Ga1 0.00221 -0.01328 0.00719
Ga2 -0.00279 0.01167 -0.00431
Ru1 0.00229 0.00024 -0.00525
Ru2 0.00073 0.00026 0.00220
Ru3 -0.00290 -0.00093 0.00465
Ru4 0.00216 -0.00265 0.00139
Ru5 0.06956 0.01057 -0.01212
Ru6 0.01945 -0.01339 -0.06115

P2 moved by -0.01500 -0.00003 0.00005
O1 0.00127 -0.00618 -0.02075
O2 0.00086 -0.00211 -0.01259
O3 -0.07492 0.02374 -0.01962
O4 -0.00220 -0.00350 0.00389
O5 -0.00129 0.00075 -0.00547
O6 -0.00026 0.00815 -0.00374
O7 -0.09087 -0.03215 -0.06253
O8 -0.00178 0.00186 0.00085
O9 0.00046 -0.00631 -0.00056
O10 0.00394 -0.01307 0.00010
O11 -0.00885 0.00225 0.00217
O12 -0.00197 0.00045 0.00409
O13 -0.01293 0.00597 0.00563
O14 -0.31972 -0.04550 0.10563
O15 -0.00118 0.00155 -0.00274
O16 -0.00289 -0.00322 -0.00156
O17 0.00128 -0.00047 -0.00307
O18 0.00119 0.00133 0.00031
P1 0.01004 -0.01050 -0.01075
P2 0.58381 0.04947 -0.05557
Cr1 0.00798 0.00577 0.00984
Cr2 -0.00294 -0.00333 -0.00804
Ga1 -0.00177 0.01231 -0.00566
Ga2 0.00277 -0.01135 0.00245
Ru1 0.00064 -0.00056 0.00495
Ru2 0.00199 0.00138 0.00332
Ru3 -0.00013 -0.00043 -0.00037
Ru4 -0.00279 0.00254 0.00064
Ru5 -0.07844 0.00054 0.00923
Ru6 -0.01127 0.02062 0.05993

P2 moved by 0.00624 0.01364 -0.00005
O1 0.00015 0.00050 0.00393
O2 -0.00269 0.00301 0.00630
O3 -0.00066 0.16660 -0.03172
O4 -0.00540 -0.01340 0.00717
O5 0.00636 -0.01545 0.00562
O6 0.00210 -0.00601 0.00064
O7 0.07941 0.14431 0.17630
O8 -0.00127 0.00006 -0.00851
O9 0.00289 0.00093 -0.00511
O10 -0.00186 -0.01956 -0.00510
O11 -0.00041 -0.02089 0.01397
O12 -0.00184 0.00016 -0.00308
O13 -0.00081 0.00066 -0.00112
O14 0.17215 0.06290 -0.05753
O15 0.00191 0.00840 -0.00077
O16 0.00146 0.00042 0.00181
O17 -0.00139 -0.00632 0.01079
O18 -0.00125 0.00727 -0.00217
P1 0.00091 -0.01034 0.01211
P2 -0.28027 -0.47529 -0.09007
Cr1 -0.02358 0.00953 0.01670
Cr2 0.01989 0.01180 0.02134
Ga1 -0.04023 0.04026 0.01763
Ga2 0.03962 0.06085 0.00943
Ru1 0.00259 -0.00169 -0.00797
Ru2 0.00054 0.00117 -0.01293
Ru3 -0.00300 0.00048 0.00543
Ru4 -0.00199 0.00436 -0.04533
Ru5 0.02589 0.04964 -0.00966
Ru6 0.01082 -0.00437 -0.02808

P2 moved by -0.00624 -0.01364 0.00005
O1 0.00049 0.00078 -0.00444
O2 0.00315 -0.00177 -0.00658
O3 -0.00331 -0.15164 0.02479
O4 0.00506 0.00913 -0.00367
O5 -0.00646 0.01035 -0.00812
O6 -0.00016 0.00679 -0.00087
O7 -0.08113 -0.14607 -0.18789
O8 -0.00038 0.00262 0.00527
O9 -0.00501 0.00032 0.00549
O10 0.00195 0.01009 0.00462
O11 -0.00165 0.02205 -0.01540
O12 0.00270 -0.00222 0.00815
O13 -0.00920 0.00547 0.00172
O14 -0.16818 -0.05796 0.05713
O15 -0.00070 -0.00422 -0.00252
O16 -0.00313 -0.00224 -0.00235
O17 0.00284 -0.00044 -0.01331
O18 0.00053 -0.00349 0.00107
P1 0.00541 -0.00081 -0.00890
P2 0.28609 0.45315 0.10977
Cr1 0.02462 -0.00824 -0.01874
Cr2 -0.02003 -0.00954 -0.02222
Ga1 0.04075 -0.04151 -0.01628
Ga2 -0.03964 -0.06014 -0.01147
Ru1 0.00037 0.00130 0.00777
Ru2 0.00228 0.00056 0.01901
Ru3 -0.00004 -0.00182 -0.00118
Ru4 0.00121 -0.00428 0.04704
Ru5 -0.03643 -0.03780 0.00604
Ru6 -0.00195 0.01155 0.02605

P2 moved by 0.00267 0.00440 0.01409
O1 0.00703 -0.00742 -0.02376
O2 -0.01000 0.00564 0.01630
O3 0.01960 0.01558 0.06361
O4 -0.00264 -0.01049 0.00213
O5 0.00326 -0.01292 0.00178
O6 0.00032 -0.00537 0.00715
O7 0.10945 0.19773 0.34893
O8 -0.00723 -0.00302 -0.02076
O9 -0.00027 -0.00259 -0.00367
O10 -0.00050 0.00299 0.00309
O11 0.00048 0.00369 0.00991
O12 -0.00162 -0.00586 0.00057
O13 0.00644 0.00040 -0.00315
O14 -0.06939 -0.00153 0.09005
O15 0.00589 0.00839 -0.01008
O16 -0.00069 0.00164 -0.00608
O17 0.00116 -0.00119 -0.00403
O18 -0.00536 0.00738 -0.00803
P1 0.01410 0.00304 0.02917
P2 -0.07200 -0.26408 -0.64379
Cr1 -0.04782 0.01987 0.04472
Cr2 0.04231 0.01792 0.04065
Ga1 -0.00225 0.01028 -0.01008
Ga2 0.00289 0.01276 -0.01550
Ru1 0.00145 -0.00047 -0.00037
Ru2 0.00215 -0.00065 0.01106
Ru3 -0.00318 0.00167 0.01064
Ru4 0.00051 -0.01616 0.00374
Ru5 0.01514 0.01249 0.03036
Ru6 -0.00922 0.01028 0.03547

P2 moved by -0.00267 -0.00440 -0.01409
O1 -0.00648 0.00868 0.02315
O2 0.01047 -0.00440 -0.01658
O3 -0.02026 -0.02093 -0.06477
O4 0.00223 0.00628 0.00118
O5 -0.00331 0.00794 -0.00443
O6 0.00157 0.00603 -0.00745
O7 -0.11867 -0.22211 -0.38829
O8 0.00543 0.00568 0.01749
O9 -0.00176 0.00371 0.00422
O10 0.00056 -0.01245 -0.00358
O11 -0.00241 -0.00332 -0.01049
O12 0.00229 0.00347 0.00477
O13 -0.01627 0.00575 0.00396
O14 0.07768 0.00372 -0.09598
O15 -0.00473 -0.00430 0.00688
O16 -0.00091 -0.00325 0.00554
O17 0.00025 -0.00547 0.00145
O18 0.00472 -0.00374 0.00705
P1 -0.00715 -0.01371 -0.02594
P2 0.07645 0.29063 0.69148
Cr1 0.04936 -0.01908 -0.04725
Cr2 -0.04282 -0.01616 -0.04170
Ga1 0.00276 -0.01172 0.01147
Ga2 -0.00291 -0.01253 0.01353
Ru1 0.00148 0.00016 0.00039
Ru2 0.00059 0.00225 -0.00562
Ru3 0.00009 -0.00301 -0.00650
Ru4 -0.00114 0.01621 -0.00177
Ru5 -0.02549 -0.00137 -0.03441
Ru6 0.01842 -0.00294 -0.03777

Cr1 moved by 0.01500 0.00003 -0.00005
O1 0.12053 -0.01380 -0.05687
O2 0.12406 0.02639 0.06581
O3 0.00135 0.00564 0.00271
O4 -0.00690 -0.00105 0.00185
O5 0.03094 -0.00632 0.00082
O6 0.00076 -0.00450 -0.00026
O7 0.06326 -0.00027 -0.01598
O8 0.05641 0.00945 0.01455
O9 0.00011 -0.00284 0.00264
O10 -0.00061 -0.00085 -0.00273
O11 -0.00018 -0.00244 0.00188
O12 -0.00002 0.00283 -0.00456
O13 0.00041 -0.00305 -0.01697
O14 0.00077 0.00716 0.02122
O15 0.03233 0.00277 -0.00235
O16 -0.00199 -0.00513 -0.00465
O17 -0.00081 0.00083 0.00057
O18 -0.00778 0.00070 -0.00013
P1 0.00594 0.00227 0.04494
P2 -0.01011 -0.02507 -0.04041
Cr1 -0.52242 -0.00843 -0.00537
Cr2 0.12419 0.00278 -0.00044
Ga1 -0.00017 -0.00005 -0.00182
Ga2 0.00166 -0.00064 -0.00020
Ru1 -0.00241 0.01890 -0.01039
Ru2 0.00263 0.00307 0.00327
Ru3 -0.00013 -0.00061 0.00320
Ru4 0.00192 -0.01515 0.01171
Ru5 -0.01232 0.01458 0.02289
Ru6 -0.00136 -0.00715 -0.03497

Cr1 moved by -0.01500 -0.00003 0.00005
O1 -0.11230 0.01321 0.04974
O2 -0.11692 -0.02253 -0.05995
O3 -0.00189 -0.00955 -0.00443
O4 0.00648 -0.00305 0.00156
O5 -0.03114 0.00132 -0.00328
O6 0.00106 0.00510 0.00007
O7 -0.06800 0.00405 0.02038
O8 -0.06312 -0.00779 -0.02159
O9 -0.00211 0.00396 -0.00223
O10 0.00069 -0.00869 0.00215
O11 -0.00177 0.00288 -0.00256
O12 0.00077 -0.00515 0.00982
O13 -0.01040 0.00921 0.01757
O14 0.00975 -0.00391 -0.02579
O15 -0.03119 0.00099 -0.00091
O16 0.00049 0.00356 0.00416
O17 0.00220 -0.00753 -0.00309
O18 0.00707 0.00285 -0.00090
P1 0.00023 -0.01324 -0.04230
P2 0.00502 0.02140 0.04590
Cr1 0.51798 0.00847 0.00384
Cr2 -0.12352 -0.00051 -0.00013
Ga1 0.00045 -0.00113 0.00324
Ga2 -0.00152 0.00094 -0.00159
Ru1 0.00544 -0.01926 0.01029
Ru2 0.00003 -0.00146 0.00241
Ru3 -0.00294 -0.00073 0.00099
Ru4 -0.00263 0.01519 -0.01004
Ru5 0.00122 -0.00308 -0.02652
Ru6 0.01064 0.01449 0.03318

Cr1 moved by 0.00624 0.01364 -0.00005
O1 0.03295 0.01738 -0.00360
O2 0.07925 0.04237 0.05500
O3 0.00416 -0.00465 0.00139
O4 -0.00298 -0.00371 0.00221
O5 0.01193 0.01843 -0.01041
O6 -0.00343 -0.00654 0.00091
O7 0.01631 0.01723 0.00255
O8 0.03199 0.01997 0.01330
O9 -0.00219 0.00014 0.00137
O10 0.00203 -0.00153 0.00158
O11 -0.00129 0.00161 0.00532
O12 0.00267 0.00409 -0.00287
O13 -0.00262 -0.00047 -0.01087
O14 0.00481 0.00251 0.00348
O15 0.01410 0.04565 -0.01210
O16 -0.00589 -0.00952 -0.00438
O17 0.00227 -0.00457 0.00091
O18 -0.00233 -0.00138 -0.00034
P1 0.00546 -0.00146 0.03143
P2 -0.01040 -0.00070 0.00079
Cr1 -0.22366 -0.21575 -0.05842
Cr2 0.05127 -0.01467 -0.01473
Ga1 0.00047 0.00439 -0.01985
Ga2 0.00047 -0.00100 -0.00264
Ru1 0.02467 0.04353 0.01001
Ru2 0.00374 0.00513 -0.01744
Ru3 0.00039 0.00022 0.00014
Ru4 -0.02584 0.03048 0.02202
Ru5 -0.00894 0.01064 0.01451
Ru6 0.00066 0.00217 -0.00926

Cr1 moved by -0.00624 -0.01364 0.00005
O1 -0.03328 -0.01623 0.00362
O2 -0.07563 -0.04088 -0.05235
O3 -0.00474 0.00086 -0.00312
O4 0.00261 -0.00054 0.00124
O5 -0.01207 -0.02884 0.00989
O6 0.00529 0.00712 -0.00116
O7 -0.01631 -0.01480 -0.00210
O8 -0.03513 -0.01707 -0.01771
O9 0.00010 0.00098 -0.00088
O10 -0.00200 -0.00804 -0.00218
O11 -0.00065 -0.00116 -0.00614
O12 -0.00187 -0.00629 0.00812
O13 -0.00740 0.00662 0.01149
O14 0.00572 0.00079 -0.00802
O15 -0.01337 -0.03513 0.00701
O16 0.00430 0.00783 0.00388
O17 -0.00083 -0.00211 -0.00338
O18 0.00159 0.00510 -0.00074
P1 0.00080 -0.00956 -0.02846
P2 0.00523 -0.00343 0.00432
Cr1 0.22393 0.21590 0.05430
Cr2 -0.05127 0.01663 0.01402
Ga1 -0.00020 -0.00568 0.02163
Ga2 -0.00033 0.00135 0.00082
Ru1 -0.02171 -0.04385 -0.01009
Ru2 -0.00096 -0.00349 0.02302
Ru3 -0.00342 -0.00161 0.00400
Ru4 0.02523 -0.03046 -0.02030
Ru5 -0.00210 0.00081 -0.01806
Ru6 0.00851 0.00517 0.00733

Cr1 moved by 0.00267 0.00440 0.01409
O1 -0.04308 0.02429 0.07859
O2 0.10167 0.04219 0.11028
O3 0.00256 -0.01182 -0.00004
O4 -0.00152 -0.00024 0.00769
O5 0.00592 0.00501 0.03635
O6 -0.00069 -0.00761 0.00011
O7 -0.02867 0.01570 0.04617
O8 0.03886 0.01784 0.04427
O9 -0.00156 0.00260 -0.00471
O10 0.00018 -0.00023 -0.00577
O11 -0.00046 0.00336 -0.00734
O12 0.00196 0.00650 -0.00686
O13 -0.00335 -0.00290 -0.01962
O14 0.00797 -0.00115 -0.01403
O15 0.00529 0.01088 0.03491
O16 -0.00269 -0.00736 -0.00107
O17 0.00136 -0.00657 0.00109
O18 -0.00219 0.00301 0.00360
P1 0.01155 0.00135 0.05417
P2 -0.01593 0.02069 0.04094
Cr1 -0.10157 -0.12762 -0.38399
Cr2 0.02216 -0.01813 -0.06086
Ga1 -0.00110 -0.00623 0.00558
Ga2 0.00163 -0.00245 0.00367
Ru1 -0.00084 0.01651 -0.01297
Ru2 0.00277 -0.00606 0.00643
Ru3 -0.00019 -0.00124 0.00446
Ru4 0.00306 0.00315 -0.00977
Ru5 -0.00311 0.01700 0.03219
Ru6 0.00004 0.00954 0.01653

Cr1 moved by -0.00267 -0.00440 -0.01409
O1 0.04634 -0.02345 -0.08050
O2 -0.09233 -0.03817 -0.10442
O3 -0.00306 0.00795 -0.00161
O4 0.00107 -0.00396 -0.00423
O5 -0.00595 -0.01001 -0.03887
O6 0.00252 0.00814 -0.00027
O7 0.02576 -0.01247 -0.04344
O8 -0.04552 -0.01608 -0.05099
O9 -0.00046 -0.00148 0.00514
O10 -0.00015 -0.00926 0.00514
O11 -0.00149 -0.00293 0.00675
O12 -0.00120 -0.00880 0.01210
O13 -0.00661 0.00908 0.02030
O14 0.00254 0.00443 0.00958
O15 -0.00405 -0.00701 -0.03795
O16 0.00122 0.00588 0.00057
O17 0.00004 -0.00010 -0.00366
O18 0.00147 0.00065 -0.00464
P1 -0.00588 -0.01234 -0.05161
P2 0.01023 -0.02445 -0.03564
Cr1 0.09931 0.12667 0.37859
Cr2 -0.02230 0.02021 0.06011
Ga1 0.00140 0.00493 -0.00411
Ga2 -0.00150 0.00276 -0.00557
Ru1 0.00378 -0.01685 0.01280
Ru2 -0.00006 0.00763 -0.00077
Ru3 -0.00290 -0.00013 -0.00016
Ru4 -0.00373 -0.00314 0.01148
Ru5 -0.00773 -0.00550 -0.03581
Ru6 0.00927 -0.00220 -0.01831

Cr2 moved by 0.01500 0.00003 -0.00005
O1 0.11773 0.02348 0.06038
O2 0.11123 -0.01575 -0.04813
O3 -0.00004 -0.00875 -0.00420
O4 0.03146 0.00064 0.00050
O5 -0.00640 -0.00373 -0.00118
O6 0.00086 0.00435 0.00020
O7 0.05883 0.00235 0.02117
O8 0.06913 -0.00860 -0.02060
O9 -0.00173 0.00366 -0.00249
O10 0.00084 -0.00797 0.00250
O11 -0.00201 0.00236 -0.00314
O12 0.00131 -0.00485 0.00994
O13 -0.00898 0.01034 0.02309
O14 0.01097 -0.00177 -0.02049
O15 -0.00617 0.00305 -0.00271
O16 0.00092 0.00325 0.00325
O17 0.00131 -0.00753 -0.00229
O18 0.03437 0.00059 0.00127
P1 -0.00474 -0.01477 -0.04819
P2 0.00055 0.01888 0.04104
Cr1 0.12403 0.00024 -0.00072
Cr2 -0.51684 -0.00095 -0.00190
Ga1 0.00054 -0.00079 0.00205
Ga2 -0.00150 0.00063 0.00003
Ru1 -0.00169 -0.01857 0.00991
Ru2 0.00138 0.00009 0.00415
Ru3 -0.00163 -0.00155 -0.00005
Ru4 0.00066 0.01584 -0.01145
Ru5 -0.01172 -0.00458 -0.03581
Ru6 -0.00265 0.01040 0.02385

Cr2 moved by -0.01500 -0.00003 0.00005
O1 -0.12393 -0.02454 -0.06729
O2 -0.11837 0.01913 0.05419
O3 -0.00060 0.00479 0.00248
O4 -0.03166 -0.00463 0.00287
O5 0.00641 -0.00117 -0.00135
O6 0.00107 -0.00376 -0.00041
O7 -0.05441 0.00121 -0.01662
O8 -0.06636 0.01001 0.01371
O9 -0.00031 -0.00253 0.00289
O10 -0.00081 -0.00158 -0.00313
O11 0.00008 -0.00190 0.00244
O12 -0.00054 0.00256 -0.00469
O13 -0.00088 -0.00422 -0.02257
O14 -0.00031 0.00500 0.01582
O15 0.00741 0.00094 -0.00052
O16 -0.00254 -0.00491 -0.00377
O17 0.00011 0.00082 -0.00019
O18 -0.03496 0.00275 -0.00221
P1 0.01115 0.00385 0.05104
P2 -0.00541 -0.02245 -0.03534
Cr1 -0.12369 0.00076 -0.00162
Cr2 0.52234 0.00342 0.00116
Ga1 -0.00026 -0.00044 -0.00045
Ga2 0.00164 -0.00027 -0.00199
Ru1 0.00456 0.01820 -0.00994
Ru2 0.00139 0.00156 0.00136
Ru3 -0.00139 0.00021 0.00433
Ru4 -0.00137 -0.01585 0.01315
Ru5 0.00020 0.01608 0.03223
Ru6 0.01151 -0.00305 -0.02555

Cr2 moved by 0.00624 0.01364 -0.00005
O1 0.07237 0.03998 0.04676
O2 0.02886 0.01914 -0.00075
O3 -0.00265 -0.01103 -0.00200
O4 0.01313 0.03135 -0.01175
O5 -0.00259 -0.00621 -0.00128
O6 0.00509 -0.00449 0.00125
O7 0.02991 0.01635 0.01615
O8 0.01418 0.01575 0.00042
O9 -0.00057 0.00347 -0.00108
O10 -0.00173 -0.00434 0.00778
O11 0.00007 0.00136 0.00107
O12 0.00036 0.00103 0.00274
O13 -0.00601 0.00459 0.00614
O14 0.00694 -0.00162 -0.01416
O15 -0.00367 0.00074 -0.00113
O16 0.00258 -0.00116 0.00143
O17 -0.00112 -0.00761 -0.00131
O18 0.01334 0.05595 -0.01900
P1 -0.00136 -0.00929 -0.00521
P2 0.00276 0.01553 0.03159
Cr1 0.05353 -0.01579 -0.01453
Cr2 -0.21767 -0.23557 -0.04474
Ga1 -0.00035 -0.00021 0.00050
Ga2 -0.00041 0.00679 -0.02221
Ru1 -0.02604 0.02796 0.01705
Ru2 0.00117 -0.00064 0.00082
Ru3 -0.00268 -0.00033 -0.01558
Ru4 0.02761 0.04491 0.01196
Ru5 -0.00871 0.00436 -0.01003
Ru6 0.00368 0.00898 0.01911

Cr2 moved by -0.00624 -0.01364 0.00005
O1 -0.07463 -0.03862 -0.05001
O2 -0.02739 -0.01795 -0.00020
O3 0.00201 0.00717 0.00023
O4 -0.01345 -0.04167 0.01714
O5 0.00264 0.00115 -0.00121
O6 -0.00321 0.00509 -0.00150
O7 -0.02879 -0.01382 -0.01408
O8 -0.01634 -0.01295 -0.00318
O9 -0.00146 -0.00234 0.00152
O10 0.00179 -0.00520 -0.00841
O11 -0.00201 -0.00092 -0.00181
O12 0.00040 -0.00321 0.00243
O13 -0.00390 0.00152 -0.00562
O14 0.00373 0.00488 0.00949
O15 0.00480 0.00341 -0.00218
O16 -0.00416 -0.00053 -0.00191
O17 0.00254 0.00094 -0.00116
O18 -0.01370 -0.04496 0.01541
P1 0.00788 -0.00163 0.00857
P2 -0.00760 -0.01939 -0.02597
Cr1 -0.05249 0.01709 0.01230
Cr2 0.21793 0.23604 0.04584
Ga1 0.00062 -0.00099 0.00107
Ga2 0.00057 -0.00654 0.02065
Ru1 0.02888 -0.02835 -0.01720
Ru2 0.00157 0.00224 0.00472
Ru3 -0.00037 -0.00097 0.01968
Ru4 -0.02826 -0.04498 -0.01020
Ru5 -0.00267 0.00714 0.00657
Ru6 0.00509 -0.00165 -0.02097

Cr2 moved by 0.00267 0.00440 0.01409
O1 0.09321 0.03765 0.10598
O2 -0.04530 0.02756 0.07786
O3 -0.00033 -0.01371 -0.00163
O4 0.00537 0.00894 0.03745
O5 -0.00140 -0.00135 0.00399
O6 0.00201 -0.00556 0.00036
O7 0.04173 0.01396 0.05011
O8 -0.02863 0.01704 0.04366
O9 -0.00182 0.00392 -0.00559
O10 0.00069 -0.00108 -0.00308
O11 -0.00120 0.00381 -0.00879
O12 0.00220 0.00546 -0.00437
O13 -0.00249 -0.00075 -0.01102
O14 0.00707 -0.00365 -0.02248
O15 -0.00001 0.00354 0.00419
O16 0.00054 -0.00493 0.00086
O17 0.00053 -0.00834 0.00045
O18 0.00685 0.00993 0.03614
P1 -0.01030 0.00073 0.04676
P2 0.00681 0.02414 0.04766
Cr1 0.02280 -0.01966 -0.06119
Cr2 -0.09399 -0.12142 -0.38421
Ga1 -0.00115 -0.00191 0.00604
Ga2 0.00161 -0.00972 0.00643
Ru1 0.00140 0.00946 -0.00923
Ru2 0.00090 -0.00155 0.00741
Ru3 -0.00118 -0.00772 0.00190
Ru4 -0.00240 0.00957 -0.01394
Ru5 -0.01054 0.01101 0.01552
Ru6 0.00706 0.01464 0.03274

Cr2 moved by -0.00267 -0.00440 -0.01409
O1 -0.10159 -0.03880 -0.11288
O2 0.04309 -0.02585 -0.07683
O3 -0.00033 0.00974 -0.00007
O4 -0.00570 -0.01300 -0.03417
O5 0.00142 -0.00366 -0.00650
O6 -0.00008 0.00612 -0.00054
O7 -0.03731 -0.01037 -0.04582
O8 0.02948 -0.01497 -0.04879
O9 -0.00021 -0.00283 0.00604
O10 -0.00065 -0.00845 0.00248
O11 -0.00074 -0.00333 0.00806
O12 -0.00147 -0.00773 0.00954
O13 -0.00736 0.00684 0.01143
O14 0.00354 0.00683 0.01773
O15 0.00123 0.00055 -0.00746
O16 -0.00217 0.00326 -0.00143
O17 0.00088 0.00170 -0.00295
O18 -0.00755 -0.00655 -0.03686
P1 0.01735 -0.01163 -0.04365
P2 -0.01113 -0.02767 -0.04189
Cr1 -0.02166 0.02083 0.05910
Cr2 0.09730 0.12499 0.38666
Ga1 0.00143 0.00073 -0.00456
Ga2 -0.00150 0.00995 -0.00835
Ru1 0.00154 -0.00985 0.00917
Ru2 0.00187 0.00320 -0.00181
Ru3 -0.00186 0.00642 0.00230
Ru4 0.00170 -0.00963 0.01567
Ru5 -0.00102 0.00053 -0.01914
Ru6 0.00156 -0.00735 -0.03446

Ga1 moved by 0.01500 0.00003 -0.00005
O1 0.00056 0.00121 -0.00089
O2 0.00051 -0.00437 0.00025
O3 -0.00595 0.01713 -0.00111
O4 -0.00830 -0.00113 0.00239
O5 0.01822 -0.00208 -0.00032
O6 0.02845 0.00534 0.00673
O7 0.00017 0.01181 0.00308
O8 -0.00095 0.00141 -0.00029
O9 0.01401 -0.00356 0.00029
O10 0.05042 0.01388 0.00637
O11 0.07251 -0.04954 -0.01425
O12 -0.00631 -0.00411 0.00313
O13 -0.00505 0.00122 -0.00020
O14 0.00649 0.00888 -0.00691
O15 0.00045 0.00095 0.00233
O16 0.00373 0.00267 -0.00057
O17 -0.00102 -0.00242 0.00030
O18 0.00127 0.00094 -0.00428
P1 0.00514 -0.00577 0.00110
P2 -0.00047 -0.04750 0.01391
Cr1 0.00036 0.00114 -0.00255
Cr2 0.00021 0.00036 -0.00164
Ga1 -0.27973 0.00019 0.00836
Ga2 0.10781 -0.00076 0.00175
Ru1 0.00173 0.00031 0.02043
Ru2 -0.00080 0.00047 -0.03559
Ru3 0.00120 0.00195 0.02871
Ru4 0.00144 0.00019 -0.01939
Ru5 -0.01045 0.04947 -0.01307
Ru6 0.00437 0.00169 0.00193

Ga1 moved by -0.01500 -0.00003 0.00005
O1 0.00006 0.00004 0.00038
O2 -0.00004 0.00556 -0.00057
O3 0.00648 -0.02175 -0.00104
O4 0.00786 -0.00311 0.00117
O5 -0.01826 -0.00304 -0.00205
O6 -0.02976 -0.00760 -0.00813
O7 -0.00067 -0.00936 -0.00231
O8 -0.00073 0.00129 -0.00282
O9 -0.01617 0.00476 -0.00010
O10 -0.04660 -0.01992 -0.00528
O11 -0.07974 0.05470 0.01669
O12 0.00713 0.00192 0.00194
O13 -0.00491 0.00495 0.00072
O14 0.00419 -0.00556 0.00225
O15 0.00080 0.00321 -0.00550
O16 -0.00534 -0.00431 0.00010
O17 0.00253 -0.00430 -0.00278
O18 -0.00194 0.00276 0.00321
P1 0.00128 -0.00525 0.00214
P2 -0.00461 0.04332 -0.00848
Cr1 0.00097 -0.00004 0.00042
Cr2 -0.00057 0.00178 0.00086
Ga1 0.28399 -0.00627 -0.01005
Ga2 -0.10803 0.00151 -0.00367
Ru1 0.00129 -0.00071 -0.02074
Ru2 0.00361 0.00115 0.04125
Ru3 -0.00434 -0.00330 -0.02433
Ru4 -0.00222 -0.00026 0.02100
Ru5 -0.00078 -0.03799 0.00948
Ru6 0.00457 0.00580 -0.00375

Ga1 moved by 0.00624 0.01364 -0.00005
O1 -0.00052 0.00080 0.00276
O2 -0.00097 -0.00622 0.00002
O3 0.00821 0.00096 -0.00324
O4 -0.00438 0.00418 0.00253
O5 0.00654 0.01751 0.00543
O6 0.01942 0.02790 0.00536
O7 0.00084 -0.00312 -0.00204
O8 -0.00005 0.00164 -0.00034
O9 0.00467 0.01900 0.00245
O10 0.04684 0.03386 0.00797
O11 -0.01269 0.02518 0.00608
O12 0.00004 0.00384 0.00159
O13 -0.00578 0.00165 0.00072
O14 0.00732 -0.00623 -0.00017
O15 -0.00052 0.00359 -0.00396
O16 0.00018 -0.00055 -0.00357
O17 0.00127 -0.00187 -0.00312
O18 0.00088 0.00244 -0.00615
P1 0.00277 -0.00699 -0.00115
P2 -0.01333 0.02546 0.00566
Cr1 0.00097 0.00563 -0.00877
Cr2 -0.00015 0.00120 -0.00233
Ga1 -0.11490 -0.15113 -0.03942
Ga2 0.04528 -0.04291 -0.01436
Ru1 -0.00033 -0.00439 0.02596
Ru2 0.00488 -0.00637 0.00835
Ru3 -0.00368 -0.00910 0.02887
Ru4 0.00269 -0.00714 0.00542
Ru5 0.00046 0.05954 -0.00897
Ru6 0.00409 0.01161 -0.01158

Ga1 moved by -0.00624 -0.01364 0.00005
O1 0.00113 0.00048 -0.00327
O2 0.00141 0.00736 -0.00029
O3 -0.00878 -0.00503 0.00160
O4 0.00392 -0.00846 0.00097
O5 -0.00648 -0.02256 -0.00792
O6 -0.02210 -0.03094 -0.00717
O7 -0.00131 0.00550 0.00281
O8 -0.00161 0.00108 -0.00274
O9 -0.00672 -0.01792 -0.00204
O10 -0.04121 -0.03927 -0.00631
O11 0.01109 -0.02553 -0.00693
O12 0.00073 -0.00614 0.00355
O13 -0.00413 0.00450 -0.00025
O14 0.00318 0.00960 -0.00447
O15 0.00177 0.00056 0.00072
O16 -0.00167 -0.00104 0.00310
O17 0.00014 -0.00480 0.00059
O18 -0.00157 0.00124 0.00510
P1 0.00359 -0.00387 0.00433
P2 0.00840 -0.02909 -0.00056
Cr1 0.00030 -0.00453 0.00648
Cr2 -0.00014 0.00087 0.00151
Ga1 0.11370 0.15010 0.04065
Ga2 -0.04498 0.04335 0.01250
Ru1 0.00325 0.00411 -0.02627
Ru2 -0.00206 0.00787 -0.00305
Ru3 0.00058 0.00772 -0.02452
Ru4 -0.00345 0.00718 -0.00355
Ru5 -0.01180 -0.04813 0.00544
Ru6 0.00488 -0.00419 0.00999

Ga1 moved by 0.00267 0.00440 0.01409
O1 0.00342 0.00160 -0.01174
O2 0.00152 -0.00042 0.00276
O3 0.00337 -0.00613 0.01051
O4 -0.00139 0.00253 0.00384
O5 0.00115 -0.00594 0.00544
O6 0.01540 0.01537 0.02371
O7 -0.00130 0.00095 0.00316
O8 -0.00415 0.00160 -0.01070
O9 0.00230 -0.00658 0.02546
O10 0.03443 0.01770 0.02264
O11 -0.03404 0.03258 0.03148
O12 0.00010 0.00324 0.00236
O13 -0.00516 0.00452 0.00263
O14 0.00266 -0.00277 0.00496
O15 0.00145 -0.00209 -0.01185
O16 -0.00486 -0.00836 -0.01473
O17 0.00061 -0.00314 -0.00903
O18 -0.00065 -0.00155 -0.00901
P1 0.00732 -0.01131 0.01038
P2 0.00000 0.01971 -0.01238
Cr1 -0.00153 -0.01807 0.00803
Cr2 0.00104 0.00024 0.00432
Ga1 -0.04079 -0.09473 -0.18136
Ga2 0.01784 -0.02860 -0.03258
Ru1 0.02273 0.01826 0.03850
Ru2 -0.01546 0.01883 0.03817
Ru3 0.01925 0.01962 0.03873
Ru4 -0.02085 0.01756 0.02693
Ru5 -0.00802 0.03240 -0.01662
Ru6 0.00365 -0.01704 0.00599

Ga1 moved by -0.00267 -0.00440 -0.01409
O1 -0.00283 -0.00034 0.01124
O2 -0.00106 0.00161 -0.00318
O3 -0.00381 0.00206 -0.01224
O4 0.00095 -0.00682 -0.00047
O5 -0.00102 0.00174 -0.01205
O6 -0.01534 -0.01621 -0.02423
O7 0.00081 0.00138 -0.00251
O8 0.00250 0.00111 0.00763
O9 -0.00392 0.00615 -0.02068
O10 -0.03212 -0.02540 -0.02286
O11 0.03095 -0.03164 -0.03224
O12 0.00063 -0.00550 0.00290
O13 -0.00480 0.00162 -0.00205
O14 0.00793 0.00602 -0.00952
O15 -0.00028 0.00626 0.00861
O16 0.00332 0.00668 0.01427
O17 0.00077 -0.00353 0.00644
O18 -0.00004 0.00528 0.00797
P1 -0.00087 0.00042 -0.00728
P2 -0.00509 -0.02343 0.01770
Cr1 0.00288 0.01930 -0.01021
Cr2 -0.00138 0.00184 -0.00501
Ga1 0.04119 0.09349 0.18270
Ga2 -0.01770 0.02892 0.03083
Ru1 -0.02015 -0.01882 -0.03918
Ru2 0.01785 -0.01714 -0.03235
Ru3 -0.02189 -0.02077 -0.03393
Ru4 0.02045 -0.01773 -0.02549
Ru5 -0.00315 -0.02093 0.01304
Ru6 0.00528 0.02435 -0.00779

Ga2 moved by 0.01500 0.00003 -0.00005
O1 0.00016 0.00020 -0.00055
O2 -0.00113 0.00634 -0.00152
O3 0.01089 -0.01659 -0.00054
O4 0.01701 -0.00259 0.00343
O5 -0.00872 -0.00368 -0.00201
O6 0.03062 -0.00598 -0.00399
O7 -0.00102 -0.01105 -0.00260
O8 -0.00078 0.00085 -0.00202
O9 -0.00966 0.00310 0.00119
O10 0.03864 -0.01234 -0.00889
O11 0.08543 0.05073 0.02894
O12 0.00872 0.00029 0.00465
O13 -0.00487 0.00457 0.00109
O14 0.00380 -0.00556 0.00340
O15 0.00191 0.00324 -0.00641
O16 -0.00455 -0.00425 -0.00012
O17 0.00367 -0.00451 -0.00334
O18 -0.00042 0.00288 0.00349
P1 0.00359 -0.00272 0.00128
P2 -0.00542 0.04297 -0.00766
Cr1 0.00226 0.00037 0.00033
Cr2 -0.00173 0.00125 0.00149
Ga1 0.10823 -0.00046 -0.00066
Ga2 -0.28393 -0.00942 -0.03262
Ru1 0.00288 -0.00209 -0.02083
Ru2 0.00328 -0.00019 0.03884
Ru3 0.00016 -0.00113 -0.02305
Ru4 0.00235 0.00093 0.02274
Ru5 -0.00582 -0.03874 0.00778
Ru6 0.00446 0.00357 -0.00181

Ga2 moved by -0.01500 -0.00003 0.00005
O1 0.00043 0.00106 0.00000
O2 0.00155 -0.00519 0.00117
O3 -0.01253 0.01162 -0.00160
O4 -0.01737 -0.00184 0.00076
O5 0.00870 -0.00132 -0.00035
O6 -0.02649 0.00403 0.00299
O7 0.00058 0.01343 0.00335
O8 -0.00087 0.00180 -0.00103
O9 0.00760 -0.00202 -0.00083
O10 -0.04320 0.00617 0.01061
O11 -0.08105 -0.04589 -0.02530
O12 -0.00790 -0.00260 0.00064
O13 -0.00509 0.00156 -0.00054
O14 0.00685 0.00881 -0.00795
O15 -0.00078 0.00090 0.00331
O16 0.00277 0.00241 -0.00044
O17 -0.00225 -0.00212 0.00094
O18 -0.00027 0.00087 -0.00458
P1 0.00285 -0.00801 0.00186
P2 0.00031 -0.04691 0.01302
Cr1 -0.00091 0.00093 -0.00253
Cr2 0.00140 0.00070 -0.00216
Ga1 -0.10758 -0.00089 0.00242
Ga2 0.28076 0.00617 0.02379
Ru1 -0.00013 0.00166 0.02065
Ru2 -0.00035 0.00199 -0.03320
Ru3 -0.00318 -0.00022 0.02732
Ru4 -0.00281 -0.00104 -0.02109
Ru5 -0.00548 0.05022 -0.01127
Ru6 0.00448 0.00370 0.00005

Ga2 moved by 0.00624 0.01364 -0.00005
O1 0.00105 0.00044 -0.00023
O2 0.00319 -0.00301 -0.00140
O3 0.00284 -0.01332 -0.00221
O4 0.00782 0.01871 0.00295
O5 -0.00293 0.00276 -0.00120
O6 0.00113 0.02735 -0.00123
O7 -0.00511 -0.01536 -0.00393
O8 -0.00074 -0.00084 0.00264
O9 -0.00596 0.00843 -0.00022
O10 0.00492 0.01371 -0.00032
O11 0.07491 0.05870 0.02611
O12 0.00398 0.00088 0.01759
O13 -0.00479 0.00136 0.00120
O14 -0.00074 -0.01273 0.00447
O15 0.00014 0.00226 -0.00742
O16 -0.00609 -0.00482 -0.00500
O17 0.00179 -0.00276 -0.00402
O18 -0.00018 0.00407 -0.00228
P1 0.00492 0.00903 -0.00742
P2 0.00658 0.07223 -0.00876
Cr1 0.00064 -0.00038 -0.00265
Cr2 -0.00051 0.00761 -0.01133
Ga1 0.04389 -0.04306 -0.01409
Ga2 -0.12662 -0.13638 -0.05892
Ru1 0.00236 -0.00353 0.01287
Ru2 0.00014 -0.00350 0.03507
Ru3 0.00384 -0.00802 0.00271
Ru4 -0.00051 -0.00659 0.02662
Ru5 -0.01324 0.02289 0.00168
Ru6 0.00330 0.00387 -0.00129

Ga2 moved by -0.00624 -0.01364 0.00005
O1 -0.00045 0.00083 -0.00035
O2 -0.00273 0.00422 0.00106
O3 -0.00545 0.00698 -0.00017
O4 -0.00821 -0.02309 0.00106
O5 0.00292 -0.00781 -0.00130
O6 0.00144 -0.02712 0.00083
O7 0.00456 0.01768 0.00480
O8 -0.00092 0.00351 -0.00570
O9 0.00390 -0.00736 0.00063
O10 -0.00452 -0.02343 -0.00035
O11 -0.07083 -0.05591 -0.02312
O12 -0.00327 -0.00338 -0.01235
O13 -0.00515 0.00477 -0.00067
O14 0.01133 0.01586 -0.00918
O15 0.00099 0.00182 0.00427
O16 0.00442 0.00306 0.00449
O17 -0.00033 -0.00389 0.00157
O18 -0.00047 -0.00040 0.00125
P1 0.00156 -0.01983 0.01070
P2 -0.01171 -0.07651 0.01404
Cr1 0.00077 0.00155 0.00041
Cr2 0.00008 -0.00562 0.01041
Ga1 -0.04390 0.04208 0.01566
Ga2 0.12229 0.13813 0.05374
Ru1 0.00045 0.00330 -0.01280
Ru2 0.00270 0.00520 -0.02956
Ru3 -0.00686 0.00665 0.00127
Ru4 -0.00012 0.00664 -0.02507
Ru5 0.00199 -0.01142 -0.00525
Ru6 0.00559 0.00349 -0.00032

Ga2 moved by 0.00267 0.00440 0.01409
O1 -0.00148 0.00064 -0.00827
O2 -0.00342 0.00247 0.00412
O3 0.00420 -0.00945 0.01128
O4 0.00555 -0.01542 0.06727
O5 -0.00148 0.00057 0.00174
O6 -0.00432 0.01243 0.01962
O7 0.00276 -0.00234 0.00360
O8 -0.00150 0.00599 -0.01805
O9 -0.00377 0.00700 -0.00158
O10 -0.01249 0.00562 0.02267
O11 0.06971 0.04806 0.04878
O12 0.00581 0.01720 -0.01376
O13 -0.00688 0.00878 0.00255
O14 0.00026 -0.00905 0.00569
O15 0.00125 -0.00129 -0.01256
O16 -0.00074 -0.00374 -0.01175
O17 0.00300 -0.00567 -0.01038
O18 -0.00184 -0.00071 -0.01020
P1 0.00361 -0.03552 0.01784
P2 -0.00296 0.03630 -0.01926
Cr1 0.00140 -0.00181 0.00368
Cr2 0.00071 -0.01937 0.01046
Ga1 0.02151 -0.02944 -0.03162
Ga2 -0.08188 -0.09269 -0.21996
Ru1 -0.02031 0.01894 0.03062
Ru2 0.01718 0.00776 0.04932
Ru3 -0.01691 0.01012 0.02948
Ru4 0.02277 0.02129 0.03826
Ru5 -0.00338 0.01840 -0.01311
Ru6 0.00369 0.00491 0.00351

Ga2 moved by -0.00267 -0.00440 -0.01409
O1 0.00206 0.00062 0.00770
O2 0.00384 -0.00131 -0.00455
O3 -0.00555 0.00470 -0.01317
O4 -0.00608 0.01268 -0.07265
O5 0.00149 -0.00564 -0.00434
O6 0.00646 -0.01193 -0.01972
O7 -0.00321 0.00469 -0.00292
O8 -0.00015 -0.00326 0.01490
O9 0.00176 -0.00591 0.00208
O10 0.01196 -0.01481 -0.02333
O11 -0.06584 -0.04473 -0.04732
O12 -0.00502 -0.01946 0.01947
O13 -0.00312 -0.00257 -0.00194
O14 0.01033 0.01228 -0.01021
O15 -0.00008 0.00545 0.00931
O16 -0.00085 0.00204 0.01124
O17 -0.00161 -0.00098 0.00788
O18 0.00121 0.00442 0.00923
P1 0.00285 0.02435 -0.01463
P2 -0.00209 -0.04010 0.02449
Cr1 -0.00005 0.00299 -0.00575
Cr2 -0.00104 0.02150 -0.01120
Ga1 -0.02122 0.02828 0.03310
Ga2 0.07729 0.08960 0.22482
Ru1 0.02348 -0.01942 -0.03108
Ru2 -0.01403 -0.00603 -0.04340
Ru3 0.01359 -0.01144 -0.02508
Ru4 -0.02378 -0.02156 -0.03711
Ru5 -0.00782 -0.00696 0.00949
Ru6 0.00523 0.00249 -0.00529

Ru1 moved by 0.01500 0.00003 -0.00005
O1 -0.00031 0.00076 0.00022
O2 0.00098 0.00081 0.00043
O3 -0.00356 -0.00206 -0.00128
O4 0.05493 -0.02905 -0.00330
O5 0.06962 0.03209 0.00821
O6 0.04341 0.00291 0.00338
O7 -0.00038 0.00131 0.00045
O8 -0.00119 0.00143 -0.00090
O9 0.00069 0.00038 0.00094
O10 -0.00429 -0.00485 0.00217
O11 -0.00085 -0.00068 -0.00078
O12 0.00022 -0.00347 0.00246
O13 -0.00398 0.00276 -0.00043
O14 0.00512 0.00116 -0.00253
O15 0.06802 0.03581 0.01117
O16 0.05263 0.00101 0.00280
O17 -0.00069 -0.00249 -0.00313
O18 0.08049 -0.03641 -0.02256
P1 0.00434 -0.00529 0.00122
P2 -0.00166 -0.00107 0.00235
Cr1 -0.00322 0.02790 -0.01124
Cr2 -0.00335 -0.02775 0.00919
Ga1 0.00027 -0.00272 0.02437
Ga2 0.00168 0.00036 -0.02439
Ru1 -0.45232 -0.00150 0.00141
Ru2 -0.00047 0.00038 0.02482
Ru3 -0.00127 -0.00076 -0.02346
Ru4 0.09428 0.00028 0.00174
Ru5 -0.00329 0.00510 -0.00230
Ru6 0.00419 0.00364 -0.00105

Ru1 moved by -0.01500 -0.00003 0.00005
O1 0.00089 0.00063 -0.00060
O2 -0.00051 -0.00005 -0.00097
O3 0.00288 -0.00177 -0.00051
O4 -0.05758 0.02803 0.00777
O5 -0.06602 -0.03385 -0.00925
O6 -0.04203 -0.00286 -0.00275
O7 -0.00014 0.00097 0.00014
O8 -0.00047 0.00148 -0.00215
O9 -0.00272 0.00063 -0.00050
O10 0.00437 -0.00484 -0.00281
O11 -0.00102 0.00123 -0.00002
O12 0.00059 0.00128 0.00274
O13 -0.00590 0.00347 0.00094
O14 0.00550 0.00214 -0.00210
O15 -0.07021 -0.03514 -0.01598
O16 -0.05493 -0.00204 -0.00527
O17 0.00202 -0.00406 0.00104
O18 -0.07650 0.03667 0.01934
P1 0.00213 -0.00610 0.00193
P2 -0.00333 -0.00280 0.00325
Cr1 0.00465 -0.02676 0.00912
Cr2 0.00285 0.02975 -0.00992
Ga1 -0.00021 0.00146 -0.02230
Ga2 -0.00130 -0.00011 0.02309
Ru1 0.45286 0.00158 0.00048
Ru2 0.00389 0.00125 -0.01971
Ru3 -0.00196 -0.00064 0.02742
Ru4 -0.09469 -0.00029 -0.00026
Ru5 -0.00780 0.00694 -0.00127
Ru6 0.00473 0.00377 -0.00088

Ru1 moved by 0.00624 0.01364 -0.00005
O1 -0.00018 -0.00464 0.00052
O2 -0.00134 -0.01044 0.00626
O3 -0.00192 0.00225 -0.00187
O4 0.00617 0.03218 0.00827
O5 0.04799 0.06141 0.01138
O6 0.02043 0.03659 -0.01002
O7 -0.00031 -0.00241 0.00084
O8 0.00086 -0.00527 0.00378
O9 -0.00064 0.00120 -0.00035
O10 -0.00184 -0.00599 -0.00483
O11 -0.00107 0.00212 -0.00756
O12 0.00043 -0.00245 0.00398
O13 -0.00418 0.00464 0.00181
O14 0.00540 0.00169 -0.00310
O15 0.04595 0.06733 0.02128
O16 0.02106 0.03549 -0.01998
O17 0.00020 -0.00191 -0.00250
O18 0.01159 0.03775 0.00929
P1 0.00218 -0.00594 -0.00812
P2 -0.00185 -0.00317 0.00265
Cr1 0.01632 0.04770 -0.00359
Cr2 -0.01823 0.02483 0.00499
Ga1 0.00077 -0.00597 0.02994
Ga2 -0.00089 -0.00243 0.00867
Ru1 -0.18778 -0.27620 -0.05065
Ru2 0.00421 -0.00042 0.02962
Ru3 -0.00378 -0.00175 0.00742
Ru4 0.03949 -0.03603 -0.02014
Ru5 -0.00364 0.00527 -0.01792
Ru6 0.00465 0.00457 -0.00006

Ru1 moved by -0.00624 -0.01364 0.00005
O1 0.00064 0.00597 -0.00101
O2 0.00160 0.01156 -0.00677
O3 0.00121 -0.00614 0.00020
O4 -0.00708 -0.03525 -0.00438
O5 -0.04255 -0.06247 -0.01175
O6 -0.01894 -0.03645 0.01048
O7 -0.00008 0.00473 -0.00017
O8 -0.00235 0.00792 -0.00675
O9 -0.00141 -0.00015 0.00077
O10 0.00181 -0.00355 0.00414
O11 -0.00075 -0.00166 0.00675
O12 0.00049 0.00019 0.00128
O13 -0.00579 0.00147 -0.00122
O14 0.00522 0.00155 -0.00148
O15 -0.05044 -0.06752 -0.02712
O16 -0.02280 -0.03746 0.01922
O17 0.00121 -0.00472 0.00007
O18 -0.01142 -0.03441 -0.01066
P1 0.00418 -0.00504 0.01107
P2 -0.00330 -0.00059 0.00274
Cr1 -0.01498 -0.04651 0.00145
Cr2 0.01793 -0.02280 -0.00567
Ga1 -0.00041 0.00470 -0.02782
Ga2 0.00107 0.00266 -0.01082
Ru1 0.19116 0.27626 0.04962
Ru2 -0.00168 0.00197 -0.02417
Ru3 0.00071 0.00054 -0.00290
Ru4 -0.04009 0.03609 0.02206
Ru5 -0.00740 0.00634 0.01462
Ru6 0.00430 0.00277 -0.00178

Ru1 moved by 0.00267 0.00440 0.01409
O1 0.00060 -0.00285 0.00586
O2 0.00094 -0.00007 0.00564
O3 0.00109 -0.00015 0.00047
O4 0.01350 0.00511 0.04455
O5 0.01440 0.02040 0.05122
O6 0.01212 0.01464 0.02833
O7 0.00055 -0.00103 0.00341
O8 -0.00019 0.00241 0.00260
O9 -0.00148 -0.00428 -0.00793
O10 -0.00011 0.00055 -0.00546
O11 -0.00208 -0.00588 -0.01950
O12 0.00503 -0.00693 -0.00403
O13 -0.00059 0.00625 -0.00881
O14 0.00639 0.00244 -0.00660
O15 0.01932 0.03385 0.05359
O16 -0.00200 -0.00500 0.06392
O17 -0.00305 0.00039 0.00822
O18 -0.00186 0.02758 0.04967
P1 -0.00097 -0.01880 0.00622
P2 -0.00708 -0.00824 0.00494
Cr1 -0.00431 0.03186 -0.01804
Cr2 0.00320 0.02098 -0.01342
Ga1 0.02006 0.01594 0.04087
Ga2 -0.01992 0.02175 0.02891
Ru1 -0.07973 -0.14171 -0.36055
Ru2 0.03426 0.02133 0.04316
Ru3 -0.02529 0.01698 0.03216
Ru4 0.01767 -0.03521 -0.03895
Ru5 -0.00582 -0.01651 0.00829
Ru6 0.00540 0.00419 0.00128

Ru1 moved by -0.00267 -0.00440 -0.01409
O1 -0.00003 0.00410 -0.00648
O2 -0.00057 0.00166 -0.00593
O3 -0.00166 -0.00380 -0.00211
O4 -0.01477 -0.00848 -0.03986
O5 -0.01188 -0.02315 -0.05187
O6 -0.01011 -0.01415 -0.02294
O7 -0.00098 0.00342 -0.00260
O8 -0.00146 0.00009 -0.00580
O9 -0.00051 0.00536 0.00843
O10 0.00014 -0.01002 0.00505
O11 0.00012 0.00636 0.01884
O12 -0.00425 0.00459 0.00934
O13 -0.00944 -0.00023 0.00946
O14 0.00420 0.00080 0.00201
O15 -0.02147 -0.03252 -0.05832
O16 0.00001 0.00338 -0.07258
O17 0.00448 -0.00704 -0.01097
O18 0.00278 -0.02557 -0.05081
P1 0.00738 0.00834 -0.00307
P2 0.00194 0.00440 0.00023
Cr1 0.00554 -0.03058 0.01583
Cr2 -0.00338 -0.01872 0.01263
Ga1 -0.01919 -0.01689 -0.03884
Ga2 0.01949 -0.02117 -0.03054
Ru1 0.08325 0.14227 0.36243
Ru2 -0.03206 -0.01954 -0.03843
Ru3 0.02266 -0.01842 -0.02871
Ru4 -0.01838 0.03458 0.04045
Ru5 -0.00535 0.02784 -0.01185
Ru6 0.00352 0.00308 -0.00299

Ru2 moved by 0.01500 0.00003 -0.00005
O1 0.00057 0.00508 0.00032
O2 0.00162 -0.00117 0.00125
O3 -0.00101 -0.00151 0.00343
O4 0.00460 -0.00341 0.00196
O5 -0.00052 -0.00588 -0.00356
O6 -0.00016 -0.00159 -0.00583
O7 -0.00059 0.00158 -0.00119
O8 0.00025 -0.00470 0.00151
O9 0.07184 -0.01764 -0.01707
O10 -0.00046 -0.00487 0.00017
O11 0.05510 0.00120 -0.00942
O12 0.05888 0.01737 0.01704
O13 -0.00654 -0.00208 0.00310
O14 0.00525 0.00385 -0.00314
O15 0.04249 0.00094 0.00460
O16 0.07856 0.04652 0.00986
O17 0.07421 -0.04099 -0.00864
O18 -0.00644 0.00421 -0.00065
P1 -0.00071 0.02904 -0.00970
P2 -0.00315 -0.00267 0.00375
Cr1 0.00186 0.00295 -0.00038
Cr2 -0.00017 0.00082 -0.00081
Ga1 -0.00216 0.00411 -0.01823
Ga2 0.00198 -0.00212 0.01591
Ru1 -0.00090 0.00428 0.03445
Ru2 -0.46172 -0.00127 0.00251
Ru3 0.09523 -0.00445 -0.00025
Ru4 0.00089 -0.00230 -0.02579
Ru5 -0.00555 0.00511 -0.00395
Ru6 -0.00319 -0.03040 0.00872

Ru2 moved by -0.01500 -0.00003 0.00005
O1 0.00015 -0.00393 -0.00097
O2 -0.00112 0.00231 -0.00155
O3 0.00037 -0.00230 -0.00525
O4 -0.00501 -0.00094 0.00140
O5 0.00054 0.00054 0.00101
O6 0.00199 0.00176 0.00545
O7 0.00008 0.00085 0.00189
O8 -0.00200 0.00721 -0.00472
O9 -0.07027 0.01462 0.01543
O10 0.00051 -0.00467 -0.00081
O11 -0.05749 -0.00081 0.00796
O12 -0.06265 -0.02324 -0.01393
O13 -0.00350 0.00830 -0.00244
O14 0.00531 -0.00053 -0.00137
O15 -0.04122 0.00128 -0.00690
O16 -0.07650 -0.04479 -0.00852
O17 -0.07694 0.03756 0.00738
O18 0.00574 -0.00049 -0.00043
P1 0.00683 -0.03937 0.01285
P2 -0.00192 -0.00143 0.00154
Cr1 -0.00073 -0.00121 -0.00157
Cr2 -0.00015 0.00125 0.00012
Ga1 0.00217 -0.00531 0.01953
Ga2 -0.00156 0.00241 -0.01779
Ru1 0.00342 -0.00419 -0.03413
Ru2 0.46655 0.00541 0.00393
Ru3 -0.09836 0.00312 0.00438
Ru4 -0.00140 0.00227 0.02791
Ru5 -0.00559 0.00648 0.00014
Ru6 0.01280 0.03782 -0.01055

Ru2 moved by 0.00624 0.01364 -0.00005
O1 0.00308 -0.00176 0.00221
O2 0.00125 -0.00025 0.00070
O3 0.00058 -0.00303 -0.00238
O4 0.00399 -0.00360 0.00166
O5 -0.00340 -0.00355 -0.00259
O6 -0.00106 0.00276 -0.01098
O7 -0.00038 0.00234 -0.00108
O8 -0.00153 -0.00361 0.00260
O9 0.02324 0.02485 -0.00431
O10 0.00252 -0.00042 0.00003
O11 0.02625 0.03021 -0.03597
O12 0.03926 0.03783 0.02214
O13 -0.00610 -0.00568 0.00122
O14 0.00491 0.00188 -0.00266
O15 0.01139 0.03131 -0.00896
O16 0.06584 0.07801 0.02173
O17 -0.00804 0.05383 0.02756
O18 -0.00481 0.00619 -0.00110
P1 0.01375 0.04395 -0.00788
P2 -0.00345 -0.00167 0.00162
Cr1 0.00330 0.00513 -0.00892
Cr2 -0.00092 -0.00020 -0.00236
Ga1 -0.00112 -0.00567 0.01272
Ga2 -0.00009 -0.00455 0.01390
Ru1 -0.00002 0.00083 0.03493
Ru2 -0.19076 -0.27333 -0.04088
Ru3 0.03867 -0.03347 -0.01768
Ru4 -0.00214 -0.00244 0.00008
Ru5 -0.00503 0.00644 -0.00098
Ru6 -0.00915 0.01764 0.00565

Ru2 moved by -0.00624 -0.01364 0.00005
O1 -0.00235 0.00288 -0.00257
O2 -0.00076 0.00138 -0.00095
O3 -0.00101 -0.00083 0.00096
O4 -0.00411 -0.00079 0.00167
O5 0.00303 -0.00177 0.00006
O6 0.00266 -0.00263 0.01031
O7 -0.00007 0.00007 0.00176
O8 -0.00025 0.00605 -0.00598
O9 -0.02549 -0.02486 0.00394
O10 -0.00233 -0.00906 -0.00057
O11 -0.02947 -0.02984 0.03406
O12 -0.04246 -0.04381 -0.01795
O13 -0.00418 0.01174 -0.00031
O14 0.00569 0.00148 -0.00193
O15 -0.01208 -0.02832 0.00635
O16 -0.06300 -0.07844 -0.02034
O17 0.00704 -0.05873 -0.02834
O18 0.00385 -0.00236 0.00005
P1 -0.00818 -0.05486 0.01093
P2 -0.00191 -0.00229 0.00367
Cr1 -0.00178 -0.00334 0.00678
Cr2 0.00041 0.00224 0.00170
Ga1 0.00095 0.00441 -0.01059
Ga2 0.00052 0.00523 -0.01616
Ru1 0.00247 -0.00071 -0.03366
Ru2 0.20095 0.27863 0.04549
Ru3 -0.04160 0.03170 0.02145
Ru4 0.00129 0.00236 0.00090
Ru5 -0.00601 0.00508 -0.00298
Ru6 0.01821 -0.01063 -0.00776

Ru2 moved by 0.00267 0.00440 0.01409
O1 -0.00308 0.00319 0.00480
O2 -0.00142 0.00045 -0.00773
O3 -0.00093 0.00027 -0.00653
O4 -0.00147 -0.00746 -0.00791
O5 0.00310 -0.00592 -0.01373
O6 0.00041 -0.01179 -0.01649
O7 0.00083 0.00570 -0.01187
O8 0.00237 -0.00043 0.00653
O9 0.01058 0.00641 0.04426
O10 -0.00016 -0.00495 0.00109
O11 0.00965 -0.00687 0.05908
O12 0.01866 0.01053 0.05019
O13 -0.00693 -0.00433 0.00490
O14 0.00431 0.00903 -0.00054
O15 0.00711 0.00696 0.08190
O16 0.03134 0.04809 0.06262
O17 -0.00587 0.02717 0.04961
O18 -0.00148 0.00379 0.00025
P1 -0.00056 0.02911 -0.01897
P2 -0.00333 -0.01789 0.01584
Cr1 0.00211 -0.01925 0.00648
Cr2 0.00092 -0.00199 0.00405
Ga1 -0.03577 0.02030 0.03854
Ga2 0.03348 0.01641 0.03855
Ru1 0.02236 0.01868 0.04397
Ru2 -0.08424 -0.13443 -0.40992
Ru3 0.01442 -0.03398 -0.03474
Ru4 -0.02198 0.02047 0.02779
Ru5 -0.00616 0.00995 0.00094
Ru6 0.01177 0.01279 -0.01296

Ru2 moved by -0.00267 -0.00440 -0.01409
O1 0.00361 -0.00173 -0.00502
O2 0.00186 0.00083 0.00747
O3 0.00043 -0.00413 0.00481
O4 0.00106 0.00317 0.01135
O5 -0.00323 0.00093 0.01124
O6 0.00147 0.01289 0.01655
O7 -0.00126 -0.00330 0.01270
O8 -0.00389 0.00339 -0.00939
O9 -0.01112 -0.00688 -0.04472
O10 0.00017 -0.00443 -0.00173
O11 -0.01210 0.00787 -0.06606
O12 -0.02054 -0.01422 -0.04564
O13 -0.00299 0.01026 -0.00453
O14 0.00645 -0.00601 -0.00431
O15 -0.00624 -0.00341 -0.07709
O16 -0.02931 -0.04565 -0.06046
O17 0.00610 -0.03242 -0.05194
O18 0.00079 -0.00007 -0.00119
P1 0.00702 -0.04001 0.02172
P2 -0.00187 0.01449 -0.01063
Cr1 -0.00061 0.02004 -0.00876
Cr2 -0.00131 0.00404 -0.00496
Ga1 0.03723 -0.02190 -0.03757
Ga2 -0.03440 -0.01627 -0.04134
Ru1 -0.01863 -0.01881 -0.04348
Ru2 0.08649 0.13438 0.41238
Ru3 -0.01801 0.03194 0.03919
Ru4 0.02081 -0.02063 -0.02546
Ru5 -0.00499 0.00133 -0.00425
Ru6 -0.00296 -0.00569 0.01113

Ru3 moved by 0.01500 0.00003 -0.00005
O1 0.00118 -0.00437 0.00023
O2 0.00018 0.00186 -0.00008
O3 0.00043 -0.00260 -0.00269
O4 -0.00026 -0.00043 0.00076
O5 0.00195 -0.00073 0.00009
O6 -0.00177 -0.00103 0.00169
O7 0.00030 0.00139 0.00094
O8 -0.00174 0.00795 -0.00787
O9 0.05779 0.04447 0.02148
O10 0.04270 -0.00793 0.00050
O11 -0.00505 0.00049 -0.00270
O12 0.06061 -0.04743 -0.02130
O13 -0.00851 0.01221 -0.00075
O14 0.00533 0.00001 -0.00174
O15 -0.00455 0.00054 0.00058
O16 0.09176 -0.07584 -0.03422
O17 0.06158 0.03762 0.03323
O18 0.03837 0.00168 0.00092
P1 0.00305 -0.05172 0.02024
P2 -0.00394 -0.00291 0.00143
Cr1 0.00208 0.00203 -0.00033
Cr2 -0.00025 0.00001 0.00037
Ga1 0.00297 -0.00424 0.02304
Ga2 0.00165 0.00522 -0.01916
Ru1 0.00175 -0.00289 -0.02489
Ru2 0.09813 0.00082 0.00197
Ru3 -0.44596 0.04257 0.00298
Ru4 0.00539 0.00095 0.02262
Ru5 -0.00443 0.00696 -0.00322
Ru6 -0.00069 0.03531 -0.01411

Ru3 moved by -0.01500 -0.00003 0.00005
O1 -0.00066 0.00561 -0.00085
O2 0.00021 -0.00059 -0.00033
O3 -0.00102 -0.00131 0.00104
O4 -0.00017 -0.00389 0.00271
O5 -0.00193 -0.00433 -0.00262
O6 0.00366 0.00164 -0.00184
O7 -0.00073 0.00098 -0.00018
O8 0.00013 -0.00522 0.00477
O9 -0.06249 -0.04732 -0.02314
O10 -0.04265 -0.00143 -0.00186
O11 0.00314 0.00007 0.00214
O12 -0.05678 0.04158 0.02478
O13 -0.00145 -0.00623 0.00136
O14 0.00528 0.00323 -0.00283
O15 0.00576 0.00356 -0.00404
O16 -0.09977 0.08044 0.03743
O17 -0.05520 -0.04022 -0.03352
O18 -0.03898 0.00154 -0.00125
P1 0.00337 0.04054 -0.01693
P2 -0.00115 -0.00091 0.00381
Cr1 -0.00072 -0.00090 -0.00175
Cr2 -0.00004 0.00233 -0.00108
Ga1 -0.00256 0.00303 -0.02183
Ga2 -0.00172 -0.00485 0.01724
Ru1 0.00105 0.00258 0.02471
Ru2 -0.09549 0.00109 0.00394
Ru3 0.44395 -0.04691 -0.00102
Ru4 -0.00599 -0.00078 -0.02072
Ru5 -0.00670 0.00434 -0.00033
Ru6 0.00969 -0.02770 0.01220

Ru3 moved by 0.00624 0.01364 -0.00005
O1 0.00090 -0.00410 0.00309
O2 0.00022 0.00167 -0.00143
O3 0.00018 -0.00113 -0.00813
O4 0.00046 0.00006 0.00065
O5 0.00044 -0.00284 -0.00143
O6 -0.00162 0.00079 -0.00627
O7 -0.00008 0.00117 -0.00040
O8 0.00028 -0.00125 0.00112
O9 0.03862 0.08313 0.01576
O10 0.01513 0.03846 -0.02047
O11 -0.00449 0.00450 -0.00116
O12 -0.00798 0.02401 0.01476
O13 -0.00185 -0.00051 0.00274
O14 0.00563 -0.00001 -0.00269
O15 0.00053 0.00538 -0.00001
O16 -0.01743 0.02350 0.00386
O17 0.05597 0.07073 0.02185
O18 0.01812 0.04410 -0.01497
P1 -0.01143 0.02798 -0.00344
P2 -0.00337 -0.00109 0.00404
Cr1 0.00129 0.00210 -0.00160
Cr2 -0.00100 0.00124 -0.00693
Ga1 0.00361 -0.01157 0.03189
Ga2 0.00046 -0.00486 0.00418
Ru1 0.00162 -0.00244 0.00690
Ru2 0.03837 -0.02977 -0.01894
Ru3 -0.14703 -0.31630 -0.02682
Ru4 0.00349 -0.00385 0.02461
Ru5 -0.00415 0.00684 -0.01113
Ru6 0.01517 0.04406 -0.00963

Ru3 moved by -0.00624 -0.01364 0.00005
O1 -0.00040 0.00543 -0.00359
O2 0.00020 -0.00041 0.00109
O3 -0.00080 -0.00269 0.00661
O4 -0.00101 -0.00436 0.00280
O5 -0.00042 -0.00219 -0.00105
O6 0.00350 -0.00026 0.00610
O7 -0.00037 0.00123 0.00117
O8 -0.00183 0.00387 -0.00414
O9 -0.04649 -0.08899 -0.01903
O10 -0.01501 -0.04800 0.01969
O11 0.00263 -0.00406 0.00035
O12 0.00942 -0.02754 -0.00895
O13 -0.00780 0.00630 -0.00217
O14 0.00498 0.00323 -0.00194
O15 0.00059 -0.00125 -0.00318
O16 0.01576 -0.02660 -0.00381
O17 -0.04702 -0.07307 -0.02186
O18 -0.01889 -0.04058 0.01459
P1 0.01776 -0.03840 0.00643
P2 -0.00176 -0.00277 0.00124
Cr1 0.00003 -0.00091 -0.00053
Cr2 0.00073 0.00079 0.00629
Ga1 -0.00354 0.01045 -0.03073
Ga2 -0.00031 0.00523 -0.00602
Ru1 0.00123 0.00208 -0.00725
Ru2 -0.03531 0.03235 0.02485
Ru3 0.14117 0.31937 0.03118
Ru4 -0.00371 0.00396 -0.02311
Ru5 -0.00704 0.00472 0.00734
Ru6 -0.00625 -0.03692 0.00766

Ru3 moved by 0.00267 0.00440 0.01409
O1 0.00116 0.00063 0.00541
O2 0.00274 0.00516 -0.01109
O3 -0.00202 -0.00474 -0.00977
O4 0.00026 -0.00548 -0.00832
O5 -0.00187 -0.00671 -0.00940
O6 0.00309 0.00627 -0.00632
O7 -0.00315 0.00020 -0.00574
O8 -0.00068 -0.00060 0.00751
O9 0.02865 0.02520 0.05674
O10 0.00633 0.00706 0.02771
O11 -0.00136 -0.00156 0.00777
O12 -0.01658 0.00908 0.05665
O13 -0.00117 -0.00797 0.00170
O14 0.00661 0.00203 -0.00218
O15 0.00060 0.00525 -0.00170
O16 -0.00848 0.02145 0.06710
O17 0.03467 0.02037 0.05170
O18 0.00788 0.00923 0.06365
P1 0.00739 0.02910 -0.02028
P2 -0.00049 0.00063 0.01044
Cr1 0.00199 -0.00134 0.00168
Cr2 -0.00243 -0.01625 0.00316
Ga1 0.02619 0.01188 0.03804
Ga2 -0.02325 0.01041 0.02785
Ru1 -0.02251 0.01532 0.03136
Ru2 0.01547 -0.02851 -0.03476
Ru3 -0.06659 -0.13192 -0.37201
Ru4 0.02011 0.01321 0.03668
Ru5 -0.00484 -0.01338 0.00705
Ru6 -0.00769 0.02597 -0.02061

Ru3 moved by -0.00267 -0.00440 -0.01409
O1 -0.00058 0.00071 -0.00596
O2 -0.00232 -0.00392 0.01073
O3 0.00146 0.00088 0.00809
O4 -0.00068 0.00128 0.01166
O5 0.00186 0.00163 0.00676
O6 -0.00122 -0.00564 0.00596
O7 0.00269 0.00221 0.00649
O8 -0.00092 0.00335 -0.01055
O9 -0.03339 -0.02719 -0.05917
O10 -0.00662 -0.01617 -0.03439
O11 -0.00059 0.00202 -0.00829
O12 0.01836 -0.01226 -0.05224
O13 -0.00869 0.01396 -0.00112
O14 0.00400 0.00120 -0.00244
O15 0.00053 -0.00110 -0.00158
O16 0.00527 -0.02187 -0.06690
O17 -0.03020 -0.02536 -0.05388
O18 -0.00820 -0.00632 -0.05736
P1 -0.00108 -0.04007 0.02333
P2 -0.00461 -0.00453 -0.00515
Cr1 -0.00065 0.00250 -0.00381
Cr2 0.00215 0.01829 -0.00381
Ga1 -0.02635 -0.01322 -0.03725
Ga2 0.02358 -0.01006 -0.03015
Ru1 0.02506 -0.01570 -0.03081
Ru2 -0.01231 0.03025 0.04055
Ru3 0.06381 0.13225 0.37704
Ru4 -0.02056 -0.01326 -0.03395
Ru5 -0.00636 0.02479 -0.01067
Ru6 0.01658 -0.01865 0.01888

Ru4 moved by 0.01500 0.00003 -0.00005
O1 -0.00008 0.00060 -0.00058
O2 -0.00028 0.00016 -0.00042
O3 0.02844 -0.00232 -0.00312
O4 0.05367 0.04411 0.01503
O5 0.05149 -0.04579 -0.01577
O6 -0.00444 0.00033 0.00044
O7 -0.00095 0.00070 0.00037
O8 -0.00099 0.00122 -0.00188
O9 -0.00102 0.00230 0.00006
O10 0.00295 -0.00512 -0.00275
O11 -0.00365 0.00130 0.00169
O12 0.00190 -0.00055 0.00313
O13 -0.00535 0.00351 0.00057
O14 0.00760 0.00464 -0.00312
O15 0.06356 -0.05209 -0.02337
O16 -0.00502 -0.00187 -0.00228
O17 0.03700 -0.00221 0.00378
O18 0.06082 0.05186 0.02584
P1 0.00360 -0.00524 0.00200
P2 -0.00011 -0.00448 0.00377
Cr1 0.00292 -0.02848 0.01125
Cr2 0.00077 0.03129 -0.01212
Ga1 0.00195 0.00182 -0.02221
Ga2 0.00268 -0.00125 0.02391
Ru1 0.09604 0.00033 0.00104
Ru2 0.00253 -0.00177 -0.01958
Ru3 0.00413 0.00057 0.02218
Ru4 -0.39919 -0.00143 -0.00372
Ru5 -0.00702 0.00503 -0.00273
Ru6 0.00607 0.00283 -0.00140

Ru4 moved by -0.01500 -0.00003 0.00005
O1 0.00069 0.00076 0.00001
O2 0.00074 0.00100 0.00015
O3 -0.02870 -0.00205 0.00181
O4 -0.05108 -0.04469 -0.00982
O5 -0.05518 0.04491 0.01517
O6 0.00630 0.00021 -0.00068
O7 0.00048 0.00155 0.00045
O8 -0.00066 0.00154 -0.00120
O9 -0.00101 -0.00106 0.00032
O10 -0.00292 -0.00440 0.00208
O11 0.00169 -0.00089 -0.00238
O12 -0.00113 -0.00166 0.00206
O13 -0.00459 0.00263 -0.00004
O14 0.00293 -0.00142 -0.00149
O15 -0.05863 0.05200 0.01822
O16 0.00347 0.00040 0.00188
O17 -0.03512 -0.00399 -0.00703
O18 -0.06582 -0.05296 -0.02874
P1 0.00276 -0.00570 0.00106
P2 -0.00507 0.00096 0.00133
Cr1 -0.00169 0.02973 -0.01339
Cr2 -0.00121 -0.02925 0.01139
Ga1 -0.00168 -0.00305 0.02408
Ga2 -0.00251 0.00159 -0.02539
Ru1 -0.09298 -0.00069 -0.00135
Ru2 0.00021 0.00318 0.02498
Ru3 -0.00724 -0.00211 -0.01793
Ru4 0.39922 0.00277 0.00559
Ru5 -0.00410 0.00644 -0.00084
Ru6 0.00283 0.00425 -0.00030

Ru4 moved by 0.00624 0.01364 -0.00005
O1 -0.00005 -0.00426 0.00203
O2 -0.00016 -0.00603 0.00065
O3 0.01100 0.03999 -0.01439
O4 0.05173 0.07510 0.01218
O5 -0.00314 0.02991 -0.00192
O6 -0.00140 0.00495 -0.00012
O7 -0.00029 -0.00114 0.00035
O8 -0.00100 -0.00324 -0.00013
O9 -0.00160 0.00350 0.00052
O10 0.00113 -0.00426 -0.00948
O11 -0.00232 0.00082 -0.00941
O12 0.00092 -0.00196 0.00282
O13 -0.00428 0.00281 -0.00061
O14 0.00734 0.00421 -0.00218
O15 -0.00344 0.04266 0.00476
O16 -0.00212 0.00114 -0.00270
O17 0.01785 0.03973 -0.01489
O18 0.05144 0.08489 0.02287
P1 0.00344 -0.00288 0.00230
P2 -0.00386 0.00256 -0.01360
Cr1 -0.01221 0.02523 -0.00176
Cr2 0.01454 0.05197 -0.01061
Ga1 0.00123 -0.00682 0.01029
Ga2 0.00215 -0.00744 0.03216
Ru1 0.04106 -0.03610 -0.02203
Ru2 -0.00022 -0.00163 0.01421
Ru3 0.00151 -0.00445 0.02446
Ru4 -0.16765 -0.33959 -0.01176
Ru5 -0.00557 0.00688 -0.00046
Ru6 0.00402 0.00345 -0.01354

Ru4 moved by -0.00624 -0.01364 0.00005
O1 0.00060 0.00562 -0.00253
O2 0.00063 0.00713 -0.00103
O3 -0.01138 -0.04415 0.01354
O4 -0.04560 -0.07403 -0.00599
O5 0.00255 -0.03539 -0.00025
O6 0.00321 -0.00441 -0.00001
O7 -0.00019 0.00325 0.00046
O8 -0.00067 0.00602 -0.00288
O9 -0.00039 -0.00237 -0.00006
O10 -0.00107 -0.00528 0.00880
O11 0.00040 -0.00038 0.00879
O12 -0.00019 -0.00036 0.00237
O13 -0.00567 0.00334 0.00113
O14 0.00322 -0.00097 -0.00245
O15 0.00562 -0.03918 -0.00762
O16 0.00065 -0.00268 0.00213
O17 -0.01616 -0.04613 0.01155
O18 -0.05990 -0.08717 -0.02717
P1 0.00300 -0.00803 0.00071
P2 -0.00107 -0.00610 0.01921
Cr1 0.01366 -0.02402 -0.00043
Cr2 -0.01494 -0.04985 0.00992
Ga1 -0.00090 0.00563 -0.00889
Ga2 -0.00189 0.00777 -0.03368
Ru1 -0.03812 0.03581 0.02183
Ru2 0.00273 0.00327 -0.00852
Ru3 -0.00481 0.00297 -0.02006
Ru4 0.16746 0.34130 0.01275
Ru5 -0.00558 0.00459 -0.00307
Ru6 0.00484 0.00380 0.01145

Ru4 moved by 0.00267 0.00440 0.01409
O1 0.00032 -0.00127 0.00528
O2 0.00048 -0.00445 0.00397
O3 -0.00227 0.01870 0.04741
O4 0.01666 0.01829 0.05547
O5 0.00441 0.00282 0.05185
O6 -0.00107 -0.00132 0.00074
O7 0.00032 0.00383 0.00710
O8 -0.00023 -0.00176 0.00359
O9 -0.00202 0.00099 -0.00759
O10 -0.00012 -0.00818 -0.00972
O11 -0.00125 0.00136 -0.00904
O12 -0.00161 -0.00451 -0.00240
O13 -0.00421 0.00249 -0.00365
O14 0.01190 0.00966 -0.01323
O15 -0.00570 0.01971 0.05165
O16 0.00349 0.00496 0.00631
O17 0.01395 0.00515 0.04340
O18 0.03019 0.03511 0.06434
P1 0.00113 -0.00395 0.00145
P2 -0.00236 -0.04861 0.01515
Cr1 0.00670 0.02445 -0.01869
Cr2 -0.00702 0.03558 -0.02206
Ga1 -0.01847 0.01091 0.02865
Ga2 0.02170 0.01513 0.03946
Ru1 0.01917 -0.03410 -0.04013
Ru2 -0.02422 0.01107 0.03308
Ru3 0.01998 0.01354 0.03644
Ru4 -0.07720 -0.12059 -0.37692
Ru5 -0.00597 0.00866 0.00145
Ru6 0.00335 -0.01368 0.00666

Ru4 moved by -0.00267 -0.00440 -0.01409
O1 0.00026 0.00226 -0.00571
O2 -0.00002 0.00570 -0.00432
O3 0.00199 -0.02360 -0.04224
O4 -0.01452 -0.02015 -0.04987
O5 -0.00517 -0.00694 -0.05326
O6 0.00296 0.00188 -0.00107
O7 -0.00081 -0.00118 -0.00637
O8 -0.00141 0.00447 -0.00658
O9 0.00001 0.00007 0.00808
O10 0.00015 -0.00131 0.00903
O11 -0.00071 -0.00093 0.00861
O12 0.00234 0.00220 0.00765
O13 -0.00574 0.00362 0.00417
O14 -0.00129 -0.00641 0.00862
O15 0.00778 -0.01653 -0.05537
O16 -0.00490 -0.00650 -0.00648
O17 -0.01246 -0.01181 -0.05349
O18 -0.03416 -0.03429 -0.06676
P1 0.00526 -0.00689 0.00159
P2 -0.00268 0.04469 -0.00967
Cr1 -0.00542 -0.02326 0.01652
Cr2 0.00669 -0.03339 0.02129
Ga1 0.01855 -0.01207 -0.02682
Ga2 -0.02117 -0.01457 -0.04072
Ru1 -0.01639 0.03375 0.03980
Ru2 0.02701 -0.00944 -0.02821
Ru3 -0.02344 -0.01502 -0.03302
Ru4 0.07691 0.12197 0.37811
Ru5 -0.00521 0.00280 -0.00499
Ru6 0.00563 0.02088 -0.00853

Ru5 moved by 0.01500 0.00003 -0.00005
O1 -0.00067 -0.00026 -0.00374
O2 0.06197 -0.01313 -0.04392
O3 -0.00608 -0.00241 -0.00338
O4 0.00065 -0.00346 0.00465
O5 0.00094 0.00024 -0.00510
O6 0.04080 0.01675 -0.00208
O7 0.00287 0.00321 0.00333
O8 0.00409 -0.00064 -0.00397
O9 0.00006 -0.00036 -0.00253
O10 0.03584 -0.00276 -0.00148
O11 -0.00254 0.00353 -0.00087
O12 -0.00125 -0.00153 0.00383
O13 0.02697 0.00667 0.01558
O14 -0.00813 -0.00276 0.00518
O15 0.00093 0.00121 -0.00064
O16 -0.00256 -0.00221 0.00011
O17 0.00082 -0.00260 -0.00146
O18 -0.00039 0.00249 -0.00036
P1 0.01999 -0.01263 -0.01535
P2 0.06947 -0.00093 0.00999
Cr1 -0.00636 -0.00013 0.00266
Cr2 -0.00610 0.00038 -0.00432
Ga1 -0.00454 0.00838 -0.00371
Ga2 -0.00029 -0.00811 0.00412
Ru1 0.00375 0.00091 -0.00115
Ru2 0.00137 0.00133 0.00202
Ru3 -0.00035 0.00040 0.00229
Ru4 -0.00181 0.00065 0.00061
Ru5 -0.23979 -0.00116 0.01998
Ru6 0.01039 0.00893 0.01971

Ru5 moved by -0.01500 -0.00003 0.00005
O1 0.00113 0.00152 0.00317
O2 -0.06146 0.01490 0.04525
O3 0.00485 -0.00077 0.00117
O4 -0.00108 -0.00085 -0.00113
O5 -0.00093 -0.00525 0.00252
O6 -0.03864 -0.01687 0.00189
O7 -0.00396 -0.00108 -0.00321
O8 -0.00553 0.00339 0.00113
O9 -0.00210 0.00153 0.00288
O10 -0.03492 -0.00666 0.00096
O11 0.00058 -0.00311 0.00019
O12 0.00202 -0.00063 0.00143
O13 -0.03751 -0.00066 -0.01548
O14 0.02209 0.00632 -0.00860
O15 0.00026 0.00292 -0.00262
O16 0.00096 0.00053 -0.00063
O17 0.00060 -0.00407 -0.00109
O18 -0.00030 0.00124 -0.00068
P1 -0.01340 0.00164 0.01814
P2 -0.07870 -0.00198 -0.00472
Cr1 0.00727 0.00122 -0.00508
Cr2 0.00565 0.00162 0.00330
Ga1 0.00495 -0.00968 0.00511
Ga2 0.00021 0.00831 -0.00596
Ru1 -0.00075 -0.00128 0.00104
Ru2 0.00132 0.00027 0.00362
Ru3 -0.00264 -0.00180 0.00193
Ru4 0.00112 -0.00069 0.00129
Ru5 0.22978 0.01167 -0.02417
Ru6 -0.00087 -0.00170 -0.02165

Ru5 moved by 0.00624 0.01364 -0.00005
O1 0.00039 -0.00131 -0.00426
O2 0.01676 0.02928 0.04007
O3 -0.01526 0.00363 -0.01248
O4 0.00634 -0.00812 0.00147
O5 -0.00644 -0.00740 -0.00371
O6 0.02490 0.09281 -0.02024
O7 0.01073 0.00068 0.01376
O8 0.00255 -0.00195 -0.00813
O9 -0.00597 -0.00433 -0.00037
O10 0.02429 0.02500 -0.00088
O11 0.00156 -0.00093 -0.00873
O12 0.00420 -0.00674 0.00438
O13 0.01512 0.01902 0.02607
O14 -0.00022 0.01212 0.00031
O15 0.00162 0.00342 -0.00185
O16 -0.00125 0.00137 0.00306
O17 0.00203 -0.00324 -0.00166
O18 -0.00095 0.00399 0.00453
P1 -0.00686 0.00099 0.00730
P2 0.03228 0.03986 -0.00141
Cr1 0.00578 0.00165 0.00938
Cr2 -0.01195 0.00363 0.00395
Ga1 0.03794 0.03885 0.00603
Ga2 -0.04054 0.03250 0.00992
Ru1 0.00149 0.00011 -0.02180
Ru2 0.00075 0.00200 0.00647
Ru3 0.00006 0.00027 -0.01666
Ru4 -0.00157 0.00170 0.00322
Ru5 -0.10973 -0.28172 -0.05346
Ru6 0.01199 0.00283 0.01573

Ru5 moved by -0.00624 -0.01364 0.00005
O1 0.00016 0.00256 0.00367
O2 -0.01581 -0.02716 -0.03957
O3 0.01470 -0.00751 0.01059
O4 -0.00680 0.00384 0.00198
O5 0.00649 0.00236 0.00118
O6 -0.02195 -0.08322 0.01627
O7 -0.01133 0.00180 -0.01321
O8 -0.00418 0.00465 0.00510
O9 0.00386 0.00542 0.00080
O10 -0.02390 -0.03948 0.00105
O11 -0.00364 0.00119 0.00810
O12 -0.00342 0.00459 0.00078
O13 -0.02512 -0.01342 -0.02600
O14 0.01209 -0.00835 -0.00475
O15 -0.00043 0.00076 -0.00143
O16 -0.00030 -0.00304 -0.00359
O17 -0.00061 -0.00345 -0.00085
O18 0.00027 -0.00022 -0.00559
P1 0.01331 -0.01194 -0.00427
P2 -0.03828 -0.04382 0.00691
Cr1 -0.00455 -0.00028 -0.01166
Cr2 0.01156 -0.00167 -0.00467
Ga1 -0.03754 -0.03999 -0.00461
Ga2 0.04062 -0.03204 -0.01189
Ru1 0.00142 -0.00046 0.02161
Ru2 0.00196 -0.00037 -0.00083
Ru3 -0.00316 -0.00164 0.02090
Ru4 0.00092 -0.00174 -0.00149
Ru5 0.09662 0.28828 0.05283
Ru6 -0.00291 0.00434 -0.01738

Ru5 moved by 0.00267 0.00440 0.01409
O1 0.00123 -0.00412 -0.01490
O2 -0.01022 0.06997 0.21442
O3 0.00224 -0.00387 -0.00633
O4 0.00378 -0.00833 0.00241
O5 -0.00360 -0.00860 -0.00204
O6 0.01162 0.00670 0.03444
O7 0.02800 0.01132 0.02463
O8 0.00839 -0.00592 -0.03043
O9 -0.00171 -0.00180 -0.00095
O10 0.00729 0.00445 0.02943
O11 -0.00152 0.00230 0.00625
O12 0.00808 -0.01807 0.00293
O13 0.02992 0.03090 0.14435
O14 -0.00959 0.00459 0.02029
O15 -0.00130 0.00631 -0.00997
O16 0.00484 0.00893 -0.00605
O17 0.00035 -0.00278 -0.00662
O18 0.00217 0.00698 -0.00534
P1 -0.05926 0.02298 0.04331
P2 0.00180 0.00827 0.03723
Cr1 0.02544 0.00705 0.02994
Cr2 -0.03606 0.00797 0.02222
Ga1 0.00147 0.00989 -0.00975
Ga2 -0.00415 0.00966 -0.00999
Ru1 0.00121 -0.01656 0.00816
Ru2 -0.00075 0.00310 0.00628
Ru3 -0.00231 -0.00927 0.00800
Ru4 -0.00168 0.00232 0.00450
Ru5 -0.03190 -0.15037 -0.55973
Ru6 0.02625 0.00600 0.02331

Ru5 moved by -0.00267 -0.00440 -0.01409
O1 -0.00061 0.00534 0.01419
O2 0.01401 -0.07506 -0.23533
O3 -0.00276 0.00000 0.00454
O4 -0.00428 0.00407 0.00104
O5 0.00369 0.00356 -0.00052
O6 -0.00938 -0.00675 -0.03443
O7 -0.02908 -0.00910 -0.02416
O8 -0.01016 0.00861 0.02732
O9 -0.00035 0.00292 0.00142
O10 -0.00682 -0.01406 -0.03035
O11 -0.00039 -0.00190 -0.00684
O12 -0.00716 0.01564 0.00228
O13 -0.04012 -0.02194 -0.13040
O14 0.02198 -0.00122 -0.02459
O15 0.00253 -0.00213 0.00671
O16 -0.00631 -0.01043 0.00552
O17 0.00107 -0.00391 0.00404
O18 -0.00285 -0.00326 0.00430
P1 0.06471 -0.03349 -0.03948
P2 -0.00759 -0.01188 -0.03150
Cr1 -0.02391 -0.00606 -0.03252
Cr2 0.03593 -0.00591 -0.02322
Ga1 -0.00120 -0.01110 0.01123
Ga2 0.00424 -0.00936 0.00820
Ru1 0.00180 0.01632 -0.00842
Ru2 0.00345 -0.00149 -0.00074
Ru3 -0.00083 0.00785 -0.00369
Ru4 0.00102 -0.00238 -0.00267
Ru5 0.01664 0.16574 0.56261
Ru6 -0.01725 0.00138 -0.02455

Ru6 moved by 0.01500 0.00003 -0.00005
O1 0.06191 -0.01225 -0.04416
O2 -0.00083 -0.00062 -0.00329
O3 -0.00190 -0.00347 0.00074
O4 -0.00018 -0.00321 0.00211
O5 -0.00028 -0.00132 -0.00100
O6 0.00145 0.00113 -0.00128
O7 0.00458 0.00033 -0.00298
O8 0.00288 0.00150 0.00198
O9 0.04144 -0.01508 0.00664
O10 0.00116 -0.00559 -0.00032
O11 0.00011 0.00103 -0.00127
O12 -0.00167 0.00146 0.00143
O13 -0.01824 0.00908 0.00358
O14 0.03464 0.00536 0.01306
O15 0.00035 0.00132 -0.00034
O16 -0.00291 -0.00609 0.00025
O17 0.04984 -0.00098 0.00427
O18 -0.00012 0.00282 -0.00060
P1 0.08323 0.00174 0.00677
P2 0.01282 -0.00191 -0.01493
Cr1 -0.00519 -0.00092 -0.00426
Cr2 -0.00710 0.00355 0.00318
Ga1 0.00003 -0.00092 -0.00006
Ga2 0.00007 -0.00110 -0.00133
Ru1 0.00119 0.00013 0.00090
Ru2 -0.00650 -0.01051 0.01566
Ru3 -0.00657 0.01342 -0.01410
Ru4 0.00126 -0.00121 -0.00035
Ru5 -0.00026 0.01140 0.01854
Ru6 -0.24517 0.01092 0.01116

Ru6 moved by -0.01500 -0.00003 0.00005
O1 -0.06148 0.01298 0.04196
O2 0.00142 0.00184 0.00294
O3 0.00134 -0.00036 -0.00245
O4 -0.00027 -0.00103 0.00130
O5 0.00030 -0.00378 -0.00152
O6 0.00045 -0.00057 0.00106
O7 -0.00527 0.00195 0.00352
O8 -0.00395 0.00135 -0.00449
O9 -0.04425 0.01543 -0.00613
O10 -0.00112 -0.00397 -0.00022
O11 -0.00204 -0.00051 0.00041
O12 0.00305 -0.00279 0.00372
O13 0.00489 -0.00330 -0.00415
O14 -0.02352 -0.00185 -0.01725
O15 0.00085 0.00287 -0.00283
O16 0.00133 0.00419 -0.00067
O17 -0.04940 -0.00549 -0.00650
O18 -0.00056 0.00088 -0.00043
P1 -0.07231 -0.01185 -0.00397
P2 -0.01810 -0.00183 0.02056
Cr1 0.00665 0.00226 0.00242
Cr2 0.00718 -0.00133 -0.00366
Ga1 0.00025 -0.00026 0.00156
Ga2 0.00008 0.00141 -0.00046
Ru1 0.00172 -0.00051 -0.00099
Ru2 0.00957 0.01208 -0.01025
Ru3 0.00376 -0.01498 0.01845
Ru4 -0.00198 0.00109 0.00209
Ru5 -0.01151 0.00014 -0.02197
Ru6 0.25298 -0.00407 -0.01205

Ru6 moved by 0.00624 0.01364 -0.00005
O1 0.02333 0.03114 0.04221
O2 -0.00040 -0.00142 -0.00327
O3 0.00034 0.00280 0.00509
O4 0.00015 -0.00094 0.00151
O5 -0.00070 -0.00071 -0.00137
O6 0.00353 0.00019 0.00161
O7 0.00492 -0.00282 -0.00679
O8 0.00725 -0.00236 0.00375
O9 0.01211 0.09290 -0.01638
O10 -0.00422 -0.00954 -0.00009
O11 0.00657 -0.00470 -0.00225
O12 0.01456 0.01652 0.00000
O13 -0.01563 0.01828 0.00585
O14 0.02667 0.02612 0.03393
O15 0.00267 -0.00192 0.00026
O16 -0.00675 0.00353 -0.00367
O17 0.01907 0.04439 -0.01166
O18 -0.00337 -0.00083 -0.00049
P1 0.02877 0.03831 0.00633
P2 -0.01139 -0.00287 0.00490
Cr1 -0.01157 0.00304 0.00410
Cr2 0.00300 0.00439 0.00980
Ga1 -0.00189 0.00810 -0.02213
Ga2 0.00001 -0.00015 0.00000
Ru1 0.00130 0.00088 0.00061
Ru2 -0.03306 0.02450 0.01415
Ru3 0.02504 0.03280 0.00295
Ru4 -0.00036 -0.00044 -0.01616
Ru5 0.00146 0.00521 0.00882
Ru6 -0.09140 -0.32443 -0.06164

Ru6 moved by -0.00624 -0.01364 0.00005
O1 -0.02289 -0.03064 -0.04348
O2 0.00088 0.00266 0.00296
O3 -0.00099 -0.00666 -0.00686
O4 -0.00058 -0.00333 0.00195
O5 0.00072 -0.00438 -0.00115
O6 -0.00164 0.00041 -0.00182
O7 -0.00541 0.00521 0.00740
O8 -0.00863 0.00498 -0.00653
O9 -0.01528 -0.08345 0.01450
O10 0.00433 0.00002 -0.00051
O11 -0.00847 0.00513 0.00155
O12 -0.01293 -0.01794 0.00499
O13 0.00452 -0.01236 -0.00569
O14 -0.01590 -0.02206 -0.03843
O15 -0.00150 0.00609 -0.00351
O16 0.00508 -0.00518 0.00321
O17 -0.01900 -0.05763 0.01192
O18 0.00262 0.00455 -0.00055
P1 -0.02074 -0.04864 -0.00325
P2 0.00636 -0.00111 0.00069
Cr1 0.01287 -0.00164 -0.00623
Cr2 -0.00324 -0.00267 -0.01031
Ga1 0.00213 -0.00910 0.02334
Ga2 0.00013 0.00046 -0.00184
Ru1 0.00165 -0.00124 -0.00069
Ru2 0.03571 -0.02280 -0.00860
Ru3 -0.02790 -0.03383 0.00123
Ru4 -0.00031 0.00029 0.01812
Ru5 -0.01284 0.00648 -0.01245
Ru6 0.10131 0.32838 0.06003

Ru6 moved by 0.00267 0.00440 0.01409
O1 -0.01000 0.07917 0.22853
O2 0.00101 -0.00402 -0.01437
O3 0.00571 0.01313 -0.00948
O4 -0.00340 0.00183 -0.00526
O5 0.00249 0.00246 -0.00763
O6 0.00050 0.00251 -0.00459
O7 0.00967 -0.01019 -0.02738
O8 0.02777 0.00745 0.02393
O9 0.00641 0.01342 0.04030
O10 -0.00302 -0.00760 0.00003
O11 0.00423 -0.00842 0.00184
O12 0.00056 -0.00320 -0.00175
O13 -0.02036 0.01193 0.02082
O14 0.04055 0.04365 0.12077
O15 0.00321 -0.00375 -0.00042
O16 -0.00024 -0.00229 0.00187
O17 0.01483 0.00361 0.03731
O18 -0.00252 -0.00367 0.00042
P1 0.00978 0.01007 0.03359
P2 -0.06109 -0.00407 0.05020
Cr1 -0.03561 0.00746 0.02215
Cr2 0.02371 0.01253 0.02931
Ga1 0.00222 -0.01015 0.00366
Ga2 -0.00082 -0.00008 0.00395
Ru1 0.00132 0.00110 0.00203
Ru2 -0.00101 0.01072 -0.00766
Ru3 -0.00553 0.00736 -0.01464
Ru4 -0.00076 -0.01291 0.00701
Ru5 0.01641 0.01396 0.01994
Ru6 -0.02598 -0.17202 -0.55449

Ru6 moved by -0.00267 -0.00440 -0.01409
O1 0.00745 -0.07100 -0.20886
O2 -0.00059 0.00529 0.01419
O3 -0.00637 -0.01711 0.00790
O4 0.00292 -0.00614 0.00869
O5 -0.00246 -0.00754 0.00510
O6 0.00140 -0.00194 0.00438
O7 -0.01003 0.01261 0.02816
O8 -0.02880 -0.00471 -0.02673
O9 -0.00919 -0.01319 -0.03973
O10 0.00312 -0.00192 -0.00060
O11 -0.00626 0.00901 -0.00258
O12 0.00015 0.00105 0.00692
O13 0.00869 -0.00591 -0.02058
O14 -0.02971 -0.04392 -0.13838
O15 -0.00200 0.00791 -0.00286
O16 -0.00143 0.00056 -0.00238
O17 -0.01388 -0.00985 -0.04008
O18 0.00180 0.00741 -0.00148
P1 -0.00268 -0.02111 -0.03094
P2 0.05686 0.00019 -0.04564
Cr1 0.03678 -0.00620 -0.02407
Cr2 -0.02426 -0.01028 -0.02960
Ga1 -0.00193 0.00906 -0.00208
Ga2 0.00094 0.00041 -0.00580
Ru1 0.00161 -0.00147 -0.00219
Ru2 0.00387 -0.00910 0.01313
Ru3 0.00267 -0.00875 0.01898
Ru4 0.00002 0.01277 -0.00511
Ru5 -0.02767 -0.00265 -0.02406
Ru6 0.03903 0.17652 0.54630
```

### The modes' shifts

Each relaxed mode's eigenvector was applied to the two cells' dynamical matrices, which gives its frequency in each to first order and keeps the modes paired. The bulk modulus from the two cells is 4.4379/0.02400 = 184.9 GPa. For the highest mode the slope is (1050.99 − 1033.97)/4.4379 = 3.84 cm⁻¹ per GPa, and its Grüneisen parameter, the modulus times the slope over the frequency, is 184.9 × 3.84/1042.6 = 0.68. An error bar is half the difference between the slopes from squeezing and from stretching, so it holds both the noise and the curvature.

| cm⁻¹ | Symmetry | Squeezed | Stretched | Slope (cm⁻¹ per GPa) | Grüneisen parameter | Kinetic energy and motion |
| --- | --- | --- | --- | --- | --- | --- |
| 120.29 | A | 122.69 | 118.35 | 0.98 ± 0.08 | 1.50 | Ga 64%, Ru 20% |
| 126.87 | A | 127.85 | 126.26 | 0.36 ± 0.08 | 0.52 | Ru 50%, Ga 24%, O 16% |
| 134.80 | A | 136.10 | 133.63 | 0.56 ± 0.02 | 0.76 | Ru 54%, O 17% |
| 145.23 | A | 147.77 | 142.78 | 1.12 ± 0.01 | 1.43 | Ga 59%, Ru 25% |
| 147.50 | A | 148.64 | 146.43 | 0.50 ± 0.01 | 0.62 | Ru 46%, Ga 31% |
| 155.91 | A | 157.53 | 154.42 | 0.70 ± 0.01 | 0.83 | Ru 69% |
| 165.38 | A | 167.51 | 163.38 | 0.93 ± 0.01 | 1.04 | Ru 59%, Ga 24% |
| 172.45 | A | 174.21 | 170.96 | 0.73 ± 0.04 | 0.78 | Ru 45%, Ga 35% |
| 178.92 | A | 182.71 | 175.65 | 1.59 ± 0.08 | 1.64 | Ru 67% |
| 186.88 | A | 188.71 | 185.07 | 0.82 ± 0.02 | 0.81 | Ru 67%, O 16% |
| 196.03 | A | 199.94 | 192.29 | 1.72 ± 0.02 | 1.63 | Ru 51%, Ga 31% |
| 199.71 | A | 203.20 | 196.42 | 1.53 ± 0.01 | 1.41 | Ru 51%, Ga 27% |
| 200.71 | A | 202.43 | 199.04 | 0.76 ± 0.02 | 0.70 | Ru 45%, Cr 22%, O 21% |
| 207.96 | A | 208.88 | 207.20 | 0.38 ± 0.03 | 0.34 | Ru 59%, O 23% |
| 215.76 | A | 217.87 | 213.71 | 0.94 ± 0.02 | 0.80 | Ru 69% |
| 220.68 | A | 223.97 | 217.52 | 1.45 ± 0.02 | 1.22 | Ru 52%, O 28% |
| 224.39 | A | 227.67 | 221.32 | 1.43 ± 0.01 | 1.18 | Ru 33%, O 30%, Cr 21% |
| 231.52 | A | 233.85 | 229.35 | 1.02 ± 0.01 | 0.81 | Ru 40%, O 36% |
| 234.82 | A | 238.62 | 231.18 | 1.68 ± 0.02 | 1.32 | Ru 56%, O 27% |
| 240.11 | A | 243.16 | 237.18 | 1.35 ± 0.02 | 1.04 | Ru 46%, O 38% |
| 248.67 | A | 252.04 | 245.42 | 1.49 ± 0.02 | 1.11 | Ru 65%, O 21% |
| 254.85 | A | 259.83 | 250.12 | 2.19 ± 0.01 | 1.59 | O 33%, Ru 26%, Cr 19% |
| 258.04 | A | 261.88 | 254.41 | 1.68 ± 0.01 | 1.21 | Ru 37%, O 35% |
| 265.91 | A | 269.81 | 262.17 | 1.72 ± 0.02 | 1.20 | Ru 40%, O 37% |
| 273.55 | A | 279.08 | 268.29 | 2.43 ± 0.01 | 1.64 | O 51%, Ru 19% |
| 278.79 | A | 281.95 | 275.75 | 1.40 ± 0.02 | 0.93 | O 52%, Ru 28% |
| 288.61 | A | 291.83 | 285.55 | 1.41 ± 0.01 | 0.91 | Ru 48%, O 35% |
| 297.02 | A | 302.86 | 291.59 | 2.54 ± 0.02 | 1.58 | O 49%, Ga 23% |
| 300.05 | A | 307.74 | 293.48 | 3.21 ± 0.16 | 1.98 | O 50%, P 24%, Ru 22% |
| 314.79 | A | 320.04 | 310.04 | 2.25 ± 0.05 | 1.32 | Ru 41%, Cr 31%, O 21% |
| 324.27 | A | 328.46 | 320.39 | 1.82 ± 0.02 | 1.04 | O 45%, Ga 33% |
| 330.01 | A | 334.03 | 326.15 | 1.77 ± 0.02 | 0.99 | O 35%, Cr 25%, Ru 25% |
| 337.98 | A | 341.19 | 334.86 | 1.42 ± 0.03 | 0.78 | O 61%, Ru 23% |
| 340.71 | A | 342.47 | 339.25 | 0.73 ± 0.05 | 0.39 | O 45%, Ru 24%, Cr 16% |
| 348.27 | A | 353.87 | 343.13 | 2.42 ± 0.04 | 1.28 | O 40%, Cr 24%, Ru 16% |
| 364.03 | A | 367.98 | 361.03 | 1.57 ± 0.18 | 0.79 | O 53%, P 26% |
| 372.98 | A | 375.76 | 370.36 | 1.22 ± 0.01 | 0.60 | O 62%, P 18% |
| 381.66 | A | 387.84 | 375.80 | 2.71 ± 0.01 | 1.31 | O 73% |
| 397.67 | A | 401.38 | 394.31 | 1.59 ± 0.04 | 0.74 | O 81% |
| 400.90 | A | 407.74 | 394.24 | 3.04 ± 0.05 | 1.40 | O 82% |
| 414.87 | A | 420.70 | 409.78 | 2.46 ± 0.10 | 1.10 | O 64%, Cr 18% |
| 417.70 | A | 426.21 | 409.68 | 3.72 ± 0.01 | 1.65 | O 82% |
| 434.58 | A | 443.70 | 426.11 | 3.96 ± 0.04 | 1.69 | O 90% |
| 447.50 | A | 453.22 | 441.74 | 2.59 ± 0.09 | 1.07 | O 73%, Cr 15% |
| 452.32 | A | 459.82 | 444.99 | 3.34 ± 0.07 | 1.37 | O 82% |
| 457.51 | A | 464.71 | 450.44 | 3.21 ± 0.07 | 1.30 | O 91% |
| 467.44 | A | 475.35 | 459.80 | 3.50 ± 0.05 | 1.39 | O 72% |
| 475.92 | A | 484.00 | 468.00 | 3.61 ± 0.07 | 1.40 | O 90%; stretches Ga–O |
| 480.99 | A | 488.61 | 473.49 | 3.41 ± 0.08 | 1.31 | O 89% |
| 489.26 | A | 496.30 | 482.65 | 3.08 ± 0.01 | 1.16 | O 80% |
| 492.10 | A | 499.93 | 484.35 | 3.51 ± 0.09 | 1.32 | O 86% |
| 493.23 | A | 501.36 | 485.18 | 3.65 ± 0.09 | 1.37 | O 89% |
| 497.54 | A | 505.00 | 490.16 | 3.34 ± 0.09 | 1.24 | O 89% |
| 501.34 | A | 507.06 | 495.70 | 2.56 ± 0.06 | 0.94 | O 82% |
| 507.33 | A | 515.73 | 499.06 | 3.76 ± 0.09 | 1.37 | O 86% |
| 510.61 | A | 518.00 | 503.26 | 3.32 ± 0.09 | 1.20 | O 90% |
| 515.40 | A | 522.42 | 508.47 | 3.14 ± 0.08 | 1.13 | O 83% |
| 523.18 | A | 531.11 | 515.33 | 3.56 ± 0.09 | 1.26 | O 91% |
| 525.82 | A | 533.10 | 518.70 | 3.25 ± 0.06 | 1.14 | O 69%, Cr 16% |
| 532.99 | A | 541.82 | 524.34 | 3.94 ± 0.08 | 1.37 | O 87% |
| 538.05 | A | 544.42 | 531.70 | 2.86 ± 0.08 | 0.98 | O 88% |
| 544.71 | A | 555.52 | 534.23 | 4.80 ± 0.07 | 1.63 | O 92% |
| 550.31 | A | 559.05 | 541.57 | 3.94 ± 0.12 | 1.32 | O 90% |
| 554.75 | A | 563.32 | 546.35 | 3.83 ± 0.08 | 1.28 | O 90% |
| 567.24 | A | 575.64 | 559.02 | 3.74 ± 0.07 | 1.22 | O 90% |
| 572.78 | A | 582.91 | 562.84 | 4.52 ± 0.09 | 1.46 | O 93% |
| 575.35 | A | 582.18 | 568.59 | 3.06 ± 0.08 | 0.98 | O 97% |
| 588.48 | A | 597.37 | 579.77 | 3.97 ± 0.08 | 1.25 | O 90% |
| 592.82 | A | 602.87 | 583.13 | 4.45 ± 0.05 | 1.39 | O 90% |
| 596.56 | A | 603.77 | 589.50 | 3.21 ± 0.06 | 1.00 | O 88% |
| 606.21 | A | 612.12 | 600.33 | 2.66 ± 0.07 | 0.81 | O 91% |
| 612.88 | A | 619.10 | 606.70 | 2.79 ± 0.08 | 0.84 | O 89%; stretches Cr–O |
| 620.55 | A | 628.09 | 613.12 | 3.37 ± 0.08 | 1.00 | O 90% |
| 625.19 | A | 633.52 | 616.98 | 3.73 ± 0.09 | 1.10 | O 96% |
| 649.94 | A | 658.51 | 641.41 | 3.85 ± 0.11 | 1.10 | O 96%; stretches Ga–O |
| 661.21 | A | 671.23 | 651.40 | 4.47 ± 0.09 | 1.25 | O 96% |
| 673.23 | A | 679.59 | 666.93 | 2.85 ± 0.08 | 0.78 | O 72%, P 22%; bends PO₃ groups |
| 678.50 | A | 684.79 | 672.28 | 2.82 ± 0.07 | 0.77 | O 74%, P 19%; bends PO₃ groups |
| 680.90 | A | 688.00 | 673.83 | 3.19 ± 0.09 | 0.87 | O 83%, Cr 17%; stretches Cr–O |
| 745.07 | A | 743.56 | 746.81 | -0.73 ± 0.08 | -0.18 | O 78%, P 20%; stretches P–O out of phase |
| 765.01 | A | 766.87 | 763.28 | 0.81 ± 0.01 | 0.20 | O 79%, P 20%; stretches P–O |
| 795.29 | A | 805.36 | 785.24 | 4.53 ± 0.13 | 1.05 | O 89%; stretches Cr–O |
| 856.49 | A | 865.61 | 847.36 | 4.11 ± 0.13 | 0.89 | O 89%; stretches Cr–O |
| 921.24 | A | 928.31 | 913.88 | 3.25 ± 0.17 | 0.65 | O 78%, P 21%; stretches P–O |
| 924.35 | A | 930.50 | 917.88 | 2.84 ± 0.16 | 0.57 | O 71%, P 28%; stretches P–O |
| 983.55 | A | 991.83 | 975.04 | 3.78 ± 0.16 | 0.71 | O 73%, P 27%; stretches P–O |
| 1042.56 | A | 1050.99 | 1033.97 | 3.84 ± 0.15 | 0.68 | O 73%, P 27%; stretches P–O |

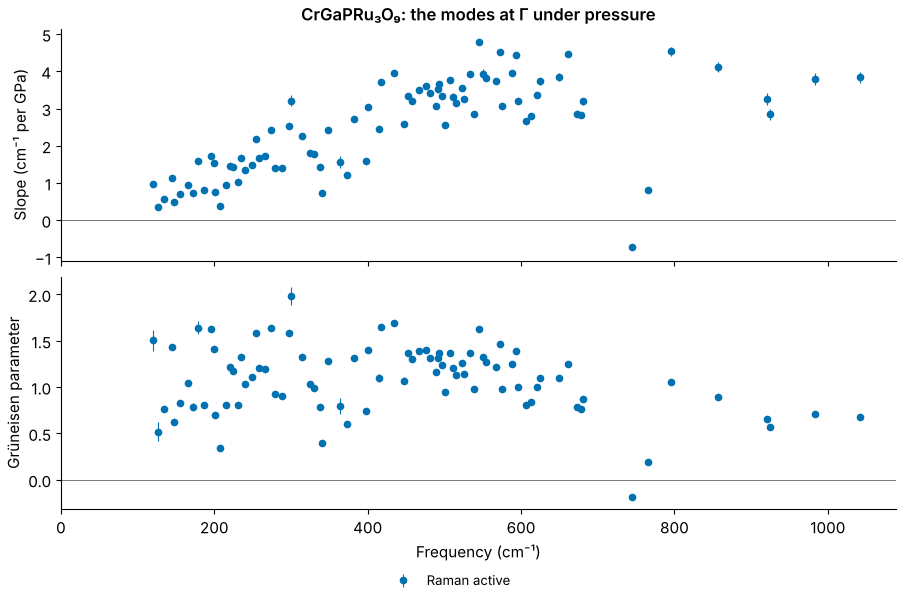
The slope with pressure (top) and the Grüneisen parameter (bottom) of each mode at Γ of polymorph S34 of CrGaPRu3O9. An error bar is half the difference between the slopes from squeezing and from stretching.

The error bars are numerical, and rounded up. They leave out the functional's own error, which is usually the larger, and all effects of temperature.


```
Our DFT code, r²SCAN+rVV10+U with spin, the forces in the squeezed cell: 30 atoms (P1 at rest), 5×4×3 k-points, 500 eV, 6 s (median of 181 runs) on one NVIDIA H100 GPU
Our DFT code, r²SCAN+rVV10+U with spin, the forces in the stretched cell: 30 atoms (P1 at rest), 5×4×3 k-points, 500 eV, 6 s (median of 181 runs) on one NVIDIA H100 GPU
```

## Thermal expansion and heat capacity of polymorph S34

The phonons here are calculated in the learned interatomic potential that was used for the structure search.

A harmonic crystal doesn't expand. A real one does because its frequencies change with strain, so that straining it can lower the phonons' free energy at the cost of some elastic energy. Two routes are taken. The first expands to first order about the static structure, which gives every direction. The second finds the least of the free energy over several volumes, which also gives the bulk modulus against temperature, but it keeps the static shape of the cell at each volume. Neither includes the change of frequency that the phonons' own amplitudes bring.

### Polymorph S34

The structure (P1, 30 atoms) was taken from DFT and relaxed again in the learned potential, since phonons need a structure at rest in the forces that are used. Its volume went from 10.121 to 10.011 Å³ per atom, a change of −1.1%, and the furthest that an atom moved within the cell was 0.039 Å. The conventional cell is then a = 5.709, b = 6.994 and c = 8.735 Å, with α = 70.3°, β = 80.0° and γ = 66.3°.

The force constants come from moving each of the 30 atoms of the primitive cell by ±0.02 Å along three axes, in a supercell of 3540 atoms whose shortest repeat is 35.0 Å. On a mesh of 10×8×6 wave vectors, which avoids Γ, the frequencies reach 31.26 THz and average 13.35 THz. The lowest is 0.47 THz, so none is imaginary.

The mesh's modes are spread as follows, per atom of the crystal. Each mode is divided among the elements by their shares of its kinetic energy.

| Frequency (THz) | All | O | P | Cr | Ga | Ru |
| --- | --- | --- | --- | --- | --- | --- |
| 0.00 to 1.04 | 0.0017 | 0.0004 | 0.0001 | 0.0001 | 0.0002 | 0.0008 |
| 1.04 to 2.08 | 0.0107 | 0.0025 | 0.0005 | 0.0009 | 0.0015 | 0.0054 |
| 2.08 to 3.13 | 0.0363 | 0.0078 | 0.0015 | 0.0023 | 0.0068 | 0.0179 |
| 3.13 to 4.17 | 0.0964 | 0.0142 | 0.0031 | 0.0053 | 0.0404 | 0.0334 |
| 4.17 to 5.21 | 0.1318 | 0.0222 | 0.0051 | 0.0089 | 0.0375 | 0.0581 |
| 5.21 to 6.25 | 0.1814 | 0.0293 | 0.0056 | 0.0140 | 0.0348 | 0.0978 |
| 6.25 to 7.30 | 0.2068 | 0.0419 | 0.0066 | 0.0211 | 0.0184 | 0.1188 |
| 7.30 to 8.34 | 0.2017 | 0.0561 | 0.0105 | 0.0399 | 0.0143 | 0.0809 |
| 8.34 to 9.38 | 0.1215 | 0.0436 | 0.0069 | 0.0120 | 0.0121 | 0.0469 |
| 9.38 to 10.42 | 0.1579 | 0.0675 | 0.0122 | 0.0184 | 0.0131 | 0.0467 |
| 10.42 to 11.46 | 0.1379 | 0.0699 | 0.0231 | 0.0203 | 0.0040 | 0.0206 |
| 11.46 to 12.51 | 0.0808 | 0.0494 | 0.0156 | 0.0057 | 0.0022 | 0.0079 |
| 12.51 to 13.55 | 0.1314 | 0.1031 | 0.0090 | 0.0097 | 0.0019 | 0.0078 |
| 13.55 to 14.59 | 0.1863 | 0.1615 | 0.0075 | 0.0037 | 0.0020 | 0.0114 |
| 14.59 to 15.63 | 0.2168 | 0.1860 | 0.0115 | 0.0049 | 0.0020 | 0.0125 |
| 15.63 to 16.67 | 0.2476 | 0.2144 | 0.0114 | 0.0078 | 0.0026 | 0.0115 |
| 16.67 to 17.72 | 0.1860 | 0.1656 | 0.0058 | 0.0054 | 0.0031 | 0.0060 |
| 17.72 to 18.76 | 0.1004 | 0.0878 | 0.0031 | 0.0064 | 0.0007 | 0.0025 |
| 18.76 to 19.80 | 0.0671 | 0.0604 | 0.0015 | 0.0021 | 0.0017 | 0.0015 |
| 19.80 to 20.84 | 0.1460 | 0.1274 | 0.0085 | 0.0047 | 0.0005 | 0.0049 |
| 20.84 to 21.89 | 0.1178 | 0.1014 | 0.0096 | 0.0027 | 0.0003 | 0.0038 |
| 21.89 to 22.93 | 0.0358 | 0.0292 | 0.0057 | 0.0004 | 0.0002 | 0.0004 |
| 23.97 to 25.01 | 0.0333 | 0.0298 | 0.0003 | 0.0021 | 0.0000 | 0.0011 |
| 25.01 to 26.05 | 0.0333 | 0.0308 | 0.0003 | 0.0011 | 0.0000 | 0.0011 |
| 28.14 to 29.18 | 0.0557 | 0.0404 | 0.0151 | 0.0001 | 0.0000 | 0.0000 |
| 29.18 to 30.22 | 0.0335 | 0.0247 | 0.0087 | 0.0001 | 0.0000 | 0.0000 |
| 30.22 to 31.26 | 0.0442 | 0.0328 | 0.0113 | 0.0000 | 0.0000 | 0.0000 |

#### Heat capacity and entropy

With x = hν/kT, a mode adds k·x²eˣ/(eˣ − 1)² to the heat capacity, k[x/(eˣ − 1) − ln(1 − e⁻ˣ)] to the entropy, and hν/2 + kT ln(1 − e⁻ˣ) to the free energy. These are averaged over the mesh, and given per atom. The mean square frequency is 220.96 THz², which corresponds to a Debye temperature of (h/k)·√(5⟨ν²⟩/3) = 921 K.

| T (K) | Free energy (meV) | Energy (meV) | Entropy (k) | Cv (k) | Cv (J/(g K)) |
| --- | --- | --- | --- | --- | --- |
| 0 | 82.83 | 82.83 | 0.0000 | 0.0000 | 0.0000 |
| 30 | 82.83 | 82.85 | 0.0103 | 0.0333 | 0.0069 |
| 40 | 82.81 | 82.90 | 0.0257 | 0.0794 | 0.0165 |
| 50 | 82.78 | 83.00 | 0.0501 | 0.1450 | 0.0301 |
| 75 | 82.58 | 83.53 | 0.1478 | 0.3594 | 0.0747 |
| 100 | 82.12 | 84.56 | 0.2839 | 0.6003 | 0.1248 |
| 125 | 81.34 | 86.12 | 0.4441 | 0.8440 | 0.1755 |
| 150 | 80.19 | 88.19 | 0.6189 | 1.0784 | 0.2242 |
| 200 | 76.74 | 93.76 | 0.9877 | 1.4910 | 0.3100 |
| 250 | 71.68 | 100.91 | 1.3569 | 1.8148 | 0.3773 |
| 300 | 65.07 | 109.28 | 1.7104 | 2.0596 | 0.4282 |
| 350 | 56.97 | 118.57 | 2.0424 | 2.2433 | 0.4664 |
| 400 | 47.50 | 128.55 | 2.3514 | 2.3821 | 0.4952 |
| 450 | 36.74 | 139.05 | 2.6384 | 2.4882 | 0.5173 |
| 500 | 24.79 | 149.96 | 2.9050 | 2.5706 | 0.5344 |
| 600 | −2.35 | 172.65 | 3.3848 | 2.6870 | 0.5586 |
| 700 | −33.37 | 196.15 | 3.8051 | 2.7629 | 0.5744 |
| 800 | −67.80 | 220.20 | 4.1776 | 2.8147 | 0.5852 |
| 900 | −105.26 | 244.62 | 4.5113 | 2.8515 | 0.5928 |
| 1000 | −145.46 | 269.32 | 4.8133 | 2.8785 | 0.5984 |

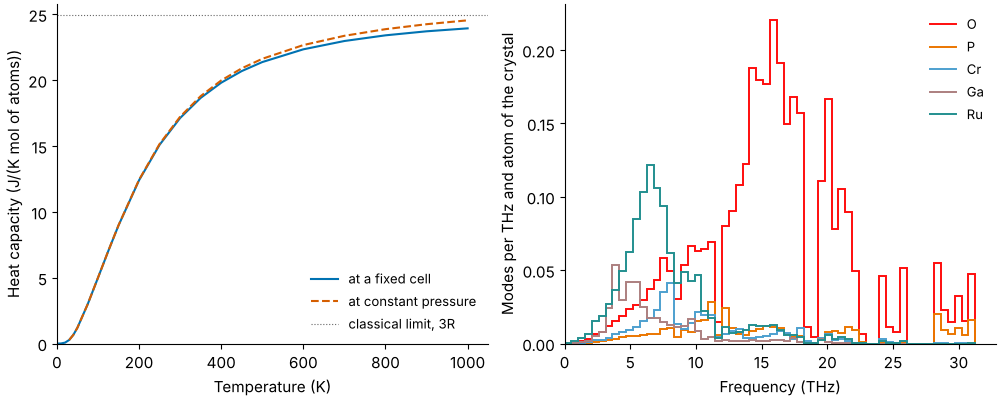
The lattice's heat capacity in S34 (left), and the density of the phonons from which it comes, divided among the elements by their shares of each mode's kinetic energy (right).

#### Stiffness

The cell was strained by ±0.6% in each of the six Voigt directions, with shears as engineering strains, and its atoms were relaxed each time. x, y and z are the Cartesian axes in which the conventional cell's unit vectors are a = (1.000, 0.000, 0.000), b = (0.402, 0.915, 0.000), c = (0.174, 0.291, 0.941). Stresses are in GPa, and positive in tension.

| Strain | xx | yy | zz | yz | xz | xy | Energy (meV/atom) | Largest shift (Å) |
| --- | --- | --- | --- | --- | --- | --- | --- | --- |
| +xx | 2.579 | 0.604 | 0.848 | 0.141 | 0.050 | 0.007 | 0.487 | 0.007 |
| −xx | −2.699 | −0.636 | −0.894 | −0.150 | −0.054 | −0.009 | 0.502 | 0.007 |
| +yy | 0.600 | 1.904 | 0.612 | −0.063 | −0.018 | −0.019 | 0.359 | 0.009 |
| −yy | −0.639 | −1.988 | −0.643 | 0.073 | 0.018 | 0.022 | 0.370 | 0.010 |
| +zz | 0.847 | 0.610 | 2.451 | 0.350 | −0.101 | −0.035 | 0.463 | 0.013 |
| −zz | −0.894 | −0.644 | −2.549 | −0.357 | 0.104 | 0.035 | 0.475 | 0.013 |
| +yz | 0.144 | −0.071 | 0.352 | 0.592 | −0.037 | −0.035 | 0.111 | 0.007 |
| −yz | −0.147 | 0.064 | −0.355 | −0.585 | 0.037 | 0.036 | 0.110 | 0.007 |
| +xz | 0.050 | −0.022 | −0.105 | −0.037 | 0.677 | 0.114 | 0.127 | 0.009 |
| −xz | −0.053 | 0.014 | 0.100 | 0.037 | −0.677 | −0.114 | 0.127 | 0.009 |
| +xy | 0.006 | −0.026 | −0.039 | −0.034 | 0.115 | 0.544 | 0.102 | 0.008 |
| −xy | −0.010 | 0.015 | 0.032 | 0.036 | −0.114 | −0.544 | 0.102 | 0.008 |

Each column of the stiffness is the difference between two such stresses over 0.012. So C₁₁ = (2.579 − (−2.699))/0.012 = 439.8 GPa. Making the matrix symmetric and giving it the relaxed structure's symmetry changes no entry by more than 0.1 GPa.

| C (GPa) | xx | yy | zz | yz | xz | xy |
| --- | --- | --- | --- | --- | --- | --- |
| xx | 439.8 | 103.3 | 145.1 | 24.3 | 8.6 | 1.3 |
| yy | 103.3 | 324.4 | 104.5 | −11.3 | −3.0 | −3.4 |
| zz | 145.1 | 104.5 | 416.6 | 58.9 | −17.1 | −5.8 |
| yz | 24.3 | −11.3 | 58.9 | 98.1 | −6.2 | −5.9 |
| xz | 8.6 | −3.0 | −17.1 | −6.2 | 112.8 | 19.1 |
| xy | 1.3 | −3.4 | −5.8 | −5.9 | 19.1 | 90.7 |

Its least eigenvalue is 78.0 GPa, so it resists every strain. Its inverse is the compliance S, and one over the sum of S's upper left nine entries is the static bulk modulus under even pressure, 200.0 GPa.

#### Grüneisen parameters

The force constants were calculated again in each of the twelve strained cells. A mode with eigenvector e and angular frequency ω then has γᵢ = −⟨e|∂D/∂εᵢ|e⟩/(2ω²) = −∂ln ω/∂εᵢ, where D is the dynamical matrix, and its volume parameter is the mean of γ along x, y and z. The optical modes at Γ are these. Modes within 0.005 THz share their mean. No separate long-range electric term is added to the phonons, so the splitting of longitudinal from transverse optical modes is missing at Γ and rough near it.

| Mode | THz | Mostly | γ xx | γ yy | γ zz | γ volume |
| --- | --- | --- | --- | --- | --- | --- |
| 4 | 3.66 | Ga 76% | −0.27 | 2.17 | 3.59 | 1.83 |
| 5 | 4.02 | Ru 42% | 0.38 | 1.22 | 1.16 | 0.92 |
| 6 | 4.13 | Ru 44% | 0.74 | 1.24 | 1.56 | 1.18 |
| 7 | 4.32 | Ga 50% | 0.61 | 1.74 | 2.03 | 1.46 |
| 8 | 4.70 | Ru 53% | 0.24 | 0.78 | 0.76 | 0.59 |
| 9 | 4.80 | Ru 62% | 0.54 | 1.23 | 0.66 | 0.81 |
| 10 | 5.03 | Ru 58% | 0.85 | 0.81 | 1.34 | 1.00 |
| 11 | 5.50 | Ga 58% | 0.91 | 1.15 | 1.82 | 1.29 |
| 12 | 5.89 | Ga 45% | 0.72 | 1.49 | 3.20 | 1.80 |
| 13 | 6.33 | Ru 56% | 1.32 | 1.04 | 0.88 | 1.08 |
| 14 | 6.35 | Ru 54% | 1.32 | 0.89 | 0.81 | 1.01 |
| 15 | 6.51 | Ru 61% | 0.66 | 1.08 | 1.13 | 0.96 |
| 16 | 6.73 | Ru 62% | 0.98 | 1.14 | 1.08 | 1.07 |
| 17 | 6.85 | Ru 61% | 0.64 | 0.91 | 1.22 | 0.92 |
| 18 | 7.10 | Ru 54% | 1.03 | 1.50 | 0.86 | 1.13 |
| 19 | 7.15 | Ru 69% | 1.22 | 1.06 | 1.05 | 1.11 |
| 20 | 7.26 | Ru 65% | 1.24 | 1.17 | 1.03 | 1.15 |
| 21 | 7.36 | Ru 46% | 0.67 | 2.33 | 0.71 | 1.24 |
| 22 | 7.50 | O 42% | 0.43 | 1.63 | 0.25 | 0.77 |
| 23 | 7.57 | Ru 50% | 0.66 | 1.40 | 0.77 | 0.94 |
| 24 | 7.84 | Ru 52% | 1.02 | 0.97 | 1.16 | 1.05 |
| 25 | 8.08 | Ru 42% | 0.94 | 1.77 | 1.15 | 1.29 |
| 26 | 8.23 | Cr 42% | 1.26 | 0.53 | 0.79 | 0.86 |
| 27 | 8.51 | Ru 47% | 0.89 | 1.48 | 1.91 | 1.43 |
| 28 | 8.87 | O 62% | 1.21 | 0.97 | 1.20 | 1.13 |
| 29 | 9.28 | O 42% | 1.62 | 0.88 | 0.65 | 1.05 |
| 30 | 9.41 | O 68% | 0.68 | 0.70 | 0.44 | 0.61 |
| 31 | 9.97 | O 35% | 2.51 | 1.17 | 1.07 | 1.58 |
| 32 | 10.18 | O 59% | 2.48 | 1.04 | 1.12 | 1.55 |
| 33 | 10.24 | O 44% | 1.28 | 1.27 | 1.01 | 1.19 |
| 34 | 10.35 | Ru 60% | 1.54 | 1.19 | 0.61 | 1.11 |
| 35 | 10.44 | O 35% | 1.81 | 0.55 | 1.54 | 1.30 |
| 36 | 10.72 | O 47% | 1.13 | 0.95 | 0.67 | 0.92 |
| 37 | 10.79 | O 41% | 3.77 | 0.70 | 0.79 | 1.75 |
| 38 | 11.08 | O 46% | 1.17 | 1.12 | 1.17 | 1.15 |
| 39 | 11.58 | O 43% | 1.34 | 0.65 | 0.81 | 0.93 |
| 40 | 11.98 | O 55% | 1.70 | 0.43 | 0.88 | 1.00 |
| 41 | 12.29 | O 68% | 1.10 | 0.48 | 1.44 | 1.00 |
| 42 | 12.73 | O 78% | 1.03 | 1.07 | 1.56 | 1.22 |
| 43 | 12.75 | O 81% | 1.58 | 1.37 | 1.49 | 1.48 |
| 44 | 13.19 | O 88% | 1.16 | 1.34 | 2.29 | 1.60 |
| 45 | 13.45 | O 72% | 1.20 | 0.98 | 1.74 | 1.31 |
| 46 | 13.76 | O 85% | 1.15 | 1.10 | 1.99 | 1.42 |
| 47 | 13.92 | O 85% | 1.02 | 1.19 | 2.11 | 1.44 |
| 48 | 14.12 | O 92% | 1.73 | 1.42 | 1.47 | 1.54 |
| 49 | 14.23 | O 92% | 1.73 | 1.57 | 0.88 | 1.39 |
| 50 | 14.42 | O 90% | 1.27 | 1.49 | 1.23 | 1.33 |
| 51 | 14.64 | O 90% | 1.57 | 1.45 | 1.04 | 1.35 |
| 52 | 14.74 | O 90% | 1.15 | 1.20 | 0.91 | 1.09 |
| 53 | 14.91 | O 84% | 1.47 | 0.95 | 1.99 | 1.47 |
| 54 | 15.00 | O 87% | 1.28 | 1.13 | 1.08 | 1.16 |
| 55 | 15.21 | O 84% | 1.32 | 0.97 | 1.51 | 1.27 |
| 56 | 15.36 | O 81% | 1.33 | 0.81 | 1.08 | 1.07 |
| 57 | 15.47 | O 91% | 1.42 | 1.11 | 0.85 | 1.12 |
| 58 | 15.69 | O 87% | 1.34 | 1.17 | 1.42 | 1.31 |
| 59 | 15.78 | O 82% | 1.33 | 0.77 | 1.21 | 1.10 |
| 60 | 15.86 | O 87% | 1.41 | 1.27 | 1.18 | 1.29 |
| 61 | 16.04 | O 89% | 1.20 | 0.99 | 1.33 | 1.17 |
| 62 | 16.11 | O 86% | 1.35 | 0.99 | 1.17 | 1.17 |
| 63 | 16.31 | O 80% | 1.39 | 0.89 | 1.55 | 1.28 |
| 64 | 16.44 | O 87% | 1.33 | 1.47 | 1.40 | 1.40 |
| 65 | 16.73 | O 86% | 1.23 | 1.39 | 0.96 | 1.19 |
| 66 | 16.82 | O 87% | 1.24 | 1.26 | 1.39 | 1.30 |
| 67 | 16.93 | O 91% | 1.17 | 1.63 | 1.20 | 1.33 |
| 68 | 17.17 | O 86% | 1.33 | 1.35 | 0.83 | 1.17 |
| 69 | 17.45 | O 90% | 1.29 | 1.80 | 1.01 | 1.37 |
| 70 | 17.62 | O 89% | 1.14 | 1.29 | 0.95 | 1.13 |
| 71 | 17.76 | O 91% | 1.16 | 0.97 | 0.66 | 0.93 |
| 72 | 17.84 | O 93% | 1.31 | 2.07 | 0.92 | 1.44 |
| 73 | 18.05 | O 86% | 1.06 | 0.52 | 1.25 | 0.94 |
| 74 | 19.54 | O 92% | 1.23 | 0.54 | 0.48 | 0.75 |
| 75 | 19.69 | O 88% | 0.94 | 1.36 | 0.96 | 1.09 |
| 76 | 19.95 | O 89% | 0.87 | 1.01 | 1.12 | 1.00 |
| 77 | 20.03 | O 89% | 0.89 | 1.16 | 0.87 | 0.97 |
| 78 | 20.09 | O 87% | 0.85 | 0.89 | 1.06 | 0.94 |
| 79 | 20.54 | O 77% | 0.95 | 0.57 | 1.40 | 0.98 |
| 80 | 20.59 | O 84% | 0.98 | 0.68 | 1.19 | 0.95 |
| 81 | 20.97 | O 91% | 0.87 | 1.61 | 0.74 | 1.07 |
| 82 | 21.37 | O 93% | 0.86 | 1.47 | 0.62 | 0.98 |
| 83 | 21.79 | O 80% | 0.55 | 0.11 | 0.13 | 0.26 |
| 84 | 22.18 | O 83% | 0.49 | 0.42 | 0.17 | 0.36 |
| 85 | 24.37 | O 89% | 1.69 | 0.35 | 2.09 | 1.37 |
| 86 | 25.48 | O 91% | 1.13 | 0.34 | 2.22 | 1.23 |
| 87 | 28.33 | O 73% | 1.55 | 0.11 | 0.89 | 0.85 |
| 88 | 28.37 | O 74% | 1.50 | 0.20 | 1.20 | 0.97 |
| 89 | 30.00 | O 74% | 0.92 | 0.36 | 1.20 | 0.83 |
| 90 | 31.26 | O 74% | 0.73 | 0.34 | 1.29 | 0.79 |

Over the whole mesh, with the branches numbered by frequency at each wave vector:

| Branch | Range (THz) | Mean γ | Its standard deviation | Heat capacity at 300 K (k) | Mostly |
| --- | --- | --- | --- | --- | --- |
| 1 | 0.47 to 3.53 | 0.91 | 0.33 | 0.985 | Ru 44% |
| 2 | 0.57 to 3.93 | 1.07 | 0.25 | 0.981 | Ru 47% |
| 3 | 0.96 to 4.08 | 1.48 | 0.38 | 0.974 | Ga 40% |
| 4 | 2.99 to 4.48 | 1.39 | 0.33 | 0.967 | Ga 39% |
| 5 | 3.53 to 4.75 | 1.38 | 0.30 | 0.963 | Ru 38% |
| 6 | 3.84 to 4.89 | 1.31 | 0.31 | 0.958 | Ru 42% |
| 7 | 4.16 to 5.19 | 1.18 | 0.24 | 0.953 | Ru 44% |
| 8 | 4.48 to 5.43 | 1.22 | 0.28 | 0.948 | Ru 47% |
| 9 | 4.83 to 5.60 | 1.15 | 0.24 | 0.943 | Ru 49% |
| 10 | 5.11 to 5.71 | 1.16 | 0.20 | 0.939 | Ru 48% |
| 11 | 5.39 to 5.93 | 1.16 | 0.21 | 0.935 | Ru 50% |
| 12 | 5.54 to 6.07 | 1.15 | 0.25 | 0.931 | Ru 53% |
| 13 | 5.74 to 6.30 | 1.03 | 0.16 | 0.926 | Ru 59% |
| 14 | 5.94 to 6.43 | 1.07 | 0.20 | 0.921 | Ru 60% |
| 15 | 6.20 to 6.64 | 1.16 | 0.21 | 0.918 | Ru 62% |
| 16 | 6.34 to 6.77 | 1.13 | 0.24 | 0.914 | Ru 61% |
| 17 | 6.49 to 6.90 | 1.07 | 0.24 | 0.910 | Ru 61% |
| 18 | 6.58 to 7.09 | 1.06 | 0.20 | 0.905 | Ru 57% |
| 19 | 6.82 to 7.23 | 1.14 | 0.19 | 0.901 | Ru 53% |
| 20 | 7.07 to 7.48 | 1.13 | 0.15 | 0.896 | Ru 50% |
| 21 | 7.21 to 7.61 | 1.10 | 0.15 | 0.891 | Ru 47% |
| 22 | 7.28 to 7.72 | 1.10 | 0.16 | 0.887 | Ru 46% |
| 23 | 7.42 to 7.94 | 1.01 | 0.16 | 0.883 | Ru 43% |
| 24 | 7.60 to 8.13 | 1.00 | 0.13 | 0.878 | Ru 38% |
| 25 | 7.77 to 8.24 | 0.96 | 0.16 | 0.873 | Ru 32% |
| 26 | 7.89 to 8.41 | 1.06 | 0.15 | 0.868 | Ru 35% |
| 27 | 8.27 to 8.62 | 1.20 | 0.11 | 0.861 | Ru 40% |
| 28 | 8.50 to 9.11 | 1.09 | 0.11 | 0.849 | O 40% |
| 29 | 8.79 to 9.40 | 1.11 | 0.10 | 0.841 | Ru 40% |
| 30 | 9.01 to 9.66 | 0.95 | 0.16 | 0.833 | O 45% |
| 31 | 9.23 to 9.96 | 1.00 | 0.16 | 0.826 | O 42% |
| 32 | 9.54 to 10.19 | 1.01 | 0.22 | 0.818 | O 42% |
| 33 | 9.60 to 10.26 | 1.12 | 0.28 | 0.812 | O 37% |
| 34 | 10.02 to 10.43 | 1.19 | 0.41 | 0.803 | O 45% |
| 35 | 10.24 to 10.55 | 1.26 | 0.34 | 0.797 | O 46% |
| 36 | 10.50 to 10.74 | 1.14 | 0.33 | 0.790 | O 54% |
| 37 | 10.80 to 11.13 | 1.55 | 0.37 | 0.779 | O 50% |
| 38 | 11.04 to 11.37 | 1.40 | 0.27 | 0.770 | O 51% |
| 39 | 11.33 to 11.63 | 1.20 | 0.21 | 0.761 | O 49% |
| 40 | 11.98 to 12.33 | 1.08 | 0.19 | 0.737 | O 65% |
| 41 | 12.19 to 12.61 | 1.00 | 0.25 | 0.727 | O 64% |
| 42 | 12.37 to 12.86 | 1.15 | 0.24 | 0.718 | O 75% |
| 43 | 12.76 to 13.14 | 1.29 | 0.14 | 0.708 | O 77% |
| 44 | 12.99 to 13.39 | 1.36 | 0.12 | 0.699 | O 82% |
| 45 | 13.27 to 13.66 | 1.53 | 0.15 | 0.689 | O 81% |
| 46 | 13.54 to 13.89 | 1.52 | 0.09 | 0.679 | O 87% |
| 47 | 13.78 to 14.04 | 1.45 | 0.08 | 0.673 | O 86% |
| 48 | 14.02 to 14.32 | 1.43 | 0.05 | 0.664 | O 87% |
| 49 | 14.12 to 14.44 | 1.41 | 0.05 | 0.659 | O 87% |
| 50 | 14.28 to 14.54 | 1.38 | 0.07 | 0.654 | O 87% |
| 51 | 14.43 to 14.72 | 1.32 | 0.07 | 0.647 | O 88% |
| 52 | 14.58 to 14.90 | 1.23 | 0.09 | 0.640 | O 87% |
| 53 | 14.82 to 15.05 | 1.26 | 0.09 | 0.634 | O 86% |
| 54 | 14.97 to 15.21 | 1.17 | 0.08 | 0.629 | O 85% |
| 55 | 15.13 to 15.35 | 1.15 | 0.07 | 0.624 | O 85% |
| 56 | 15.20 to 15.48 | 1.16 | 0.08 | 0.619 | O 85% |
| 57 | 15.43 to 15.74 | 1.20 | 0.10 | 0.611 | O 86% |
| 58 | 15.58 to 15.88 | 1.21 | 0.10 | 0.606 | O 85% |
| 59 | 15.69 to 16.00 | 1.19 | 0.10 | 0.601 | O 88% |
| 60 | 15.82 to 16.20 | 1.19 | 0.10 | 0.596 | O 87% |
| 61 | 15.89 to 16.29 | 1.21 | 0.09 | 0.591 | O 87% |
| 62 | 16.01 to 16.46 | 1.19 | 0.10 | 0.587 | O 87% |
| 63 | 16.12 to 16.55 | 1.25 | 0.08 | 0.583 | O 87% |
| 64 | 16.27 to 16.66 | 1.27 | 0.08 | 0.577 | O 84% |
| 65 | 16.44 to 16.89 | 1.28 | 0.08 | 0.570 | O 88% |
| 66 | 16.70 to 17.05 | 1.29 | 0.06 | 0.563 | O 88% |
| 67 | 16.91 to 17.26 | 1.29 | 0.09 | 0.557 | O 87% |
| 68 | 17.12 to 17.43 | 1.36 | 0.07 | 0.549 | O 90% |
| 69 | 17.38 to 17.56 | 1.35 | 0.10 | 0.541 | O 92% |
| 70 | 17.55 to 17.75 | 1.12 | 0.07 | 0.535 | O 90% |
| 71 | 17.72 to 17.96 | 1.27 | 0.16 | 0.528 | O 91% |
| 72 | 17.83 to 18.21 | 1.07 | 0.16 | 0.522 | O 87% |
| 73 | 18.06 to 18.37 | 0.99 | 0.08 | 0.516 | O 84% |
| 74 | 19.21 to 19.57 | 0.76 | 0.05 | 0.473 | O 91% |
| 75 | 19.49 to 19.69 | 1.05 | 0.08 | 0.467 | O 90% |
| 76 | 19.80 to 20.07 | 0.95 | 0.03 | 0.458 | O 89% |
| 77 | 19.95 to 20.19 | 1.01 | 0.05 | 0.452 | O 88% |
| 78 | 20.12 to 20.38 | 1.00 | 0.04 | 0.445 | O 89% |
| 79 | 20.43 to 20.72 | 0.96 | 0.04 | 0.434 | O 85% |
| 80 | 20.56 to 21.07 | 0.85 | 0.15 | 0.425 | O 84% |
| 81 | 20.96 to 21.31 | 1.00 | 0.08 | 0.416 | O 87% |
| 82 | 21.30 to 21.60 | 0.97 | 0.03 | 0.408 | O 91% |
| 83 | 21.68 to 21.93 | 0.41 | 0.09 | 0.396 | O 80% |
| 84 | 21.99 to 22.76 | 0.41 | 0.03 | 0.383 | O 82% |
| 85 | 24.30 to 24.59 | 1.33 | 0.03 | 0.320 | O 89% |
| 86 | 25.48 to 25.79 | 1.20 | 0.01 | 0.288 | O 92% |
| 87 | 28.27 to 28.69 | 0.89 | 0.01 | 0.223 | O 73% |
| 88 | 28.41 to 29.44 | 0.88 | 0.03 | 0.214 | O 71% |
| 89 | 29.94 to 30.53 | 0.83 | 0.02 | 0.190 | O 75% |
| 90 | 30.85 to 31.26 | 0.80 | 0.01 | 0.174 | O 75% |

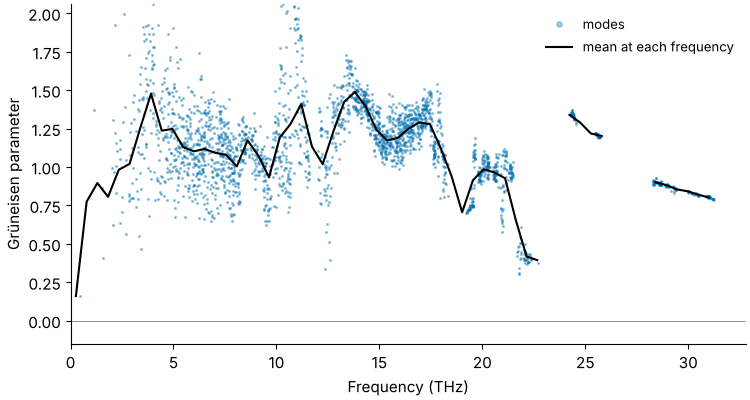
The volume Grüneisen parameters of 2,500 modes of S34 picked at random from the mesh, of which 8 lie outside the plot. A positive one softens as the crystal swells. Modes with a negative one hold 0.0% of the heat capacity at 300 K.

#### Expansion to first order

Warming at a fixed cell builds up a thermal pressure, positive in compression, whose slope with temperature is Σ c·γᵢ/V over the modes, where c is a mode's heat capacity. Letting the cell yield turns that into α = S·Σ c·γ/V. At 300 K, Cv = 2.0596 k per atom and V = 10.011 Å³ per atom, so Cv/V = 2.8403 MPa/K.

| Direction | γ, weighted by heat capacity | Thermal pressure's slope (MPa/K) | α (10⁻⁶/K) |
| --- | --- | --- | --- |
| xx | 1.193 | 3.388 | 4.63 |
| yy | 1.100 | 3.124 | 6.22 |
| zz | 1.189 | 3.377 | 5.57 |
| yz | −0.021 | −0.059 | −4.33 |
| xz | 0.005 | 0.016 | 0.53 |
| xy | 0.001 | 0.002 | 0.16 |

The first three add up to a volume coefficient of 16.4×10⁻⁶/K, and the shears are engineering strains. The tensor's principal values are 3.6, 4.7, 8.1×10⁻⁶/K. Zero-point motion alone swells the static cell by 0.71% in volume. The heat capacity at constant pressure adds T·V·α·C·α, which is 0.0118 k per atom at 300 K.

| T (K) | γ = αBV/Cv | α along a (10⁻⁶/K) | along b | along c | α volume | Volume over the static one (%) | Cp (J/(K mol of atoms)) |
| --- | --- | --- | --- | --- | --- | --- | --- |
| 30 | 1.185 | 0.01 | 0.09 | 0.09 | 0.27 | 0.711 | 0.277 |
| 40 | 1.233 | 0.03 | 0.22 | 0.24 | 0.67 | 0.711 | 0.660 |
| 50 | 1.237 | 0.09 | 0.42 | 0.43 | 1.24 | 0.712 | 1.206 |
| 75 | 1.213 | 0.43 | 1.06 | 0.94 | 3.01 | 0.718 | 2.989 |
| 100 | 1.197 | 0.96 | 1.77 | 1.43 | 4.95 | 0.727 | 4.995 |
| 125 | 1.188 | 1.55 | 2.49 | 1.93 | 6.91 | 0.742 | 7.025 |
| 150 | 1.182 | 2.15 | 3.18 | 2.41 | 8.79 | 0.762 | 8.981 |
| 200 | 1.172 | 3.21 | 4.40 | 3.28 | 12.05 | 0.814 | 12.433 |
| 250 | 1.164 | 4.02 | 5.33 | 3.97 | 14.56 | 0.881 | 15.154 |
| 300 | 1.156 | 4.63 | 6.02 | 4.50 | 16.42 | 0.959 | 17.222 |
| 350 | 1.151 | 5.09 | 6.52 | 4.90 | 17.79 | 1.045 | 18.786 |
| 400 | 1.146 | 5.43 | 6.89 | 5.21 | 18.82 | 1.136 | 19.978 |
| 450 | 1.143 | 5.69 | 7.16 | 5.45 | 19.60 | 1.232 | 20.898 |
| 500 | 1.140 | 5.89 | 7.37 | 5.63 | 20.20 | 1.332 | 21.620 |
| 600 | 1.136 | 6.17 | 7.66 | 5.89 | 21.04 | 1.538 | 22.663 |
| 700 | 1.133 | 6.36 | 7.85 | 6.07 | 21.58 | 1.752 | 23.368 |
| 800 | 1.131 | 6.48 | 7.97 | 6.19 | 21.95 | 1.969 | 23.871 |
| 900 | 1.130 | 6.57 | 8.06 | 6.27 | 22.21 | 2.190 | 24.248 |
| 1000 | 1.129 | 6.63 | 8.12 | 6.33 | 22.40 | 2.413 | 24.542 |

Under 30 K the mesh is too coarse for the few modes that count.

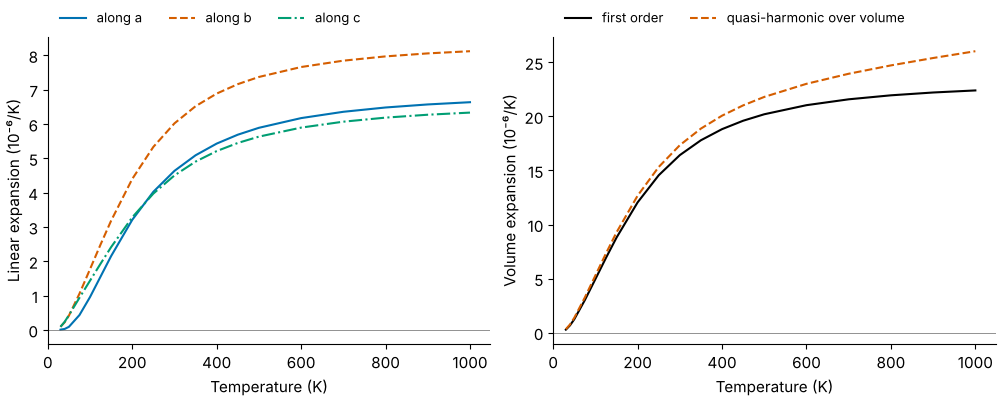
The coefficients of thermal expansion of S34, along the conventional cell's axes to first order (left) and of its volume (right). The quasi-harmonic curve ends where its least free energy leaves the volumes in the fit, or at 1,000 K.

#### The quasi-harmonic approximation over volume

At each of these volumes the cell's shape and the atoms were relaxed in the static potential, and the phonons were calculated again. Energies are in meV per atom, the static one being measured from the static minimum.

| Change (%) | Volume (Å³/atom) | Static energy | Static pressure (GPa) | Lowest mode (THz) | Mean (THz) | Phonons' free energy at 0 K | 300 K | 600 K | 900 K | In the fit |
| --- | --- | --- | --- | --- | --- | --- | --- | --- | --- | --- |
| −3.5 | 9.661 | 8.29 | 7.878 | 0.47 | 13.874 | 86.07 | 69.32 | 4.37 | −95.72 | yes |
| −2.0 | 9.811 | 2.62 | 4.283 | 0.47 | 13.646 | 84.65 | 67.49 | 1.50 | −99.78 | yes |
| −1.0 | 9.911 | 0.64 | 2.070 | 0.47 | 13.498 | 83.73 | 66.27 | −0.43 | −102.52 | yes |
| 0.0 | 10.011 | 0.00 | 0.000 | 0.47 | 13.353 | 82.83 | 65.07 | −2.35 | −105.26 | yes |
| 1.0 | 10.112 | 0.61 | −1.932 | 0.46 | 13.211 | 81.95 | 63.87 | −4.28 | −108.00 | yes |
| 2.0 | 10.212 | 2.38 | −3.727 | 0.46 | 13.073 | 81.10 | 62.69 | −6.20 | −110.75 | yes |
| 3.5 | 10.362 | 7.05 | −6.176 | 0.45 | 12.877 | 79.88 | 60.98 | −9.00 | −114.76 | yes |
| 5.0 | 10.512 | 13.88 | −8.358 | 0.45 | 12.689 | 78.71 | 59.29 | −11.80 | −118.78 | yes |
| 7.0 | 10.712 | 25.91 | −10.807 | 0.44 | 12.456 | 77.27 | 57.10 | −15.48 | −124.08 | yes |
| 9.5 | 10.963 | 44.66 | −13.020 | 0.42 | 12.208 | 75.73 | 54.60 | −19.80 | −130.36 | yes |

The static energy is fitted by a third-order Birch–Murnaghan curve, which gives the calculated pressures within 0.27 GPa, and the phonons' free energy by a parabola, which misses it at 300 K by at most 0.046 meV per atom. Their sum F is least at the equilibrium volume. There B = V·∂²F/∂V², α = (∂s/∂V)/B with s the entropy, and Cp = Cv + T·V·B·α².

| T (K) | Volume (Å³/atom) | B (GPa) | α volume (10⁻⁶/K) | The same to first order | Cp (J/(K mol of atoms)) |
| --- | --- | --- | --- | --- | --- |
| 0 | 10.0805 | 195.9 | 0.0 | 0.0 | 0.000 |
| 50 | 10.0808 | 195.8 | 1.4 | 1.2 | 1.231 |
| 75 | 10.0815 | 195.6 | 3.3 | 3.0 | 3.039 |
| 100 | 10.0824 | 195.3 | 5.3 | 5.0 | 5.066 |
| 125 | 10.0841 | 194.9 | 7.3 | 6.9 | 7.115 |
| 150 | 10.0860 | 194.4 | 9.3 | 8.8 | 9.084 |
| 200 | 10.0915 | 193.4 | 12.7 | 12.0 | 12.551 |
| 250 | 10.0987 | 192.1 | 15.3 | 14.6 | 15.274 |
| 300 | 10.1072 | 190.8 | 17.3 | 16.4 | 17.341 |
| 350 | 10.1163 | 189.5 | 18.9 | 17.8 | 18.901 |
| 400 | 10.1260 | 188.1 | 20.1 | 18.8 | 20.089 |
| 450 | 10.1364 | 186.7 | 21.0 | 19.6 | 21.006 |
| 500 | 10.1475 | 185.2 | 21.8 | 20.2 | 21.727 |
| 600 | 10.1703 | 182.3 | 23.0 | 21.0 | 22.770 |
| 700 | 10.1940 | 179.4 | 23.9 | 21.6 | 23.480 |
| 800 | 10.2188 | 176.4 | 24.7 | 22.0 | 23.993 |
| 900 | 10.2445 | 173.4 | 25.4 | 22.2 | 24.383 |
| 1000 | 10.2708 | 170.4 | 26.0 | 22.4 | 24.695 |

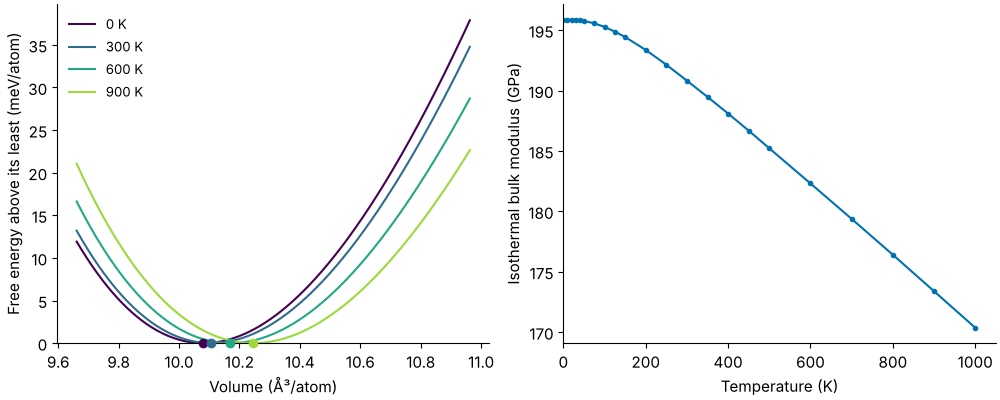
The fitted quasi-harmonic free energy of S34 against volume, each curve measured from its own lowest value, with a dot on each minimum that lies inside the range (left). The bulk modulus is the curvature at the minimum (right).

#### Error bars

The first-order calculation was repeated with a supercell of 1710 atoms, a mesh of 8×6×4 and strains of ±1.0%. Its lowest mode is 0.63 THz. At 300 K the two runs give the following.

| Run | α along a (10⁻⁶/K) | along b | along c | α volume | γ = αBV/Cv | Static B (GPa) | Cp (J/(K mol of atoms)) | Entropy (J/(K mol of atoms)) |
| --- | --- | --- | --- | --- | --- | --- | --- | --- |
| Main | 4.63 | 6.02 | 4.50 | 16.42 | 1.16 | 200.04 | 17.22 | 14.22 |
| Repeated | 4.61 | 6.10 | 4.47 | 16.44 | 1.16 | 199.99 | 17.22 | 14.22 |

The fit over volume was repeated without an outer volume.

| Fit | B (GPa) | α volume (10⁻⁶/K) |
| --- | --- | --- |
| All volumes | 190.82 | 17.34 |
| Without the smallest | 193.00 | 17.25 |
| Without the largest | 190.00 | 17.42 |

The potential was tested against r²SCAN+rVV10 (with 2 of the cell's spins up and 2 down, and U = 2.30 eV on Cr and 1.20 eV on Ru, from the calculation of U on polymorph F2) in a cell of 30 atoms of S34, at rest and with every atom moved at random by about 0.06 Å along each axis, one way and then the opposite way. The part of the forces that changes sign is harmonic, and the part that keeps its sign is anharmonic.

| Part | DFT's rms force (eV/Å) | The potential's over DFT's, by least squares | Rms miss |
| --- | --- | --- | --- |
| Harmonic | 1.5114 | 1.00 | 3% |
| Anharmonic | 0.2923 | 0.99 | 7% |

DFT's energies can be held against its forces F, which give the energy's slope −Σ F·u along the displacements u.

| Point | Free energy (eV) | Slope (eV) |
| --- | --- | --- |
| At rest | −364.7081 | 0.0660 |
| Moved one way | −361.4271 | 6.5605 |
| Moved the opposite way | −361.6610 | −6.1540 |

The two moved cells' energies differ by 0.2339 eV. By Simpson's rule, which weighs the slopes by 4/3, 1/3 and 1/3, they should differ by 0.2235 eV. The mismatch is 0.3% of their mean change from rest, 3.164 eV.

Scaling each set of constants to match DFT gives a further row. The expansion goes as the cubic constants over the square of the harmonic ones, γ as their plain ratio, B as the harmonic ones, and the entropy as −1.5R times their logarithm.

| Value | Source | Arithmetic | Change |
| --- | --- | --- | --- |
| Volume expansion, first order (10⁻⁶/K) | supercell, mesh and strain | 16.44 − 16.42 | 0.02 |
| Volume expansion, first order (10⁻⁶/K) | the two theories | 17.34 − 16.42 | 0.92 |
| Volume expansion, first order (10⁻⁶/K) | the overall force ratio to DFT | 16.42 × (1.00²/0.99 − 1) | 0.17 |
| Volume expansion, quasi-harmonic over volume (10⁻⁶/K) | the two theories | 16.42 − 17.34 | −0.92 |
| Volume expansion, quasi-harmonic over volume (10⁻⁶/K) | the fit's range | 17.25 − 17.34 | −0.09 |
| Volume expansion, quasi-harmonic over volume (10⁻⁶/K) | the overall force ratio to DFT | 17.34 × (1.00²/0.99 − 1) | 0.18 |
| Grüneisen parameter, αBV/Cv | supercell, mesh and strain | 1.16 − 1.16 | 0.00 |
| Grüneisen parameter, αBV/Cv | the two theories | 0.92 × 0.0704, which is BV/Cv in 10⁶ K | 0.06 |
| Grüneisen parameter, αBV/Cv | the overall force ratio to DFT | 1.16 × (1.00/0.99 − 1) | 0.01 |
| Cp (J/(K mol of atoms)) | supercell, mesh and strain | 17.22 − 17.22 | 0.00 |
| Cp (J/(K mol of atoms)) | the expansion's bar | 2 × 0.94/16.42 × 0.10, which is Cp − Cv | 0.01 |
| Vibrational entropy (J/(K mol of atoms)) | supercell, mesh and strain | 14.22 − 14.22 | 0.00 |
| Vibrational entropy (J/(K mol of atoms)) | the overall force ratio to DFT | 1.5R × ln 1.00 | 0.00 |
| Static bulk modulus (GPa) | supercell, mesh and strain | 199.99 − 200.04 | −0.05 |
| Static bulk modulus (GPa) | the overall force ratio to DFT | 200.04 × (1/1.00 − 1) | 0.00 |
| Bulk modulus, quasi-harmonic over volume (GPa) | the fit's range | 193.00 − 190.82 | 2.18 |
| Bulk modulus, quasi-harmonic over volume (GPa) | the overall force ratio to DFT | 190.82 × (1/1.00 − 1) | 0.00 |

A value's bar is the root of the sum of the squares of its changes, and at least one in the last place that is printed.

### The polymorph's values

| At 300 K | Value | Error bar | The bar covers |
| --- | --- | --- | --- |
| Volume expansion, first order (10⁻⁶/K) | 16.4 | ±0.9 | supercell, mesh and strain; the two theories; the overall force ratio to DFT |
| Volume expansion, quasi-harmonic over volume (10⁻⁶/K) | 17.3 | ±0.9 | the two theories; the fit's range; the overall force ratio to DFT |
| Grüneisen parameter, αBV/Cv | 1.16 | ±0.06 | supercell, mesh and strain; the two theories; the overall force ratio to DFT |
| Cp (J/(K mol of atoms)) | 17.22 | ±0.01 | supercell, mesh and strain; the expansion's bar |
| Vibrational entropy (J/(K mol of atoms)) | 14.22 | ±0.01 | supercell, mesh and strain; the overall force ratio to DFT |
| Static bulk modulus (GPa) | 200.0 | ±0.1 | supercell, mesh and strain; the overall force ratio to DFT |
| Bulk modulus, quasi-harmonic over volume (GPa) | 190.8 | ±2.2 | the fit's range; the overall force ratio to DFT |
| Cp (J/(g K)) | 0.431 | ±0.001 | supercell, mesh and strain; the expansion's bar |
| Debye temperature of the hot limit, from the mean square frequency (K) | 921 | not calculated | nothing |

The linear expansion of S34 at 300 K, to first order and in 10⁻⁶/K, is:

| Run | Along a | Along b | Along c | Least principal value | Middle | Greatest |
| --- | --- | --- | --- | --- | --- | --- |
| Main | 4.6 | 6.0 | 4.5 | 3.6 | 4.7 | 8.1 |
| Repeated with other settings | 4.6 | 6.1 | 4.5 | 3.6 | 4.7 | 8.1 |

No bar covers anharmonicity beyond the quasi-harmonic level or the functional's error. The test against DFT enters only as overall ratios of the forces in a fixed cell, and strains nothing, so the potential's error can be far over these bars, most of all in the bulk modulus. The potential has no spins, so magnetic order, its heat capacity and its coupling to the lattice are left out. No separate long-range electric term is added to the phonons, so the splitting of longitudinal from transverse optical modes is missing at Γ and rough near it. Values above room temperature assume that the phase survives.

## Thermal conductivity of the lattice of polymorph S34

The phonons here are calculated in the learned interatomic potential that was used for the structure search.

Phonons carry heat in two ways. Each mode travels as a particle until it is scattered, which gives κ = Σ c·v·v·τ/V from its heat capacity c, group velocity v and lifetime τ. Where branches lie closer together than their widths, heat also passes between them like a wave. That second part, the coherence, comes from the terms of the Green–Kubo formula that join two different branches at one wave vector, each weighted by a Lorentzian of their difference in frequency with the sum of their widths. It is negligible in simple crystals, but its share grows with temperature, and it can dominate in large or soft cells. Both need the modes' widths, and so the cubic part of the energy.

### Polymorph S34

The structure (30 atoms in the primitive cell) is at rest in the potential, and its harmonic constants come from a supercell of 3540 atoms.

#### How anharmonic it is

Six supercells were drawn at each temperature from the harmonic phonons' own distribution of displacements, with zero-point motion and without modes under 0.3 THz. The measure is the rms of the force that the harmonic constants miss, over the rms of the whole force. The test's supercell is smaller than the phonons', and has harmonic constants of its own. Perturbation theory is taken here to be rough where that passes 0.4.

| T (K) | All atoms | O | P | Cr | Ga | Ru |
| --- | --- | --- | --- | --- | --- | --- |
| 100 | 0.163 | 0.155 | 0.200 | 0.149 | 0.201 | 0.149 |
| 300 | 0.179 | 0.173 | 0.196 | 0.177 | 0.268 | 0.162 |
| 600 | 0.220 | 0.215 | 0.239 | 0.205 | 0.306 | 0.207 |

#### Third-order force constants

Each atom of the primitive cell was moved by ±0.03 Å along each axis, together with each atom within 4.84 Å of it, in a supercell of 180 atoms. That took 49,896 supercells. From the force F on a third atom, Φ = −[F(+,+) − F(+,−) − F(−,+) + F(−,−)]/(4h²), where h is the step. The constants were kept for the 30,564 ordered sets of three atoms, the first in the primitive cell, that all lie within that range of one another. They should not depend on the order of the three, and averaging over the orders changed them by 0.60%. They should also sum to zero over any one atom, since moving the whole crystal costs nothing. The cut-off breaks that rule slightly, and restoring it changed them by 1.60%.

#### Widths

A mode decays into two others, or merges with one, at a rate given by the golden rule, and its width is that rate over 2π. The sum runs over a mesh of 168 wave vectors, of which 86 are distinct, with tetrahedra for the conservation of energy. Natural isotopes add a width that doesn't depend on temperature. Widths here are full widths in THz, and a lifetime is τ = 1/(2π × width). These are the optical modes at Γ. The rule fails for a mode that is wider than its frequency, and overstates the isotopes' width in a flat branch. No separate long-range electric term is added to the phonons, so the splitting of longitudinal from transverse optical modes is missing at Γ and rough near it.

| Mode | THz | Width at 100 K | 300 K | 600 K | From isotopes | Lifetime at 300 K (ps) |
| --- | --- | --- | --- | --- | --- | --- |
| 4 | 3.66 | 0.0091 | 0.0550 | 0.1227 | 0.0023 | 2.78 |
| 5 | 4.02 | 0.0030 | 0.0248 | 0.0593 | 0.0011 | 6.14 |
| 6 | 4.13 | 0.0038 | 0.0243 | 0.0552 | 0.0005 | 6.42 |
| 7 | 4.32 | 0.0048 | 0.0356 | 0.0823 | 0.0009 | 4.36 |
| 8 | 4.70 | 0.0016 | 0.0146 | 0.0349 | 0.0010 | 10.2 |
| 9 | 4.80 | 0.0015 | 0.0149 | 0.0368 | 0.0009 | 10.1 |
| 10 | 5.03 | 0.0027 | 0.0237 | 0.0575 | 0.0020 | 6.20 |
| 11 | 5.50 | 0.0043 | 0.0345 | 0.0819 | 0.0023 | 4.32 |
| 12 | 5.89 | 0.0056 | 0.0394 | 0.0906 | 0.0015 | 3.89 |
| 13 | 6.33 | 0.0039 | 0.0355 | 0.0863 | 0.0100 | 3.50 |
| 14 | 6.35 | 0.0036 | 0.0304 | 0.0731 | 0.0044 | 4.58 |
| 15 | 6.51 | 0.0039 | 0.0288 | 0.0691 | 0.0063 | 4.54 |
| 16 | 6.73 | 0.0048 | 0.0342 | 0.0799 | 0.0036 | 4.21 |
| 17 | 6.85 | 0.0048 | 0.0286 | 0.0664 | 0.0066 | 4.52 |
| 18 | 7.10 | 0.0044 | 0.0347 | 0.0830 | 0.0026 | 4.26 |
| 19 | 7.15 | 0.0093 | 0.0500 | 0.1147 | 0.0041 | 2.94 |
| 20 | 7.26 | 0.0056 | 0.0385 | 0.0900 | 0.0088 | 3.36 |
| 21 | 7.36 | 0.0057 | 0.0426 | 0.1007 | 0.0047 | 3.36 |
| 22 | 7.50 | 0.0126 | 0.0576 | 0.1282 | 0.0036 | 2.60 |
| 23 | 7.57 | 0.0048 | 0.0344 | 0.0813 | 0.0052 | 4.02 |
| 24 | 7.84 | 0.0085 | 0.0469 | 0.1075 | 0.0062 | 3.00 |
| 25 | 8.08 | 0.0199 | 0.0794 | 0.1719 | 0.0039 | 1.91 |
| 26 | 8.23 | 0.0060 | 0.0337 | 0.0770 | 0.0024 | 4.41 |
| 27 | 8.51 | 0.0178 | 0.0859 | 0.1906 | 0.0043 | 1.76 |
| 28 | 8.87 | 0.0182 | 0.0898 | 0.2016 | 0.0025 | 1.72 |
| 29 | 9.28 | 0.0186 | 0.0793 | 0.1766 | 0.0037 | 1.92 |
| 30 | 9.41 | 0.0161 | 0.0772 | 0.1750 | 0.0031 | 1.98 |
| 31 | 9.97 | 0.0208 | 0.0889 | 0.1949 | 0.0026 | 1.74 |
| 32 | 10.18 | 0.0227 | 0.0917 | 0.2026 | 0.0019 | 1.70 |
| 33 | 10.24 | 0.0190 | 0.0884 | 0.1982 | 0.0014 | 1.77 |
| 34 | 10.35 | 0.0144 | 0.0677 | 0.1515 | 0.0108 | 2.03 |
| 35 | 10.44 | 0.0149 | 0.0690 | 0.1551 | 0.0079 | 2.07 |
| 36 | 10.72 | 0.0150 | 0.0627 | 0.1381 | 0.0005 | 2.52 |
| 37 | 10.79 | 0.0136 | 0.0593 | 0.1359 | 0.0000 | 2.68 |
| 38 | 11.08 | 0.0194 | 0.0730 | 0.1595 | 0.0019 | 2.13 |
| 39 | 11.58 | 0.0294 | 0.0950 | 0.2015 | 0.0007 | 1.66 |
| 40 | 11.98 | 0.0300 | 0.0940 | 0.1984 | 0.0000 | 1.69 |
| 41 | 12.29 | 0.0396 | 0.1132 | 0.2346 | 0.0019 | 1.38 |
| 42 | 12.73 | 0.0625 | 0.1824 | 0.3781 | 0.0042 | 0.853 |
| 43 | 12.75 | 0.0778 | 0.2172 | 0.4488 | 0.0014 | 0.728 |
| 44 | 13.19 | 0.0752 | 0.1922 | 0.3886 | 0.0040 | 0.811 |
| 45 | 13.45 | 0.0437 | 0.1210 | 0.2521 | 0.0037 | 1.28 |
| 46 | 13.76 | 0.0510 | 0.1307 | 0.2660 | 0.0031 | 1.19 |
| 47 | 13.92 | 0.0552 | 0.1413 | 0.2856 | 0.0045 | 1.09 |
| 48 | 14.12 | 0.0512 | 0.1260 | 0.2541 | 0.0059 | 1.21 |
| 49 | 14.23 | 0.0301 | 0.0803 | 0.1636 | 0.0048 | 1.87 |
| 50 | 14.42 | 0.0403 | 0.1094 | 0.2250 | 0.0059 | 1.38 |
| 51 | 14.64 | 0.0335 | 0.0846 | 0.1745 | 0.0058 | 1.76 |
| 52 | 14.74 | 0.0286 | 0.0769 | 0.1604 | 0.0031 | 1.99 |
| 53 | 14.91 | 0.0435 | 0.1114 | 0.2411 | 0.0021 | 1.40 |
| 54 | 15.00 | 0.0433 | 0.1058 | 0.2134 | 0.0016 | 1.48 |
| 55 | 15.21 | 0.0435 | 0.1055 | 0.2182 | 0.0049 | 1.44 |
| 56 | 15.36 | 0.0646 | 0.1402 | 0.2791 | 0.0031 | 1.11 |
| 57 | 15.47 | 0.0286 | 0.0700 | 0.1425 | 0.0010 | 2.24 |
| 58 | 15.69 | 0.0495 | 0.1152 | 0.2333 | 0.0039 | 1.34 |
| 59 | 15.78 | 0.0333 | 0.0866 | 0.1861 | 0.0075 | 1.69 |
| 60 | 15.86 | 0.0490 | 0.1082 | 0.2164 | 0.0023 | 1.44 |
| 61 | 16.04 | 0.0542 | 0.1175 | 0.2312 | 0.0050 | 1.30 |
| 62 | 16.11 | 0.0434 | 0.0889 | 0.1728 | 0.0039 | 1.72 |
| 63 | 16.31 | 0.0419 | 0.0901 | 0.1793 | 0.0045 | 1.68 |
| 64 | 16.44 | 0.0533 | 0.1100 | 0.2110 | 0.0042 | 1.39 |
| 65 | 16.73 | 0.0519 | 0.1049 | 0.2008 | 0.0037 | 1.47 |
| 66 | 16.82 | 0.0681 | 0.1379 | 0.2643 | 0.0032 | 1.13 |
| 67 | 16.93 | 0.0832 | 0.1669 | 0.3170 | 0.0044 | 0.929 |
| 68 | 17.17 | 0.0591 | 0.1191 | 0.2280 | 0.0021 | 1.31 |
| 69 | 17.45 | 0.0839 | 0.1611 | 0.3044 | 0.0096 | 0.932 |
| 70 | 17.62 | 0.1172 | 0.2240 | 0.4215 | 0.0072 | 0.688 |
| 71 | 17.76 | 0.0667 | 0.1289 | 0.2449 | 0.0029 | 1.21 |
| 72 | 17.84 | 0.0713 | 0.1312 | 0.2441 | 0.0295 | 0.990 |
| 73 | 18.05 | 0.0565 | 0.1072 | 0.2041 | 0.0075 | 1.39 |
| 74 | 19.54 | 0.0943 | 0.1654 | 0.3017 | 0.0231 | 0.844 |
| 75 | 19.69 | 0.0644 | 0.1121 | 0.2052 | 0.0000 | 1.42 |
| 76 | 19.95 | 0.1040 | 0.1765 | 0.3195 | 0.0057 | 0.874 |
| 77 | 20.03 | 0.1051 | 0.1785 | 0.3231 | 0.0122 | 0.834 |
| 78 | 20.09 | 0.0570 | 0.0991 | 0.1812 | 0.0106 | 1.45 |
| 79 | 20.54 | 0.0970 | 0.1598 | 0.2886 | 0.0031 | 0.977 |
| 80 | 20.59 | 0.0946 | 0.1540 | 0.2769 | 0.0131 | 0.952 |
| 81 | 20.97 | 0.1097 | 0.1842 | 0.3313 | 0.0142 | 0.802 |
| 82 | 21.37 | 0.1427 | 0.2297 | 0.4072 | 0.0904 | 0.497 |
| 83 | 21.79 | 0.1551 | 0.2465 | 0.4387 | 0.0317 | 0.572 |
| 84 | 22.18 | 0.2431 | 0.3748 | 0.6595 | 0.0127 | 0.411 |
| 85 | 24.37 | 0.0693 | 0.1027 | 0.1771 | 0.0626 | 0.963 |
| 86 | 25.48 | 0.0816 | 0.1175 | 0.1997 | 0.0000 | 1.35 |
| 87 | 28.33 | 0.1406 | 0.1822 | 0.2944 | 0.0755 | 0.618 |
| 88 | 28.37 | 0.0948 | 0.1257 | 0.2047 | 0.0186 | 1.10 |
| 89 | 30.00 | 0.0844 | 0.1059 | 0.1677 | 0.0436 | 1.06 |
| 90 | 31.26 | 0.3120 | 0.3739 | 0.5764 | 0.0003 | 0.425 |

Over the whole mesh at 300 K, with the branches numbered by frequency and the means weighted by heat capacity:

| Branch | Mean THz | Heat capacity (kJ/(m³ K)) | Mean speed (km/s) | Mean width (THz) | Particle conductivity (mW/(m K)) |
| --- | --- | --- | --- | --- | --- |
| 1 | 2.59 | 45.0 | 2.824 | 0.0132 | 4098.0 |
| 2 | 2.93 | 44.8 | 3.099 | 0.0140 | 4042.8 |
| 3 | 3.51 | 44.5 | 2.161 | 0.0270 | 2436.1 |
| 4 | 3.92 | 44.5 | 1.583 | 0.0312 | 435.9 |
| 5 | 4.20 | 44.3 | 1.414 | 0.0313 | 226.9 |
| 6 | 4.48 | 44.0 | 1.504 | 0.0265 | 290.4 |
| 7 | 4.77 | 43.8 | 1.343 | 0.0260 | 224.6 |
| 8 | 5.01 | 43.6 | 1.234 | 0.0277 | 216.4 |
| 9 | 5.25 | 43.4 | 1.014 | 0.0279 | 110.8 |
| 10 | 5.45 | 43.2 | 0.795 | 0.0301 | 64.5 |
| 11 | 5.63 | 43.0 | 0.857 | 0.0312 | 73.4 |
| 12 | 5.83 | 42.8 | 0.899 | 0.0296 | 82.3 |
| 13 | 6.03 | 42.6 | 0.811 | 0.0285 | 64.1 |
| 14 | 6.22 | 42.4 | 0.720 | 0.0322 | 47.3 |
| 15 | 6.37 | 42.2 | 0.721 | 0.0342 | 43.2 |
| 16 | 6.54 | 42.0 | 0.678 | 0.0359 | 36.1 |
| 17 | 6.69 | 41.8 | 0.645 | 0.0357 | 33.2 |
| 18 | 6.88 | 41.6 | 0.712 | 0.0384 | 37.5 |
| 19 | 7.04 | 41.4 | 0.638 | 0.0423 | 27.1 |
| 20 | 7.23 | 41.2 | 0.565 | 0.0466 | 18.7 |
| 21 | 7.40 | 41.0 | 0.591 | 0.0474 | 19.5 |
| 22 | 7.55 | 40.8 | 0.532 | 0.0558 | 13.1 |
| 23 | 7.70 | 40.6 | 0.627 | 0.0557 | 18.8 |
| 24 | 7.85 | 40.4 | 0.634 | 0.0585 | 18.5 |
| 25 | 8.04 | 40.1 | 0.540 | 0.0571 | 14.7 |
| 26 | 8.19 | 39.9 | 0.672 | 0.0631 | 22.4 |
| 27 | 8.44 | 39.6 | 0.509 | 0.0848 | 8.7 |
| 28 | 8.83 | 39.0 | 0.676 | 0.0806 | 14.3 |
| 29 | 9.09 | 38.7 | 0.661 | 0.0784 | 15.1 |
| 30 | 9.34 | 38.3 | 0.633 | 0.0827 | 15.7 |
| 31 | 9.56 | 38.0 | 0.741 | 0.0761 | 18.8 |
| 32 | 9.79 | 37.6 | 0.685 | 0.0719 | 16.1 |
| 33 | 9.98 | 37.3 | 0.882 | 0.0711 | 34.3 |
| 34 | 10.24 | 36.9 | 0.738 | 0.0683 | 29.7 |
| 35 | 10.42 | 36.6 | 0.513 | 0.0709 | 9.7 |
| 36 | 10.63 | 36.3 | 0.408 | 0.0775 | 5.1 |
| 37 | 10.96 | 35.8 | 0.582 | 0.0836 | 9.6 |
| 38 | 11.21 | 35.4 | 0.376 | 0.0972 | 3.6 |
| 39 | 11.46 | 35.0 | 0.407 | 0.1027 | 4.8 |
| 40 | 12.15 | 33.9 | 0.412 | 0.1130 | 3.1 |
| 41 | 12.41 | 33.4 | 0.454 | 0.1169 | 3.8 |
| 42 | 12.68 | 33.0 | 0.488 | 0.1611 | 4.2 |
| 43 | 12.95 | 32.5 | 0.452 | 0.1690 | 2.8 |
| 44 | 13.18 | 32.2 | 0.441 | 0.1982 | 2.3 |
| 45 | 13.46 | 31.7 | 0.478 | 0.1456 | 3.0 |
| 46 | 13.72 | 31.2 | 0.417 | 0.1473 | 2.3 |
| 47 | 13.89 | 30.9 | 0.392 | 0.1318 | 2.2 |
| 48 | 14.15 | 30.5 | 0.415 | 0.1117 | 3.0 |
| 49 | 14.28 | 30.3 | 0.371 | 0.1113 | 2.5 |
| 50 | 14.42 | 30.0 | 0.352 | 0.1137 | 2.1 |
| 51 | 14.59 | 29.8 | 0.357 | 0.1078 | 2.2 |
| 52 | 14.78 | 29.4 | 0.344 | 0.0994 | 2.4 |
| 53 | 14.95 | 29.1 | 0.293 | 0.1052 | 1.6 |
| 54 | 15.09 | 28.9 | 0.334 | 0.1050 | 2.1 |
| 55 | 15.22 | 28.7 | 0.334 | 0.1048 | 2.1 |
| 56 | 15.36 | 28.4 | 0.361 | 0.1032 | 2.4 |
| 57 | 15.56 | 28.1 | 0.402 | 0.1058 | 2.7 |
| 58 | 15.70 | 27.9 | 0.359 | 0.1105 | 2.1 |
| 59 | 15.84 | 27.6 | 0.390 | 0.1070 | 2.5 |
| 60 | 15.98 | 27.4 | 0.439 | 0.1091 | 3.1 |
| 61 | 16.10 | 27.2 | 0.417 | 0.1076 | 3.0 |
| 62 | 16.22 | 27.0 | 0.445 | 0.1108 | 3.0 |
| 63 | 16.34 | 26.8 | 0.444 | 0.1153 | 3.0 |
| 64 | 16.49 | 26.5 | 0.457 | 0.1203 | 2.9 |
| 65 | 16.69 | 26.2 | 0.501 | 0.1479 | 2.8 |
| 66 | 16.88 | 25.9 | 0.408 | 0.1476 | 1.9 |
| 67 | 17.04 | 25.6 | 0.343 | 0.1453 | 1.4 |
| 68 | 17.27 | 25.2 | 0.382 | 0.1597 | 1.5 |
| 69 | 17.48 | 24.9 | 0.257 | 0.1570 | 0.7 |
| 70 | 17.65 | 24.6 | 0.226 | 0.1898 | 0.4 |
| 71 | 17.84 | 24.3 | 0.315 | 0.1635 | 0.9 |
| 72 | 18.02 | 24.0 | 0.367 | 0.1485 | 1.4 |
| 73 | 18.18 | 23.7 | 0.314 | 0.1381 | 1.1 |
| 74 | 19.42 | 21.7 | 0.342 | 0.1714 | 0.9 |
| 75 | 19.60 | 21.5 | 0.225 | 0.1623 | 0.4 |
| 76 | 19.88 | 21.0 | 0.302 | 0.1714 | 0.7 |
| 77 | 20.07 | 20.8 | 0.308 | 0.1804 | 0.7 |
| 78 | 20.25 | 20.5 | 0.240 | 0.1829 | 0.6 |
| 79 | 20.60 | 19.9 | 0.304 | 0.1702 | 0.7 |
| 80 | 20.86 | 19.6 | 0.526 | 0.1789 | 2.3 |
| 81 | 21.14 | 19.1 | 0.415 | 0.2113 | 1.3 |
| 82 | 21.41 | 18.8 | 0.304 | 0.2837 | 0.5 |
| 83 | 21.80 | 18.2 | 0.301 | 0.2702 | 0.4 |
| 84 | 22.20 | 17.6 | 0.670 | 0.3796 | 1.4 |
| 85 | 24.42 | 14.7 | 0.364 | 0.1818 | 0.8 |
| 86 | 25.63 | 13.2 | 0.401 | 0.1584 | 0.9 |
| 87 | 28.48 | 10.2 | 0.470 | 0.2095 | 0.7 |
| 88 | 28.92 | 9.8 | 1.113 | 0.1577 | 5.3 |
| 89 | 30.16 | 8.7 | 0.729 | 0.1347 | 2.7 |
| 90 | 31.07 | 8.0 | 0.431 | 0.3146 | 0.3 |

The heat capacity comes to 2.84 MJ/(m³ K), and the last column to 13.0 W/(m K). The mean mode moves at 0.70 km/s and has a width of 0.092 THz, against a mean spacing between branches of 31.26/90 = 0.35 THz. Weighted by the particle conductivity, the median speed is 3.88 km/s, the median lifetime 25 ps and the median mean free path 106 nm.

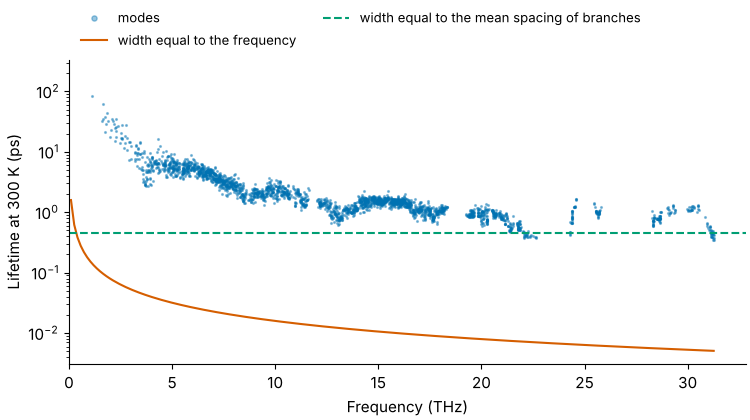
The lifetimes at 300 K of 2,500 modes of S34, picked at random from the mesh's distinct wave vectors. Modes below the dashed line overlap their neighbours, as do some above it where branches crowd. Below the solid line a mode would hardly oscillate, and none of those drawn lies there.

#### The conductivity

Conductivities are in W/(m K). x, y and z are the Cartesian axes in which the conventional cell's unit vectors are a = (1.000, 0.000, 0.000), b = (0.402, 0.915, 0.000), c = (0.174, 0.291, 0.941).

| T (K) | xx | yy | zz | yz | xz | xy | Mean as particles | Mean between branches | Mean in total | Width ÷ frequency, capped at 100%, mean by heat capacity |
| --- | --- | --- | --- | --- | --- | --- | --- | --- | --- | --- |
| 50 | 376.685 | 316.040 | 263.672 | 13.883 | −14.464 | −24.004 | 318.796 | 0.003 | 318.799 | 0.0% |
| 100 | 93.230 | 69.060 | 63.912 | 6.342 | −2.089 | −4.150 | 75.370 | 0.030 | 75.401 | 0.1% |
| 150 | 45.102 | 32.740 | 31.456 | 3.428 | −0.877 | −1.841 | 36.341 | 0.092 | 36.433 | 0.3% |
| 200 | 28.617 | 20.563 | 20.119 | 2.291 | −0.535 | −1.125 | 22.932 | 0.168 | 23.100 | 0.4% |
| 300 | 16.509 | 11.719 | 11.698 | 1.392 | −0.304 | −0.628 | 13.001 | 0.308 | 13.309 | 0.7% |
| 400 | 11.825 | 8.334 | 8.430 | 1.026 | −0.217 | −0.442 | 9.117 | 0.413 | 9.530 | 1.0% |
| 500 | 9.361 | 6.566 | 6.716 | 0.830 | −0.171 | −0.347 | 7.057 | 0.491 | 7.548 | 1.3% |
| 600 | 7.835 | 5.479 | 5.659 | 0.707 | −0.143 | −0.288 | 5.775 | 0.550 | 6.325 | 1.5% |
| 750 | 6.387 | 4.454 | 4.661 | 0.591 | −0.117 | −0.233 | 4.552 | 0.616 | 5.167 | 1.9% |
| 900 | 5.456 | 3.800 | 4.025 | 0.516 | −0.100 | −0.198 | 3.763 | 0.664 | 4.427 | 2.3% |

At 300 K the principal values are 10.3, 13.0 and 16.6, and the terms between branches give 2% of the mean. From 300 to 600 K the mean goes as T to the power −1.07, where particles with a classical heat capacity would give −1. The value at 50 K hangs on few modes, and is the least sure.

With the heat capacity C, the mean conductivity gives the diffusivity κ/C, which sets how fast a change of temperature spreads, and the effusivity √(κC), which sets how much heat a surface takes up.

| T (K) | κ (W/(m K)) | C (MJ/(m³ K)) | Diffusivity (mm²/s) | Effusivity (W √s/(m² K)) |
| --- | --- | --- | --- | --- |
| 100 | 75.4 | 0.827 | 91.2 | 7900 |
| 300 | 13.3 | 2.84 | 4.69 | 6150 |
| 600 | 6.32 | 3.70 | 1.71 | 4840 |

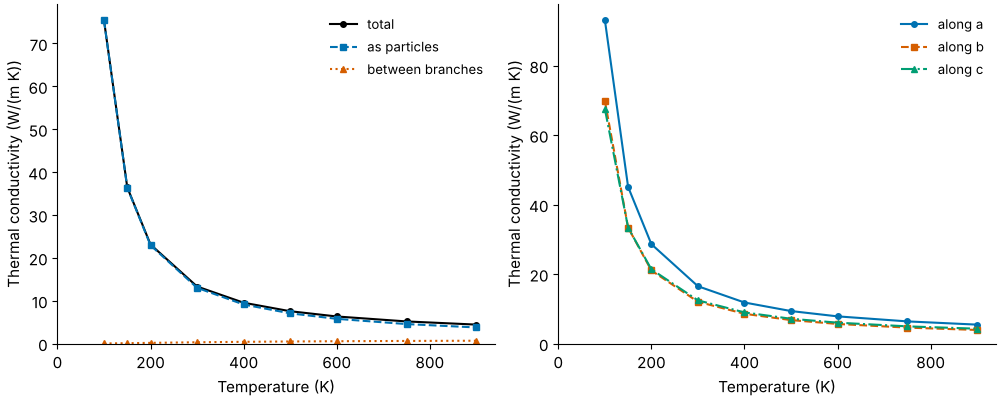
The lattice's thermal conductivity of S34, from the first run (on a mesh, with Lorentzian lines), as the mean over directions with its two parts (left), and in total along the conventional cell's axes (right).

#### Which phonons carry it

| Frequency (THz) | Particle conductivity at 300 K (mW/(m K)) |
| --- | --- |
| 0.00 to 1.56 | 2969.2 |
| 1.56 to 3.13 | 6550.7 |
| 3.13 to 4.69 | 2134.5 |
| 4.69 to 6.25 | 746.1 |
| 6.25 to 7.82 | 263.9 |
| 7.82 to 9.38 | 102.7 |
| 9.38 to 10.94 | 120.2 |
| 10.94 to 12.51 | 21.7 |
| 12.51 to 14.07 | 16.9 |
| 14.07 to 15.63 | 22.6 |
| 15.63 to 17.20 | 25.9 |
| 17.20 to 18.76 | 5.9 |
| 18.76 to 20.32 | 3.3 |
| 20.32 to 21.89 | 5.2 |
| 21.89 to 23.45 | 1.4 |
| 23.45 to 25.01 | 0.8 |
| 25.01 to 26.58 | 0.9 |
| 26.58 to 28.14 | 0.0 |
| 28.14 to 29.70 | 6.0 |
| 29.70 to 31.27 | 3.0 |

| Mean free path up to (nm) | Share of the particle conductivity |
| --- | --- |
| 0.96 | 0.7% |
| 1.9 | 1.7% |
| 3.9 | 3.8% |
| 7.7 | 7.9% |
| 15 | 13.4% |
| 31 | 21.6% |
| 62 | 33.9% |
| 124 | 54.1% |
| 247 | 73.1% |
| 495 | 97.1% |

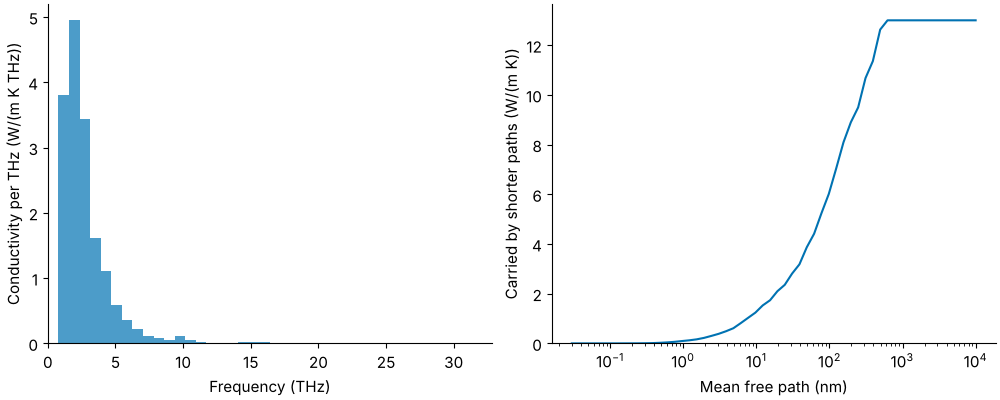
Which phonons of S34 carry the particle part of the conductivity at 300 K, by frequency (left) and accumulated over mean free path (right). Half of it comes from under 2.3 THz, and half from paths shorter than 106 nm.

Walls a distance L apart add a rate of about v/L to each mode. This is the mean conductivity with them, taking the terms between branches as unchanged, beside that of an isotopically pure crystal.

| T (K) | Large crystal | L = 10 nm | L = 30 nm | L = 100 nm | L = 1,000 nm | No isotopes |
| --- | --- | --- | --- | --- | --- | --- |
| 100 | 75.4 | 2.32 | 5.47 | 12.5 | 40.1 | 82.4 |
| 300 | 13.3 | 2.52 | 4.30 | 6.97 | 11.7 | 13.5 |
| 600 | 6.32 | 2.18 | 3.19 | 4.45 | 5.98 | 6.38 |

#### Convergence

At 300 K, as means over directions in W/(m K):

| Run | Wave vectors | Range of the constants (Å) | As particles | Between branches | Total |
| --- | --- | --- | --- | --- | --- |
| Main | 168 | 4.84 | 13.001 | 0.308 | 13.309 |
| Coarser mesh | 75 | 4.84 | 11.840 | 0.320 | 12.159 |
| Coarser mesh and shorter range | 75 | 3.97 | 11.323 | 0.322 | 11.645 |

The bar below also uses the test against r²SCAN+rVV10 that was made for the thermal expansion, in which the potential's harmonic forces were 1.00 times DFT's, and its anharmonic ones 0.99 times.

The runs' differences give an error bar on the mean at 300 K. Where the finer mesh gives more, what a mesh misses is taken to go as its spacing. The particle part goes as the harmonic constants to the power 3.5, over the square of the cubic ones, and the coherence roughly as the root of the harmonic ones. Scaling each set to match DFT's forces gives the last two rows.

| Source | Arithmetic | Change (W/(m K)) |
| --- | --- | --- |
| Mesh, carried on to an endless one | (13.309 − 12.159)/(∛(168/75) − 1) | 3.729 |
| Range of the constants | 11.645 − 12.159 | −0.514 |
| The potential against DFT, in the particle part | 13.001 × (0.99²/1.00^3.5 − 1) | −0.259 |
| The potential against DFT, in the coherence | 0.308 × (1/√1.00 − 1) | 0.000 |

The root of the sum of their squares is 3.773 W/(m K).

A finite mesh misses the longest sound waves, and relaxation times treat collisions that keep the crystal momentum as if they resisted the flow. Both tend to make the value too low, and leaving out four-phonon scattering and defects makes it too high.

### The polymorph's values

At 300 K the mean is 13 ± 4 W/(m K). That bar is the mean's alone, and covers the mesh and the range of the third-order constants, and the potential's difference from DFT. It doesn't cover the harmonic supercell's size, four-phonon scattering, the shift of frequencies with temperature or defects, which may matter more.

At 300 K S34 conducts 16.5, 12.0 and 12.4 W/(m K) along its conventional axes a, b and c. Half of its particle part comes from mean free paths under 106 nm, and grains of 30 nm would bring the mean down to 4.30 W/(m K).

The potential has no spins, so magnetic order, its heat capacity and its coupling to the lattice are left out. No separate long-range electric term is added to the phonons, so the splitting of longitudinal from transverse optical modes is missing at Γ and rough near it. The values are for a perfect crystal, and assume that the phase survives at each temperature.



## Inelastic neutron scattering of polymorph S34

The phonons here are calculated in the learned interatomic potential that was used for the structure search.

A neutron that creates a phonon loses that phonon's energy, so the scattering at each momentum transfer Q maps the spectrum. For one mode of angular frequency ω and eigenvector e, the strength is |Σ b·exp(−Q·U·Q/2)·(Q·e)/√m|²·(n + 1)·ħ/(2ω). Σ runs over the primitive cell's N atoms, b is the natural element's coherent scattering length in pymatgen's table, U the atom's mean square displacement, m its mass and n the mode's occupation. The dynamical matrix is taken at Q with the atoms' positions in its phases, so e already holds the phase factor through which the atoms interfere. S(Q, E) is the sum of the strengths in an energy bin, averaged over the directions of Q, and divided by N and by the bin's width. Modes under 0.1 THz are left out.

### Polymorph S34

The phonons are the learned potential's, from a supercell of 3540 atoms. In each of 40 shells of Q, 0.25 1/Å thick, 100 vectors were drawn at random. The table gives S(Q, E) in thousandths of fm² per meV and atom, averaged over ranges of Q in 1/Å. Empty rows are skipped. Below the optical modes the scattering comes from few of the vectors, and is the least sure. Warming fills the low modes, but its thermal factor also weakens every one-phonon line, so the warm spectrum can lie under the cold one at high energies.

| Energy (meV) | 20 K, Q 0 to 2 | 20 K, Q 2 to 4 | 20 K, Q 4 to 6 | 20 K, Q 6 to 8 | 20 K, Q 8 to 10 | 300 K, Q 2 to 10 |
| --- | --- | --- | --- | --- | --- | --- |
| 0.0 to 2.6 | 0.0 | 0.4 | 0.5 | 1.1 | 2.4 | 9.7 |
| 2.6 to 5.2 | 0.0 | 2.0 | 3.3 | 6.5 | 7.2 | 27.9 |
| 5.2 to 7.8 | 0.1 | 3.3 | 3.9 | 12.3 | 18.5 | 37.7 |
| 7.8 to 10.3 | 0.2 | 3.6 | 6.7 | 18.6 | 34.2 | 47.6 |
| 10.3 to 12.9 | 0.3 | 4.8 | 9.3 | 20.1 | 31.3 | 40.8 |
| 12.9 to 15.5 | 0.6 | 9.0 | 18.4 | 37.5 | 55.5 | 62.2 |
| 15.5 to 18.1 | 0.6 | 9.2 | 20.7 | 42.2 | 61.5 | 62.1 |
| 18.1 to 20.7 | 0.5 | 9.0 | 21.1 | 44.4 | 63.9 | 58.8 |
| 20.7 to 23.3 | 0.6 | 10.1 | 23.4 | 49.3 | 73.0 | 61.0 |
| 23.3 to 25.9 | 0.6 | 9.7 | 21.6 | 48.1 | 64.4 | 53.0 |
| 25.9 to 28.4 | 0.8 | 9.9 | 24.3 | 46.3 | 74.7 | 54.1 |
| 28.4 to 31.0 | 0.9 | 9.4 | 22.6 | 44.5 | 65.9 | 47.0 |
| 31.0 to 33.6 | 1.1 | 10.1 | 24.3 | 46.9 | 70.0 | 47.7 |
| 33.6 to 36.2 | 0.7 | 5.2 | 13.0 | 26.4 | 36.9 | 24.9 |
| 36.2 to 38.8 | 0.6 | 6.2 | 15.9 | 28.4 | 43.0 | 27.4 |
| 38.8 to 41.4 | 0.7 | 6.8 | 17.5 | 31.7 | 51.6 | 30.5 |
| 41.4 to 44.0 | 0.9 | 6.8 | 20.0 | 32.8 | 54.6 | 31.8 |
| 44.0 to 46.5 | 0.7 | 4.6 | 14.8 | 24.8 | 39.4 | 22.8 |
| 46.5 to 49.1 | 0.4 | 3.1 | 8.4 | 15.1 | 23.0 | 13.4 |
| 49.1 to 51.7 | 0.6 | 4.6 | 13.5 | 23.7 | 34.8 | 20.1 |
| 51.7 to 54.3 | 0.8 | 6.1 | 17.2 | 30.6 | 48.7 | 26.6 |
| 54.3 to 56.9 | 0.8 | 6.2 | 17.9 | 30.4 | 48.2 | 26.5 |
| 56.9 to 59.5 | 1.1 | 9.1 | 26.1 | 43.5 | 72.2 | 38.6 |
| 59.5 to 62.1 | 1.2 | 9.5 | 25.8 | 47.3 | 72.8 | 39.3 |
| 62.1 to 64.6 | 1.3 | 9.8 | 26.3 | 45.3 | 72.0 | 38.4 |
| 64.6 to 67.2 | 1.7 | 10.9 | 31.2 | 54.3 | 85.0 | 45.0 |
| 67.2 to 69.8 | 1.4 | 7.8 | 21.3 | 39.2 | 60.7 | 31.8 |
| 69.8 to 72.4 | 1.4 | 6.8 | 19.4 | 33.1 | 52.3 | 27.3 |
| 72.4 to 75.0 | 1.5 | 7.3 | 20.5 | 34.4 | 56.5 | 28.8 |
| 75.0 to 77.6 | 0.2 | 1.5 | 4.1 | 7.7 | 11.0 | 5.9 |
| 77.6 to 80.2 | 0.1 | 0.7 | 1.4 | 2.8 | 4.9 | 2.3 |
| 80.2 to 82.7 | 1.1 | 5.3 | 14.9 | 26.3 | 40.2 | 20.7 |
| 82.7 to 85.3 | 0.9 | 4.4 | 13.1 | 22.6 | 36.9 | 18.4 |
| 85.3 to 87.9 | 0.7 | 3.6 | 9.8 | 18.6 | 28.7 | 14.4 |
| 87.9 to 90.5 | 0.8 | 3.5 | 9.2 | 17.3 | 27.1 | 13.5 |
| 90.5 to 93.1 | 0.4 | 1.8 | 4.1 | 8.3 | 13.0 | 6.4 |
| 93.1 to 95.7 | 0.0 | 0.1 | 0.2 | 0.7 | 0.8 | 0.4 |
| 98.3 to 100.8 | 0.1 | 0.7 | 1.9 | 3.1 | 4.0 | 2.3 |
| 100.8 to 103.4 | 0.1 | 1.0 | 2.4 | 3.9 | 7.6 | 3.5 |
| 103.4 to 106.0 | 0.2 | 0.7 | 2.2 | 5.3 | 5.9 | 3.3 |
| 106.0 to 108.6 | 0.2 | 0.7 | 1.7 | 3.0 | 6.6 | 2.8 |
| 116.4 to 118.9 | 0.3 | 2.0 | 3.7 | 8.4 | 10.6 | 5.8 |
| 118.9 to 121.5 | 0.1 | 0.8 | 1.4 | 4.6 | 4.3 | 2.6 |
| 121.5 to 124.1 | 0.1 | 0.4 | 0.8 | 2.0 | 2.4 | 1.3 |
| 124.1 to 126.7 | 0.1 | 1.1 | 2.3 | 5.4 | 5.7 | 3.4 |
| 126.7 to 129.3 | 0.3 | 1.3 | 2.3 | 6.4 | 9.1 | 4.4 |
| 129.3 to 131.9 | 0.0 | 0.0 | 0.0 | 0.0 | 0.0 | 0.0 |

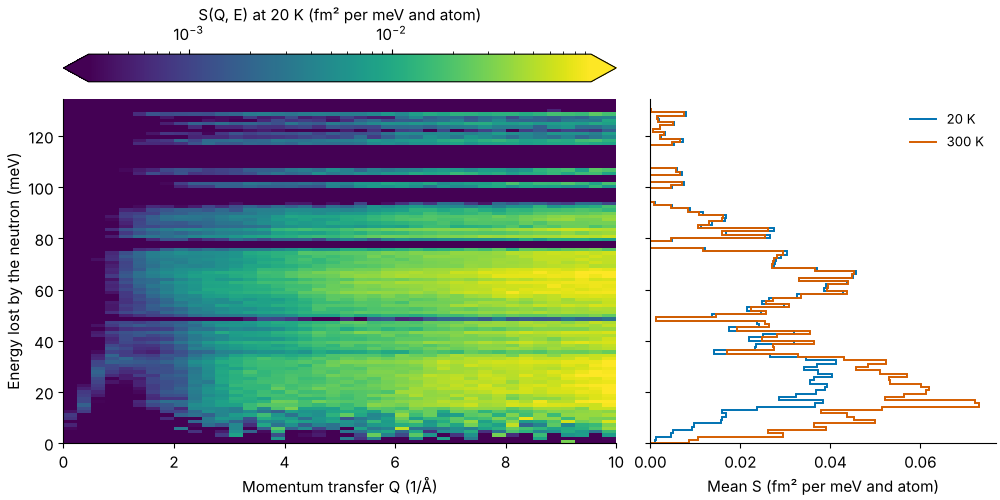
The coherent one-phonon scattering by a powder of S34 at 20 K (left, on a logarithmic scale), and its mean over Q from 2 to 10 1/Å at two temperatures (right). The speckle comes from sampling 100 vectors in each shell of Q.

These are the peaks of the mean spectrum at 20 K. A peak is a bin, 1.29 meV wide, that stands over three combined standard errors above the dip between it and any higher one. The search starts after the first bin that lies wholly above 0.1 THz, and at most the ten highest are listed.

| Energy (meV) | THz | S (fm² per meV and atom) | Standard error of S over ten batches of directions |
| --- | --- | --- | --- |
| 16.2 | 3.91 | 0.0383 | ±0.0018 |
| 26.5 | 6.41 | 0.0403 | ±0.0007 |
| 31.7 | 7.66 | 0.0412 | ±0.0011 |
| 39.4 | 9.53 | 0.0318 | ±0.0008 |
| 43.3 | 10.47 | 0.0320 | ±0.0006 |
| 53.7 | 12.97 | 0.0298 | ±0.0005 |
| 58.8 | 14.22 | 0.0429 | ±0.0009 |
| 62.7 | 15.16 | 0.0437 | ±0.0006 |
| 66.6 | 16.10 | 0.0457 | ±0.0008 |
| 74.3 | 17.97 | 0.0303 | ±0.0004 |

### Limits

The bars cover the sampling alone. Incoherent scattering, absorption, scattering by several phonons and the modes' widths are left out, as is which Q and E an instrument can reach. No separate long-range electric term is added to the phonons, so the splitting of longitudinal from transverse optical modes is missing at Γ and rough near it. The potential has no spins, and magnetic scattering is left out.

## Powder patterns and thermal motion of polymorph S34

DFT here is VASP in r²SCAN+rVV10.

The phonons here are calculated in the learned interatomic potential that was used for the structure search.

A powder pattern is how a laboratory would recognise the phase. The lines' places follow from the cell by Bragg's law, λ = 2d sin θ, and their strengths from the structure factor F = Σ f·exp(−2π² g·U·g)·exp(2πi g·r), summed over the atoms. Here g is the reciprocal vector of length 1/d, r an atom's place, U its tensor of mean square displacements, and f its scattering strength. For X-rays f starts at the atomic number and falls with sin θ/λ, and for neutrons it's a fixed length, which doesn't grow with the atomic number. Both come from standard tables for neutral, natural atoms. The wavelength is set to λ = 1.5406 Å (copper Kα₁) throughout.

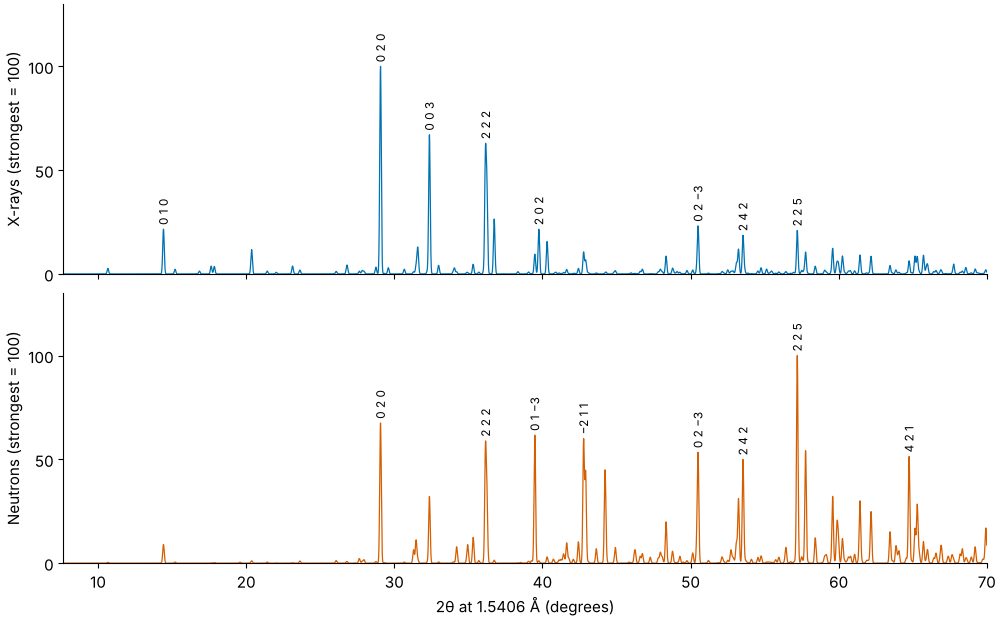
The calculated powder pattern of S34, for X-rays (top) and neutrons (bottom). Lines are given a full width of 0.12°, and some strong peaks are labelled, in the conventional cell of S34, by the reflection that adds the most at their top.

### Polymorph S34

DFT's static cell, in P1, has a = 5.738, b = 7.000 and c = 8.786 Å, with α = 70.3°, β = 80.0° and γ = 66.2°. The thermal strain comes from the learned potential's phonons in twelve strained cells. To first order it is the elastic compliance times Σ E·γ/V, where E is a mode's energy with its zero-point part, γ its Grüneisen tensor and V the volume. At 300 K that gives 0.30%, 0.34% and 0.28% along a, b and c. The cell then has a = 5.755, b = 7.024 and c = 8.811 Å, with α = 70.4°, β = 80.0° and γ = 66.2°, which is 1.0% larger in volume. The fractional coordinates are left as DFT's.

#### Thermal motion

An atom of mass m has U = Σ E·e·e*/(m·ω²), averaged over the mesh's wave vectors and summed over the branches, where E is a mode's energy with its zero-point part and e the atom's part of its eigenvector. These come from the learned potential's harmonic phonons, on a mesh of 10×8×6. A finite mesh misses a little of the longest waves' motion. At 300 K the distinct sites have the following, in Å², with B = 8π²U for the mean.

| Element and Wyckoff letter | x | y | z | Least U | Middle | Greatest | Mean U | B |
| --- | --- | --- | --- | --- | --- | --- | --- | --- |
| O a | 0.9740 | 0.9874 | 0.0360 | 0.0026 | 0.0036 | 0.0064 | 0.0042 | 0.33 |
| O a | 0.8767 | 0.9906 | 0.3211 | 0.0026 | 0.0037 | 0.0065 | 0.0042 | 0.33 |
| O a | 0.2041 | 0.3332 | 0.4315 | 0.0035 | 0.0042 | 0.0051 | 0.0043 | 0.34 |
| O a | 0.3081 | 0.6801 | 0.2665 | 0.0030 | 0.0039 | 0.0040 | 0.0037 | 0.29 |
| O a | 0.8248 | 0.6509 | 0.2583 | 0.0035 | 0.0037 | 0.0042 | 0.0038 | 0.30 |
| O a | 0.6651 | 0.3354 | 0.4469 | 0.0033 | 0.0041 | 0.0048 | 0.0041 | 0.32 |
| O a | 0.3862 | 0.0037 | 0.3259 | 0.0026 | 0.0036 | 0.0067 | 0.0043 | 0.34 |
| O a | 0.4498 | 0.0068 | 0.0265 | 0.0026 | 0.0035 | 0.0068 | 0.0043 | 0.34 |
| O a | 0.8936 | 0.3045 | 0.7545 | 0.0030 | 0.0037 | 0.0043 | 0.0037 | 0.29 |
| O a | 0.9724 | 0.6552 | 0.5912 | 0.0035 | 0.0038 | 0.0042 | 0.0038 | 0.30 |
| O a | 0.5117 | 0.6331 | 0.5974 | 0.0038 | 0.0039 | 0.0048 | 0.0042 | 0.33 |
| O a | 0.3449 | 0.3195 | 0.7703 | 0.0036 | 0.0036 | 0.0052 | 0.0041 | 0.33 |
| O a | 0.7071 | 0.9870 | 0.7713 | 0.0027 | 0.0039 | 0.0056 | 0.0041 | 0.32 |
| O a | 0.1425 | 0.9945 | 0.5827 | 0.0028 | 0.0039 | 0.0059 | 0.0042 | 0.33 |
| O a | 0.5413 | 0.3106 | 0.0943 | 0.0030 | 0.0037 | 0.0038 | 0.0035 | 0.28 |
| O a | 0.6408 | 0.6448 | 0.9427 | 0.0033 | 0.0038 | 0.0042 | 0.0038 | 0.30 |
| O a | 0.1824 | 0.6428 | 0.9184 | 0.0033 | 0.0039 | 0.0041 | 0.0038 | 0.30 |
| O a | 0.0171 | 0.3372 | 0.1037 | 0.0034 | 0.0037 | 0.0040 | 0.0037 | 0.29 |
| P a | 0.4258 | 0.0490 | 0.8437 | 0.0023 | 0.0023 | 0.0038 | 0.0028 | 0.22 |
| P a | 0.3663 | 0.0635 | 0.4840 | 0.0023 | 0.0024 | 0.0036 | 0.0028 | 0.22 |
| Cr a | 0.6859 | 0.9830 | 0.1726 | 0.0023 | 0.0024 | 0.0033 | 0.0027 | 0.21 |
| Cr a | 0.1569 | 0.0115 | 0.1809 | 0.0023 | 0.0024 | 0.0033 | 0.0027 | 0.21 |
| Ga a | 0.8324 | 0.5015 | 0.5023 | 0.0027 | 0.0034 | 0.0055 | 0.0039 | 0.31 |
| Ga a | 0.3210 | 0.5388 | 0.5078 | 0.0028 | 0.0038 | 0.0065 | 0.0043 | 0.34 |
| Ru a | 0.6452 | 0.4924 | 0.1846 | 0.0021 | 0.0021 | 0.0023 | 0.0022 | 0.17 |
| Ru a | 0.5469 | 0.4696 | 0.8454 | 0.0021 | 0.0021 | 0.0025 | 0.0022 | 0.18 |
| Ru a | 0.9787 | 0.4906 | 0.8491 | 0.0021 | 0.0022 | 0.0023 | 0.0022 | 0.18 |
| Ru a | 0.1991 | 0.4969 | 0.1746 | 0.0021 | 0.0021 | 0.0023 | 0.0022 | 0.17 |
| Ru a | 0.7616 | 0.0074 | 0.5352 | 0.0019 | 0.0023 | 0.0027 | 0.0023 | 0.18 |
| Ru a | 0.0826 | 0.9835 | 0.8174 | 0.0019 | 0.0022 | 0.0024 | 0.0022 | 0.17 |

| T (K) | Mean U of O | Mean U of P | Mean U of Cr | Mean U of Ga | Mean U of Ru |
| --- | --- | --- | --- | --- | --- |
| 0 | 0.0024 | 0.0014 | 0.0012 | 0.0014 | 0.0008 |
| 100 | 0.0026 | 0.0016 | 0.0014 | 0.0018 | 0.0010 |
| 200 | 0.0032 | 0.0021 | 0.0020 | 0.0029 | 0.0016 |
| 300 | 0.0040 | 0.0028 | 0.0027 | 0.0041 | 0.0022 |
| 400 | 0.0049 | 0.0035 | 0.0035 | 0.0054 | 0.0029 |
| 600 | 0.0069 | 0.0050 | 0.0050 | 0.0079 | 0.0042 |
| 900 | 0.0099 | 0.0073 | 0.0074 | 0.0118 | 0.0063 |

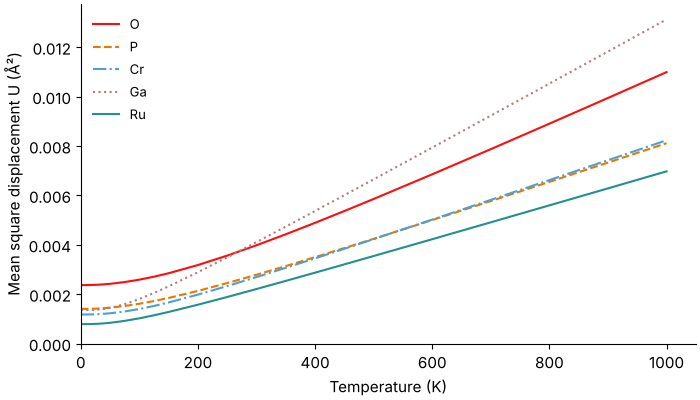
The harmonic mean square displacement along one direction in S34, averaged over directions and over each element's atoms. What remains at 0 K is zero-point motion.

#### The strongest X-ray line, worked through

For 0 2 0, d = 3.0695 Å, so 2θ = 29.07° and sin θ/λ = 0.1629 per Å. Each element's sum is over its atoms in the calculated cell of 30, and holds their phases and thermal factors.

| Element | f (electrons) | Sum, real part | Imaginary part |
| --- | --- | --- | --- |
| O | 6.25 | 0.445 | 0.484 |
| P | 11.26 | 1.503 | 1.284 |
| Cr | 19.56 | 1.953 | −0.068 |
| Ga | 26.28 | 1.862 | 0.481 |
| Ru | 37.21 | 5.860 | −0.734 |

Adding f times each sum gives |F| = 324.9 electrons. The line's strength is |F|² times the number of equivalent reflections, 2, times the Lorentz and polarisation factor (1 + cos²2θ)/(sin²θ·cos θ) = 28.9. Neutrons have the same form without the factor 1 + cos²2θ.

#### Lines

From 2θ = 3.1° to 70°, 159 distinct reflections reach 1% of the strongest for X-rays or for neutrons. These are the 150 strongest. Reflections that overlap are listed apart.

| h k l | d (Å) | 2θ (°) | Equivalents | X-ray F (electrons) | X-ray strength (strongest = 100) | Neutron F (fm) | Neutron strength (strongest = 100) |
| --- | --- | --- | --- | --- | --- | --- | --- |
| 0 0 1 | 8.2904 | 10.66 | 2 | 18.9 | 2.7 | 2.1 | 0.4 |
| 0 1 0 | 6.1389 | 14.42 | 2 | 72.9 | 21.6 | 13.4 | 9.0 |
| 0 1 1 | 5.8249 | 15.20 | 2 | 24.9 | 2.3 | 3.4 | 0.5 |
| 1 0 0 | 5.2599 | 16.84 | 2 | 21.7 | 1.4 | 1.1 | 0.0 |
| 1 1 0 | 5.0251 | 17.64 | 2 | 37.4 | 3.8 | 2.1 | 0.2 |
| 1 1 1 | 4.9653 | 17.85 | 2 | 37.1 | 3.6 | 3.0 | 0.3 |
| 1 0 −1 | 4.3571 | 20.37 | 2 | 62.9 | 7.9 | 5.3 | 0.7 |
| 0 1 −1 | 4.3563 | 20.37 | 2 | 43.9 | 3.8 | 4.0 | 0.4 |
| 0 0 2 | 4.1452 | 21.42 | 2 | 27.8 | 1.4 | 4.8 | 0.5 |
| 1 1 −1 | 3.8421 | 23.13 | 2 | 49.9 | 3.8 | 3.5 | 0.2 |
| 1 1 2 | 3.7631 | 23.62 | 2 | 35.6 | 1.9 | 7.4 | 1.0 |
| 1 −1 0 | 3.4148 | 26.07 | 2 | 31.8 | 1.2 | 8.7 | 1.2 |
| 1 0 2 | 3.3263 | 26.78 | 2 | 41.4 | 1.9 | 6.4 | 0.6 |
| −1 1 1 | 3.3209 | 26.82 | 2 | 49.8 | 2.8 | 4.1 | 0.3 |
| 1 2 0 | 3.2253 | 27.63 | 2 | 35.9 | 1.4 | 12.5 | 2.2 |
| 0 2 1 | 3.2031 | 27.83 | 2 | 39.8 | 1.6 | 7.9 | 0.9 |
| 1 0 −2 | 3.1895 | 27.95 | 2 | 34.7 | 1.2 | 11.0 | 1.7 |
| 1 2 2 | 3.1020 | 28.76 | 2 | 57.8 | 3.2 | 7.5 | 0.7 |
| 0 2 0 | 3.0695 | 29.07 | 2 | 324.9 | 100.0 | 72.5 | 67.6 |
| 1 −1 1 | 3.0160 | 29.60 | 2 | 57.4 | 3.0 | 1.2 | 0.0 |
| 0 2 2 | 2.9124 | 30.67 | 2 | 52.1 | 2.3 | 6.8 | 0.5 |
| 0 1 3 | 2.8554 | 31.30 | 2 | 35.9 | 1.0 | 24.0 | 6.5 |
| 2 1 1 | 2.8405 | 31.47 | 2 | 66.0 | 3.5 | 31.5 | 11.0 |
| −1 1 2 | 2.8319 | 31.57 | 2 | 103.2 | 8.5 | 10.8 | 1.3 |
| 1 1 −2 | 2.8286 | 31.61 | 2 | 73.4 | 4.3 | 6.6 | 0.5 |
| 1 1 3 | 2.7759 | 32.22 | 2 | 38.6 | 1.1 | 6.4 | 0.4 |
| 0 0 3 | 2.7635 | 32.37 | 2 | 298.5 | 67.0 | 55.3 | 32.1 |
| 1 2 −1 | 2.7128 | 32.99 | 2 | 75.7 | 4.1 | 7.5 | 0.6 |
| 2 0 0 | 2.6299 | 34.06 | 2 | 62.2 | 2.6 | 4.2 | 0.2 |
| 2 2 1 | 2.6191 | 34.21 | 2 | 38.7 | 1.0 | 28.9 | 7.9 |
| 2 1 2 | 2.5648 | 34.96 | 2 | 26.9 | 0.5 | 30.4 | 8.4 |
| 2 1 −1 | 2.5393 | 35.32 | 2 | 61.8 | 2.4 | 14.4 | 1.8 |
| 2 0 1 | 2.5386 | 35.33 | 2 | 60.9 | 2.3 | 34.5 | 10.6 |
| 2 2 0 | 2.5125 | 35.71 | 2 | 37.9 | 0.9 | 11.9 | 1.2 |
| 2 2 2 | 2.4827 | 36.15 | 2 | 304.5 | 54.8 | 78.5 | 52.7 |
| 2 0 −1 | 2.4762 | 36.25 | 2 | 255.6 | 38.4 | 60.1 | 30.8 |
| 0 2 3 | 2.4440 | 36.74 | 2 | 215.4 | 26.4 | 13.1 | 1.4 |
| −1 2 1 | 2.3457 | 38.34 | 2 | 46.1 | 1.1 | 4.5 | 0.2 |
| 1 3 2 | 2.2924 | 39.27 | 2 | 18.5 | 0.2 | 12.7 | 1.2 |
| 0 1 −3 | 2.2803 | 39.49 | 2 | 140.0 | 9.5 | 92.0 | 61.7 |
| 2 0 2 | 2.2654 | 39.76 | 2 | 212.1 | 21.5 | 12.5 | 1.1 |
| 2 2 −1 | 2.2353 | 40.32 | 2 | 183.4 | 15.6 | 20.7 | 3.0 |
| −1 2 2 | 2.2132 | 40.74 | 2 | 7.3 | 0.0 | 16.2 | 1.8 |
| 2 2 3 | 2.1937 | 41.12 | 2 | 33.1 | 0.5 | 15.0 | 1.5 |
| 2 1 3 | 2.1864 | 41.26 | 2 | 20.0 | 0.2 | 16.4 | 1.8 |
| 2 0 −2 | 2.1786 | 41.41 | 2 | 9.4 | 0.0 | 19.0 | 2.4 |
| 0 2 −2 | 2.1781 | 41.42 | 2 | 34.3 | 0.5 | 14.4 | 1.4 |
| 1 1 −3 | 2.1754 | 41.48 | 2 | 23.8 | 0.2 | 13.6 | 1.2 |
| 0 1 4 | 2.1674 | 41.64 | 2 | 70.5 | 2.1 | 38.3 | 9.8 |
| 2 1 −2 | 2.1602 | 41.78 | 2 | 20.0 | 0.2 | 18.7 | 2.3 |
| 2 −1 0 | 2.1454 | 42.08 | 2 | 24.9 | 0.3 | 16.8 | 1.8 |
| 2 3 1 | 2.1287 | 42.43 | 2 | 80.3 | 2.7 | 40.0 | 10.3 |
| −2 1 1 | 2.1121 | 42.78 | 2 | 160.3 | 10.5 | 96.4 | 58.8 |
| 2 3 2 | 2.1057 | 42.92 | 2 | 123.0 | 6.1 | 82.6 | 42.9 |
| 0 0 4 | 2.0726 | 43.64 | 2 | 35.6 | 0.5 | 33.8 | 7.0 |
| 0 3 0 | 2.0463 | 44.23 | 2 | 23.8 | 0.2 | 84.5 | 42.6 |
| 2 −1 1 | 2.0435 | 44.29 | 2 | 47.2 | 0.8 | 29.0 | 5.0 |
| 0 2 4 | 2.0160 | 44.93 | 2 | 58.5 | 1.2 | 34.7 | 7.0 |
| 2 3 3 | 1.9631 | 46.21 | 2 | 27.4 | 0.3 | 24.8 | 3.4 |
| −2 1 2 | 1.9605 | 46.27 | 2 | 10.5 | 0.0 | 28.4 | 4.4 |
| 2 0 3 | 1.9476 | 46.60 | 2 | 60.7 | 1.2 | 24.6 | 3.3 |
| 0 3 3 | 1.9416 | 46.75 | 2 | 83.2 | 2.3 | 29.1 | 4.6 |
| 2 2 −2 | 1.9211 | 47.28 | 2 | 20.9 | 0.1 | 23.2 | 2.9 |
| 1 0 −4 | 1.9005 | 47.82 | 2 | 57.8 | 1.1 | 21.6 | 2.4 |
| 3 2 1 | 1.8954 | 47.96 | 2 | 84.4 | 2.2 | 31.3 | 5.1 |
| 3 1 1 | 1.8912 | 48.07 | 2 | 49.1 | 0.8 | 20.7 | 2.2 |
| 3 1 0 | 1.8811 | 48.35 | 2 | 165.2 | 8.4 | 61.1 | 19.1 |
| 2 0 −3 | 1.8653 | 48.78 | 2 | 93.0 | 2.6 | 33.7 | 5.7 |
| 3 2 0 | 1.8475 | 49.28 | 2 | 30.7 | 0.3 | 21.7 | 2.3 |
| 2 3 −1 | 1.8310 | 49.76 | 2 | 76.1 | 1.7 | 15.6 | 1.2 |
| 2 1 −3 | 1.8178 | 50.14 | 2 | 78.5 | 1.7 | 31.3 | 4.7 |
| 0 1 −4 | 1.8084 | 50.42 | 2 | 77.8 | 1.7 | 40.2 | 7.7 |
| 0 2 −3 | 1.8055 | 50.51 | 2 | 284.9 | 22.7 | 104.0 | 51.4 |
| 3 1 −1 | 1.7826 | 51.21 | 2 | 39.4 | 0.4 | 16.8 | 1.3 |
| −2 1 3 | 1.7534 | 52.12 | 2 | 57.4 | 0.9 | 23.2 | 2.4 |
| 1 4 2 | 1.7415 | 52.51 | 2 | 79.4 | 1.6 | 15.4 | 1.1 |
| 0 1 5 | 1.7350 | 52.72 | 2 | 43.5 | 0.5 | 16.2 | 1.2 |
| 0 3 4 | 1.7348 | 52.72 | 2 | 49.9 | 0.6 | 33.0 | 4.8 |
| 3 0 1 | 1.7305 | 52.86 | 2 | 60.1 | 0.9 | 18.9 | 1.6 |
| −1 2 4 | 1.7245 | 53.06 | 2 | 39.3 | 0.4 | 16.8 | 1.2 |
| −1 3 2 | 1.7234 | 53.10 | 2 | 125.2 | 3.9 | 41.4 | 7.5 |
| −2 2 1 | 1.7192 | 53.24 | 2 | 217.3 | 11.7 | 84.1 | 30.8 |
| 2 4 2 | 1.7102 | 53.54 | 2 | 273.2 | 18.3 | 107.3 | 49.7 |
| 2 −2 0 | 1.7074 | 53.64 | 2 | 93.3 | 2.1 | 18.0 | 1.4 |
| 2 4 1 | 1.6936 | 54.11 | 2 | 25.8 | 0.2 | 21.0 | 1.9 |
| 0 2 5 | 1.6813 | 54.54 | 2 | 69.9 | 1.1 | 19.4 | 1.6 |
| 1 4 3 | 1.6806 | 54.56 | 2 | 35.2 | 0.3 | 17.3 | 1.3 |
| 3 3 0 | 1.6750 | 54.76 | 2 | 112.1 | 2.9 | 27.9 | 3.2 |
| 3 1 3 | 1.6646 | 55.13 | 2 | 99.0 | 2.2 | 11.5 | 0.5 |
| 3 3 3 | 1.6551 | 55.47 | 2 | 76.4 | 1.3 | 9.2 | 0.3 |
| 1 4 0 | 1.6476 | 55.75 | 2 | 40.3 | 0.4 | 20.3 | 1.7 |
| 2 2 −3 | 1.6420 | 55.95 | 2 | 63.4 | 0.9 | 22.5 | 2.0 |
| 2 −2 1 | 1.6290 | 56.44 | 2 | 65.5 | 0.9 | 42.4 | 7.1 |
| 2 2 5 | 1.6091 | 57.20 | 2 | 315.1 | 20.9 | 160.3 | 100.0 |
| 0 4 2 | 1.6016 | 57.50 | 2 | 86.3 | 1.5 | 27.4 | 2.9 |
| 1 −3 1 | 1.5980 | 57.64 | 2 | 74.7 | 1.2 | 15.1 | 0.9 |
| 2 0 −4 | 1.5947 | 57.77 | 2 | 222.8 | 10.2 | 118.3 | 53.7 |
| −1 1 5 | 1.5785 | 58.42 | 2 | 136.5 | 3.7 | 56.9 | 12.2 |
| 3 2 4 | 1.5634 | 59.04 | 2 | 76.0 | 1.1 | 22.0 | 1.8 |
| 2 1 5 | 1.5601 | 59.17 | 2 | 64.1 | 0.8 | 31.6 | 3.7 |
| 0 4 3 | 1.5501 | 59.59 | 2 | 228.0 | 10.0 | 85.9 | 27.0 |
| −2 2 3 | 1.5501 | 59.60 | 2 | 105.4 | 2.1 | 35.8 | 4.7 |
| −2 1 4 | 1.5440 | 59.85 | 2 | 118.3 | 2.7 | 41.1 | 6.1 |
| 2 1 −4 | 1.5430 | 59.90 | 2 | 127.2 | 3.1 | 61.4 | 13.7 |
| 3 −1 0 | 1.5411 | 59.98 | 2 | 154.6 | 4.5 | 53.7 | 10.4 |
| 0 4 0 | 1.5347 | 60.25 | 2 | 214.7 | 8.6 | 57.3 | 11.8 |
| 3 4 2 | 1.5315 | 60.39 | 2 | 49.9 | 0.5 | 17.9 | 1.1 |
| 1 2 −4 | 1.5255 | 60.66 | 2 | 71.0 | 0.9 | 24.6 | 2.2 |
| 1 4 −1 | 1.5226 | 60.78 | 2 | 90.6 | 1.5 | 22.8 | 1.8 |
| 0 2 −4 | 1.5218 | 60.82 | 2 | 12.4 | 0.0 | 21.3 | 1.6 |
| 3 4 1 | 1.5160 | 61.07 | 2 | 91.2 | 1.5 | 34.9 | 4.3 |
| 2 −2 2 | 1.5080 | 61.44 | 2 | 225.2 | 9.1 | 92.5 | 29.9 |
| 2 4 −1 | 1.4916 | 62.19 | 2 | 219.7 | 8.4 | 84.7 | 24.6 |
| 3 1 −3 | 1.4646 | 63.47 | 2 | 156.0 | 4.1 | 67.4 | 15.1 |
| 1 1 −5 | 1.4566 | 63.85 | 2 | 87.4 | 1.3 | 17.4 | 1.0 |
| 0 4 4 | 1.4562 | 63.87 | 2 | 65.9 | 0.7 | 47.0 | 7.3 |
| 3 4 0 | 1.4541 | 63.97 | 2 | 35.3 | 0.2 | 24.9 | 2.0 |
| 3 0 −3 | 1.4524 | 64.06 | 2 | 14.9 | 0.0 | 24.0 | 1.9 |
| 0 3 −3 | 1.4521 | 64.08 | 2 | 67.1 | 0.7 | 34.0 | 3.8 |
| 0 1 6 | 1.4424 | 64.56 | 2 | 51.7 | 0.4 | 24.5 | 2.0 |
| 4 2 1 | 1.4385 | 64.75 | 2 | 198.6 | 6.3 | 126.1 | 51.4 |
| 2 0 5 | 1.4307 | 65.15 | 2 | 232.2 | 8.5 | 71.6 | 16.4 |
| 0 2 6 | 1.4277 | 65.30 | 2 | 223.0 | 7.8 | 91.8 | 26.9 |
| 2 3 −3 | 1.4253 | 65.43 | 2 | 85.4 | 1.1 | 40.5 | 5.2 |
| 4 2 2 | 1.4203 | 65.69 | 2 | 69.5 | 0.7 | 22.4 | 1.6 |
| 2 4 5 | 1.4196 | 65.73 | 2 | 217.2 | 7.3 | 50.9 | 8.2 |
| −2 2 4 | 1.4159 | 65.92 | 2 | 130.0 | 2.6 | 19.2 | 1.2 |
| 4 2 0 | 1.4144 | 65.99 | 2 | 12.6 | 0.0 | 22.8 | 1.6 |
| 2 2 −4 | 1.4143 | 66.00 | 2 | 162.8 | 4.1 | 38.4 | 4.7 |
| −2 3 1 | 1.4064 | 66.42 | 2 | 86.0 | 1.1 | 28.0 | 2.4 |
| 4 1 1 | 1.4036 | 66.57 | 2 | 103.3 | 1.6 | 39.4 | 4.8 |
| 4 3 1 | 1.3975 | 66.90 | 2 | 99.4 | 1.5 | 39.8 | 4.9 |
| 4 1 0 | 1.3968 | 66.94 | 2 | 16.9 | 0.0 | 30.4 | 2.9 |
| 4 3 2 | 1.3963 | 66.96 | 2 | 62.3 | 0.6 | 24.4 | 1.8 |
| −2 3 2 | 1.3890 | 67.36 | 2 | 14.1 | 0.0 | 24.3 | 1.8 |
| 2 2 6 | 1.3880 | 67.42 | 2 | 18.7 | 0.1 | 26.3 | 2.1 |
| 2 5 3 | 1.3840 | 67.64 | 2 | 27.0 | 0.1 | 25.3 | 1.9 |
| −1 4 2 | 1.3837 | 67.65 | 2 | 6.3 | 0.0 | 19.4 | 1.1 |
| 0 0 6 | 1.3817 | 67.76 | 2 | 175.5 | 4.5 | 15.3 | 0.7 |
| 2 5 1 | 1.3740 | 68.20 | 2 | 75.3 | 0.8 | 38.0 | 4.4 |
| 2 −2 3 | 1.3713 | 68.35 | 2 | 88.3 | 1.1 | 45.8 | 6.3 |
| −3 1 3 | 1.3672 | 68.59 | 2 | 133.5 | 2.5 | 24.0 | 1.7 |
| 2 3 6 | 1.3660 | 68.66 | 2 | 31.3 | 0.1 | 20.9 | 1.3 |
| 3 4 −1 | 1.3610 | 68.94 | 2 | 62.3 | 0.5 | 23.0 | 1.6 |
| 4 3 0 | 1.3606 | 68.97 | 2 | 4.8 | 0.0 | 22.2 | 1.5 |
| 2 4 −2 | 1.3564 | 69.21 | 2 | 35.4 | 0.2 | 31.0 | 2.8 |
| −1 3 5 | 1.3562 | 69.22 | 2 | 125.7 | 2.2 | 40.0 | 4.7 |
| −1 4 3 | 1.3477 | 69.72 | 2 | 34.4 | 0.2 | 23.9 | 1.7 |
| 1 −4 0 | 1.3447 | 69.90 | 2 | 57.3 | 0.4 | 23.8 | 1.6 |
| 0 3 6 | 1.3440 | 69.94 | 2 | 109.7 | 1.6 | 73.5 | 15.7 |

### Limits

Texture, absorption, anomalous scattering and diffuse scattering are left out. The neutron pattern is the nuclei's alone, with no magnetic lines. No separate long-range electric term is added to the phonons, so the splitting of longitudinal from transverse optical modes is missing at Γ and rough near it.

## Local structure and the atoms' vibrations of polymorph S34

The phonons here are calculated in the learned interatomic potential that was used for the structure search.

Total scattering and X-ray absorption fine structure see distances between atoms, blurred by vibration. Neighbours tend to move together, so the blur is less than their separate motions would give. For two atoms joined by the unit vector d, the mean square relative displacement is σ² = d·U₁·d + d·U₂·d − 2⟨(d·u₁)(d·u₂)⟩, where U is an atom's own mean square displacement and the last term is summed over all the phonons with their phases.

### Polymorph S34

The phonons are the learned potential's, from a supercell of 3540 atoms and a mesh of 10×8×6 wave vectors. Distances are those of its static structure, with no thermal expansion.

#### Near contacts

Each row is a set of contacts that symmetry makes equal, in the first shell of its two elements. Two elements are listed if their shortest distance is within 1.25 times the larger of their nearest-neighbour distances. A shell ends at the widest gap in their distances that begins within 1.35 times the shortest. σ² is in Å². The last column is the share of the two atoms' separate motion at 300 K that their moving together removes.

| Pair | Length (Å) | In the primitive cell | σ² at 20 K | σ² at 100 K | σ² at 200 K | σ² at 300 K | σ² at 450 K | σ² at 600 K | Correlation |
| --- | --- | --- | --- | --- | --- | --- | --- | --- | --- |
| P–O | 1.548 | 1 | 0.0016 | 0.0016 | 0.0016 | 0.0016 | 0.0018 | 0.0019 | 68% |
| P–O | 1.550 | 1 | 0.0016 | 0.0016 | 0.0016 | 0.0016 | 0.0018 | 0.0020 | 67% |
| P–O | 1.561 | 1 | 0.0017 | 0.0017 | 0.0017 | 0.0017 | 0.0019 | 0.0021 | 67% |
| P–O | 1.561 | 1 | 0.0017 | 0.0017 | 0.0017 | 0.0017 | 0.0019 | 0.0021 | 69% |
| P–O | 1.664 | 1 | 0.0024 | 0.0024 | 0.0025 | 0.0028 | 0.0033 | 0.0039 | 63% |
| P–O | 1.667 | 1 | 0.0024 | 0.0024 | 0.0025 | 0.0027 | 0.0032 | 0.0039 | 62% |
| Cr–O | 1.850 | 1 | 0.0021 | 0.0021 | 0.0021 | 0.0023 | 0.0028 | 0.0033 | 59% |
| Cr–O | 1.854 | 1 | 0.0021 | 0.0021 | 0.0022 | 0.0024 | 0.0028 | 0.0034 | 58% |
| Cr–O | 1.855 | 1 | 0.0020 | 0.0021 | 0.0021 | 0.0023 | 0.0028 | 0.0033 | 57% |
| Cr–O | 1.856 | 1 | 0.0021 | 0.0021 | 0.0021 | 0.0023 | 0.0028 | 0.0034 | 57% |
| Cr–O | 1.942 | 1 | 0.0022 | 0.0022 | 0.0023 | 0.0026 | 0.0031 | 0.0038 | 53% |
| Cr–O | 1.951 | 1 | 0.0022 | 0.0022 | 0.0023 | 0.0026 | 0.0032 | 0.0039 | 52% |
| Cr–O | 1.960 | 1 | 0.0023 | 0.0023 | 0.0025 | 0.0028 | 0.0034 | 0.0041 | 51% |
| Cr–O | 1.974 | 1 | 0.0024 | 0.0024 | 0.0025 | 0.0029 | 0.0035 | 0.0043 | 49% |
| Cr–O | 1.995 | 1 | 0.0027 | 0.0028 | 0.0031 | 0.0036 | 0.0046 | 0.0057 | 47% |
| Cr–O | 2.002 | 1 | 0.0026 | 0.0027 | 0.0030 | 0.0036 | 0.0046 | 0.0057 | 45% |
| Cr–O | 2.024 | 1 | 0.0027 | 0.0028 | 0.0031 | 0.0037 | 0.0047 | 0.0059 | 45% |
| Cr–O | 2.034 | 1 | 0.0029 | 0.0030 | 0.0033 | 0.0039 | 0.0051 | 0.0064 | 43% |
| Ga–O | 1.859 | 1 | 0.0022 | 0.0023 | 0.0024 | 0.0027 | 0.0033 | 0.0040 | 64% |
| Ga–O | 1.876 | 1 | 0.0023 | 0.0023 | 0.0024 | 0.0027 | 0.0034 | 0.0042 | 61% |
| Ga–O | 1.933 | 1 | 0.0027 | 0.0027 | 0.0030 | 0.0035 | 0.0045 | 0.0056 | 49% |
| Ga–O | 1.966 | 1 | 0.0028 | 0.0029 | 0.0032 | 0.0038 | 0.0049 | 0.0062 | 45% |
| Ga–O | 1.978 | 1 | 0.0028 | 0.0028 | 0.0032 | 0.0039 | 0.0050 | 0.0063 | 43% |
| Ga–O | 1.996 | 1 | 0.0030 | 0.0030 | 0.0035 | 0.0043 | 0.0056 | 0.0071 | 45% |
| Ga–O | 2.009 | 1 | 0.0031 | 0.0033 | 0.0040 | 0.0050 | 0.0067 | 0.0085 | 46% |
| Ga–O | 2.042 | 1 | 0.0035 | 0.0037 | 0.0045 | 0.0058 | 0.0079 | 0.0101 | 35% |
| Ga–O | 2.070 | 1 | 0.0032 | 0.0034 | 0.0041 | 0.0052 | 0.0070 | 0.0090 | 28% |
| Ga–O | 2.132 | 1 | 0.0039 | 0.0042 | 0.0055 | 0.0072 | 0.0101 | 0.0131 | 17% |
| Ga–O | 2.141 | 1 | 0.0038 | 0.0042 | 0.0056 | 0.0073 | 0.0102 | 0.0133 | 19% |
| Ga–O | 2.280 | 1 | 0.0045 | 0.0054 | 0.0077 | 0.0105 | 0.0150 | 0.0197 | 1% |
| Ru–O | 1.885 | 1 | 0.0016 | 0.0016 | 0.0017 | 0.0018 | 0.0021 | 0.0025 | 60% |
| Ru–O | 1.891 | 1 | 0.0016 | 0.0016 | 0.0017 | 0.0018 | 0.0021 | 0.0025 | 60% |
| Ru–O | 1.971 | 1 | 0.0021 | 0.0021 | 0.0022 | 0.0025 | 0.0030 | 0.0037 | 58% |
| Ru–O | 1.985 | 1 | 0.0022 | 0.0022 | 0.0023 | 0.0026 | 0.0032 | 0.0039 | 55% |
| Ru–O | 1.989 | 1 | 0.0021 | 0.0021 | 0.0023 | 0.0026 | 0.0032 | 0.0039 | 54% |
| Ru–O | 1.999 | 1 | 0.0021 | 0.0021 | 0.0022 | 0.0025 | 0.0031 | 0.0038 | 55% |
| Ru–O | 2.006 | 1 | 0.0020 | 0.0020 | 0.0021 | 0.0024 | 0.0029 | 0.0035 | 54% |
| Ru–O | 2.009 | 1 | 0.0021 | 0.0021 | 0.0023 | 0.0025 | 0.0031 | 0.0038 | 53% |
| Ru–O | 2.010 | 1 | 0.0020 | 0.0020 | 0.0021 | 0.0024 | 0.0029 | 0.0036 | 54% |
| Ru–O | 2.017 | 1 | 0.0022 | 0.0022 | 0.0023 | 0.0026 | 0.0032 | 0.0039 | 53% |
| Ru–O | 2.021 | 1 | 0.0022 | 0.0022 | 0.0023 | 0.0026 | 0.0033 | 0.0040 | 52% |
| Ru–O | 2.029 | 1 | 0.0022 | 0.0023 | 0.0024 | 0.0027 | 0.0034 | 0.0042 | 51% |
| Ru–O | 2.034 | 1 | 0.0022 | 0.0023 | 0.0025 | 0.0028 | 0.0035 | 0.0044 | 54% |
| Ru–O | 2.037 | 1 | 0.0024 | 0.0024 | 0.0026 | 0.0030 | 0.0037 | 0.0046 | 52% |
| Ru–O | 2.044 | 1 | 0.0023 | 0.0023 | 0.0025 | 0.0028 | 0.0035 | 0.0043 | 50% |
| Ru–O | 2.054 | 1 | 0.0024 | 0.0024 | 0.0026 | 0.0030 | 0.0038 | 0.0047 | 48% |
| Ru–O | 2.079 | 1 | 0.0025 | 0.0025 | 0.0027 | 0.0031 | 0.0039 | 0.0049 | 45% |
| Ru–O | 2.079 | 1 | 0.0025 | 0.0025 | 0.0027 | 0.0031 | 0.0040 | 0.0049 | 45% |
| Ru–O | 2.080 | 1 | 0.0023 | 0.0024 | 0.0026 | 0.0030 | 0.0038 | 0.0047 | 49% |
| Ru–O | 2.083 | 1 | 0.0025 | 0.0025 | 0.0028 | 0.0032 | 0.0041 | 0.0051 | 44% |
| Ru–O | 2.086 | 1 | 0.0025 | 0.0026 | 0.0028 | 0.0032 | 0.0041 | 0.0051 | 50% |
| Ru–O | 2.090 | 1 | 0.0025 | 0.0025 | 0.0027 | 0.0031 | 0.0040 | 0.0049 | 48% |
| Ru–O | 2.101 | 1 | 0.0026 | 0.0026 | 0.0029 | 0.0033 | 0.0043 | 0.0054 | 43% |
| Ru–O | 2.107 | 1 | 0.0025 | 0.0026 | 0.0029 | 0.0035 | 0.0045 | 0.0056 | 41% |
| Ru–O | 2.121 | 1 | 0.0027 | 0.0027 | 0.0031 | 0.0036 | 0.0047 | 0.0059 | 39% |
| Ru–O | 2.131 | 1 | 0.0026 | 0.0026 | 0.0030 | 0.0035 | 0.0045 | 0.0057 | 42% |
| Ru–O | 2.131 | 1 | 0.0027 | 0.0027 | 0.0030 | 0.0035 | 0.0046 | 0.0057 | 44% |
| Ru–O | 2.134 | 1 | 0.0027 | 0.0028 | 0.0031 | 0.0037 | 0.0048 | 0.0060 | 42% |
| Ru–O | 2.150 | 1 | 0.0029 | 0.0029 | 0.0033 | 0.0041 | 0.0054 | 0.0068 | 40% |
| Ru–O | 2.155 | 1 | 0.0028 | 0.0028 | 0.0032 | 0.0038 | 0.0050 | 0.0063 | 39% |
| Ru–O | 2.182 | 1 | 0.0030 | 0.0031 | 0.0035 | 0.0043 | 0.0057 | 0.0072 | 38% |
| Ru–O | 2.183 | 1 | 0.0028 | 0.0029 | 0.0034 | 0.0041 | 0.0055 | 0.0069 | 35% |
| Ru–O | 2.209 | 1 | 0.0027 | 0.0028 | 0.0033 | 0.0040 | 0.0053 | 0.0068 | 31% |
| Ru–O | 2.215 | 1 | 0.0027 | 0.0028 | 0.0033 | 0.0041 | 0.0055 | 0.0069 | 32% |
| P–Ru | 2.257 | 1 | 0.0017 | 0.0017 | 0.0020 | 0.0025 | 0.0033 | 0.0042 | 47% |
| P–Ru | 2.273 | 1 | 0.0017 | 0.0018 | 0.0021 | 0.0026 | 0.0035 | 0.0044 | 43% |

Where a shell is narrow, a measurement sees its thermal σ² and the static variance of its lengths added together. By kind, and split at any gap of over 0.2 Å, these are:

| Pair | Contacts in the primitive cell | Mean length (Å) | Static variance (Å²) | Thermal σ² at 20 K (Å²) | At 300 K | Range of lengths (Å) | Range of σ² at 300 K |
| --- | --- | --- | --- | --- | --- | --- | --- |
| P–O | 6 | 1.592 | 0.0027 | 0.0019 | 0.0020 | 1.548 to 1.667 | 0.0016 to 0.0028 |
| Cr–O | 12 | 1.941 | 0.0045 | 0.0024 | 0.0029 | 1.850 to 2.034 | 0.0023 to 0.0039 |
| Ga–O | 12 | 2.024 | 0.0131 | 0.0031 | 0.0052 | 1.859 to 2.280 | 0.0027 to 0.0105 |
| Ru–O | 34 | 2.068 | 0.0063 | 0.0024 | 0.0031 | 1.885 to 2.215 | 0.0018 to 0.0043 |
| P–Ru | 2 | 2.265 | 0.0001 | 0.0017 | 0.0025 | 2.257 to 2.273 | 0.0025 to 0.0026 |

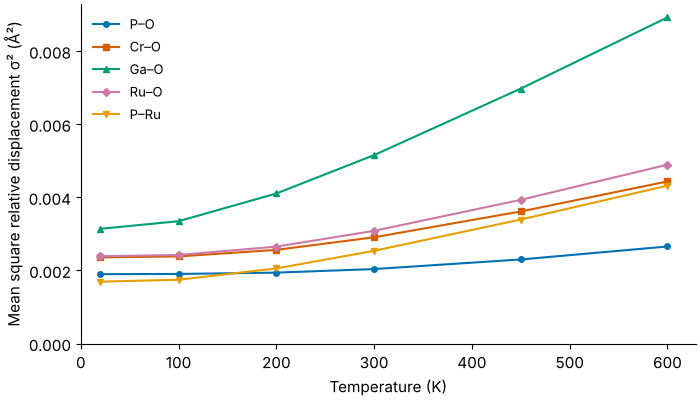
The mean σ² of each kind of near contact in S34. A stiff bond has a small value that rises slowly.

#### Pair distribution

Every pair within 13.5 Å adds a Gaussian of variance σ² at its distance. With ρᵢⱼ(r) the pairs of two elements per Å and per atom, each counted from both of its atoms, ρ the atoms per Å³ and w an element's weight, G(r) = Σ wᵢ·wⱼ·ρᵢⱼ(r)/(⟨w⟩²·r) − 4πr·ρ. Here ρ = 1/10.011. For X-rays w is taken as the atomic number, and for neutrons it is the natural element's scattering length in pymatgen's table. At 300 K, in 1/Å²:

| r (Å) | X-rays | neutrons |
| --- | --- | --- |
| 1.20 | −1.51 | −1.51 |
| 1.30 | −1.63 | −1.63 |
| 1.40 | −1.76 | −1.76 |
| 1.50 | −1.63 | −1.29 |
| 1.60 | −1.58 | −1.01 |
| 1.70 | −1.95 | −1.72 |
| 1.80 | −1.56 | −1.40 |
| 1.90 | 0.39 | 0.99 |
| 2.00 | 3.48 | 4.45 |
| 2.10 | 2.36 | 3.09 |
| 2.20 | −0.28 | −0.16 |
| 2.30 | −1.78 | −1.95 |
| 2.40 | −2.71 | −1.91 |
| 2.50 | −1.24 | −0.68 |
| 2.60 | −1.12 | 0.36 |
| 2.70 | −2.34 | 0.67 |
| 2.80 | −2.05 | −0.03 |
| 2.90 | −2.19 | −0.67 |
| 3.00 | −1.64 | −0.48 |
| 3.10 | 1.64 | 0.89 |
| 3.20 | 6.56 | 1.93 |
| 3.30 | 3.00 | 0.67 |
| 3.40 | 1.73 | −0.10 |
| 3.50 | 6.29 | 0.87 |
| 3.60 | 4.16 | 0.14 |
| 3.70 | 0.36 | −0.32 |
| 3.80 | −1.13 | 0.23 |
| 3.90 | −1.19 | 0.46 |
| 4.00 | −2.28 | −0.28 |
| 4.10 | −2.97 | −0.76 |
| 4.20 | −2.74 | −1.35 |
| 4.30 | −0.76 | −0.43 |
| 4.40 | 0.74 | 0.28 |
| 4.50 | −0.73 | −0.94 |
| 4.60 | −1.54 | −1.22 |
| 4.70 | −1.65 | −0.59 |
| 4.80 | −1.55 | −0.28 |
| 4.90 | −0.56 | 0.53 |
| 5.00 | 1.30 | 1.91 |
| 5.10 | 0.71 | 1.89 |
| 5.20 | 0.84 | 0.91 |
| 5.30 | −0.62 | 0.69 |
| 5.40 | −0.20 | 0.46 |
| 5.50 | −1.23 | −1.14 |
| 5.60 | −0.22 | −1.32 |
| 5.70 | 4.48 | 0.33 |
| 5.80 | 1.34 | −1.36 |
| 5.90 | −0.12 | −2.20 |
| 6.00 | −1.12 | −1.56 |
| 6.10 | −1.32 | −0.35 |
| 6.20 | −0.11 | 1.06 |
| 6.30 | 1.69 | 1.80 |
| 6.40 | 1.61 | 1.12 |
| 6.50 | −0.22 | 0.67 |
| 6.60 | −0.37 | 0.19 |
| 6.70 | −2.06 | −0.49 |
| 6.80 | −2.70 | −0.83 |
| 6.90 | −0.28 | 0.08 |
| 7.00 | 3.70 | 2.22 |
| 7.10 | 1.10 | 1.12 |
| 7.20 | −0.48 | −0.17 |
| 7.30 | −0.33 | −0.74 |
| 7.40 | −0.93 | −1.41 |
| 7.50 | −0.03 | −0.53 |
| 7.60 | 0.44 | 0.19 |
| 7.70 | 1.50 | 0.79 |
| 7.80 | 0.54 | 0.54 |
| 7.90 | 1.07 | 0.02 |
| 8.00 | 1.34 | −0.39 |

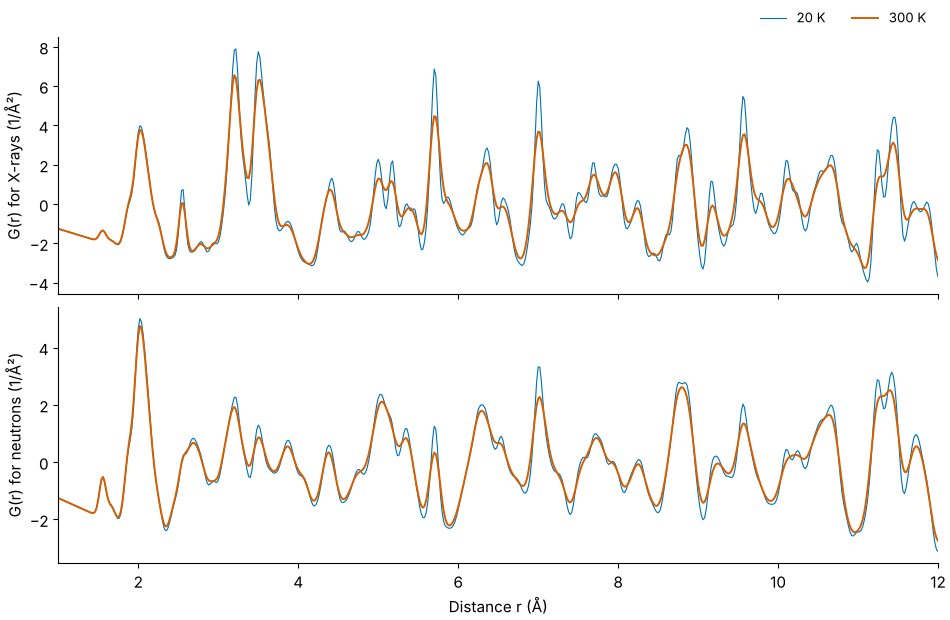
The reduced pair distribution function of S34 at 20 and 300 K, weighted for X-rays and for neutrons. The peaks' widths come from harmonic vibration alone, with no instrument's blur.

#### Kinetic energies and isotopes

An atom's kinetic energy K is half of its share of every mode's energy, and its mean force constant is its mass times its mean square angular frequency. K exceeds the classical 3kT/2 by an amount that, when hot, goes as the force constant over the mass, so among one element's sites the stiffest draws the heavy isotopes most. Modes too soft to count elsewhere are given their classical energy here. For a nominal isotope one unit heavier than the element's mean mass m, whether or not it has one, ln β = (K/kT − 3/2)/(m + 1), to first order in the mass. For the first site below at 300 K that is (61.728/25.852 − 1.5)/(16.00 + 1) = 52.22×10⁻³. Between two phases at equilibrium the difference of their 1000 ln β is the vibrational part of the fractionation, per thousand. In the heaviest elements the nucleus's size matters more.

| Element | Atoms | Nearest neighbour (Å) | K at 20 K (meV) | K at 300 K | K at 600 K | Force constant (N/m) | 1000 ln β at 300 K | At 600 K |
| --- | --- | --- | --- | --- | --- | --- | --- | --- |
| O | 1 | 1.854 | 51.996 | 61.728 | 90.507 | 345 | 52.22 | 14.74 |
| O | 1 | 1.850 | 52.317 | 62.049 | 90.722 | 351 | 52.95 | 14.98 |
| O | 1 | 1.667 | 46.561 | 57.160 | 87.637 | 265 | 41.83 | 11.47 |
| O | 1 | 2.009 | 49.803 | 58.772 | 88.447 | 285 | 45.50 | 12.39 |
| O | 1 | 2.034 | 45.486 | 55.596 | 86.579 | 235 | 38.27 | 10.27 |
| O | 1 | 1.978 | 45.962 | 56.246 | 87.011 | 247 | 39.75 | 10.76 |
| O | 1 | 1.550 | 53.625 | 63.632 | 91.997 | 391 | 56.56 | 16.43 |
| O | 1 | 1.548 | 54.144 | 64.028 | 92.246 | 398 | 57.46 | 16.71 |
| O | 1 | 1.989 | 50.695 | 59.586 | 88.965 | 300 | 47.35 | 12.98 |
| O | 1 | 1.933 | 45.955 | 55.980 | 86.809 | 241 | 39.14 | 10.53 |
| O | 1 | 1.859 | 48.721 | 58.313 | 88.212 | 279 | 44.45 | 12.12 |
| O | 1 | 1.664 | 49.203 | 58.936 | 88.647 | 292 | 45.87 | 12.62 |
| O | 1 | 1.561 | 52.279 | 62.177 | 90.954 | 360 | 53.25 | 15.24 |
| O | 1 | 1.561 | 51.908 | 62.001 | 90.859 | 358 | 52.84 | 15.14 |
| O | 1 | 2.002 | 51.688 | 60.136 | 89.251 | 307 | 48.60 | 13.31 |
| O | 1 | 1.971 | 50.483 | 59.322 | 88.768 | 294 | 46.75 | 12.76 |
| O | 1 | 2.054 | 45.815 | 55.804 | 86.693 | 238 | 38.74 | 10.40 |
| O | 1 | 1.995 | 46.995 | 56.642 | 87.177 | 251 | 40.65 | 10.95 |
| P | 1 | 1.548 | 48.541 | 59.773 | 89.555 | 624 | 25.40 | 7.26 |
| P | 1 | 1.550 | 49.165 | 60.146 | 89.758 | 635 | 25.85 | 7.38 |
| Cr | 1 | 1.850 | 31.819 | 48.415 | 82.702 | 435 | 7.03 | 1.88 |
| Cr | 1 | 1.854 | 32.050 | 48.540 | 82.771 | 441 | 7.13 | 1.90 |
| Ga | 1 | 1.876 | 20.829 | 43.216 | 79.863 | 259 | 2.43 | 0.63 |
| Ga | 1 | 1.859 | 20.442 | 43.216 | 79.871 | 260 | 2.43 | 0.63 |
| Ru | 1 | 2.009 | 25.239 | 45.015 | 80.819 | 532 | 2.36 | 0.62 |
| Ru | 1 | 1.971 | 24.917 | 44.926 | 80.773 | 524 | 2.33 | 0.61 |
| Ru | 1 | 1.985 | 24.423 | 44.645 | 80.621 | 499 | 2.22 | 0.58 |
| Ru | 1 | 2.021 | 24.433 | 44.561 | 80.569 | 490 | 2.19 | 0.57 |
| Ru | 1 | 1.885 | 23.370 | 44.304 | 80.463 | 475 | 2.09 | 0.55 |
| Ru | 1 | 1.891 | 23.707 | 44.409 | 80.517 | 484 | 2.13 | 0.56 |

### Limits

The motion is harmonic, so the peaks are symmetric. These values have no error bar of their own. The potential has no spins, so magnetic order, its heat capacity and its coupling to the lattice are left out. No separate long-range electric term is added to the phonons, so the splitting of longitudinal from transverse optical modes is missing at Γ and rough near it.

## Optical properties of CrGaPRu3O9 in polymorph S34

It is one ordered structure, in space group P1.

#### Set-up

The cell has 30 atoms, and these vectors in Å, which fix the axes x, y and z and all fractional coordinates: a₁ = (5.7376, -0.0011, -0.0024); a₂ = (2.8279, 6.4033, 0.0070); a₃ = (1.5229, 2.5554, 8.2667). The ground state is that of r²SCAN+rVV10 in VASP, at 600 eV on a 3×3×2 mesh, with 268 valence electrons. A Hubbard U − J of 2.3 eV on the d shell of Cr and 1.2 eV on the d shell of Ru is added, as calculated in VASP for polymorph F2 (for Cr chosen within the range tried to match HSE06's moment; for Ru chosen within the range tried to match half of HSE06's gap), and the structure is kept as it was relaxed, without a U and with the relaxation's own spins. The spins are in the lowest collinear order that was found for a cell of 30 atoms, with opposed sublattices.

```
       N       E                     dE             d eps       ncg     rms          rms(c)
DAV:   1     0.710811025959E+04    0.71081E+04   -0.13820E+05  6832   0.244E+03
DAV:   2     0.930999132011E+03   -0.61771E+04   -0.59521E+04  7616   0.124E+03
DAV:   3    -0.344046236238E+03   -0.12750E+04   -0.11966E+04 11624   0.555E+02
DAV:   4    -0.504136411754E+03   -0.16009E+03   -0.15061E+03 13032   0.235E+02
DAV:   5    -0.521112317007E+03   -0.16976E+02   -0.15447E+02 12136   0.556E+01
DAV:   6    -0.524772345782E+03   -0.36600E+01   -0.33649E+01 13088   0.256E+01    0.548E+01
DAV:   7    -0.364425045397E+03    0.16035E+03   -0.12480E+02 11816   0.890E+01    0.299E+01
DAV:   8    -0.361300760693E+03    0.31243E+01   -0.46138E+01 12416   0.462E+01    0.211E+01
DAV:   9    -0.362675749638E+03   -0.13750E+01   -0.96878E+00 12200   0.233E+01    0.169E+01
DAV:  10    -0.364136152081E+03   -0.14604E+01   -0.22309E+00 12096   0.141E+01    0.988E+00
DAV:  11    -0.364471114740E+03   -0.33496E+00   -0.14296E+00 12736   0.843E+00    0.411E+00
DAV:  12    -0.364705028651E+03   -0.23391E+00   -0.51192E-01 12240   0.943E+00    0.215E+00
DAV:  13    -0.364709761876E+03   -0.47332E-02   -0.10268E-01 12040   0.274E+00    0.108E+00
DAV:  14    -0.364706431553E+03    0.33303E-02   -0.24686E-02 12504   0.206E+00    0.937E-01
DAV:  15    -0.364706472061E+03   -0.40508E-04   -0.55381E-03 12664   0.562E-01    0.951E-01
DAV:  16    -0.364706518738E+03   -0.46677E-04   -0.98441E-04 12080   0.152E-01    0.109E+00
DAV:  17    -0.364706235592E+03    0.28315E-03   -0.38481E-03 11504   0.607E-01    0.554E-01
DAV:  18    -0.364706199329E+03    0.36263E-04   -0.10321E-03 12280   0.192E-01    0.487E-01
DAV:  19    -0.364706127085E+03    0.72244E-04   -0.34363E-04 11256   0.152E-01    0.473E-01
DAV:  20    -0.364706045950E+03    0.81135E-04   -0.11240E-04  8288   0.688E-02    0.414E-01
DAV:  21    -0.364705862120E+03    0.18383E-03   -0.84056E-05  7624   0.566E-02    0.272E-01
DAV:  22    -0.364705755110E+03    0.10701E-03   -0.50867E-05  6872   0.519E-02    0.185E-01
DAV:  23    -0.364705701905E+03    0.53205E-04   -0.16027E-05  5536   0.432E-02    0.139E-01
DAV:  24    -0.364705632742E+03    0.69163E-04   -0.10226E-05  5232   0.379E-02    0.795E-02
DAV:  25    -0.364705595701E+03    0.37041E-04   -0.75130E-06  5216   0.370E-02    0.459E-02
DAV:  26    -0.364705561769E+03    0.33932E-04   -0.69639E-06  4952   0.349E-02    0.143E-02
DAV:  27    -0.364705551334E+03    0.10435E-04   -0.59703E-06  4848   0.357E-02    0.597E-03
DAV:  28    -0.364705541702E+03    0.96325E-05   -0.55173E-06  4688   0.314E-02    0.207E-03
DAV:  29    -0.364705542488E+03   -0.78652E-06   -0.47019E-06  4512   0.315E-02
   1 F= -.36470554E+03 E0= -.36470554E+03  d E =-.280567E-14  mag=     4.0000
```

Its density was then held while many empty bands were found on other meshes. ε₂ is the sum of the squared dipoles of all the vertical transitions at each energy, broadened by Gaussians of 0.1 eV, since tetrahedra need too much memory in so large a cell. This treats electrons and holes as independent, so it has no excitons, no local fields and no transitions that need a phonon. These are the optical run's main settings.

```
ENCUT = 600
NBANDS = 235
ISMEAR = 0
SIGMA = 0.1
ISPIN = 2
LDAU = True
LDAUL = -1 -1 2 -1 2
LDAUU = 0.0 0.0 2.3 0.0 1.2
METAGGA = R2SCAN
LUSE_VDW = True
BPARAM = 11.95
CPARAM = 0.0093
ICHARG = 11
LOPTICS = True
OMEGAMAX = 120
NEDOS = 12001
CSHIFT = 1e-06
```

#### Convergence

On the 3×3×2 mesh VASP's real part begins with the static tensor:

```
  frequency dependent      REAL DIELECTRIC FUNCTION (independent particle, no local field effects) density-density
     E(ev)        X           Y           Z
    0.000000    8.716333    6.919482    7.456135
```

On the 4×4×3 mesh VASP's real part begins with the static tensor:

```
  frequency dependent      REAL DIELECTRIC FUNCTION (independent particle, no local field effects) density-density
     E(ev)        X           Y           Z
    0.000000    8.874852    6.937021    7.474323
```

| Mesh | Distinct points | Bands | Complete to (eV) | Least direct gap (eV) | ε₁(0) along x | Along y | Along z | Mean |
| --- | --- | --- | --- | --- | --- | --- | --- | --- |
| 3×3×2 | 10 | 240 | 23.22 | 0.999 | 8.714 | 6.917 | 7.453 | 7.695 |
| 4×4×3 | 26 | 240 | 22.87 | 1.006 | 8.872 | 6.934 | 7.471 | 7.759 |

A run is complete up to its top band's lowest level, measured from the valence top. VASP rounds the number of bands up to suit its processors, so two meshes can have unlike numbers. The finer mesh is the one used from here on. As a check, the static limit was also summed directly from the dipoles at the mesh's points, as ε = 1 + (8π e²/V) Σ w r²/ΔE, where r² is the squared dipole as a mean over x, y and z, with e² = 14.400 eV Å, V = 303.64 Å³ and w each point's weight with its spins. That gives 7.759, against 7.762 from VASP. Up to 20 eV, where both runs are complete, this sum is 7.398 on the coarser mesh and 7.462 on the finer. The table shows how this sum and the oscillator strengths build up with the transitions' energy.

| Up to (eV) | ε₁(0) so far | Electrons' worth of strength |
| --- | --- | --- |
| 2 | 1.635 | 0.33 |
| 3 | 2.686 | 1.92 |
| 4 | 3.500 | 4.01 |
| 5 | 4.131 | 6.84 |
| 6 | 4.717 | 10.78 |
| 7 | 5.433 | 17.43 |
| 8 | 5.936 | 23.62 |
| 9 | 6.257 | 28.69 |
| 10 | 6.476 | 33.02 |
| 12 | 6.766 | 40.68 |
| 14 | 6.973 | 48.36 |
| 16 | 7.158 | 57.50 |
| 18 | 7.325 | 68.15 |
| 20 | 7.462 | 78.95 |
| 22 | 7.564 | 88.84 |
| 24 | 7.640 | 97.71 |
| 26 | 7.683 | 103.50 |
| 28 | 7.703 | 106.74 |
| 30 | 7.712 | 108.30 |
| all | 7.759 | 130.57 |

A complete set of bands would give about the cell's 268 electrons, so 137 are missing, all in transitions above 22.87 eV. One electron's strength at the energy ΔE adds (4π e² ħ²/mV)/ΔE² = 4.54 eV²/ΔE² to the static permittivity. So the permittivity here is too low, by at most 137 × 4.54/22.87² = 1.19, and by less as far as those transitions lie higher.

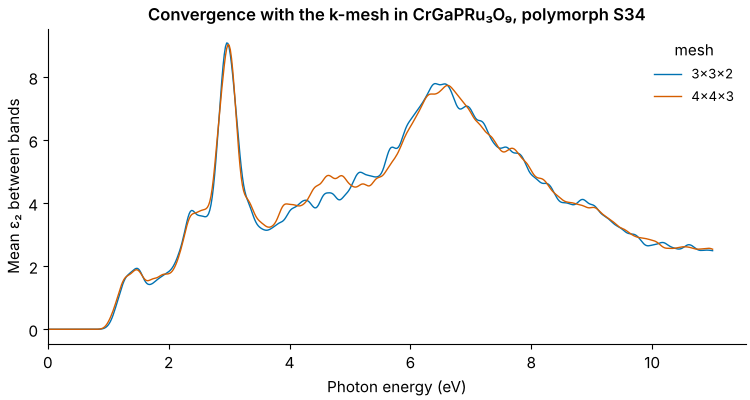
The mean ε₂ of transitions between bands on each k-mesh, as calculated, with no shift and no further smoothing.

#### The gap

The band edges were sought on the finer mesh and in a further run at the held density, at Γ and at the points where the band edges lay without a U. These are VASP's levels in eV round the gap, where the edges and the least direct gap lie.

```
 spin component 2
 k-point     2 :       0.0000   -0.5000   -0.5000
  band No.  band energies     occupation
    131       8.0407      1.00000
    132       8.2786      1.00000
    133       9.2839      0.00000
    134       9.5224      0.00000
 spin component 2
 k-point     3 :      -0.5000    0.0000    0.0000
  band No.  band energies     occupation
    131       7.9619      1.00000
    132       8.0428      1.00000
    133       9.0700      0.00000
    134       9.1904      0.00000
```

So r²SCAN+rVV10+U has the valence top at (0, -0.5, -0.5), spin 2 and the conduction bottom at (-0.5, 0, 0), spin 2, and its gap is 9.0700 − 8.2786 = 0.791 eV. The least direct gap is 1.005 eV, at (0, -0.5, -0.5), spin 2.

A semilocal functional tends to make gaps too narrow, so the levels were calculated again in the hybrid HSE06, with no U. A gap needs fewer k-points than a spectrum does. It was run at 500 eV on a 3×2×2 mesh, with the points where the band edges lay without a U added at no weight where the mesh lacks them. r²SCAN+U was run first with the same settings and no rVV10, to give the starting orbitals and a gap to compare with.

```
 spin component 1
 k-point     1 :       0.0000    0.0000    0.0000
  band No.  band energies     occupation
    135       7.8985      1.00000
    136       8.0193      1.00000
    137       9.2768      0.00000
    138       9.3843      0.00000
 k-point     2 :       0.3333    0.0000    0.0000
  band No.  band energies     occupation
    135       7.9796      1.00000
    136       8.0108      1.00000
    137       9.1864      0.00000
    138       9.2509      0.00000
 k-point     3 :       0.0000    0.5000    0.0000
  band No.  band energies     occupation
    135       8.0147      1.00000
    136       8.0382      1.00000
    137       9.3215      0.00000
    138       9.4390      0.00000
 k-point     4 :       0.3333    0.5000    0.0000
  band No.  band energies     occupation
    135       7.8827      1.00000
    136       8.0868      1.00000
    137       9.2197      0.00000
    138       9.3150      0.00000
 k-point     5 :       0.0000    0.0000    0.5000
  band No.  band energies     occupation
    135       8.0092      1.00000
    136       8.0737      1.00000
    137       9.3157      0.00000
    138       9.4409      0.00000
 k-point     6 :       0.3333    0.0000    0.5000
  band No.  band energies     occupation
    135       8.0072      1.00000
    136       8.0497      1.00000
    137       9.2015      0.00000
    138       9.2631      0.00000
 k-point     7 :       0.0000    0.5000    0.5000
  band No.  band energies     occupation
    135       8.0617      1.00000
    136       8.2497      1.00000
    137       9.3167      0.00000
    138       9.4489      0.00000
 k-point     8 :       0.3333    0.5000    0.5000
  band No.  band energies     occupation
    135       7.9700      1.00000
    136       8.1329      1.00000
    137       9.2176      0.00000
    138       9.3183      0.00000
 k-point     9 :      -0.5000    0.0000    0.0000
  band No.  band energies     occupation
    135       7.9971      1.00000
    136       8.0196      1.00000
    137       9.1109      0.00000
    138       9.1829      0.00000
 spin component 2
 k-point     1 :       0.0000    0.0000    0.0000
  band No.  band energies     occupation
    131       7.9086      1.00000
    132       8.0035      1.00000
    133       9.2971      0.00000
    134       9.5478      0.00000
 k-point     2 :       0.3333    0.0000    0.0000
  band No.  band energies     occupation
    131       7.9557      1.00000
    132       8.0358      1.00000
    133       9.1814      0.00000
    134       9.2992      0.00000
 k-point     3 :       0.0000    0.5000    0.0000
  band No.  band energies     occupation
    131       7.9947      1.00000
    132       8.0815      1.00000
    133       9.2885      0.00000
    134       9.5306      0.00000
 k-point     4 :       0.3333    0.5000    0.0000
  band No.  band energies     occupation
    131       7.9006      1.00000
    132       8.0981      1.00000
    133       9.1996      0.00000
    134       9.3455      0.00000
 k-point     5 :       0.0000    0.0000    0.5000
  band No.  band energies     occupation
    131       8.0576      1.00000
    132       8.1286      1.00000
    133       9.3067      0.00000
    134       9.5483      0.00000
 k-point     6 :       0.3333    0.0000    0.5000
  band No.  band energies     occupation
    131       8.0506      1.00000
    132       8.1067      1.00000
    133       9.2063      0.00000
    134       9.3152      0.00000
 k-point     7 :       0.0000    0.5000    0.5000
  band No.  band energies     occupation
    131       8.0493      1.00000
    132       8.2896      1.00000
    133       9.2952      0.00000
    134       9.5344      0.00000
 k-point     8 :       0.3333    0.5000    0.5000
  band No.  band energies     occupation
    131       7.9617      1.00000
    132       8.1421      1.00000
    133       9.2090      0.00000
    134       9.3598      0.00000
 k-point     9 :      -0.5000    0.0000    0.0000
  band No.  band energies     occupation
    131       7.9736      1.00000
    132       8.0541      1.00000
    133       9.0861      0.00000
    134       9.2045      0.00000
```

Its gap is 9.0861 − 8.2896 = 0.796 eV, and its least direct gap among these few points 1.006 eV. The hybrid then took these settings and cycles.

```
ENCUT = 500
NBANDS = 160
ISPIN = 2
GGA = PE
LHFCALC = True
HFSCREEN = 0.20787
PRECFOCK = Fast
```

```
       N       E                     dE             d eps       ncg     rms          rms(c)
DAV:   1    -0.277964292557E+03   -0.27796E+03   -0.48798E+00  9968   0.162E+01    0.273E+00
DAV:   2    -0.278019367129E+03   -0.55075E-01   -0.35016E-01  9168   0.385E+00    0.253E+00
DAV:   3    -0.278007876565E+03    0.11491E-01   -0.53163E-02 10448   0.139E+00    0.223E+00
DAV:   4    -0.278004005215E+03    0.38714E-02   -0.13363E-02 10464   0.735E-01    0.175E+00
DAV:   5    -0.278002657403E+03    0.13478E-02   -0.29363E-03  6224   0.380E-01    0.134E+00
DAV:   6    -0.278002127913E+03    0.52949E-03   -0.12981E-03  4096   0.261E-01    0.101E+00
DAV:   7    -0.278001917558E+03    0.21036E-03   -0.92621E-04  3952   0.282E-01    0.770E-01
DAV:   8    -0.278001852521E+03    0.65036E-04   -0.67332E-04  3744   0.251E-01    0.583E-01
DAV:   9    -0.278001852341E+03    0.18052E-06   -0.55922E-04  3744   0.287E-01    0.445E-01
DAV:  10    -0.278001883193E+03   -0.30852E-04   -0.51503E-04  3696   0.235E-01    0.340E-01
DAV:  11    -0.278001920863E+03   -0.37670E-04   -0.40786E-04  3696   0.264E-01    0.262E-01
DAV:  12    -0.278001959314E+03   -0.38451E-04   -0.35864E-04  3664   0.203E-01    0.203E-01
DAV:  13    -0.278001992038E+03   -0.32724E-04   -0.28134E-04  3600   0.227E-01    0.159E-01
DAV:  14    -0.278002020503E+03   -0.28465E-04   -0.24030E-04  3552   0.168E-01    0.125E-01
DAV:  15    -0.278002043143E+03   -0.22641E-04   -0.19167E-04  3488   0.190E-01    0.100E-01
DAV:  16    -0.278002062120E+03   -0.18977E-04   -0.16245E-04  3392   0.137E-01
   1 F= -.27800206E+03 E0= -.27800206E+03  d E =-.111414E-19  mag=     4.0000
```

These are its levels at every point that was run.

```
 spin component 1
 k-point     1 :       0.0000    0.0000    0.0000
  band No.  band energies     occupation
    135       7.1827      1.00000
    136       7.3018      1.00000
    137       9.5307      0.00000
    138       9.6375      0.00000
 k-point     2 :       0.3333    0.0000    0.0000
  band No.  band energies     occupation
    135       7.2585      1.00000
    136       7.2994      1.00000
    137       9.4167      0.00000
    138       9.4771      0.00000
 k-point     3 :       0.0000    0.5000    0.0000
  band No.  band energies     occupation
    135       7.3008      1.00000
    136       7.3492      1.00000
    137       9.5966      0.00000
    138       9.6796      0.00000
 k-point     4 :       0.3333    0.5000    0.0000
  band No.  band energies     occupation
    135       7.1553      1.00000
    136       7.3844      1.00000
    137       9.4540      0.00000
    138       9.5562      0.00000
 k-point     5 :       0.0000    0.0000    0.5000
  band No.  band energies     occupation
    135       7.3088      1.00000
    136       7.3610      1.00000
    137       9.5874      0.00000
    138       9.6671      0.00000
 k-point     6 :       0.3333    0.0000    0.5000
  band No.  band energies     occupation
    135       7.2952      1.00000
    136       7.3444      1.00000
    137       9.4346      0.00000
    138       9.4890      0.00000
 k-point     7 :       0.0000    0.5000    0.5000
  band No.  band energies     occupation
    135       7.3525      1.00000
    136       7.5513      1.00000
    137       9.5823      0.00000
    138       9.7046      0.00000
 k-point     8 :       0.3333    0.5000    0.5000
  band No.  band energies     occupation
    135       7.2545      1.00000
    136       7.4284      1.00000
    137       9.4534      0.00000
    138       9.5577      0.00000
 k-point     9 :      -0.5000    0.0000    0.0000
  band No.  band energies     occupation
    135       7.2749      1.00000
    136       7.3088      1.00000
    137       9.3169      0.00000
    138       9.3980      0.00000
 spin component 2
 k-point     1 :       0.0000    0.0000    0.0000
  band No.  band energies     occupation
    131       7.1867      1.00000
    132       7.2890      1.00000
    133       9.5740      0.00000
    134       9.8447      0.00000
 k-point     2 :       0.3333    0.0000    0.0000
  band No.  band energies     occupation
    131       7.2287      1.00000
    132       7.3240      1.00000
    133       9.4164      0.00000
    134       9.5284      0.00000
 k-point     3 :       0.0000    0.5000    0.0000
  band No.  band energies     occupation
    131       7.2792      1.00000
    132       7.3892      1.00000
    133       9.5622      0.00000
    134       9.8297      0.00000
 k-point     4 :       0.3333    0.5000    0.0000
  band No.  band energies     occupation
    131       7.1680      1.00000
    132       7.3852      1.00000
    133       9.4349      0.00000
    134       9.5908      0.00000
 k-point     5 :       0.0000    0.0000    0.5000
  band No.  band energies     occupation
    131       7.3460      1.00000
    132       7.4083      1.00000
    133       9.5817      0.00000
    134       9.8444      0.00000
 k-point     6 :       0.3333    0.0000    0.5000
  band No.  band energies     occupation
    131       7.3281      1.00000
    132       7.3919      1.00000
    133       9.4445      0.00000
    134       9.5474      0.00000
 k-point     7 :       0.0000    0.5000    0.5000
  band No.  band energies     occupation
    131       7.3368      1.00000
    132       7.5848      1.00000
    133       9.5673      0.00000
    134       9.8329      0.00000
 k-point     8 :       0.3333    0.5000    0.5000
  band No.  band energies     occupation
    131       7.2395      1.00000
    132       7.4293      1.00000
    133       9.4454      0.00000
    134       9.6087      0.00000
 k-point     9 :      -0.5000    0.0000    0.0000
  band No.  band energies     occupation
    131       7.2424      1.00000
    132       7.3479      1.00000
    133       9.2943      0.00000
    134       9.4230      0.00000
```

The valence top lies at (0, 0.5, 0.5) in spin 2 and the conduction bottom at (-0.5, 0, 0) in spin 2, so the gap is 9.2943 − 7.5848 = 1.709 eV. Among these points the least direct gap is 1.946 eV, at (-0.5, 0, 0). At the same settings the hybrid thus changes the gap by +0.913 eV. Those settings, with no rVV10, a lower cutoff and fewer points, take the gap from r²SCAN+rVV10+U's 0.791 to 0.796 eV, which no error bar here covers. Against the gap of the spectrum's own bands, HSE06's lies 1.7095 − 0.7914 = 0.9181 eV higher. Moving all their empty levels up by that puts their least direct gap at 1.005 + 0.918 = 1.92 eV.

HSE06's gap in this composition was used in choosing U, so the two gaps aren't independent.

These are the gaps within each spin, from the levels of those two runs.

| Spin | r²SCAN+U (eV) | HSE06 (eV) | Change |
| --- | --- | --- | --- |
| 1 | 0.861 | 1.766 | +0.904 |
| 2 | 0.796 | 1.709 | +0.913 |

For an error bar both were run again on a 2×2×1 mesh. First r²SCAN+U, then HSE06:

```
 spin component 2
 k-point     5 :       0.0000   -0.5000   -0.5000
  band No.  band energies     occupation
    131       8.0435      1.00000
    132       8.2861      1.00000
    133       9.2857      0.00000
    134       9.5287      0.00000
 spin component 2
 k-point     2 :       0.5000    0.0000    0.0000
  band No.  band energies     occupation
    131       7.9686      1.00000
    132       8.0506      1.00000
    133       9.0798      0.00000
    134       9.1978      0.00000
```

```
 spin component 2
 k-point     5 :       0.0000   -0.5000   -0.5000
  band No.  band energies     occupation
    131       7.3423      1.00000
    132       7.5969      1.00000
    133       9.5673      0.00000
    134       9.8310      0.00000
 spin component 2
 k-point     2 :       0.5000    0.0000    0.0000
  band No.  band energies     occupation
    131       7.2361      1.00000
    132       7.3428      1.00000
    133       9.2969      0.00000
    134       9.4180      0.00000
```

Here the gaps are 9.0798 − 8.2861 = 0.794 eV and 9.2969 − 7.5969 = 1.700 eV, so the hybrid's change is +0.906 eV. HSE06's gaps on the two meshes differ by |1.7095 − 1.7000| = 0.0095 eV.

Heavy atoms' orbitals make up part of the band edges, but the run with spin–orbit coupling gave no result, because the electrons didn't settle.

#### Which transitions are allowed

A transition's oscillator strength along an axis is f = ΔE |r|² / (ħ²/2m), with r the dipole between its two states, read from VASP's file WAVEDER. It is added up over degenerate levels, for one spin. ħ²/2m is 3.810 eV Å². Here and below, physical constants are CODATA's. V1 is the highest filled band and C1 the lowest empty one. Here a transition counts as allowed if f reaches 0.05 along some axis, as forbidden if it stays under 0.001, and as weak in between. These are the lowest at the points of the further run, among those from at most the 11 highest filled bands to at most the 7 lowest empty ones, with r²SCAN+rVV10+U's own energies.

At (-0.25, 0.25, 0.333):

| ΔE (eV) | Spin | From | To | r² along x, y, z (Å²) | f along x | f along y | f along z | Kind |
| --- | --- | --- | --- | --- | --- | --- | --- | --- |
| 1.006 | 2 | V1 (Ru d 73% and O p 23%) | C1 (Ru d 78% and O p 19%) | 0.0362, 0.0004, 0.0055 | 0.0095 | 0.0001 | 0.0015 | weak |
| 1.053 | 1 | V1 (Ru d 73% and O p 22%) | C1 (Ru d 76% and O p 18%) | 0.0106, 0.0650, 0.0823 | 0.0029 | 0.0180 | 0.0228 | weak |
| 1.145 | 1 | V1 (Ru d 73% and O p 22%) | C2 (Ru d 76% and O p 20%) | 0.0166, 0.1410, 0.0725 | 0.0050 | 0.0424 | 0.0218 | weak |
| 1.175 | 2 | V1 (Ru d 73% and O p 23%) | C2 (Ru d 78% and O p 19%) | 0.0441, 0.0445, 0.0060 | 0.0136 | 0.0137 | 0.0019 | weak |
| 1.219 | 1 | V2 (Ru d 85% and O p 13%) | C1 (Ru d 76% and O p 18%) | 0.0085, 0.0190, 0.1567 | 0.0027 | 0.0061 | 0.0502 | allowed |
| 1.223 | 2 | V2 (Ru d 85% and O p 13%) | C1 (Ru d 78% and O p 19%) | 0.0136, 0.0071, 0.0567 | 0.0044 | 0.0023 | 0.0182 | weak |
| 1.282 | 1 | V1 (Ru d 73% and O p 22%) | C3 (Ru d 76% and O p 19%) | 0.0157, 0.1097, 0.1986 | 0.0053 | 0.0369 | 0.0668 | allowed |
| 1.312 | 1 | V2 (Ru d 85% and O p 13%) | C2 (Ru d 76% and O p 20%) | 0.0289, 0.0066, 0.0869 | 0.0100 | 0.0023 | 0.0299 | weak |
| 1.391 | 2 | V2 (Ru d 85% and O p 13%) | C2 (Ru d 78% and O p 19%) | 0.0234, 0.0085, 0.0545 | 0.0086 | 0.0031 | 0.0199 | weak |
| 1.414 | 1 | V3 (Ru d 85% and O p 12%) | C1 (Ru d 76% and O p 18%) | 0.0020, 0.0030, 0.0112 | 0.0008 | 0.0011 | 0.0042 | weak |
| 1.416 | 2 | V3 (Ru d 86% and O p 12%) | C1 (Ru d 78% and O p 19%) | 0.0177, 0.0068, 0.0116 | 0.0066 | 0.0025 | 0.0043 | weak |
| 1.448 | 1 | V2 (Ru d 85% and O p 13%) | C3 (Ru d 76% and O p 19%) | 0.0012, 0.0232, 0.0267 | 0.0004 | 0.0088 | 0.0101 | weak |

At (0, -0.5, -0.5):

| ΔE (eV) | Spin | From | To | r² along x, y, z (Å²) | f along x | f along y | f along z | Kind |
| --- | --- | --- | --- | --- | --- | --- | --- | --- |
| 1.005 | 2 | V1 (Ru d 71% and O p 24%) | C1 (Ru d 85% and O p 14%) | 0.1729, 0.0397, 0.0010 | 0.0456 | 0.0105 | 0.0003 | weak |
| 1.067 | 1 | V1 (Ru d 72% and O p 24%) | C1 (Ru d 83% and O p 15%) | 0.1740, 0.0035, 0.0275 | 0.0487 | 0.0010 | 0.0077 | weak |
| 1.196 | 1 | V1 (Ru d 72% and O p 24%) | C2 (Ru d 77% and O p 18%) | 0.0318, 0.2739, 0.2361 | 0.0100 | 0.0860 | 0.0741 | allowed |
| 1.243 | 2 | V2 (Ru d 88% and O p 10%) | C1 (Ru d 85% and O p 14%) | 0.0132, 0.0048, 0.0382 | 0.0043 | 0.0016 | 0.0125 | weak |
| 1.244 | 2 | V1 (Ru d 71% and O p 24%) | C2 (Ru d 83% and O p 15%) | 0.0085, 0.0128, 0.0001 | 0.0028 | 0.0042 | 0.0000 | weak |
| 1.252 | 1 | V2 (Ru d 88% and O p 10%) | C1 (Ru d 83% and O p 15%) | 0.0059, 0.0120, 0.0419 | 0.0019 | 0.0039 | 0.0138 | weak |
| 1.282 | 1 | V1 (Ru d 72% and O p 24%) | C3 (Ru d 82% and O p 16%) | 0.0129, 0.0016, 0.0449 | 0.0043 | 0.0005 | 0.0151 | weak |
| 1.311 | 1 | V1 (Ru d 72% and O p 24%) | C4 (Ru d 75% and O p 18%) | 0.0011, 0.0501, 0.0835 | 0.0004 | 0.0172 | 0.0287 | weak |
| 1.381 | 1 | V2 (Ru d 88% and O p 10%) | C2 (Ru d 77% and O p 18%) | 0.0091, 0.0047, 0.0117 | 0.0033 | 0.0017 | 0.0043 | weak |
| 1.467 | 1 | V2 (Ru d 88% and O p 10%) | C3 (Ru d 82% and O p 16%) | 0.0056, 0.0004, 0.0251 | 0.0021 | 0.0002 | 0.0097 | weak |
| 1.482 | 2 | V2 (Ru d 88% and O p 10%) | C2 (Ru d 83% and O p 15%) | 0.0001, 0.0006, 0.0175 | 0.0001 | 0.0002 | 0.0068 | weak |
| 1.496 | 1 | V2 (Ru d 88% and O p 10%) | C4 (Ru d 75% and O p 18%) | 0.0078, 0.0019, 0.0016 | 0.0031 | 0.0007 | 0.0006 | weak |

At (-0.5, 0, 0):

| ΔE (eV) | Spin | From | To | r² along x, y, z (Å²) | f along x | f along y | f along z | Kind |
| --- | --- | --- | --- | --- | --- | --- | --- | --- |
| 1.027 | 2 | V1 (Ru d 79% and O p 17%) | C1 (Ru d 77% and O p 18%) | 0.0409, 0.0656, 0.0013 | 0.0110 | 0.0177 | 0.0004 | weak |
| 1.088 | 1 | V1 (Ru d 80% and O p 16%) | C1 (Ru d 74% and O p 20%) | 0.0047, 0.0584, 0.0045 | 0.0014 | 0.0167 | 0.0013 | weak |
| 1.108 | 2 | V2 (Ru d 79% and O p 18%) | C1 (Ru d 77% and O p 18%) | 0.0109, 0.0055, 0.0098 | 0.0032 | 0.0016 | 0.0029 | weak |
| 1.109 | 1 | V2 (Ru d 79% and O p 17%) | C1 (Ru d 74% and O p 20%) | 0.0257, 0.0000, 0.0114 | 0.0075 | 0.0000 | 0.0033 | weak |
| 1.148 | 2 | V1 (Ru d 79% and O p 17%) | C2 (Ru d 73% and O p 22%) | 0.0053, 0.0015, 0.0550 | 0.0016 | 0.0005 | 0.0165 | weak |
| 1.160 | 1 | V1 (Ru d 80% and O p 16%) | C2 (Ru d 72% and O p 21%) | 0.0730, 0.0000, 0.0001 | 0.0222 | 0.0000 | 0.0000 | weak |
| 1.182 | 1 | V2 (Ru d 79% and O p 17%) | C2 (Ru d 72% and O p 21%) | 0.0139, 0.0202, 0.1552 | 0.0043 | 0.0063 | 0.0481 | weak |
| 1.229 | 2 | V2 (Ru d 79% and O p 18%) | C2 (Ru d 73% and O p 22%) | 0.0112, 0.0004, 0.0157 | 0.0036 | 0.0001 | 0.0050 | weak |
| 1.295 | 2 | V3 (Ru d 83% and O p 13%) | C1 (Ru d 77% and O p 18%) | 0.0227, 0.0064, 0.0450 | 0.0077 | 0.0022 | 0.0153 | weak |
| 1.298 | 1 | V3 (Ru d 81% and O p 15%) | C1 (Ru d 74% and O p 20%) | 0.0028, 0.0050, 0.1487 | 0.0010 | 0.0017 | 0.0506 | allowed |
| 1.364 | 2 | V4 (Ru d 78% and O p 19%) | C1 (Ru d 77% and O p 18%) | 0.1872, 0.0954, 0.0005 | 0.0670 | 0.0342 | 0.0002 | allowed |
| 1.365 | 1 | V1 (Ru d 80% and O p 16%) | C3 (Ru d 76% and O p 17%) | 0.0129, 0.0082, 0.2253 | 0.0046 | 0.0029 | 0.0807 | allowed |

At Γ:

| ΔE (eV) | Spin | From | To | r² along x, y, z (Å²) | f along x | f along y | f along z | Kind |
| --- | --- | --- | --- | --- | --- | --- | --- | --- |
| 1.253 | 1 | V1 (Ru d 89%) | C1 (Ru d 82% and O p 15%) | 0.0302, 0.0110, 0.1120 | 0.0099 | 0.0036 | 0.0368 | weak |
| 1.292 | 2 | V1 (Ru d 90%) | C1 (Ru d 84% and O p 14%) | 0.0061, 0.0141, 0.0979 | 0.0021 | 0.0048 | 0.0332 | weak |
| 1.360 | 1 | V1 (Ru d 89%) | C2 (Ru d 76% and O p 16%) | 0.0000, 0.0039, 0.0159 | 0.0000 | 0.0014 | 0.0057 | weak |
| 1.377 | 1 | V2 (Ru d 75% and O p 19%) | C1 (Ru d 82% and O p 15%) | 0.0777, 0.0493, 0.1638 | 0.0281 | 0.0178 | 0.0592 | allowed |
| 1.390 | 2 | V2 (Ru d 74% and O p 20%) | C1 (Ru d 84% and O p 14%) | 0.1078, 0.0052, 0.0045 | 0.0393 | 0.0019 | 0.0017 | weak |
| 1.433 | 1 | V1 (Ru d 89%) | C3 (Ru d 79% and O p 15%) | 0.0234, 0.0004, 0.0001 | 0.0088 | 0.0002 | 0.0001 | weak |
| 1.465 | 1 | V3 (Ru d 85% and O p 12%) | C1 (Ru d 82% and O p 15%) | 0.0014, 0.0011, 0.0970 | 0.0005 | 0.0004 | 0.0373 | weak |
| 1.483 | 1 | V2 (Ru d 75% and O p 19%) | C2 (Ru d 76% and O p 16%) | 0.0049, 0.0231, 0.3265 | 0.0019 | 0.0090 | 0.1271 | allowed |
| 1.510 | 2 | V3 (Ru d 88% and O p 10%) | C1 (Ru d 84% and O p 14%) | 0.0015, 0.0003, 0.0390 | 0.0006 | 0.0001 | 0.0155 | weak |
| 1.538 | 1 | V4 (Ru d 82% and O p 15%) | C1 (Ru d 82% and O p 15%) | 0.0031, 0.0005, 0.0156 | 0.0013 | 0.0002 | 0.0063 | weak |
| 1.539 | 1 | V1 (Ru d 89%) | C4 (Ru d 81% and O p 17%) | 0.0004, 0.0058, 0.0003 | 0.0002 | 0.0023 | 0.0001 | weak |
| 1.542 | 2 | V1 (Ru d 90%) | C2 (Ru d 83% and O p 16%) | 0.0018, 0.0013, 0.0031 | 0.0007 | 0.0006 | 0.0013 | weak |

The lowest transition, at (0, -0.5, -0.5), goes from Ru d 71% and O p 24% to Ru d 85% and O p 14%. It is weak, with f = 0.046 along x. The lowest allowed one at the points listed lies 0.191 eV higher, at (0, -0.5, -0.5).

#### The spectrum

These are rows of VASP's imaginary part, every 0.1 eV and then every 0.5, on the 4×4×3 mesh, from just under the gap, before any shift.

```
  frequency dependent IMAGINARY DIELECTRIC FUNCTION (independent particle, no local field effects) density-density
     E(ev)      X         Y         Z
    0.800000    0.000946    0.000760    0.000231
    0.900000    0.038470    0.031519    0.011963
    1.000000    0.293828    0.260763    0.146695
    1.100000    0.624537    0.771481    0.687314
    1.200000    0.818553    1.341661    1.766421
    1.300000    1.092564    1.442487    2.486036
    1.400000    1.299019    1.555405    2.585569
    1.500000    1.551387    1.728264    2.304742
    1.600000    1.545575    1.625838    1.607022
    1.700000    1.302381    1.796277    1.618785
    1.800000    1.288632    2.016088    1.616455
    1.900000    1.659803    2.122895    1.440690
    2.000000    1.694267    1.929303    1.631569
    2.100000    1.756795    1.956420    2.202877
    2.200000    2.263061    2.309215    3.011074
    2.300000    3.114393    2.532746    4.127597
    2.400000    3.898479    2.806599    4.297622
    2.500000    4.088049    2.961846    4.171078
    2.600000    4.400908    2.926203    4.115282
    2.700000    6.360356    2.669002    3.718250
    2.800000   12.483719    2.475181    3.002540
    2.900000   18.644261    2.945445    2.423023
    3.000000   21.828543    3.115615    2.129372
    3.100000   16.395405    2.978031    2.282526
    3.200000    9.000709    2.741045    2.753975
    3.300000    6.423211    2.646643    3.360289
    3.400000    5.076991    2.748227    3.454035
    3.500000    3.979262    2.933322    3.394031
    3.600000    3.549639    2.966626    3.312457
    3.700000    3.387413    3.111483    3.286408
    3.800000    3.569477    3.518274    3.520349
    3.900000    4.073470    3.938435    3.797769
    4.000000    3.845227    4.011213    3.991284
    4.100000    3.521107    4.053059    4.204684
    4.200000    3.423557    4.106380    4.290062
    4.300000    3.589276    4.248099    4.526259
    4.400000    4.422754    4.330116    4.619562
    4.500000    5.065753    4.286580    4.439961
    4.600000    5.432673    4.370768    4.743327
    4.700000    5.614829    4.284403    4.624243
    4.800000    5.996410    4.213492    4.261077
    4.900000    6.055648    4.428381    4.006639
    5.000000    5.546618    4.558445    3.667979
    5.100000    5.552139    4.417434    3.503421
    5.200000    5.561091    4.500797    3.760030
    5.300000    5.123832    4.588695    3.950064
    5.400000    5.535075    4.438037    4.148135
    5.500000    6.002603    4.193217    4.302564
    5.600000    6.446564    4.186184    4.459286
    5.700000    6.746337    4.441699    4.725972
    5.800000    6.576419    4.852991    5.495713
    5.900000    6.771076    5.217299    6.293056
    6.000000    7.347368    5.292959    6.660900
    6.100000    7.584433    5.603487    7.043872
    6.200000    7.764862    6.121070    7.541692
    6.300000    7.799055    6.294721    8.218806
    6.400000    7.526493    6.428614    8.446772
    6.500000    7.705859    6.715490    8.317018
    6.600000    7.809826    6.914868    8.469371
    6.700000    7.454515    6.850945    8.565198
    6.800000    6.967234    6.731280    8.458305
    6.900000    6.872182    6.670329    7.867054
    7.000000    6.767674    6.509471    7.332142
    7.100000    6.568124    6.117881    7.076273
    7.200000    6.435843    5.831371    6.877889
    7.300000    6.372108    5.773407    6.417053
    7.400000    6.204644    5.514267    6.111213
    7.500000    5.907150    5.227506    5.826968
    7.600000    6.014068    5.293613    5.717913
    7.700000    6.074929    5.335497    5.805417
    7.800000    5.839465    5.139572    5.639270
    7.900000    5.638684    4.874178    5.456137
    8.000000    5.241867    4.603829    5.262387
    8.100000    4.977742    4.372570    5.079965
    8.200000    4.972861    4.311956    4.964108
    8.300000    4.705123    4.035227    4.786510
    8.400000    4.456036    3.901444    4.507320
    8.500000    4.158476    3.851385    4.381160
    8.600000    3.955801    3.810495    4.314550
    8.700000    3.857653    3.875184    4.266043
    8.800000    3.841276    3.923926    4.093941
    8.900000    3.874588    3.868443    3.926146
    9.000000    3.980486    3.786603    3.817722
    9.100000    3.980796    3.700401    3.709563
    9.200000    3.707110    3.603025    3.573955
    9.300000    3.428073    3.548020    3.495923
    9.400000    3.229327    3.532586    3.253128
    9.500000    3.158933    3.403732    3.035189
    9.600000    3.243611    3.124246    2.902035
    9.700000    3.157817    2.947754    2.767425
    9.800000    3.045974    2.936631    2.726959
    9.900000    3.074325    2.865811    2.682838
   10.000000    3.091329    2.703660    2.656474
   10.100000    2.989089    2.547377    2.676372
   10.200000    2.812094    2.403040    2.582015
   10.300000    2.739608    2.419835    2.524646
   10.400000    2.688986    2.474057    2.570314
   10.500000    2.727752    2.447901    2.666624
   10.600000    2.757394    2.409340    2.662488
   10.700000    2.599515    2.414248    2.662022
   10.800000    2.463668    2.498466    2.672035
   10.900000    2.472833    2.514602    2.703487
   11.000000    2.481312    2.437391    2.692686
   11.500000    2.207213    2.373953    2.515739
   12.000000    2.032419    2.148014    2.708489
   12.500000    2.044670    2.097887    2.341281
   13.000000    1.911472    2.181520    2.230146
   13.500000    1.972960    2.097087    2.143280
   14.000000    2.137904    2.178070    2.234546
   14.500000    2.042762    2.311768    2.135799
   15.000000    2.243420    2.368570    2.106416
   15.500000    2.074470    2.140139    2.140208
   16.000000    2.072802    2.175212    2.148337
   16.500000    2.224091    2.338235    2.270108
   17.000000    2.244552    2.251139    2.393859
   17.500000    2.108623    2.282147    2.306194
   18.000000    2.085525    2.147439    2.232881
   18.500000    1.967887    2.125528    2.220009
   19.000000    1.974012    2.104761    2.083509
   19.500000    1.732396    2.029631    2.066121
   20.000000    1.605317    1.941982    1.903928
   20.500000    1.522929    1.884817    1.768974
   21.000000    1.618611    1.781699    1.706180
   21.500000    1.496733    1.713167    1.600701
   22.000000    1.436819    1.680477    1.491023
   22.500000    1.410146    1.673274    1.419385
```

Every transition under 30 eV was moved up by the 0.918 eV that brings the gap to HSE06's, with its dipole kept, and ε₁ was found again. That takes the mean static permittivity from 7.76 to 6.61, with principal values from 5.64 to 7.49.

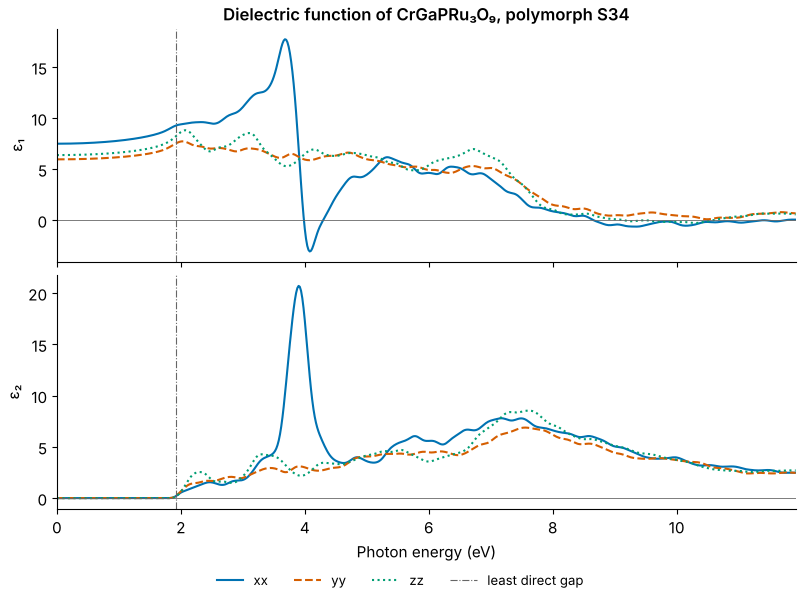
The real (top) and imaginary (bottom) diagonal parts of the dielectric tensor from independent transitions in r²SCAN+rVV10+U, moved up by 0.92 eV to HSE06's gap, smoothed by 0.05 eV.

The table gives the tensor that results, in the axes above, each value as a mean over 0.02 eV. The complex index is n + ik = √ε, the absorption coefficient is α = 4πk/λ, and the reflectance face on is |(√ε − 1)/(√ε + 1)|². In the table n, k and α are those of the mean of the tensor's diagonal, and R is the mean over its three principal polarisations.

| Energy (eV) | ε₁ xx | ε₁ yy | ε₁ zz | ε₁ xy | ε₁ xz | ε₁ yz | ε₂ xx | ε₂ yy | ε₂ zz | ε₂ xy | ε₂ xz | ε₂ yz | n | k | α (1/µm) | R (%) |
| --- | --- | --- | --- | --- | --- | --- | --- | --- | --- | --- | --- | --- | --- | --- | --- | --- |
| 0.0 | 7.49 | 5.96 | 6.38 | -0.02 | 0.03 | 0.48 | 0.00 | 0.00 | 0.00 | 0.00 | 0.00 | 0.00 | 2.571 | 0.000 | 0.00 | 19.3 |
| 0.5 | 7.56 | 6.01 | 6.43 | -0.02 | 0.02 | 0.49 | 0.00 | 0.00 | 0.00 | 0.00 | 0.00 | 0.00 | 2.582 | 0.000 | 0.00 | 19.4 |
| 1.0 | 7.79 | 6.17 | 6.62 | -0.02 | 0.02 | 0.51 | 0.00 | 0.00 | 0.00 | 0.00 | 0.00 | 0.00 | 2.619 | 0.000 | 0.00 | 19.9 |
| 1.1 | 7.86 | 6.22 | 6.68 | -0.02 | 0.02 | 0.52 | 0.00 | 0.00 | 0.00 | 0.00 | 0.00 | 0.00 | 2.631 | 0.000 | 0.00 | 20.1 |
| 1.2 | 7.94 | 6.28 | 6.75 | -0.02 | 0.02 | 0.53 | 0.00 | 0.00 | 0.00 | 0.00 | 0.00 | 0.00 | 2.644 | 0.000 | 0.00 | 20.3 |
| 1.3 | 8.03 | 6.35 | 6.83 | -0.02 | 0.02 | 0.54 | 0.00 | 0.00 | 0.00 | 0.00 | 0.00 | 0.00 | 2.659 | 0.000 | 0.00 | 20.5 |
| 1.4 | 8.14 | 6.44 | 6.93 | -0.02 | 0.02 | 0.55 | 0.00 | 0.00 | 0.00 | 0.00 | 0.00 | 0.00 | 2.677 | 0.000 | 0.00 | 20.7 |
| 1.5 | 8.27 | 6.54 | 7.04 | -0.02 | 0.02 | 0.56 | 0.00 | 0.00 | 0.00 | 0.00 | 0.00 | 0.00 | 2.699 | 0.000 | 0.00 | 21.0 |
| 1.6 | 8.42 | 6.66 | 7.19 | -0.02 | 0.02 | 0.58 | 0.00 | 0.00 | 0.00 | 0.00 | 0.00 | 0.00 | 2.725 | 0.000 | 0.00 | 21.3 |
| 1.7 | 8.61 | 6.83 | 7.38 | -0.01 | 0.02 | 0.60 | 0.00 | 0.00 | 0.00 | 0.00 | 0.00 | 0.00 | 2.758 | 0.000 | 0.00 | 21.8 |
| 1.8 | 8.90 | 7.09 | 7.65 | 0.03 | 0.02 | 0.63 | 0.00 | 0.00 | 0.00 | 0.00 | 0.00 | 0.00 | 2.807 | 0.000 | 0.00 | 22.4 |
| 1.9 | 9.26 | 7.47 | 8.10 | 0.04 | 0.02 | 0.67 | 0.00 | 0.00 | 0.00 | 0.00 | 0.00 | 0.00 | 2.876 | 0.000 | 0.00 | 23.3 |
| 2.0 | 9.40 | 7.76 | 8.67 | -0.09 | 0.00 | 0.70 | 0.58 | 0.66 | 0.56 | 0.20 | 0.03 | 0.04 | 2.936 | 0.102 | 2.07 | 24.2 |
| 2.1 | 9.48 | 7.67 | 8.90 | -0.21 | -0.09 | 0.74 | 0.78 | 1.26 | 1.56 | 0.18 | 0.00 | 0.07 | 2.954 | 0.203 | 4.32 | 24.5 |
| 2.2 | 9.59 | 7.30 | 8.26 | -0.37 | -0.04 | 0.78 | 1.04 | 1.46 | 2.42 | 0.10 | -0.15 | 0.10 | 2.909 | 0.282 | 6.28 | 24.2 |
| 2.3 | 9.61 | 7.26 | 7.55 | -0.45 | 0.10 | 0.78 | 1.26 | 1.51 | 2.57 | -0.11 | -0.09 | 0.20 | 2.870 | 0.310 | 7.23 | 23.8 |
| 2.4 | 9.60 | 7.11 | 6.85 | -0.34 | 0.08 | 0.78 | 1.51 | 1.72 | 2.42 | -0.33 | -0.04 | 0.20 | 2.822 | 0.334 | 8.12 | 23.2 |
| 2.5 | 9.43 | 6.97 | 6.70 | -0.14 | 0.11 | 0.76 | 1.57 | 1.65 | 1.71 | -0.35 | -0.02 | 0.29 | 2.791 | 0.294 | 7.45 | 22.6 |
| 2.6 | 9.50 | 7.11 | 7.14 | -0.13 | 0.09 | 0.76 | 1.34 | 1.75 | 1.57 | -0.26 | 0.05 | 0.23 | 2.827 | 0.275 | 7.25 | 23.0 |
| 2.7 | 9.98 | 7.02 | 7.17 | -0.18 | 0.02 | 0.87 | 1.25 | 1.98 | 1.64 | -0.37 | 0.09 | 0.33 | 2.853 | 0.284 | 7.78 | 23.4 |
| 2.8 | 10.38 | 6.86 | 7.40 | -0.07 | -0.05 | 0.79 | 1.60 | 2.11 | 1.46 | -0.54 | 0.07 | 0.46 | 2.881 | 0.299 | 8.47 | 23.7 |
| 2.9 | 10.51 | 6.69 | 7.95 | 0.20 | -0.11 | 0.72 | 1.72 | 1.99 | 1.56 | -0.53 | 0.07 | 0.43 | 2.911 | 0.302 | 8.86 | 24.1 |
| 3.0 | 11.05 | 6.94 | 8.36 | 0.28 | -0.31 | 0.82 | 1.72 | 1.91 | 2.10 | -0.35 | -0.01 | 0.40 | 2.981 | 0.321 | 9.75 | 25.0 |
| 3.1 | 11.83 | 7.06 | 8.60 | 0.23 | -0.36 | 0.91 | 2.13 | 2.25 | 2.82 | -0.28 | -0.37 | 0.54 | 3.053 | 0.393 | 12.36 | 26.0 |
| 3.2 | 12.42 | 6.99 | 8.29 | 0.24 | -0.06 | 0.96 | 2.97 | 2.50 | 3.96 | -0.34 | -0.66 | 0.78 | 3.082 | 0.510 | 16.54 | 26.8 |
| 3.3 | 12.50 | 6.85 | 7.17 | 0.31 | 0.28 | 0.74 | 3.81 | 2.77 | 4.34 | -0.32 | -0.56 | 1.07 | 3.034 | 0.600 | 20.07 | 26.7 |
| 3.4 | 12.77 | 6.57 | 6.64 | 0.36 | 0.32 | 0.49 | 4.05 | 2.95 | 4.17 | -0.43 | -0.55 | 1.15 | 3.007 | 0.619 | 21.32 | 26.5 |
| 3.5 | 13.86 | 6.27 | 6.10 | 0.68 | 0.70 | 0.19 | 4.31 | 2.93 | 4.14 | -0.42 | -0.64 | 1.25 | 3.023 | 0.628 | 22.27 | 26.6 |
| 3.6 | 16.50 | 6.04 | 5.51 | 0.94 | 1.20 | -0.28 | 5.66 | 2.72 | 3.81 | -0.16 | -0.30 | 1.09 | 3.126 | 0.651 | 23.74 | 27.1 |
| 3.7 | 18.37 | 6.30 | 5.23 | 1.04 | 1.27 | -0.49 | 11.26 | 2.43 | 3.14 | 0.34 | 0.48 | 0.62 | 3.271 | 0.857 | 32.15 | 27.9 |
| 3.8 | 15.11 | 6.58 | 5.43 | 0.70 | 0.77 | -0.34 | 17.66 | 2.85 | 2.53 | 0.84 | 0.92 | 0.20 | 3.233 | 1.188 | 45.75 | 29.1 |
| 3.9 | 7.33 | 6.18 | 5.91 | -0.04 | 0.32 | -0.04 | 21.77 | 3.15 | 2.16 | 0.93 | 1.03 | 0.05 | 2.965 | 1.523 | 60.19 | 30.5 |
| 4.0 | -1.82 | 5.92 | 6.53 | -0.31 | -0.13 | 0.18 | 17.84 | 3.02 | 2.22 | 0.21 | 0.89 | 0.08 | 2.450 | 1.570 | 63.64 | 31.8 |
| 4.1 | -3.53 | 5.86 | 6.92 | 0.13 | -0.31 | 0.29 | 10.03 | 2.78 | 2.64 | 0.00 | 0.55 | 0.23 | 2.131 | 1.208 | 50.19 | 31.1 |
| 4.2 | -1.10 | 6.03 | 6.92 | 0.30 | -0.23 | 0.21 | 6.66 | 2.65 | 3.27 | 0.20 | 0.33 | 0.31 | 2.204 | 0.952 | 40.51 | 27.7 |
| 4.3 | 0.02 | 6.24 | 6.48 | 0.23 | -0.11 | 0.16 | 5.33 | 2.71 | 3.49 | 0.36 | 0.31 | 0.28 | 2.233 | 0.861 | 37.51 | 25.1 |
| 4.4 | 1.17 | 6.31 | 6.33 | 0.14 | -0.16 | 0.14 | 4.12 | 2.91 | 3.39 | 0.40 | 0.41 | 0.23 | 2.278 | 0.763 | 34.04 | 22.2 |
| 4.5 | 2.30 | 6.30 | 6.27 | 0.09 | -0.32 | 0.15 | 3.61 | 2.97 | 3.34 | 0.39 | 0.35 | 0.16 | 2.336 | 0.708 | 32.28 | 20.7 |
| 4.6 | 3.18 | 6.50 | 6.42 | 0.06 | -0.36 | 0.19 | 3.41 | 3.05 | 3.27 | 0.43 | 0.18 | 0.10 | 2.412 | 0.673 | 31.37 | 20.6 |
| 4.7 | 4.03 | 6.67 | 6.58 | 0.01 | -0.30 | 0.24 | 3.47 | 3.41 | 3.46 | 0.46 | 0.09 | -0.01 | 2.497 | 0.690 | 32.88 | 21.5 |
| 4.8 | 4.34 | 6.48 | 6.59 | -0.13 | -0.26 | 0.46 | 4.01 | 3.90 | 3.75 | 0.59 | 0.05 | -0.06 | 2.529 | 0.768 | 37.37 | 22.6 |
| 4.9 | 4.14 | 6.17 | 6.51 | -0.38 | -0.22 | 0.63 | 3.93 | 4.01 | 3.96 | 0.48 | 0.04 | 0.06 | 2.498 | 0.795 | 39.46 | 22.5 |
| 5.0 | 4.43 | 5.95 | 6.35 | -0.45 | -0.28 | 0.71 | 3.57 | 4.08 | 4.19 | 0.32 | 0.03 | 0.22 | 2.491 | 0.792 | 40.13 | 22.2 |
| 5.1 | 4.96 | 5.88 | 6.21 | -0.50 | -0.27 | 0.72 | 3.43 | 4.07 | 4.26 | 0.14 | -0.10 | 0.36 | 2.509 | 0.781 | 40.39 | 22.3 |
| 5.2 | 5.64 | 5.80 | 6.14 | -0.42 | -0.17 | 0.73 | 3.53 | 4.22 | 4.46 | -0.04 | -0.19 | 0.57 | 2.549 | 0.799 | 42.11 | 22.9 |
| 5.3 | 6.25 | 5.59 | 5.77 | -0.32 | 0.00 | 0.51 | 4.25 | 4.33 | 4.65 | -0.10 | -0.18 | 0.78 | 2.570 | 0.858 | 46.09 | 23.7 |
| 5.4 | 6.06 | 5.43 | 5.62 | -0.21 | 0.08 | 0.24 | 5.01 | 4.28 | 4.45 | -0.21 | -0.02 | 0.66 | 2.551 | 0.897 | 49.12 | 23.9 |
| 5.5 | 5.81 | 5.37 | 5.59 | 0.03 | -0.03 | 0.31 | 5.37 | 4.35 | 4.68 | -0.13 | 0.13 | 0.51 | 2.545 | 0.943 | 52.55 | 24.3 |
| 5.6 | 5.56 | 5.16 | 5.08 | -0.01 | -0.26 | 0.31 | 5.55 | 4.33 | 4.69 | 0.11 | 0.05 | 0.63 | 2.493 | 0.974 | 55.26 | 24.1 |
| 5.7 | 5.48 | 5.20 | 4.89 | -0.17 | -0.19 | 0.13 | 5.87 | 4.20 | 4.32 | 0.07 | -0.21 | 0.64 | 2.476 | 0.968 | 55.95 | 23.8 |
| 5.8 | 4.79 | 5.28 | 4.87 | -0.15 | -0.03 | -0.01 | 6.14 | 4.37 | 4.06 | -0.02 | -0.18 | 0.53 | 2.443 | 0.995 | 58.46 | 23.9 |
| 5.9 | 4.52 | 5.09 | 4.98 | -0.09 | -0.01 | -0.04 | 5.61 | 4.56 | 3.72 | -0.02 | -0.20 | 0.27 | 2.406 | 0.962 | 57.54 | 23.3 |
| 6.0 | 4.68 | 4.88 | 5.39 | -0.11 | 0.11 | 0.16 | 5.57 | 4.46 | 3.51 | 0.00 | -0.17 | 0.15 | 2.419 | 0.932 | 56.71 | 23.1 |
| 6.1 | 4.50 | 4.97 | 5.79 | -0.07 | 0.12 | 0.26 | 5.60 | 4.47 | 3.72 | -0.01 | -0.08 | 0.16 | 2.443 | 0.941 | 58.15 | 23.5 |
| 6.2 | 4.61 | 4.77 | 5.91 | -0.12 | 0.13 | 0.33 | 5.16 | 4.59 | 3.93 | 0.05 | -0.09 | 0.19 | 2.443 | 0.934 | 58.67 | 23.4 |
| 6.3 | 5.25 | 4.63 | 6.06 | -0.16 | 0.21 | 0.38 | 5.40 | 4.46 | 4.11 | -0.03 | -0.05 | 0.16 | 2.488 | 0.936 | 59.77 | 23.8 |
| 6.4 | 5.23 | 4.63 | 6.16 | -0.12 | 0.25 | 0.44 | 5.95 | 4.24 | 4.27 | -0.07 | 0.08 | 0.19 | 2.504 | 0.963 | 62.46 | 24.2 |
| 6.5 | 5.16 | 4.96 | 6.36 | -0.09 | 0.11 | 0.46 | 6.34 | 4.17 | 4.42 | -0.11 | 0.21 | 0.16 | 2.540 | 0.980 | 64.54 | 24.8 |
| 6.6 | 4.74 | 5.23 | 6.68 | 0.03 | 0.00 | 0.58 | 6.74 | 4.39 | 4.68 | -0.09 | 0.12 | 0.09 | 2.569 | 1.026 | 68.61 | 25.7 |
| 6.7 | 4.43 | 5.33 | 7.03 | 0.05 | 0.02 | 0.81 | 6.60 | 4.77 | 5.31 | 0.01 | 0.08 | 0.10 | 2.596 | 1.071 | 72.71 | 26.6 |
| 6.8 | 4.62 | 5.24 | 6.83 | 0.03 | 0.02 | 1.03 | 6.66 | 5.14 | 6.16 | 0.13 | 0.04 | 0.25 | 2.621 | 1.143 | 78.76 | 27.4 |
| 6.9 | 4.54 | 5.03 | 6.48 | -0.21 | 0.11 | 1.20 | 7.25 | 5.29 | 6.58 | 0.14 | 0.04 | 0.53 | 2.614 | 1.219 | 85.22 | 28.2 |
| 7.0 | 4.02 | 5.16 | 6.20 | -0.17 | 0.19 | 1.18 | 7.59 | 5.51 | 7.01 | -0.11 | 0.11 | 0.84 | 2.605 | 1.287 | 91.32 | 28.9 |
| 7.1 | 3.62 | 4.94 | 5.98 | 0.00 | 0.17 | 1.13 | 7.72 | 6.06 | 7.42 | -0.02 | 0.34 | 1.13 | 2.589 | 1.365 | 98.20 | 29.8 |
| 7.2 | 3.05 | 4.53 | 5.50 | -0.08 | -0.07 | 0.89 | 7.83 | 6.27 | 8.12 | 0.07 | 0.41 | 1.41 | 2.545 | 1.455 | 106.19 | 30.6 |
| 7.3 | 2.66 | 4.27 | 4.63 | -0.14 | -0.21 | 0.58 | 7.55 | 6.40 | 8.44 | 0.09 | 0.33 | 1.48 | 2.475 | 1.507 | 111.53 | 30.9 |
| 7.4 | 2.61 | 3.99 | 3.97 | -0.27 | -0.37 | 0.42 | 7.63 | 6.66 | 8.33 | 0.06 | 0.23 | 1.41 | 2.434 | 1.549 | 116.16 | 31.3 |
| 7.5 | 2.06 | 3.53 | 3.60 | -0.31 | -0.32 | 0.37 | 7.84 | 6.88 | 8.43 | -0.13 | -0.04 | 1.41 | 2.384 | 1.618 | 123.03 | 32.1 |
| 7.6 | 1.41 | 3.00 | 2.92 | -0.20 | -0.18 | 0.29 | 7.55 | 6.87 | 8.56 | -0.24 | 0.01 | 1.51 | 2.290 | 1.673 | 128.88 | 32.6 |
| 7.7 | 1.21 | 2.60 | 2.15 | -0.08 | -0.20 | 0.11 | 7.03 | 6.77 | 8.49 | -0.29 | 0.02 | 1.60 | 2.200 | 1.689 | 131.78 | 32.5 |
| 7.8 | 1.25 | 2.25 | 1.42 | 0.04 | -0.29 | -0.08 | 6.88 | 6.69 | 8.00 | -0.24 | 0.05 | 1.63 | 2.123 | 1.693 | 133.87 | 32.4 |
| 7.9 | 1.03 | 1.80 | 1.14 | 0.14 | -0.41 | -0.38 | 6.82 | 6.55 | 7.43 | -0.15 | -0.12 | 1.62 | 2.047 | 1.694 | 135.60 | 32.3 |
| 8.0 | 0.86 | 1.48 | 1.08 | 0.07 | -0.31 | -0.57 | 6.60 | 6.18 | 7.10 | 0.04 | -0.38 | 1.36 | 1.983 | 1.671 | 135.49 | 31.9 |
| 8.1 | 0.76 | 1.40 | 0.76 | -0.07 | -0.02 | -0.57 | 6.44 | 5.86 | 6.95 | -0.01 | -0.44 | 1.19 | 1.932 | 1.661 | 136.36 | 31.6 |
| 8.2 | 0.69 | 1.34 | 0.56 | -0.08 | 0.10 | -0.57 | 6.36 | 5.78 | 6.47 | -0.08 | -0.30 | 1.10 | 1.887 | 1.643 | 136.56 | 31.4 |
| 8.3 | 0.44 | 1.08 | 0.55 | -0.07 | 0.15 | -0.59 | 6.26 | 5.58 | 6.16 | -0.13 | -0.25 | 1.01 | 1.834 | 1.636 | 137.59 | 31.3 |
| 8.4 | 0.37 | 1.08 | 0.55 | 0.00 | 0.18 | -0.54 | 5.96 | 5.27 | 5.89 | -0.19 | -0.16 | 0.93 | 1.790 | 1.594 | 135.70 | 30.4 |
| 8.5 | 0.49 | 1.18 | 0.64 | 0.08 | 0.19 | -0.48 | 5.97 | 5.25 | 5.72 | -0.13 | -0.14 | 0.97 | 1.798 | 1.570 | 135.23 | 29.9 |
| 8.6 | 0.19 | 0.98 | 0.63 | 0.07 | 0.24 | -0.54 | 6.10 | 5.35 | 5.78 | -0.09 | -0.11 | 1.05 | 1.785 | 1.608 | 140.20 | 30.7 |
| 8.7 | -0.12 | 0.67 | 0.36 | 0.09 | 0.30 | -0.68 | 5.88 | 5.18 | 5.69 | -0.08 | -0.03 | 1.08 | 1.717 | 1.626 | 143.40 | 31.2 |
| 8.8 | -0.33 | 0.53 | 0.27 | 0.09 | 0.28 | -0.84 | 5.68 | 4.92 | 5.48 | 0.00 | 0.11 | 1.01 | 1.661 | 1.613 | 143.87 | 31.1 |
| 8.9 | -0.53 | 0.43 | 0.13 | -0.01 | 0.17 | -0.93 | 5.32 | 4.67 | 5.30 | -0.02 | 0.17 | 0.83 | 1.598 | 1.595 | 143.87 | 31.1 |
| 9.0 | -0.42 | 0.48 | 0.10 | 0.03 | 0.10 | -0.93 | 5.00 | 4.39 | 5.10 | -0.09 | 0.13 | 0.71 | 1.563 | 1.545 | 140.97 | 30.2 |
| 9.1 | -0.44 | 0.48 | 0.06 | 0.08 | 0.13 | -0.94 | 4.99 | 4.33 | 4.99 | -0.05 | 0.13 | 0.61 | 1.550 | 1.539 | 141.91 | 30.1 |
| 9.2 | -0.62 | 0.42 | -0.08 | 0.06 | 0.08 | -0.88 | 4.75 | 4.09 | 4.84 | -0.01 | 0.19 | 0.49 | 1.495 | 1.526 | 142.28 | 30.2 |
| 9.3 | -0.62 | 0.56 | -0.12 | 0.02 | 0.00 | -0.80 | 4.50 | 3.91 | 4.55 | -0.04 | 0.14 | 0.49 | 1.460 | 1.481 | 139.56 | 29.3 |
| 9.4 | -0.64 | 0.64 | -0.03 | 0.07 | 0.07 | -0.83 | 4.22 | 3.86 | 4.39 | -0.09 | 0.09 | 0.55 | 1.440 | 1.444 | 137.59 | 28.6 |
| 9.5 | -0.46 | 0.71 | 0.00 | 0.16 | 0.11 | -0.96 | 3.98 | 3.82 | 4.33 | -0.02 | 0.19 | 0.52 | 1.436 | 1.408 | 135.53 | 27.9 |
| 9.6 | -0.35 | 0.78 | -0.07 | 0.11 | -0.02 | -1.04 | 3.89 | 3.86 | 4.29 | 0.07 | 0.25 | 0.36 | 1.437 | 1.395 | 135.74 | 27.8 |
| 9.7 | -0.19 | 0.69 | -0.16 | 0.05 | -0.08 | -1.01 | 3.83 | 3.93 | 4.12 | 0.07 | 0.18 | 0.22 | 1.427 | 1.387 | 136.35 | 27.6 |
| 9.8 | -0.14 | 0.57 | -0.17 | 0.03 | -0.10 | -1.00 | 3.87 | 3.87 | 3.96 | 0.04 | 0.14 | 0.11 | 1.412 | 1.381 | 137.16 | 27.6 |
| 9.9 | -0.11 | 0.52 | -0.13 | 0.05 | -0.11 | -0.93 | 3.94 | 3.80 | 3.83 | 0.04 | 0.10 | -0.04 | 1.405 | 1.372 | 137.70 | 27.5 |
| 10.0 | -0.34 | 0.43 | -0.20 | 0.05 | -0.07 | -0.79 | 4.01 | 3.73 | 3.75 | 0.08 | 0.05 | -0.13 | 1.377 | 1.390 | 140.89 | 28.0 |
| 10.1 | -0.55 | 0.39 | -0.17 | 0.00 | -0.05 | -0.67 | 3.76 | 3.62 | 3.58 | 0.09 | 0.08 | -0.13 | 1.331 | 1.372 | 140.45 | 27.8 |
| 10.2 | -0.54 | 0.38 | -0.22 | -0.02 | -0.07 | -0.58 | 3.47 | 3.54 | 3.52 | 0.09 | 0.05 | -0.14 | 1.301 | 1.349 | 139.44 | 27.4 |
| 10.3 | -0.44 | 0.32 | -0.30 | -0.06 | -0.03 | -0.47 | 3.26 | 3.54 | 3.30 | 0.07 | 0.04 | -0.09 | 1.270 | 1.325 | 138.30 | 27.0 |
| 10.4 | -0.23 | 0.16 | -0.21 | -0.06 | -0.01 | -0.44 | 3.15 | 3.44 | 3.06 | 0.05 | 0.08 | 0.00 | 1.251 | 1.286 | 135.60 | 25.8 |
| 10.5 | -0.16 | 0.05 | -0.12 | -0.07 | -0.05 | -0.47 | 3.23 | 3.19 | 2.93 | 0.05 | 0.10 | 0.06 | 1.234 | 1.263 | 134.41 | 25.2 |
| 10.6 | -0.23 | 0.17 | 0.01 | -0.12 | -0.05 | -0.51 | 3.19 | 2.97 | 2.79 | 0.06 | 0.09 | 0.06 | 1.218 | 1.224 | 131.52 | 24.3 |
| 10.7 | -0.18 | 0.27 | 0.14 | -0.17 | -0.06 | -0.55 | 3.06 | 2.93 | 2.74 | -0.03 | 0.12 | 0.05 | 1.222 | 1.191 | 129.15 | 23.5 |
| 10.8 | -0.09 | 0.23 | 0.22 | -0.09 | -0.11 | -0.57 | 3.07 | 2.88 | 2.69 | -0.13 | 0.10 | -0.02 | 1.226 | 1.175 | 128.66 | 23.1 |
| 10.9 | -0.13 | 0.21 | 0.32 | -0.02 | -0.08 | -0.52 | 3.10 | 2.74 | 2.66 | -0.11 | 0.07 | -0.05 | 1.219 | 1.163 | 128.47 | 22.7 |
| 11.0 | -0.25 | 0.24 | 0.36 | 0.00 | -0.11 | -0.52 | 3.02 | 2.58 | 2.68 | -0.11 | 0.09 | -0.06 | 1.200 | 1.150 | 128.16 | 22.6 |
| 11.1 | -0.23 | 0.38 | 0.38 | 0.06 | -0.11 | -0.50 | 2.82 | 2.41 | 2.59 | -0.10 | 0.06 | -0.10 | 1.182 | 1.103 | 124.08 | 21.5 |
| 11.2 | -0.14 | 0.58 | 0.50 | 0.07 | -0.12 | -0.46 | 2.75 | 2.41 | 2.54 | -0.01 | 0.07 | -0.14 | 1.204 | 1.066 | 121.05 | 20.3 |
| 11.3 | -0.06 | 0.63 | 0.62 | 0.02 | -0.14 | -0.41 | 2.69 | 2.47 | 2.56 | 0.00 | 0.06 | -0.12 | 1.225 | 1.050 | 120.28 | 19.6 |
| 11.4 | 0.01 | 0.62 | 0.66 | 0.03 | -0.17 | -0.44 | 2.72 | 2.46 | 2.66 | -0.03 | 0.03 | -0.09 | 1.240 | 1.053 | 121.65 | 19.6 |
| 11.5 | -0.05 | 0.68 | 0.62 | 0.07 | -0.16 | -0.46 | 2.76 | 2.41 | 2.67 | 0.00 | -0.05 | -0.16 | 1.237 | 1.056 | 123.04 | 19.8 |
| 11.6 | -0.15 | 0.75 | 0.65 | 0.05 | -0.10 | -0.42 | 2.63 | 2.41 | 2.65 | 0.05 | -0.07 | -0.21 | 1.228 | 1.044 | 122.76 | 19.6 |
| 11.7 | -0.05 | 0.80 | 0.65 | 0.00 | -0.06 | -0.35 | 2.47 | 2.49 | 2.67 | 0.08 | -0.05 | -0.26 | 1.235 | 1.030 | 122.09 | 19.1 |
| 11.8 | 0.05 | 0.73 | 0.65 | -0.06 | -0.06 | -0.25 | 2.47 | 2.52 | 2.70 | 0.04 | -0.04 | -0.22 | 1.242 | 1.032 | 123.46 | 18.9 |
| 11.9 | 0.05 | 0.67 | 0.56 | -0.04 | -0.02 | -0.25 | 2.49 | 2.46 | 2.71 | 0.00 | -0.03 | -0.15 | 1.228 | 1.040 | 125.39 | 19.1 |
| 12.0 | 0.05 | 0.70 | 0.54 | -0.04 | -0.03 | -0.28 | 2.44 | 2.37 | 2.57 | 0.01 | 0.02 | -0.18 | 1.210 | 1.017 | 123.74 | 18.6 |
| 12.5 | 0.10 | 0.71 | 0.66 | 0.04 | -0.10 | -0.17 | 2.13 | 2.37 | 2.51 | -0.01 | -0.02 | -0.12 | 1.199 | 0.974 | 123.39 | 17.5 |
| 13.0 | 0.25 | 0.77 | 0.45 | 0.00 | -0.06 | -0.15 | 1.94 | 2.08 | 2.61 | 0.00 | -0.05 | -0.09 | 1.174 | 0.942 | 124.11 | 16.5 |
| 13.5 | 0.53 | 0.91 | 0.52 | 0.01 | 0.02 | -0.10 | 2.12 | 2.09 | 2.33 | -0.03 | -0.03 | -0.03 | 1.211 | 0.900 | 123.10 | 15.1 |
| 14.0 | 0.60 | 1.01 | 0.60 | 0.01 | -0.11 | -0.19 | 1.94 | 2.21 | 2.19 | 0.00 | -0.07 | -0.06 | 1.220 | 0.866 | 122.89 | 14.3 |
| 14.5 | 0.76 | 1.04 | 0.70 | -0.03 | -0.05 | -0.17 | 2.04 | 2.13 | 2.16 | 0.00 | 0.00 | -0.05 | 1.244 | 0.847 | 124.54 | 13.7 |
| 15.0 | 0.67 | 1.07 | 0.74 | 0.01 | 0.01 | -0.15 | 2.09 | 2.20 | 2.24 | 0.00 | -0.06 | -0.05 | 1.255 | 0.867 | 131.82 | 14.1 |
| 15.5 | 0.80 | 1.06 | 0.82 | 0.03 | 0.05 | -0.09 | 2.09 | 2.38 | 2.18 | -0.06 | 0.00 | -0.10 | 1.281 | 0.865 | 135.94 | 14.0 |
| 16.0 | 0.61 | 0.74 | 0.73 | 0.06 | -0.05 | -0.01 | 2.21 | 2.27 | 2.09 | -0.04 | 0.00 | -0.13 | 1.223 | 0.895 | 145.13 | 14.8 |
| 16.5 | 0.57 | 0.77 | 0.71 | 0.02 | -0.05 | 0.05 | 2.12 | 2.12 | 2.14 | -0.01 | -0.05 | -0.03 | 1.208 | 0.881 | 147.34 | 14.5 |
| 17.0 | 0.66 | 0.79 | 0.73 | 0.05 | -0.04 | -0.02 | 2.11 | 2.15 | 2.12 | -0.07 | -0.05 | 0.08 | 1.219 | 0.871 | 150.13 | 14.2 |
| 17.5 | 0.54 | 0.74 | 0.63 | 0.06 | -0.04 | -0.05 | 2.19 | 2.33 | 2.17 | 0.01 | -0.06 | 0.08 | 1.216 | 0.917 | 162.69 | 15.5 |
| 18.0 | 0.44 | 0.58 | 0.50 | 0.01 | 0.04 | -0.10 | 2.28 | 2.20 | 2.36 | 0.04 | -0.07 | 0.08 | 1.192 | 0.956 | 174.43 | 16.6 |
| 18.5 | 0.24 | 0.48 | 0.36 | 0.00 | 0.09 | -0.17 | 2.12 | 2.23 | 2.25 | -0.01 | -0.03 | 0.07 | 1.138 | 0.968 | 181.42 | 17.4 |
| 19.0 | 0.11 | 0.38 | 0.27 | 0.01 | 0.02 | -0.07 | 2.07 | 2.12 | 2.18 | -0.03 | 0.00 | -0.04 | 1.095 | 0.970 | 186.85 | 17.9 |
| 19.5 | 0.09 | 0.32 | 0.19 | -0.07 | 0.00 | -0.12 | 2.00 | 2.13 | 2.26 | 0.01 | 0.09 | 0.05 | 1.082 | 0.983 | 194.36 | 18.4 |
| 20.0 | -0.05 | 0.29 | 0.14 | -0.02 | -0.02 | -0.16 | 2.00 | 2.11 | 2.09 | 0.00 | -0.01 | 0.06 | 1.048 | 0.987 | 200.09 | 19.0 |
| 20.5 | -0.14 | 0.18 | -0.05 | -0.02 | -0.01 | -0.23 | 1.73 | 2.05 | 2.09 | -0.08 | -0.04 | 0.00 | 0.988 | 0.989 | 205.46 | 20.2 |
| 21.0 | -0.11 | 0.07 | -0.16 | 0.04 | 0.02 | -0.23 | 1.60 | 1.92 | 1.91 | -0.05 | -0.02 | -0.04 | 0.934 | 0.968 | 206.11 | 20.4 |
| 21.5 | -0.04 | 0.04 | -0.19 | 0.05 | -0.01 | -0.21 | 1.51 | 1.90 | 1.78 | -0.01 | -0.01 | -0.06 | 0.914 | 0.946 | 206.24 | 20.1 |
| 22.0 | -0.16 | -0.08 | -0.28 | 0.01 | 0.03 | -0.15 | 1.55 | 1.75 | 1.67 | 0.00 | -0.04 | -0.13 | 0.863 | 0.959 | 213.94 | 21.6 |
| 22.5 | -0.13 | -0.09 | -0.33 | 0.00 | 0.03 | -0.15 | 1.49 | 1.72 | 1.60 | -0.02 | -0.02 | -0.19 | 0.846 | 0.947 | 216.02 | 21.8 |
| 23.0 | -0.19 | -0.20 | -0.38 | 0.02 | 0.02 | -0.07 | 1.42 | 1.66 | 1.47 | 0.00 | -0.04 | -0.18 | 0.800 | 0.946 | 220.63 | 22.9 |
| 23.5 | -0.22 | -0.25 | -0.40 | 0.04 | 0.04 | -0.04 | 1.41 | 1.66 | 1.39 | 0.02 | -0.02 | -0.16 | 0.783 | 0.949 | 226.13 | 23.5 |

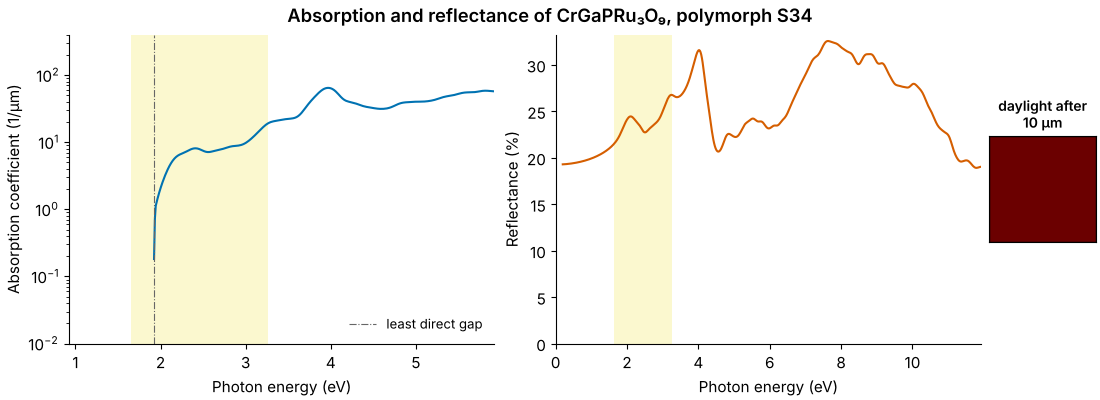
The absorption coefficient of the mean permittivity (left), and the reflectance face on as a mean over polarisations, smoothed by 0.05 eV (middle), moved up by 0.92 eV to HSE06's gap. Yellow marks the visible range. The square is the colour of daylight after 10 µm of the crystal, with no loss to reflection.

Daylight that has passed 10 µm of the crystal has the CIELAB coordinates L* 16, a* 56, b* 27, which is dark red. With no shift it has L* 0, a* 0, b* 0, which is black. Daylight and the eye are the CIE's standards, D65 and the observer of 1931.

These are the most prominent peaks of the mean ε₂ between bands below 12 eV, after smoothing by 0.1 eV. The shares are those of the transitions within 0.25 eV of each, by the shells on which they start and end.

| Energy (eV) | ε₂ | Largest shares |
| --- | --- | --- |
| 3.90 | 7.94 | Ru d → Ru d 47%, O p → Ru d 15% and Ru d → O p 12% |
| 7.52 | 7.63 | O p → Ru d 39%, O p → O p 13% and O p → Cr d 10% |

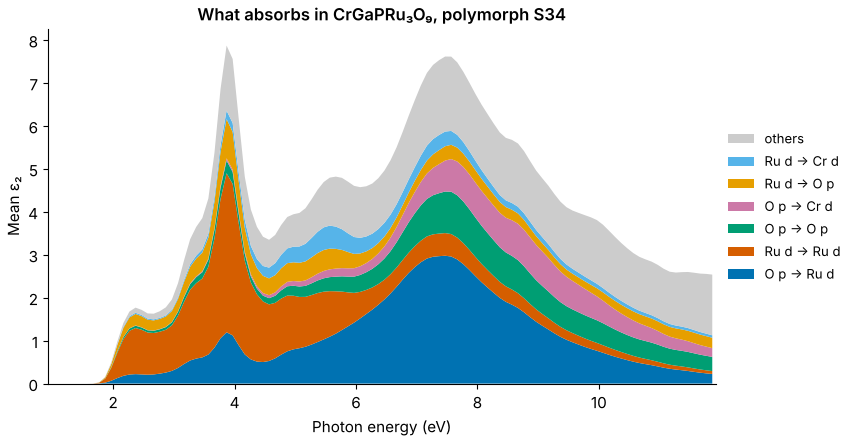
The mean ε₂, moved up by 0.92 eV to HSE06's gap, smoothed by 0.1 eV and split by the shells on which its transitions start and end. The shares are those at the coarser mesh's points, by the states' weights in the atoms' spheres.

#### Energy loss and films

A fast electron loses energy in proportion to −Im(1/ε), which peaks at a plasmon, where ε₁ passes through zero. A peak at which ε₁ stays far from zero comes from transitions between bands, and the main plasmon can lie above the range shown. Local fields, which are left out, move such peaks, and transitions above 30 eV count here only by their static part. The curve is highest near the end of its range, and isn't reliable there, since local fields can damp such a rise strongly and the calculated bands are running out.

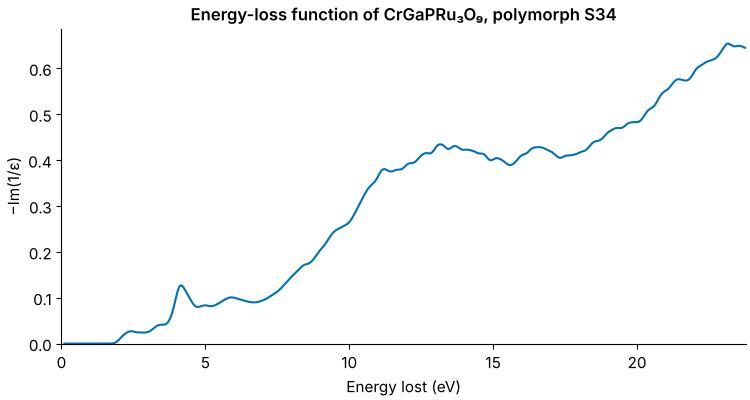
The loss function of the mean permittivity, as fast electrons would see it at small angles, moved up by 0.92 eV to HSE06's gap, smoothed by 0.1 eV.

A free-standing film of thickness d passes the share |(1 − r²) e^(iδ) / (1 − r² e^(2iδ))|² of the light, with r = (√ε − 1)/(√ε + 1) and δ = 2π √ε d/λ. The table gives it in %, for the mean permittivity.

| Wavelength (nm) | 50 nm | 200 nm | 1000 nm |
| --- | --- | --- | --- |
| 193 | 2.8 | 0.0 | 0.0 |
| 248 | 9.4 | 0.0 | 0.0 |
| 355 | 21.1 | 0.6 | 0.0 |
| 405 | 32.7 | 6.3 | 0.0 |
| 486 | 32.7 | 13.6 | 0.0 |
| 589 | 32.0 | 29.0 | 0.7 |
| 656 | 39.6 | 55.7 | 55.4 |
| 1064 | 61.3 | 99.9 | 98.1 |
| 1550 | 76.3 | 52.5 | 50.2 |
| 2500 | 89.1 | 47.2 | 95.2 |

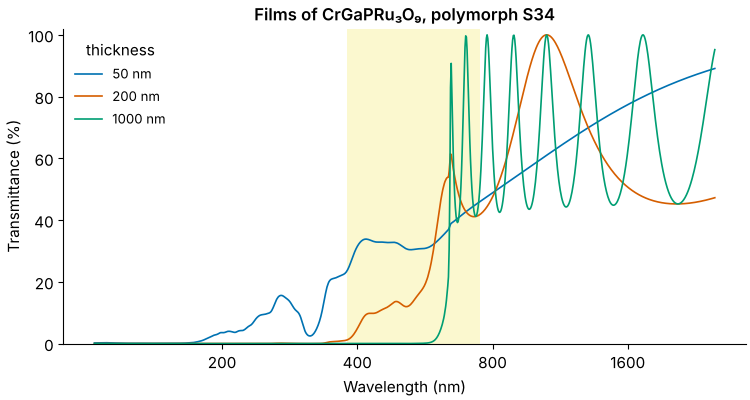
The transmittance of free-standing films of fine grains, with their interference fringes, moved up by 0.92 eV to HSE06's gap. Yellow marks the visible range.

#### Refractive index

Under the gap the principal indices are the roots of the tensor's eigenvalues, and the birefringence is the greatest less the least. The lattice's part, which lowers the index in the infrared, is left out.

| Wavelength (nm) | Least | Middle | Greatest | Mean | Birefringence |
| --- | --- | --- | --- | --- | --- |
| 1064 | 2.433 | 2.658 | 2.812 | 2.634 | 0.379 |
| 1550 | 2.401 | 2.617 | 2.771 | 2.596 | 0.370 |
| 2500 | 2.385 | 2.598 | 2.750 | 2.578 | 0.365 |
| 5000 | 2.378 | 2.589 | 2.741 | 2.569 | 0.362 |

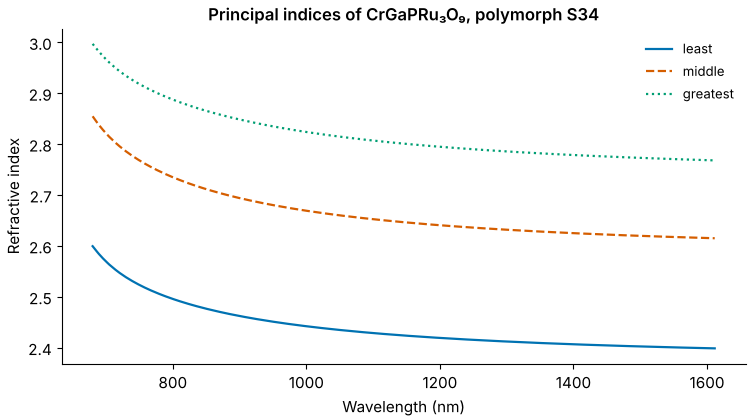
The three principal refractive indices where the crystal doesn't absorb by direct transitions, moved up by 0.92 eV to HSE06's gap. The lattice's part is left out.

Up to 1.44 eV the mean permittivity fits Sellmeier's form n² = 4.6762 + 1.9345 λ²/(λ² − 0.17517), with λ in µm, and misses by 5.2e-04 as a root mean square. From it come the group index, n − λ dn/dλ, and the dispersion of the group velocity, λ³/(2πc²) d²n/dλ². The lattice's part, which turns the dispersion negative in the infrared, is left out.

| Wavelength (nm) | Index | Group index | Dispersion (fs²/mm) |
| --- | --- | --- | --- |
| 1064 | 2.639 | 2.798 | 1098 |
| 1550 | 2.601 | 2.664 | 570 |
| 2500 | 2.582 | 2.604 | 306 |

#### As a solar absorber

A film of thickness d with a mirror behind it absorbs the share 1 − exp(−2αd) of each energy in the standard spectrum AM1.5G (ASTM G173, 1000 W/m²), which gives its short-circuit current J. Its dark current is taken as the emission of a perfect absorber with its gap of 1.7095 eV, without spin–orbit coupling, at 300 K: J₀ = 2πq (kT)³ (x² + 2x + 2) exp(−x)/(h³c²) = 2.36e-23 mA/cm², with q the electron's charge and x the gap over kT. So a weak edge lowers the current, and isn't allowed to raise the open-circuit voltage, V = kT ln(J/J₀ + 1)/q. The efficiency is the greatest power on the diode's curve, J × V × the fill factor, over the sunlight's. All the sunlight above the gap would give 22.2 mA/cm² and 28.8%, which is Shockley and Queisser's limit. Defects, reflection and transport are left out.

| Thickness (nm) | J (mA/cm²) | Share of the light above the gap (%) | V (V) | Fill factor | Efficiency (%) |
| --- | --- | --- | --- | --- | --- |
| 50 | 7.75 | 35 | 1.400 | 0.909 | 9.9 |
| 100 | 11.23 | 51 | 1.409 | 0.910 | 14.4 |
| 200 | 14.03 | 63 | 1.415 | 0.910 | 18.1 |
| 500 | 15.72 | 71 | 1.418 | 0.910 | 20.3 |
| 1000 | 16.16 | 73 | 1.419 | 0.910 | 20.9 |
| 2000 | 16.32 | 74 | 1.419 | 0.910 | 21.1 |
| 5000 | 16.37 | 74 | 1.419 | 0.910 | 21.1 |

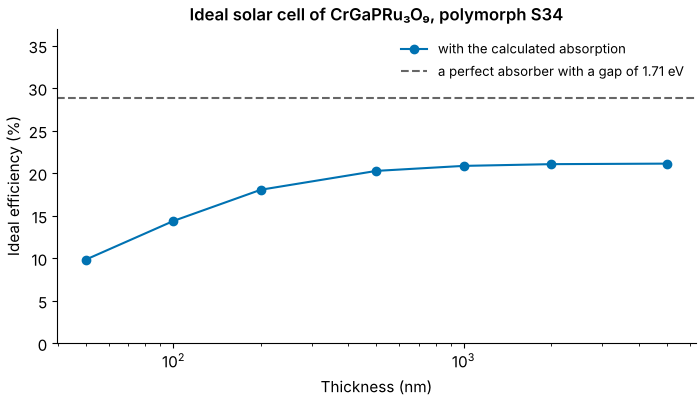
An ideal solar cell's efficiency against the film's thickness, with two passes of the light and a perfect absorber's dark current.

#### Error bars

Each value was found again from the coarser mesh's spectrum, and with the gap raised by its own error bar. Its error bar is the root of the sum of the two changes' squares. That covers the sampling of the Brillouin zone alone. The last column has each value with r²SCAN+rVV10+U's own gap. Neither covers excitons, local fields or the lattice's motion.

|  | Finer mesh | Coarser mesh | Gap raised by its error bar | ± | With no shift |
| --- | --- | --- | --- | --- | --- |
| Mean electronic permittivity after the shift | 6.610 | 6.565 | 6.601 | 0.046 | 7.759 |
| Least principal permittivity | 5.645 | 5.638 | 5.638 | 0.010 | 6.533 |
| Greatest principal permittivity | 7.494 | 7.377 | 7.483 | 0.117 | 8.872 |
| Mean index at 1064 nm | 2.6344 | 2.6247 | 2.6320 | 0.0099 | – |
| Birefringence at 1064 nm without local fields | 0.3795 | 0.3580 | 0.3789 | 0.0214 | – |
| Energy at which absorption first reaches 1 per µm (eV) | 1.939 | 1.964 | 1.943 | 0.026 | 1.074 |
| Absorption 0.5 eV above the least direct gap (1/µm) | 8.10 | 8.34 | 8.12 | 0.24 | 4.87 |
| Absorption 1 eV above the least direct gap (1/µm) | 8.95 | 9.26 | 8.99 | 0.32 | 5.98 |
| Ideal solar efficiency of a 500 nm film (%) | 20.28 | 19.89 | 20.22 | 0.39 | 20.89 |
| Ideal solar efficiency of a 2 µm film (%) | 21.07 | 20.98 | 21.00 | 0.12 | 22.12 |
| Solar limit of a perfect absorber with the same gap (%) | 28.84 | 28.84 | 28.69 | 0.14 | 25.80 |
| Reflectance at 589 nm (%) | 24.55 | 24.53 | 24.53 | 0.02 | 26.06 |

The error bar of HSE06's gaps is the 0.0095 eV between its two meshes, and covers the mesh alone.

#### Limits

The run with spin–orbit coupling gave no result, because the electrons didn't settle.

The least gap is 0.21 eV under the least direct one, and absorption between the two, which needs a phonon, a turned spin or both, is left out.

The shift rests on HSE06. Another hybrid can give another gap, which the error bars don't cover.

Local fields differ between the axes, so they can change the birefringence by far more than its error bar here. A self-consistent response to a field includes them, and this spectrum doesn't.

Gaussians at a few k-points give the absorption just above the edge as separate bumps, and what they spill under the least direct gap is cut from ε₂ but kept in ε₁. So the onset and any thin film's efficiency are rough.

Transitions within an open shell (d–d or f–f), which are weak but can set a crystal's colour, aren't described by independent electrons. Nor are the multiplets and the pull of a hole left in such a shell, so an edge that starts on one is rough.



Not in the ±: in the like polymorph S32, more Ru atoms take up moments as HSE06 settles, which widens its gap by 8%. That isn't tested here, but this gap may be too narrow too.

Further known sources of error: the limited number of empty bands.

## Carrier masses and polarons of CrGaPRu3O9 (S34)

The bands are VASP's, in r²SCAN, with a Hubbard U where the polymorph has one.

The values are those of state S34, which stands for the polymorph.

### The bands

The cell, in Å, is the one relaxed in r²SCAN+rVV10, with 30 atoms. Tensors below are in its Cartesian frame, directions in square brackets are the nearest short multiples of its vectors, within 8°, and k-points are fractions of its reciprocal vectors.

```
    5.7376    -0.0011    -0.0024
    2.8278     6.4033     0.0070
    1.5229     2.5554     8.2667
```

The density was found in r²SCAN+U without spin–orbit coupling, in VASP 6.6.1 (patched build r9), with plane waves to 500 eV on a 5×4×3 mesh. rVV10, which serves the forces, is left out. U − J is 2.3 eV on Cr d, as fixed by matching HSE06's moment in polymorph F2; 1.2 eV on Ru d, as fixed by matching half of HSE06's gap in polymorph F2. The moments were started opposed, as in the lowest of the calculated orders that fit this cell, and the cell ended with 4.0 μB. That state is kept at every temperature. That parts the two spins' edges by 40 meV for holes and 24 meV for electrons. Once heat disorders the moments both spins would count alike, which can double a band's effective density of states and add up to (k/e) ln 2 to the size of its Seebeck coefficient.

VASP printed these iterations, with the energy, its change and the residuals:

```
       N       E                     dE             d eps       ncg     rms          rms(c)
DAV:   1     0.583366765319E+04    0.58337E+04   -0.13141E+05 21747   0.210E+03
DAV:   2     0.605820979564E+03   -0.52278E+04   -0.50273E+04 22695   0.108E+03
DAV:   3    -0.397259224611E+03   -0.10031E+04   -0.93745E+03 36447   0.453E+02
DAV:   4    -0.516750666420E+03   -0.11949E+03   -0.11256E+03 40704   0.191E+02
DAV:   5    -0.528625783740E+03   -0.11875E+02   -0.10858E+02 37923   0.432E+01
DAV:   6    -0.531130649049E+03   -0.25049E+01   -0.23096E+01 40758   0.178E+01    0.545E+01
DAV:   7    -0.371326318997E+03    0.15980E+03   -0.11547E+02 36645   0.819E+01    0.286E+01
DAV:   8    -0.368356022521E+03    0.29703E+01   -0.32194E+01 37536   0.316E+01    0.196E+01
DAV:   9    -0.369764642791E+03   -0.14086E+01   -0.58577E+00 38832   0.143E+01    0.152E+01
DAV:  10    -0.370881931922E+03   -0.11173E+01   -0.15993E+00 37698   0.935E+00    0.693E+00
DAV:  11    -0.371248554683E+03   -0.36662E+00   -0.78926E-01 38202   0.512E+00    0.226E+00
DAV:  12    -0.371268859038E+03   -0.20304E-01   -0.19240E-01 36816   0.354E+00    0.122E+00
DAV:  13    -0.371270966979E+03   -0.21079E-02   -0.55482E-02 38571   0.147E+00    0.103E+00
DAV:  14    -0.371271078742E+03   -0.11176E-03   -0.67244E-03 38229   0.549E-01    0.105E+00
DAV:  15    -0.371271177817E+03   -0.99074E-04   -0.13034E-03 34224   0.166E-01    0.114E+00
DAV:  16    -0.371271488516E+03   -0.31070E-03   -0.48193E-03 36951   0.667E-01    0.121E+00
DAV:  17    -0.371272912358E+03   -0.14238E-02   -0.22408E-03 36483   0.303E-01    0.205E+00
DAV:  18    -0.371268293475E+03    0.46189E-02   -0.93953E-03 37743   0.603E-01    0.167E+00
DAV:  19    -0.371268796133E+03   -0.50266E-03   -0.22769E-03 34962   0.335E-01    0.130E+00
DAV:  20    -0.371269247186E+03   -0.45105E-03   -0.22585E-04 21606   0.974E-02    0.817E-01
DAV:  21    -0.371269391067E+03   -0.14388E-03   -0.63199E-05 16341   0.837E-02    0.662E-01
DAV:  22    -0.371270493809E+03   -0.11027E-02   -0.10534E-03 31641   0.212E-01    0.294E-01
DAV:  23    -0.371269990170E+03    0.50364E-03   -0.16237E-04 17142   0.136E-01    0.115E-01
DAV:  24    -0.371269872872E+03    0.11730E-03   -0.99691E-05 15144   0.752E-02    0.216E-01
DAV:  25    -0.371270171186E+03   -0.29831E-03   -0.34879E-05 13263   0.871E-02    0.411E-02
DAV:  26    -0.371270231379E+03   -0.60193E-04   -0.19025E-05 12795   0.527E-02    0.925E-02
DAV:  27    -0.371270136324E+03    0.95055E-04   -0.13483E-05 12750   0.533E-02    0.780E-03
DAV:  28    -0.371270108580E+03    0.27745E-04   -0.10728E-05 12615   0.381E-02    0.182E-02
DAV:  29    -0.371270110016E+03   -0.14365E-05   -0.86725E-06 12570   0.409E-02
   1 F= -.37127011E+03 E0= -.37127011E+03  d E =-.106132E-23  mag=     4.0000
```

Transport needs the bands' slopes within a few kT of each edge, which a uniform mesh smooths over where a valley is narrow. So the levels were found on an 8×8×6 mesh. No band bends sharply enough near an edge to need a finer spacing there. The mesh has 196 distinct k-points. 19 valence and 10 conduction levels come within 1.2 eV of the edges, and BoltzTraP2 fitted each by a Fourier series that reaches 92 Å in real space.

These are the levels in eV that VASP returned at the 160 k-points that come nearest to either edge, with the nearest first. V1 is the highest valence level and C1 the lowest conduction level.

| k | V3 | V2 | V1 | C1 | C2 | C3 |
| --- | --- | --- | --- | --- | --- | --- |
| (0.5, 0, 0) | 7.9963 | 8.0184 | 8.0538 | 9.0860 | 9.1099 | 9.1818 |
| (0, 0.5, 0.5) | 8.0607 | 8.2488 | 8.2892 | 9.2950 | 9.3157 | 9.4477 |
| (0.5, 0, 0.167) | 7.9916 | 8.0330 | 8.0703 | 9.0960 | 9.1155 | 9.1814 |
| (0.5, 0.125, 0) | 7.9466 | 8.0577 | 8.0739 | 9.1011 | 9.1332 | 9.1986 |
| (0.5, 0.125, 0.167) | 7.9805 | 8.0508 | 8.0736 | 9.1059 | 9.1372 | 9.1985 |
| (0.125, −0.375, 0.5) | 8.0376 | 8.2237 | 8.2689 | 9.2658 | 9.2873 | 9.4314 |
| (0.125, 0.5, 0.5) | 8.0341 | 8.2306 | 8.2661 | 9.2673 | 9.2905 | 9.4271 |
| (0.5, 0, 0.333) | 8.0320 | 8.0435 | 8.0980 | 9.1160 | 9.1249 | 9.1863 |
| (0.5, 0.125, −0.167) | 7.9753 | 8.0713 | 8.0947 | 9.1170 | 9.1404 | 9.1980 |
| (0, 0.375, 0.5) | 8.0617 | 8.2115 | 8.2557 | 9.2966 | 9.3166 | 9.4495 |
| (0.125, −0.375, −0.333) | 8.0253 | 8.2134 | 8.2502 | 9.2646 | 9.2846 | 9.4076 |
| (0.5, 0, 0.5) | 8.0427 | 8.0504 | 8.1115 | 9.1261 | 9.1289 | 9.1909 |
| (0.5, 0.125, 0.333) | 8.0058 | 8.0558 | 8.0966 | 9.1263 | 9.1460 | 9.2023 |
| (0, 0.5, 0.333) | 8.0504 | 8.2011 | 8.2449 | 9.2933 | 9.3170 | 9.4473 |
| (0.5, 0.25, 0) | 7.9073 | 8.0808 | 8.0897 | 9.1381 | 9.1688 | 9.2374 |
| (0.5, 0.125, −0.333) | 8.0230 | 8.0768 | 8.1135 | 9.1384 | 9.1510 | 9.2012 |
| (0.125, 0.5, −0.333) | 8.0221 | 8.1972 | 8.2365 | 9.2659 | 9.2946 | 9.4144 |
| (0.5, 0.25, 0.167) | 7.9421 | 8.0797 | 8.0845 | 9.1398 | 9.1713 | 9.2398 |
| (0.25, −0.375, 0.5) | 7.9881 | 8.1971 | 8.2341 | 9.2157 | 9.2364 | 9.3502 |
| (0.5, 0.125, 0.5) | 8.0310 | 8.0686 | 8.1157 | 9.1429 | 9.1526 | 9.2052 |
| (0.25, −0.375, −0.333) | 7.9794 | 8.1939 | 8.2250 | 9.2135 | 9.2367 | 9.3392 |
| (0, 0.375, 0.333) | 8.0509 | 8.1888 | 8.2225 | 9.2946 | 9.3092 | 9.4313 |
| (0.125, 0.5, 0.333) | 8.0163 | 8.1858 | 8.2222 | 9.2651 | 9.2890 | 9.4430 |
| (0.375, 0, 0) | 7.9871 | 8.0121 | 8.0426 | 9.1538 | 9.1609 | 9.2187 |
| (0.5, 0.25, −0.167) | 7.9535 | 8.0885 | 8.1034 | 9.1550 | 9.1758 | 9.2380 |
| (0.375, −0.125, 0) | 7.9445 | 8.0668 | 8.0919 | 9.1552 | 9.1578 | 9.2156 |
| (0.5, 0.25, 0.333) | 7.9683 | 8.0851 | 8.0957 | 9.1586 | 9.1788 | 9.2435 |
| (0.125, −0.25, 0.5) | 8.0444 | 8.1565 | 8.2164 | 9.2701 | 9.2862 | 9.4297 |
| (0.375, 0, 0.167) | 7.9719 | 8.0239 | 8.0544 | 9.1590 | 9.1647 | 9.2280 |
| (0.125, −0.375, 0.333) | 8.0162 | 8.1630 | 8.2153 | 9.2635 | 9.2916 | 9.4468 |
| (0.375, −0.125, −0.167) | 7.9876 | 8.0775 | 8.1067 | 9.1612 | 9.1616 | 9.2081 |
| (0.375, −0.125, 0.167) | 7.9622 | 8.0718 | 8.1050 | 9.1613 | 9.1620 | 9.2227 |
| (0.25, −0.25, 0.5) | 8.0062 | 8.1582 | 8.2123 | 9.2176 | 9.2294 | 9.3291 |
| (0.375, 0, −0.167) | 8.0019 | 8.0330 | 8.0654 | 9.1653 | 9.1664 | 9.2106 |
| (0.375, −0.25, 0) | 7.9090 | 8.1067 | 8.1299 | 9.1654 | 9.1813 | 9.2435 |
| (0.375, 0.125, 0) | 7.9450 | 8.0298 | 8.0327 | 9.1663 | 9.1812 | 9.2637 |
| (0.375, −0.125, −0.333) | 8.0125 | 8.0865 | 8.1365 | 9.1664 | 9.1734 | 9.2135 |
| (0.25, −0.25, −0.333) | 8.0021 | 8.1699 | 8.2081 | 9.2159 | 9.2244 | 9.3184 |
| (0.375, −0.25, −0.167) | 7.9447 | 8.1199 | 8.1404 | 9.1676 | 9.1827 | 9.2407 |
| (0.375, −0.125, 0.333) | 8.0129 | 8.0811 | 8.1298 | 9.1683 | 9.1720 | 9.2277 |
| (0.375, −0.125, 0.5) | 8.0265 | 8.0850 | 8.1470 | 9.1694 | 9.1780 | 9.2251 |
| (0.125, 0.375, 0.5) | 8.0366 | 8.1700 | 8.2050 | 9.2749 | 9.2952 | 9.4234 |
| (0.125, −0.25, −0.333) | 8.0333 | 8.1658 | 8.2049 | 9.2689 | 9.2758 | 9.4023 |
| (0.375, 0.125, 0.167) | 7.9663 | 8.0213 | 8.0320 | 9.1711 | 9.1874 | 9.2674 |
| (0.375, −0.25, 0.167) | 7.9482 | 8.1091 | 8.1399 | 9.1719 | 9.1853 | 9.2474 |
| (0.375, 0, 0.333) | 8.0251 | 8.0398 | 8.0819 | 9.1729 | 9.1737 | 9.2330 |
| (0.5, 0.375, 0) | 7.8918 | 8.0748 | 8.0791 | 9.1736 | 9.1895 | 9.2705 |
| (0, 0.375, −0.333) | 8.0519 | 8.1439 | 8.2015 | 9.2949 | 9.3228 | 9.4579 |
| (0.5, 0.25, −0.333) | 7.9941 | 8.0931 | 8.1128 | 9.1748 | 9.1843 | 9.2400 |
| (0.5, 0.375, 0.167) | 7.9236 | 8.0763 | 8.0766 | 9.1750 | 9.1882 | 9.2698 |
| (0.25, 0.5, 0.5) | 7.9845 | 8.1785 | 8.2002 | 9.2239 | 9.2427 | 9.3620 |
| (0.25, −0.375, 0.333) | 7.9703 | 8.1602 | 8.2002 | 9.2141 | 9.2393 | 9.3526 |
| (0.375, 0, −0.333) | 8.0392 | 8.0469 | 8.1000 | 9.1756 | 9.1822 | 9.2155 |
| (0.5, 0.25, 0.5) | 7.9927 | 8.0904 | 8.1101 | 9.1766 | 9.1848 | 9.2429 |
| (0.375, −0.25, −0.333) | 7.9785 | 8.1339 | 8.1627 | 9.1767 | 9.1844 | 9.2460 |
| (0.375, 0, 0.5) | 8.0461 | 8.0513 | 8.1068 | 9.1781 | 9.1851 | 9.2283 |
| (0.375, −0.375, 0) | 7.8967 | 8.1099 | 8.1254 | 9.1795 | 9.2012 | 9.2784 |
| (0.375, −0.25, 0.333) | 7.9877 | 8.1188 | 8.1591 | 9.1799 | 9.1892 | 9.2524 |
| (0.375, −0.375, −0.167) | 7.9177 | 8.1224 | 8.1355 | 9.1804 | 9.2010 | 9.2777 |
| (0.375, 0.125, −0.167) | 7.9903 | 8.0517 | 8.0559 | 9.1807 | 9.1859 | 9.2623 |
| (0.375, −0.25, 0.5) | 7.9925 | 8.1295 | 8.1714 | 9.1825 | 9.1875 | 9.2535 |
| (0.5, 0.375, −0.167) | 7.9324 | 8.0788 | 8.0850 | 9.1830 | 9.1939 | 9.2728 |
| (0.375, −0.375, 0.167) | 7.9304 | 8.1136 | 8.1322 | 9.1847 | 9.2036 | 9.2819 |
| (0.375, 0.25, 0) | 7.9136 | 8.0405 | 8.0410 | 9.1864 | 9.1980 | 9.3131 |
| (0.375, −0.375, −0.333) | 7.9542 | 8.1412 | 8.1541 | 9.1866 | 9.2011 | 9.2824 |
| (0.5, 0.375, 0.333) | 7.9583 | 8.0800 | 8.0826 | 9.1869 | 9.1912 | 9.2687 |
| (0.5, 0.5, 0) | 7.8947 | 8.0631 | 8.0672 | 9.1873 | 9.1963 | 9.2709 |
| (0.375, 0.125, 0.333) | 8.0054 | 8.0362 | 8.0533 | 9.1885 | 9.1968 | 9.2714 |
| (0.25, 0.5, −0.333) | 7.9769 | 8.1597 | 8.1864 | 9.2209 | 9.2457 | 9.3540 |
| (0, 0.25, 0.5) | 8.0650 | 8.1221 | 8.1863 | 9.3006 | 9.3168 | 9.4494 |
| (0.375, 0.25, 0.167) | 7.9466 | 8.0350 | 8.0361 | 9.1905 | 9.1998 | 9.3121 |
| (0.375, −0.375, 0.333) | 7.9577 | 8.1272 | 8.1488 | 9.1907 | 9.2041 | 9.2876 |
| (0.5, 0.5, 0.167) | 7.9158 | 8.0644 | 8.0682 | 9.1909 | 9.1961 | 9.2702 |
| (0.375, −0.375, 0.5) | 7.9633 | 8.1419 | 8.1602 | 9.1918 | 9.2016 | 9.2890 |
| (0.375, 0.5, 0) | 7.8987 | 8.0782 | 8.0864 | 9.1945 | 9.2094 | 9.2961 |
| (0.5, 0.375, −0.333) | 7.9613 | 8.0832 | 8.0889 | 9.1946 | 9.1963 | 9.2733 |
| (0.5, 0.375, 0.5) | 7.9631 | 8.0848 | 8.0865 | 9.1950 | 9.1972 | 9.2714 |
| (0.25, −0.375, −0.167) | 7.9393 | 8.1509 | 8.1802 | 9.2098 | 9.2390 | 9.3346 |
| (0.375, 0.5, −0.167) | 7.9245 | 8.0878 | 8.0963 | 9.1958 | 9.2094 | 9.2944 |
| (0.5, 0.5, 0.333) | 7.9604 | 8.0667 | 8.0692 | 9.1959 | 9.1990 | 9.2676 |
| (0.5, 0.5, 0.5) | 7.9806 | 8.0679 | 8.0694 | 9.1960 | 9.2036 | 9.2655 |
| (0.375, 0.125, −0.333) | 8.0450 | 8.0628 | 8.0747 | 9.1973 | 9.2002 | 9.2651 |
| (0.375, 0.25, −0.167) | 7.9674 | 8.0547 | 8.0575 | 9.1974 | 9.2041 | 9.3130 |
| (0.375, 0.5, 0.167) | 7.9132 | 8.0817 | 8.0899 | 9.1985 | 9.2093 | 9.2988 |
| (0.375, 0.375, 0) | 7.9010 | 8.0461 | 8.0527 | 9.1990 | 9.2082 | 9.3143 |
| (0.25, −0.25, 0.333) | 7.9940 | 8.1232 | 8.1752 | 9.2150 | 9.2344 | 9.3307 |
| (0.125, −0.375, −0.167) | 7.9867 | 8.1417 | 8.1750 | 9.2612 | 9.2874 | 9.3989 |
| (0.375, 0.5, −0.333) | 7.9544 | 8.1039 | 8.1109 | 9.2011 | 9.2090 | 9.2944 |
| (0.375, 0.125, 0.5) | 8.0492 | 8.0550 | 8.0729 | 9.2023 | 9.2030 | 9.2701 |
| (0.375, 0.375, 0.167) | 7.9350 | 8.0448 | 8.0499 | 9.2029 | 9.2065 | 9.3134 |
| (0.125, 0.375, −0.333) | 8.0240 | 8.1239 | 8.1715 | 9.2728 | 9.2998 | 9.4230 |
| (0.25, 0.5, 0.333) | 7.9560 | 8.1508 | 8.1714 | 9.2228 | 9.2424 | 9.3691 |
| (0.375, 0.375, −0.167) | 7.9464 | 8.0555 | 8.0637 | 9.2040 | 9.2115 | 9.3127 |
| (0.375, 0.5, 0.333) | 7.9473 | 8.0959 | 8.1024 | 9.2042 | 9.2078 | 9.3004 |
| (0.375, 0.25, 0.333) | 7.9709 | 8.0465 | 8.0474 | 9.2054 | 9.2075 | 9.3118 |
| (0.375, 0.5, 0.5) | 7.9691 | 8.1090 | 8.1134 | 9.2056 | 9.2075 | 9.2975 |
| (0.125, 0.375, 0.333) | 8.0192 | 8.1463 | 8.1679 | 9.2728 | 9.2886 | 9.4202 |
| (0.375, 0.375, 0.333) | 7.9723 | 8.0542 | 8.0574 | 9.2078 | 9.2119 | 9.3091 |
| (0.25, −0.375, 0) | 7.9026 | 8.1201 | 8.1479 | 9.2082 | 9.2394 | 9.3379 |
| (0.25, −0.25, 0) | 7.9087 | 8.1007 | 8.1292 | 9.2091 | 9.2305 | 9.3141 |
| (0.25, −0.375, 0.167) | 7.9332 | 8.1263 | 8.1585 | 9.2102 | 9.2400 | 9.3452 |
| (0.25, −0.25, −0.167) | 7.9607 | 8.1360 | 8.1647 | 9.2117 | 9.2265 | 9.3105 |
| (0.25, −0.25, 0.167) | 7.9462 | 8.0992 | 8.1354 | 9.2107 | 9.2340 | 9.3233 |
| (0.375, 0.375, 0.5) | 7.9826 | 8.0637 | 8.0702 | 9.2118 | 9.2166 | 9.3077 |
| (0.375, 0.25, −0.333) | 8.0147 | 8.0638 | 8.0686 | 9.2119 | 9.2124 | 9.3145 |
| (0.375, 0.375, −0.333) | 7.9799 | 8.0636 | 8.0737 | 9.2125 | 9.2136 | 9.3104 |
| (0.375, 0.25, 0.5) | 8.0096 | 8.0597 | 8.0641 | 9.2135 | 9.2163 | 9.3137 |
| (0.25, −0.125, 0.5) | 8.0297 | 8.0909 | 8.1598 | 9.2271 | 9.2295 | 9.3233 |
| (0.125, −0.25, 0.333) | 8.0169 | 8.0987 | 8.1597 | 9.2677 | 9.2931 | 9.4374 |
| (0.25, −0.125, 0) | 7.9365 | 8.0508 | 8.0732 | 9.2158 | 9.2250 | 9.3030 |
| (0.25, 0.5, 0) | 7.9055 | 8.0963 | 8.1153 | 9.2159 | 9.2441 | 9.3573 |
| (0.25, 0.5, −0.167) | 7.9449 | 8.1166 | 8.1420 | 9.2170 | 9.2456 | 9.3536 |
| (0.25, −0.125, 0.167) | 7.9529 | 8.0529 | 8.0803 | 9.2178 | 9.2316 | 9.3163 |
| (0.125, 0.5, −0.167) | 7.9839 | 8.1207 | 8.1571 | 9.2622 | 9.2955 | 9.4120 |
| (0.25, −0.125, −0.167) | 7.9915 | 8.0794 | 8.1096 | 9.2183 | 9.2195 | 9.3008 |
| (0.125, −0.125, 0.5) | 8.0429 | 8.0790 | 8.1568 | 9.2783 | 9.2874 | 9.4344 |
| (0.25, 0.5, 0.167) | 7.9182 | 8.1117 | 8.1305 | 9.2188 | 9.2435 | 9.3642 |
| (0.25, −0.125, −0.333) | 8.0258 | 8.1028 | 8.1555 | 9.2204 | 9.2253 | 9.3117 |
| (0, 0.25, 0.333) | 8.0530 | 8.1186 | 8.1548 | 9.2985 | 9.3039 | 9.4181 |
| (0.25, 0, −0.167) | 7.9954 | 8.0270 | 8.0539 | 9.2212 | 9.2296 | 9.3259 |
| (0.25, −0.125, 0.333) | 8.0124 | 8.0714 | 8.1203 | 9.2233 | 9.2343 | 9.3254 |
| (0.25, 0, 0) | 7.9549 | 8.0085 | 8.0217 | 9.2248 | 9.2273 | 9.3201 |
| (0.25, 0, 0.167) | 7.9511 | 8.0210 | 8.0324 | 9.2284 | 9.2389 | 9.3303 |
| (0.25, 0.375, 0) | 7.9085 | 8.0480 | 8.0598 | 9.2284 | 9.2456 | 9.3772 |
| (0.25, 0, −0.333) | 8.0338 | 8.0503 | 8.1047 | 9.2297 | 9.2378 | 9.3375 |
| (0.125, 0.5, 0.167) | 7.9678 | 8.1129 | 8.1453 | 9.2614 | 9.2900 | 9.4326 |
| (0.25, 0.375, −0.167) | 7.9604 | 8.0600 | 8.0828 | 9.2300 | 9.2486 | 9.3745 |
| (0, 0.5, 0.167) | 8.0272 | 8.0974 | 8.1439 | 9.2899 | 9.3193 | 9.4420 |
| (0.25, 0.125, 0) | 7.9344 | 8.0087 | 8.0097 | 9.2321 | 9.2328 | 9.3619 |
| (0.25, 0.375, 0.167) | 7.9235 | 8.0634 | 8.0708 | 9.2322 | 9.2447 | 9.3777 |
| (0.125, −0.125, −0.333) | 8.0397 | 8.0869 | 8.1422 | 9.2731 | 9.2763 | 9.4064 |
| (0.25, 0.125, −0.167) | 7.9911 | 8.0317 | 8.0329 | 9.2336 | 9.2377 | 9.3767 |
| (0.25, 0.375, −0.333) | 7.9953 | 8.0889 | 8.1217 | 9.2352 | 9.2511 | 9.3710 |
| (0, 0.125, 0.5) | 8.0553 | 8.0707 | 8.1399 | 9.3047 | 9.3153 | 9.4438 |
| (0.25, 0.25, 0) | 7.9180 | 8.0185 | 8.0221 | 9.2354 | 9.2408 | 9.3937 |
| (0.125, −0.375, 0.167) | 7.9636 | 8.1003 | 8.1392 | 9.2601 | 9.2929 | 9.4281 |
| (0.25, 0, 0.333) | 8.0188 | 8.0432 | 8.0697 | 9.2363 | 9.2447 | 9.3437 |
| (0.125, 0.25, 0.5) | 8.0400 | 8.0874 | 8.1389 | 9.2845 | 9.2994 | 9.4246 |
| (0.25, 0.375, 0.333) | 7.9723 | 8.0965 | 8.1046 | 9.2377 | 9.2454 | 9.3741 |
| (0.25, 0.125, 0.167) | 7.9395 | 8.0167 | 8.0171 | 9.2378 | 9.2426 | 9.3562 |
| (0.25, 0.25, −0.167) | 7.9755 | 8.0342 | 8.0459 | 9.2388 | 9.2459 | 9.4002 |
| (0.25, 0.375, 0.5) | 7.9963 | 8.1106 | 8.1318 | 9.2390 | 9.2490 | 9.3697 |
| (0.25, 0.25, 0.167) | 7.9394 | 8.0267 | 8.0270 | 9.2402 | 9.2426 | 9.3759 |
| (0.125, −0.25, −0.167) | 7.9934 | 8.1088 | 8.1345 | 9.2652 | 9.2744 | 9.3846 |
| (0.25, 0, 0.5) | 8.0454 | 8.0550 | 8.1115 | 9.2408 | 9.2413 | 9.3455 |
| (0, 0.25, −0.333) | 8.0501 | 8.0559 | 8.1341 | 9.2984 | 9.3214 | 9.4568 |
| (0.25, 0.125, −0.333) | 8.0392 | 8.0524 | 8.0776 | 9.2448 | 9.2470 | 9.3831 |
| (0.25, 0.25, −0.333) | 8.0189 | 8.0525 | 8.0835 | 9.2464 | 9.2532 | 9.3951 |
| (0, 0, 0.5) | 8.0573 | 8.0727 | 8.1283 | 9.3065 | 9.3146 | 9.4400 |
| (0.25, 0.125, 0.333) | 8.0017 | 8.0405 | 8.0479 | 9.2471 | 9.2524 | 9.3706 |
| (0.25, 0.25, 0.333) | 7.9758 | 8.0497 | 8.0558 | 9.2482 | 9.2495 | 9.3759 |
| (0, 0.375, 0.167) | 8.0275 | 8.0927 | 8.1267 | 9.2909 | 9.3088 | 9.4244 |
| (0.25, 0.25, 0.5) | 8.0184 | 8.0597 | 8.0873 | 9.2510 | 9.2551 | 9.3860 |
| (0.125, 0, 0.5) | 8.0481 | 8.0664 | 8.1242 | 9.2866 | 9.2931 | 9.4412 |
| (0.25, 0.125, 0.5) | 8.0419 | 8.0549 | 8.0842 | 9.2514 | 9.2535 | 9.3818 |
| (0.125, −0.375, 0) | 7.9397 | 8.0894 | 8.1177 | 9.2589 | 9.2912 | 9.4067 |
| (0.125, 0.125, 0.5) | 8.0469 | 8.0667 | 8.1158 | 9.2895 | 9.2993 | 9.4310 |
| (0.125, 0.5, 0) | 7.9421 | 8.0837 | 8.1101 | 9.2600 | 9.2927 | 9.4182 |
| (0.125, 0.25, −0.333) | 8.0318 | 8.0620 | 8.1136 | 9.2814 | 9.2994 | 9.4343 |
| (0.125, −0.25, 0) | 7.9382 | 8.0589 | 8.0771 | 9.2626 | 9.2834 | 9.3895 |

BoltzTraP2 returned 8.2891 eV for the valence band's top and 9.0862 eV for the conduction band's bottom. Their difference is a gap of 0.797 eV, against 0.339 eV in the run that relaxed the cell, which had rVV10 and other settings, and no Hubbard term. The gap is left as it is, with no hybrid's correction.

A series can swing between its points, so 40 further k-points beside the edges were calculated and kept out of the fit:

| k | V1 calculated | V1 fitted | C1 calculated | C1 fitted |
| --- | --- | --- | --- | --- |
| (0.004, 0.366, 0.493) | 8.2506 | 8.2507 | 9.2969 | 9.2969 |
| (−0.02, 0.369, −0.481) | 8.2554 | 8.2553 | 9.2955 | 9.2956 |
| (−0.012, 0.399, 0.453) | 8.2687 | 8.2689 | 9.2954 | 9.2954 |
| (−0.051, 0.419, −0.462) | 8.2754 | 8.2752 | 9.2893 | 9.2896 |
| (0.004, 0.491, 0.493) | 8.2888 | 8.2889 | 9.2949 | 9.2950 |
| (−0.02, 0.494, −0.481) | 8.2879 | 8.2880 | 9.2941 | 9.2941 |
| (−0.012, −0.476, 0.453) | 8.2827 | 8.2827 | 9.2946 | 9.2947 |
| (−0.051, −0.456, −0.462) | 8.2731 | 8.2731 | 9.2903 | 9.2902 |
| (0.129, 0.491, 0.493) | 8.2615 | 8.2615 | 9.2663 | 9.2663 |
| (0.105, 0.494, −0.481) | 8.2713 | 8.2713 | 9.2746 | 9.2746 |
| (0.113, −0.476, 0.453) | 8.2693 | 8.2692 | 9.2707 | 9.2708 |
| (0.074, −0.456, −0.462) | 8.2848 | 8.2848 | 9.2837 | 9.2839 |
| (0.129, −0.384, 0.493) | 8.2696 | 8.2696 | 9.2642 | 9.2641 |
| (0.105, −0.382, −0.481) | 8.2734 | 8.2734 | 9.2734 | 9.2736 |
| (0.113, −0.351, 0.453) | 8.2526 | 8.2526 | 9.2707 | 9.2709 |
| (0.074, −0.331, −0.462) | 8.2530 | 8.2531 | 9.2851 | 9.2856 |
| (0.129, −0.384, −0.341) | 8.2538 | 8.2538 | 9.2631 | 9.2631 |
| (0.105, −0.382, −0.315) | 8.2431 | 8.2431 | 9.2719 | 9.2721 |
| (0.113, −0.351, −0.38) | 8.2572 | 8.2572 | 9.2705 | 9.2707 |
| (0.074, −0.331, −0.295) | 8.2135 | 8.2129 | 9.2830 | 9.2834 |
| (−0.496, −0.009, −0.007) | 8.0539 | 8.0538 | 9.0862 | 9.0862 |
| (0.48, −0.007, 0.019) | 8.0543 | 8.0543 | 9.0884 | 9.0885 |
| (0.488, 0.024, −0.047) | 8.0570 | 8.0569 | 9.0889 | 9.0894 |
| (0.449, 0.044, 0.038) | 8.0484 | 8.0492 | 9.1041 | 9.1042 |
| (−0.496, −0.009, 0.159) | 8.0704 | 8.0702 | 9.0959 | 9.0960 |
| (0.48, −0.007, 0.185) | 8.0735 | 8.0733 | 9.1002 | 9.0999 |
| (0.488, 0.024, 0.12) | 8.0601 | 8.0606 | 9.0921 | 9.0921 |
| (0.449, 0.044, 0.205) | 8.0636 | 8.0645 | 9.1155 | 9.1149 |
| (−0.496, −0.009, 0.326) | 8.0980 | 8.0980 | 9.1160 | 9.1161 |
| (0.48, −0.007, 0.352) | 8.1001 | 8.1001 | 9.1198 | 9.1195 |
| (0.488, 0.024, 0.286) | 8.0868 | 8.0873 | 9.1106 | 9.1106 |
| (0.449, 0.044, 0.371) | 8.0906 | 8.0914 | 9.1356 | 9.1351 |
| (−0.496, 0.116, −0.007) | 8.0736 | 8.0735 | 9.0991 | 9.0992 |
| (0.48, 0.119, 0.019) | 8.0655 | 8.0654 | 9.1028 | 9.1027 |
| (0.488, 0.149, −0.047) | 8.0799 | 8.0795 | 9.1120 | 9.1123 |
| (0.449, 0.169, 0.038) | 8.0602 | 8.0595 | 9.1283 | 9.1284 |
| (−0.496, 0.116, 0.159) | 8.0730 | 8.0731 | 9.1034 | 9.1034 |
| (0.48, 0.119, 0.185) | 8.0683 | 8.0683 | 9.1103 | 9.1100 |
| (0.488, 0.149, 0.12) | 8.0700 | 8.0698 | 9.1097 | 9.1098 |
| (0.449, 0.169, 0.205) | 8.0609 | 8.0601 | 9.1372 | 9.1373 |

Over all the bands, weighted by how near each level is to its edge, the root mean square miss is 0.6 meV, or 2% of kT at 300 K. The series doesn't overshoot the calculated edges.

### Valleys and band edges

A valley is a minimum of a band's distance from the gap. Minima with a barrier of under 15 meV between them count as one valley, which is placed at a point of symmetry if it holds one, and its depth is that of its lowest point. These lie within 0.3 eV of their edge. Copies are those that symmetry makes, less any that are joined in that way, and more copies or bands hold more carriers at the same energy. Each band here holds one electron to a cell, since the two spins are counted apart.

| Carriers | k | Depth (eV) | Copies | Bands |
| --- | --- | --- | --- | --- |
| holes | (0, 0.5, 0.5) | 0.000 | 1 | 1 |
| holes | (0, 0.5, 0.5) | 0.040 | 1 | 1 |
| holes | (0, 0.5, 0.5) | 0.222 | 1 | 1 |
| holes | (0, 0, 0.5) | 0.231 | 1 | 1 |
| electrons | (0.5, 0, 0) | 0.000 | 1 | 1 |
| electrons | (0.5, 0, 0) | 0.024 | 1 | 1 |
| electrons | (0.5, 0, 0) | 0.094 | 1 | 1 |
| electrons | (0.5, 0, 0) | 0.118 | 1 | 1 |
| electrons | (0.5, 0, 0) | 0.298 | 1 | 1 |

The highest valence band is 0.29 eV wide among the calculated points, and the lowest conduction band 0.22 eV.

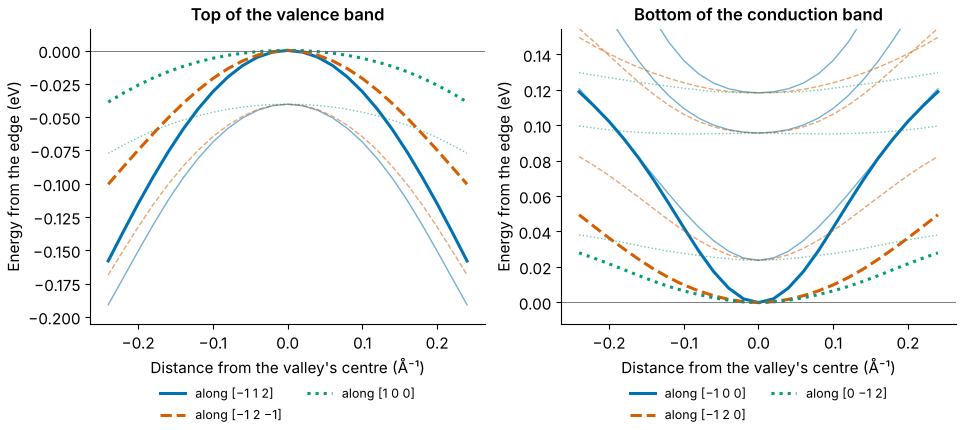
The interpolated bands of CrGaPRu3O9 (S34) near each edge, in r²SCAN+U, along the three principal axes of that side's conductivity. Thick lines are the band at the edge, and thin ones any of the next three that come into view. The two panels have their own scales.

The band at the holes' edge, in eV from that edge, through k = (0, 0.5, 0.5):

| Distance (Å⁻¹) | Along [−1 1 2] | Along [−1 2 −1] | Along [1 0 0] |
| --- | --- | --- | --- |
| −0.24 | −0.1580 | −0.1004 | −0.0387 |
| −0.22 | −0.1362 | −0.0875 | −0.0320 |
| −0.20 | −0.1150 | −0.0748 | −0.0260 |
| −0.18 | −0.0950 | −0.0625 | −0.0206 |
| −0.16 | −0.0763 | −0.0507 | −0.0159 |
| −0.14 | −0.0592 | −0.0397 | −0.0119 |
| −0.12 | −0.0440 | −0.0298 | −0.0086 |
| −0.10 | −0.0309 | −0.0210 | −0.0058 |
| −0.08 | −0.0199 | −0.0136 | −0.0036 |
| −0.06 | −0.0112 | −0.0077 | −0.0020 |
| −0.04 | −0.0049 | −0.0034 | −0.0008 |
| −0.02 | −0.0012 | −0.0008 | −0.0001 |
| 0.00 | 0.0001 | 0.0001 | 0.0001 |
| 0.02 | −0.0012 | −0.0008 | −0.0001 |
| 0.04 | −0.0049 | −0.0034 | −0.0008 |
| 0.06 | −0.0112 | −0.0077 | −0.0020 |
| 0.08 | −0.0199 | −0.0136 | −0.0036 |
| 0.10 | −0.0309 | −0.0210 | −0.0058 |
| 0.12 | −0.0440 | −0.0298 | −0.0086 |
| 0.14 | −0.0592 | −0.0397 | −0.0119 |
| 0.16 | −0.0763 | −0.0507 | −0.0159 |
| 0.18 | −0.0950 | −0.0625 | −0.0206 |
| 0.20 | −0.1150 | −0.0748 | −0.0260 |
| 0.22 | −0.1362 | −0.0875 | −0.0320 |
| 0.24 | −0.1580 | −0.1004 | −0.0387 |

Its rise is its mean move away from the gap at ±0.04 Å⁻¹, and a parabola has m/mₑ = 3.81 eV Å² × k² over that rise. These masses are the fitted series' at this one point, and the next section's average over all the warm carriers.

| Along | Rise (meV) | Mass (mₑ) |
| --- | --- | --- |
| [−1 1 2] | 5.00 | 1.2 |
| [−1 2 −1] | 3.50 | 1.7 |
| [1 0 0] | 0.90 | 6.8 |

The band at the electrons' edge, in eV from that edge, through k = (0.5, 0, 0):

| Distance (Å⁻¹) | Along [−1 0 0] | Along [−1 2 0] | Along [0 −1 2] |
| --- | --- | --- | --- |
| −0.24 | 0.1189 | 0.0494 | 0.0279 |
| −0.22 | 0.1109 | 0.0428 | 0.0249 |
| −0.20 | 0.1022 | 0.0363 | 0.0217 |
| −0.18 | 0.0923 | 0.0301 | 0.0184 |
| −0.16 | 0.0813 | 0.0242 | 0.0150 |
| −0.14 | 0.0690 | 0.0187 | 0.0118 |
| −0.12 | 0.0558 | 0.0139 | 0.0089 |
| −0.10 | 0.0422 | 0.0098 | 0.0064 |
| −0.08 | 0.0290 | 0.0064 | 0.0043 |
| −0.06 | 0.0173 | 0.0037 | 0.0025 |
| −0.04 | 0.0080 | 0.0016 | 0.0011 |
| −0.02 | 0.0019 | 0.0003 | 0.0002 |
| 0.00 | −0.0002 | −0.0002 | −0.0002 |
| 0.02 | 0.0019 | 0.0003 | 0.0002 |
| 0.04 | 0.0080 | 0.0016 | 0.0011 |
| 0.06 | 0.0173 | 0.0037 | 0.0025 |
| 0.08 | 0.0290 | 0.0064 | 0.0043 |
| 0.10 | 0.0422 | 0.0098 | 0.0064 |
| 0.12 | 0.0558 | 0.0139 | 0.0089 |
| 0.14 | 0.0690 | 0.0187 | 0.0118 |
| 0.16 | 0.0813 | 0.0242 | 0.0150 |
| 0.18 | 0.0923 | 0.0301 | 0.0184 |
| 0.20 | 0.1022 | 0.0363 | 0.0217 |
| 0.22 | 0.1109 | 0.0428 | 0.0249 |
| 0.24 | 0.1189 | 0.0494 | 0.0279 |

Its rises and masses are found in the same way.

| Along | Rise (meV) | Mass (mₑ) |
| --- | --- | --- |
| [−1 0 0] | 8.20 | 0.74 |
| [−1 2 0] | 1.80 | 3.4 |
| [0 −1 2] | 1.30 | 4.7 |

### Effective masses

The mass that counts for conduction averages over every valley and band that the carriers occupy. With one time τ between collisions, σ = ne²τ/m, so the calculated σ/τ and n give the tensor 1/m without any knowledge of τ.

For holes at 300 K, BoltzTraP2 returned these densities and conductivities, with σ/τ in 10¹⁶ S/(m s):

| Fermi level into the band (eV) | Holes per cm³ | xx | xy | xz | yy | yz | zz |
| --- | --- | --- | --- | --- | --- | --- | --- |
| −0.220 | 1.36×10¹⁶ | 0.0059 | −0.0010 | 0.0005 | 0.0183 | 0.0032 | 0.0206 |
| −0.200 | 2.95×10¹⁶ | 0.0128 | −0.0021 | 0.0011 | 0.0396 | 0.0070 | 0.0446 |
| −0.180 | 6.40×10¹⁶ | 0.0276 | −0.0046 | 0.0024 | 0.0859 | 0.0152 | 0.0967 |
| −0.160 | 1.39×10¹⁷ | 0.0599 | −0.0100 | 0.0051 | 0.1861 | 0.0330 | 0.2094 |
| −0.140 | 3.00×10¹⁷ | 0.1298 | −0.0218 | 0.0111 | 0.4031 | 0.0715 | 0.4536 |
| −0.120 | 6.50×10¹⁷ | 0.2808 | −0.0471 | 0.0241 | 0.8724 | 0.1548 | 0.9816 |
| −0.100 | 1.41×10¹⁸ | 0.6068 | −0.1016 | 0.0521 | 1.8842 | 0.3342 | 2.1198 |
| −0.080 | 3.03×10¹⁸ | 1.3062 | −0.2181 | 0.1123 | 4.0534 | 0.7188 | 4.5583 |
| −0.060 | 6.47×10¹⁸ | 2.7901 | −0.4633 | 0.2405 | 8.6465 | 1.5319 | 9.7152 |
| −0.040 | 1.36×10¹⁹ | 5.8686 | −0.9641 | 0.5088 | 18.1374 | 3.2079 | 20.3423 |
| −0.020 | 2.80×10¹⁹ | 11.9975 | −1.9296 | 1.0512 | 36.8896 | 6.5019 | 41.2261 |
| 0.000 | 5.52×10¹⁹ | 23.4192 | −3.6271 | 2.0883 | 71.3910 | 12.5024 | 79.2505 |

Between those rows, the 1.0×10¹⁷ holes per cm³ of a net doping of 10¹⁷ have this σ/τ, in the same unit:

```
    0.0432    -0.0072     0.0037
   -0.0072     0.1342     0.0238
    0.0037     0.0238     0.1510
```

Dividing by ne²/mₑ = 0.2818, also in that unit, gives 1/m in 1/mₑ:

```
    0.153    -0.026     0.013
   -0.026     0.476     0.084
    0.013     0.084     0.536
```

Its principal masses are 1.7 along [−1 1 2], 2.4 along [−1 2 −1] and 6.7 along [1 0 0]. The conductivity mass of grains side by side is their harmonic mean, 2.57 mₑ. The Fermi level lies 0.168 eV from the edge, inside the gap, where one parabolic band of free electrons would hold 3.71×10¹⁶ per cm³. The density-of-states mass is therefore (1.00×10¹⁷/3.71×10¹⁶)^(2/3) = 1.94 mₑ.

With four different tenths of the k-points left out of the fit, though never the two at the edges, the conductivity mass is 2.568, 2.577, 2.575 and 2.566. Its largest change, 0.0086 mₑ, is taken as the error from the sampling.

For electrons at 300 K, BoltzTraP2 returned these densities and conductivities, with σ/τ in 10¹⁶ S/(m s):

| Fermi level into the band (eV) | Electrons per cm³ | xx | xy | xz | yy | yz | zz |
| --- | --- | --- | --- | --- | --- | --- | --- |
| −0.247 | 1.02×10¹⁶ | 0.0151 | −0.0005 | 0.0002 | 0.0041 | 0.0001 | 0.0011 |
| −0.227 | 2.22×10¹⁶ | 0.0327 | −0.0010 | 0.0005 | 0.0089 | 0.0002 | 0.0023 |
| −0.207 | 4.81×10¹⁶ | 0.0709 | −0.0022 | 0.0011 | 0.0194 | 0.0005 | 0.0050 |
| −0.187 | 1.04×10¹⁷ | 0.1536 | −0.0048 | 0.0023 | 0.0420 | 0.0011 | 0.0109 |
| −0.167 | 2.26×10¹⁷ | 0.3328 | −0.0103 | 0.0051 | 0.0910 | 0.0025 | 0.0236 |
| −0.147 | 4.90×10¹⁷ | 0.7209 | −0.0224 | 0.0110 | 0.1971 | 0.0054 | 0.0510 |
| −0.127 | 1.06×10¹⁸ | 1.5606 | −0.0485 | 0.0237 | 0.4266 | 0.0116 | 0.1104 |
| −0.107 | 2.30×10¹⁸ | 3.3731 | −0.1052 | 0.0512 | 0.9223 | 0.0252 | 0.2383 |
| −0.087 | 4.96×10¹⁸ | 7.2669 | −0.2280 | 0.1098 | 1.9878 | 0.0544 | 0.5120 |
| −0.067 | 1.07×10¹⁹ | 15.5482 | −0.4940 | 0.2327 | 4.2566 | 0.1170 | 1.0891 |
| −0.047 | 2.28×10¹⁹ | 32.8022 | −1.0687 | 0.4808 | 8.9947 | 0.2494 | 2.2703 |
| −0.027 | 4.79×10¹⁹ | 67.3573 | −2.3006 | 0.9462 | 18.5189 | 0.5220 | 4.5517 |
| −0.007 | 9.78×10¹⁹ | 131.9870 | −4.8753 | 1.7078 | 36.3909 | 1.0560 | 8.5317 |

Between those rows, the 1.0×10¹⁷ electrons per cm³ of a net doping of 10¹⁷ have this σ/τ, in the same unit:

```
    0.147144    -0.004567     0.002243
   -0.004567     0.040218     0.001096
    0.002243     0.001096     0.010418
```

Dividing by ne²/mₑ = 0.2818, also in that unit, gives 1/m in 1/mₑ:

```
    0.52217    -0.01621     0.00796
   -0.01621     0.14272     0.00389
    0.00796     0.00389     0.03697
```

Its principal masses are 1.9 along [1 0 0], 7.0 along [−1 2 0] and 27 along [0 −1 2]. The conductivity mass of grains side by side is their harmonic mean, 4.27 mₑ. The Fermi level lies 0.188 eV from the edge, inside the gap, where one parabolic band of free electrons would hold 1.73×10¹⁶ per cm³. The density-of-states mass is therefore (1.00×10¹⁷/1.73×10¹⁶)^(2/3) = 3.22 mₑ.

With four different tenths of the k-points left out of the fit, though never the two at the edges, the conductivity mass is 4.289, 4.302, 4.294 and 4.288. Its largest change, 0.028 mₑ, is taken as the error from the sampling. BoltzTraP2's four fits and sums, for both carriers, took 20 s on 4 CPUs (AMD EPYC).

Hotter carriers reach further from the edge, where a band is no longer a parabola and other valleys begin:

| Carriers | T (K) | Lightest | Middle | Heaviest | Conductivity mass | Density-of-states mass |
| --- | --- | --- | --- | --- | --- | --- |
| holes | 300 | 1.68 | 2.38 | 6.66 | 2.57 | 1.94 |
| holes | 600 | 3.01 | 4.29 | 9.69 | 4.49 | 2.82 |
| holes | 900 | 4.98 | 7.37 | 14.3 | 7.39 | 3.55 |
| electrons | 300 | 1.91 | 7.03 | 27.3 | 4.27 | 3.22 |
| electrons | 600 | 3.58 | 16.3 | over 30 | 8.50 | 4.75 |
| electrons | 900 | 4.92 | 26.5 | over 30 | 12.1 | 5.31 |

### Polarons

A carrier in a polar crystal polarises the ions round it, and drags that cloud along. The coupling comes from the gap between the electronic permittivity ε∞ and the static one ε₀, which were calculated with the infrared response:

```
    6.776    -0.080    -0.119
   -0.080     5.612     0.367
   -0.119     0.367     6.244
```

```
   11.583     0.055    -0.305
    0.055    11.594     0.194
   -0.305     0.194    11.893
```

For long waves along x, y and z the longitudinal modes are the zeros of ε(ω), and each contributes a part of 1/ε∞ − 1/ε₀, here divided by three for the mean over the directions. The strongest are:

| Wave along | Energy (meV) | Frequency (THz) | Part of 1/ε∞ − 1/ε₀ |
| --- | --- | --- | --- |
| y | 100.6 | 24.32 | 0.0066 |
| y | 79.6 | 19.26 | 0.0060 |
| x | 88.7 | 21.44 | 0.0049 |
| z | 125.6 | 30.38 | 0.0044 |
| z | 102.5 | 24.77 | 0.0040 |
| x | 117.4 | 28.40 | 0.0028 |
| y | 65.4 | 15.82 | 0.0018 |
| y | 97.7 | 23.62 | 0.0017 |
| y | 80.8 | 19.54 | 0.0017 |
| z | 68.9 | 16.66 | 0.0015 |
| z | 67.1 | 16.23 | 0.0014 |
| y | 47.9 | 11.59 | 0.0014 |
| x | 99.5 | 24.07 | 0.0013 |
| y | 52.9 | 12.80 | 0.0012 |
| z | 71.7 | 17.33 | 0.0012 |
| z | 84.8 | 20.50 | 0.0010 |
| z | 17.0 | 4.12 | 0.0010 |
| z | 74.5 | 18.01 | 0.0009 |
| z | 65.4 | 15.81 | 0.0008 |
| x | 26.1 | 6.31 | 0.0007 |
| x | 122.4 | 29.59 | 0.0007 |
| z | 77.3 | 18.70 | 0.0007 |
| x | 70.8 | 17.13 | 0.0007 |
| y | 15.1 | 3.66 | 0.0007 |
| y | 122.4 | 29.60 | 0.0007 |
| z | 115.3 | 27.88 | 0.0007 |
| z | 58.5 | 14.13 | 0.0006 |
| z | 75.4 | 18.23 | 0.0006 |
| x | 69.9 | 16.89 | 0.0006 |
| x | 76.3 | 18.46 | 0.0006 |

All of them add up to 0.0764. They are replaced by the one phonon that a slow carrier would absorb as often, which is 59.3 meV at 300 K.

For holes, with their conductivity mass at 300 K, Fröhlich's coupling is α = (1/ε∞ − 1/ε₀) √(m Ry/ħω) = 0.0764 × √(2.57 × 13.606/0.0593) = 1.86. Feynman's model ties the carrier by a spring to a second particle that stands for the cloud, and chooses its two frequencies v and w, in units of ω, to make the energy least. At 0 K they are 3.22 and 2.75, which binds the polaron by 113 meV. At 300 K the free energy is least for 4.04 and 3.12. The length √(ħ/mω) is 7.1 Å, so the radius is 7.1 × √(3v/(2(v² − w²))) = 6.8 Å. That is only a few atoms, so the continuum is marginal. The mass rises by a factor of about (v/w)² = 1.68, and Hellwarth and Biaggio's formula gives a mobility of 6.2 cm²/(V s).

For electrons, with their conductivity mass at 300 K, Fröhlich's coupling is α = (1/ε∞ − 1/ε₀) √(m Ry/ħω) = 0.0764 × √(4.27 × 13.606/0.0593) = 2.39. Feynman's model ties the carrier by a spring to a second particle that stands for the cloud, and chooses its two frequencies v and w, in units of ω, to make the energy least. At 0 K they are 3.31 and 2.66, which binds the polaron by 147 meV. At 300 K the free energy is least for 4.25 and 3.00. The length √(ħ/mω) is 5.5 Å, so the radius is 5.5 × √(3v/(2(v² − w²))) = 4.6 Å. That is under 5 Å, no more than a few bonds, so the continuum fails: its binding isn't to be believed, and its mass and mobility aren't given. Such a carrier is likely to trap itself on one site and move by hopping.

| Carriers | T (K) | Phonon (meV) | α | v | w | Radius (Å) | Mobility (cm²/(V s)) |
| --- | --- | --- | --- | --- | --- | --- | --- |
| holes | 300 | 59.3 | 1.86 | 4.04 | 3.12 | 6.8 | 6.2 |
| holes | 600 | 64.2 | 1.79 | 6.31 | 5.13 | 5.7 | 2.8 |
| holes | 900 | 65.0 | 1.77 | 8.84 | 7.42 | 5.1 | 2.1 |
| electrons | 300 | 59.3 | 2.39 | 4.25 | 3.00 | 4.6 | none |
| electrons | 600 | 64.2 | 2.30 | 6.57 | 4.98 | 3.9 | none |
| electrons | 900 | 65.0 | 2.29 | 9.13 | 7.25 | 3.5 | none |

The model takes one round, parabolic band, with its mass at 300 K in every row, and one phonon, and leaves out the short-range pull of the lattice, which can trap a carrier even where the radius is large.

### The undoped crystal, and its dopants

A band holds carriers as N = 2(m kT/2πħ²)^(3/2) levels at its edge would, with m the density-of-states mass above. Heat then excites nᵢ = √(N_c N_v) exp(−E_g/2kT) of each kind. The gap is 0.797 eV, as these bands have it, and is kept at its value for atoms at rest.

| T (K) | N_c (per cm³) | N_v (per cm³) | E_g/2kT | nᵢ (per cm³) | Fermi level above the valence top (eV) |
| --- | --- | --- | --- | --- | --- |
| 300 | 1.45×10²⁰ | 6.77×10¹⁹ | 15.42 | 2.00×10¹³ | 0.389 |
| 600 | 7.34×10²⁰ | 3.36×10²⁰ | 7.71 | 2.23×10¹⁷ | 0.378 |
| 900 | 1.60×10²¹ | 8.72×10²⁰ | 5.14 | 6.92×10¹⁸ | 0.375 |

A singly charged acceptor that kept the band's shape would hold one of its holes as a hydrogen atom does. With the mean static permittivity of 11.69, it is bound by 13.606 eV × 2.57/11.69² = 256 meV, at a radius of 0.529 Å × 11.69/2.57 = 2.4 Å. That is under 5 Å, too small for this picture, so the real level depends on the dopant and is likely to be deep.

A singly charged donor that kept the band's shape would hold one of its electrons as a hydrogen atom does. With the mean static permittivity of 11.69, it is bound by 13.606 eV × 4.27/11.69² = 426 meV, at a radius of 0.529 Å × 11.69/4.27 = 1.4 Å. That is under 5 Å, too small for this picture, so the real level depends on the dopant and is likely to be deep.

Doping fills the band, which moves the absorption edge up once the Fermi level is inside it, and the free carriers reflect light below their plasma energy ħ√((σ/τ)/(ε_vac ε∞)), where ε_vac is the vacuum's permittivity. Carriers with a mass over 3 are left out. With a mean ε∞ of 6.21, at 300 K:

| Carriers | Per cm³ | Fermi level into the band (eV) | Mean σ/τ (10¹⁶ S/(m s)) | Plasma energy (eV) |
| --- | --- | --- | --- | --- |
| holes | 10¹⁸ | −0.109 | 1.09 | 0.00928 |
| holes | 10¹⁹ | −0.048 | 10.9 | 0.0293 |
| holes | 10²⁰ | +0.019 | 102 | 0.0897 |
| holes | 10²¹ | +0.120 | 663 | 0.229 |

### The Hall effect

With one kind of carrier alone, a Hall measurement gives n/r in place of the carriers' density n. With one time between collisions, the factor r is 1 for a single parabolic band, and departs from it where bands are warped or where light and heavy carriers conduct together. The sums were taken on a mesh of 99×81×63. For each carrier, S is the sum of v²(−∂f/∂E) along an axis, in 1/mₑ, and A is that of the slopes times the band's curvature in the plane of two axes, in 1/mₑ². For a field along axis 3, r₃ = A₁₂/(S₁S₂), and likewise for the others. None is given where the carriers would have to move along an axis with a mass over 3, since they would hop. A time that changes with energy would raise r.

For holes, axes 1, 2 and 3 lie along [−1 1 2], [−1 2 −1] and [1 0 0].

| T (K) | Per cm³ | S₁ | S₂ | S₃ | A₂₃ | A₁₃ | A₁₂ | r₃ |
| --- | --- | --- | --- | --- | --- | --- | --- | --- |
| 300 | 10¹⁷ | 0.5957 | 0.4194 | 0.1501 | 0.06132 | 0.08288 | 0.2591 | 1.04 |
| 300 | 10¹⁹ | 0.5904 | 0.4162 | 0.1497 | 0.06061 | 0.08167 | 0.2549 | 1.04 |
| 300 | 10²⁰ | 0.5494 | 0.3912 | 0.1457 | 0.05491 | 0.07197 | 0.2231 | 1.04 |
| 600 | 10¹⁷ | 0.3297 | 0.2352 | 0.1034 | 0.02781 | 0.03228 | 0.1022 | 1.32 |
| 600 | 10¹⁹ | 0.3281 | 0.2341 | 0.1031 | 0.02761 | 0.03198 | 0.1013 | 1.32 |
| 600 | 10²⁰ | 0.3147 | 0.2247 | 0.1007 | 0.02593 | 0.02945 | 0.09346 | 1.33 |
| 900 | 10¹⁷ | 0.1988 | 0.1377 | 0.07040 | 0.01393 | 0.01405 | 0.04613 | 1.69 |
| 900 | 10¹⁹ | 0.1983 | 0.1373 | 0.07028 | 0.01387 | 0.01396 | 0.04587 | 1.69 |
| 900 | 10²⁰ | 0.1935 | 0.1338 | 0.06917 | 0.01333 | 0.01323 | 0.04363 | 1.69 |

### Limits

A mass's error bar is its largest change when a tenth of the k-points is left out of the fit. That covers the sampling alone, and not the functional or the model. Along [1 0 0] the holes' mass is over 3, so their motion that way would be by hopping, and band transport's values along it aren't to be believed. Spin–orbit coupling is left out of S34, though heavy elements make up much of a band edge in the run that relaxed the cell, so that side's mass is uncertain. Any open shell's filling is the one in which the run settled, and wasn't compared with others. The permittivities and phonons are those of the cell as it relaxed in the calculation of the vibrations. The Ru–Ru distance of 2.55 Å in the bands' cell is 2.92 Å there, 15% longer, and those four Ru have moments there but were started with none here. So the polarons, dopants and plasma energies combine two differently bonded cells, and are rough. No Boltzmann mobility is given. Moments that heat has disordered would scatter the carriers and change their bands, which this calculation leaves out. Whether the crystal can be doped is a question for its defects.

## Thermoelectric transport in CrGaPRu3O9 (S34)

The bands are VASP's, in r²SCAN, with a Hubbard U where the polymorph has one.

The values are those of state S34, which stands for the polymorph. The bands, and any rates of scattering, are those of the calculation of the carriers.

### From the bands alone

The Seebeck coefficient S is the mean entropy that a carrier takes with it, over its charge. It depends on how the time between collisions changes with energy, and not on its size, so with few carriers, all of one kind, the bands nearly settle it. Rigid bands are filled to each doping. Two simple models show how much it hangs on the scattering: one time for all carriers, and a rate in proportion to the density of states, as sound waves give. σ/τ is the conductivity for each second of that one time. A mean S is tr(σS)/tr σ, in which each direction counts by its conductivity, so off-diagonal terms can put it outside the three entries shown. The second model's rate can turn the sign of S, which is that model's doing and no prediction. Where heat excites about as many carriers as the doping gives, electrons and holes cancel in S, which then hangs on the gap and on the ratio of their times.

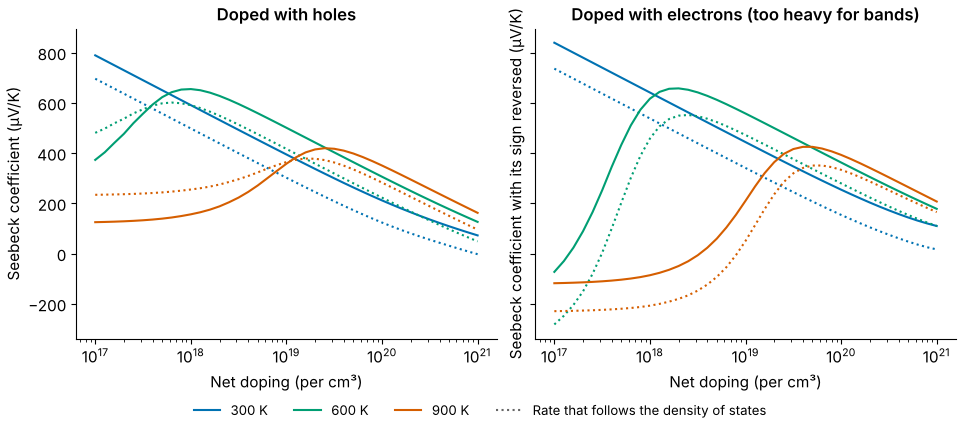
The Seebeck coefficient of CrGaPRu3O9 (S34) from its bands alone, for grains side by side. Solid lines give every carrier the same time between collisions, and dotted ones a rate of scattering in proportion to the density of states. Where the carriers are too heavy for bands, the values are only formal.

With holes, BoltzTraP2's sums give the following, with S in μV/K:

| T (K) | Net doping per cm³ | Fermi level into the band (eV) | S xx | S yy | S zz | Mean S | Mean S in the second model | σ/τ (S/(m s)) |
| --- | --- | --- | --- | --- | --- | --- | --- | --- |
| 300 | 10¹⁷ | −0.168 | +807 | +794 | +781 | +789 | +696 | 1.09×10¹⁵ |
| 300 | 3×10¹⁷ | −0.140 | +712 | +699 | +686 | +695 | +602 | 3.28×10¹⁵ |
| 300 | 10¹⁸ | −0.109 | +609 | +596 | +582 | +591 | +498 | 1.09×10¹⁶ |
| 300 | 3×10¹⁸ | −0.080 | +514 | +501 | +488 | +497 | +404 | 3.28×10¹⁶ |
| 300 | 10¹⁹ | −0.048 | +412 | +399 | +386 | +395 | +302 | 1.09×10¹⁷ |
| 300 | 3×10¹⁹ | −0.018 | +321 | +309 | +295 | +304 | +212 | 3.21×10¹⁷ |
| 300 | 10²⁰ | +0.019 | +229 | +217 | +202 | +212 | +124 | 1.02×10¹⁸ |
| 300 | 3×10²⁰ | +0.061 | +158 | +145 | +127 | +139 | +58 | 2.73×10¹⁸ |
| 300 | 10²¹ | +0.120 | +94 | +77 | +57 | +72 | −3 | 6.63×10¹⁸ |
| 600 | 10¹⁷ | −0.367 | −275 | +595 | +755 | +373 | +481 | 2.35×10¹⁵ |
| 600 | 3×10¹⁷ | −0.346 | +38 | +672 | +744 | +548 | +571 | 3.03×10¹⁵ |
| 600 | 10¹⁸ | −0.298 | +528 | +679 | +683 | +655 | +591 | 6.73×10¹⁵ |
| 600 | 3×10¹⁸ | −0.244 | +603 | +603 | +594 | +599 | +517 | 1.90×10¹⁶ |
| 600 | 10¹⁹ | −0.181 | +523 | +501 | +492 | +501 | +417 | 6.25×10¹⁶ |
| 600 | 3×10¹⁹ | −0.124 | +431 | +408 | +398 | +407 | +323 | 1.86×10¹⁷ |
| 600 | 10²⁰ | −0.060 | +330 | +306 | +297 | +306 | +223 | 6.01×10¹⁷ |
| 600 | 3×10²⁰ | +0.002 | +240 | +216 | +208 | +217 | +135 | 1.67×10¹⁸ |
| 600 | 10²¹ | +0.080 | +149 | +121 | +120 | +126 | +49 | 4.41×10¹⁸ |
| 900 | 10¹⁷ | −0.374 | −316 | +357 | +526 | +125 | +234 | 4.26×10¹⁶ |
| 900 | 3×10¹⁷ | −0.373 | −310 | +361 | +526 | +132 | +239 | 4.28×10¹⁶ |
| 900 | 10¹⁸ | −0.369 | −290 | +374 | +526 | +156 | +255 | 4.33×10¹⁶ |
| 900 | 3×10¹⁸ | −0.358 | −226 | +404 | +525 | +219 | +294 | 4.57×10¹⁶ |
| 900 | 10¹⁹ | −0.323 | +11 | +452 | +507 | +358 | +365 | 5.98×10¹⁶ |
| 900 | 3×10¹⁹ | −0.257 | +321 | +434 | +447 | +418 | +365 | 1.23×10¹⁷ |
| 900 | 10²⁰ | −0.166 | +358 | +346 | +350 | +351 | +283 | 3.75×10¹⁷ |
| 900 | 3×10²⁰ | −0.078 | +280 | +254 | +258 | +261 | +192 | 1.06×10¹⁸ |
| 900 | 10²¹ | +0.026 | +181 | +152 | +161 | +162 | +95 | 3.02×10¹⁸ |

With four different tenths of the k-points left out of the fit, the mean S at 300 K and 10¹⁹ holes per cm³ is +394.7, +394.9, +394.5 and +394.4.

With electrons, which are too heavy for band transport, so that these are formal values, BoltzTraP2's sums give the following, with S in μV/K:

| T (K) | Net doping per cm³ | Fermi level into the band (eV) | S xx | S yy | S zz | Mean S | Mean S in the second model | σ/τ (S/(m s)) |
| --- | --- | --- | --- | --- | --- | --- | --- | --- |
| 300 | 10¹⁷ | −0.188 | −844 | −835 | −788 | −840 | −736 | 6.59×10¹⁴ |
| 300 | 3×10¹⁷ | −0.160 | −750 | −740 | −693 | −745 | −642 | 1.98×10¹⁵ |
| 300 | 10¹⁸ | −0.129 | −646 | −636 | −590 | −641 | −538 | 6.59×10¹⁵ |
| 300 | 3×10¹⁸ | −0.100 | −552 | −542 | −495 | −547 | −444 | 1.97×10¹⁶ |
| 300 | 10¹⁹ | −0.069 | −449 | −438 | −392 | −444 | −341 | 6.53×10¹⁶ |
| 300 | 3×10¹⁹ | −0.040 | −357 | −345 | −300 | −351 | −249 | 1.92×10¹⁷ |
| 300 | 10²⁰ | −0.006 | −260 | −245 | −202 | −254 | −154 | 6.01×10¹⁷ |
| 300 | 3×10²⁰ | +0.027 | −183 | −159 | −122 | −176 | −78 | 1.56×10¹⁸ |
| 300 | 10²¹ | +0.072 | −119 | −80 | −52 | −110 | −17 | 3.69×10¹⁸ |
| 600 | 10¹⁷ | −0.407 | −539 | +409 | +733 | +73 | +282 | 2.05×10¹⁵ |
| 600 | 3×10¹⁷ | −0.386 | −674 | +136 | +654 | −232 | +18 | 2.14×10¹⁵ |
| 600 | 10¹⁸ | −0.339 | −733 | −441 | +144 | −617 | −458 | 3.77×10¹⁵ |
| 600 | 3×10¹⁸ | −0.284 | −667 | −594 | −431 | −645 | −549 | 1.01×10¹⁶ |
| 600 | 10¹⁹ | −0.222 | −567 | −527 | −499 | −558 | −472 | 3.31×10¹⁶ |
| 600 | 3×10¹⁹ | −0.165 | −473 | −436 | −422 | −465 | −381 | 9.87×10¹⁶ |
| 600 | 10²⁰ | −0.102 | −371 | −334 | −322 | −363 | −280 | 3.23×10¹⁷ |
| 600 | 3×10²⁰ | −0.042 | −280 | −241 | −234 | −272 | −192 | 9.24×10¹⁷ |
| 600 | 10²¹ | +0.029 | −186 | −144 | −150 | −178 | −110 | 2.69×10¹⁸ |
| 900 | 10¹⁷ | −0.421 | −322 | +353 | +525 | +118 | +229 | 4.25×10¹⁶ |
| 900 | 3×10¹⁷ | −0.420 | −327 | +349 | +525 | +111 | +224 | 4.23×10¹⁶ |
| 900 | 10¹⁸ | −0.416 | −346 | +334 | +524 | +86 | +207 | 4.19×10¹⁶ |
| 900 | 3×10¹⁸ | −0.405 | −391 | +285 | +517 | +13 | +152 | 4.13×10¹⁶ |
| 900 | 10¹⁹ | −0.370 | −477 | +81 | +454 | −210 | −50 | 4.51×10¹⁶ |
| 900 | 3×10¹⁹ | −0.304 | −487 | −268 | +118 | −413 | −313 | 7.91×10¹⁶ |
| 900 | 10²⁰ | −0.213 | −406 | −349 | −289 | −393 | −333 | 2.34×10¹⁷ |
| 900 | 3×10²⁰ | −0.126 | −314 | −277 | −298 | −308 | −256 | 6.76×10¹⁷ |
| 900 | 10²¹ | −0.024 | −212 | −177 | −221 | −207 | −165 | 2.08×10¹⁸ |

With four different tenths of the k-points left out of the fit, the mean S at 300 K and 10¹⁹ electrons per cm³ is −443.9, −444.5, −444.2 and −443.3.

### Limits

The error bar on a Seebeck coefficient from the bands alone is its largest change when a tenth of the k-points is left out of the fit. That covers the sampling alone, and not the functional or the model. Along [1 0 0] the holes' mass is over 3, so their motion that way would be by hopping, and band transport's values along it aren't to be believed. Spin–orbit coupling is left out of S34, though heavy elements make up much of a band edge in the run that relaxed the cell, so that side's mass is uncertain. U − J is 2.3 eV on Cr d, as fixed by matching HSE06's moment in polymorph F2; 1.2 eV on Ru d, as fixed by matching half of HSE06's gap in polymorph F2. The moments were started opposed, as in the lowest of the calculated orders that fit this cell, and the cell ended with 4.0 μB. That state is kept at every temperature. That parts the two spins' edges by 40 meV for holes and 24 meV for electrons. Once heat disorders the moments both spins would count alike, which can double a band's effective density of states and add up to (k/e) ln 2 to the size of its Seebeck coefficient. Any open shell's filling is the one in which the run settled, and wasn't compared with others. No power factor is given. Moments that heat has disordered would scatter the carriers and change their bands, which this calculation leaves out. The electrons are so heavy that they may hop, and the Seebeck coefficient of a band then doesn't apply. The bands are taken as rigid, and as they are at 0 K. Whether the crystal can be doped so far, or survives these temperatures, isn't decided here.

## The gap against temperature of CrGaPRu3O9 in polymorph S34

Structure: S34 (P1), 30 atoms
Spins: collinear, with opposed sublattices (Cr↑, Cr↑, Ru↓, Ru↓), held fully ordered at every temperature; U − J: Cr 2.3 eV, Ru 1.2 eV, from the calculation of the Hubbard U in polymorph F2

Atoms move even at 0 K, and that moves the band edges. The shift is found here by freezing the motion. In a supercell every phonon is given its root mean square amplitude at a temperature, with a random sign, and DFT gives the levels of that one arrangement. Each pattern of signs is calculated forward and reversed, which cancels every term that is odd in the displacements, and several patterns show how much is left of the cross terms between modes. The same signs serve at every temperature. Freezing the atoms is sound between levels that lie far more than a phonon's energy apart, and is rough for closer ones.

The levels are from VASP with r²SCAN+rVV10+U at a cutoff of 500 eV. The density is summed at the one wave vector (¼, ¼, ¼) of the supercell, which can split degenerate levels a little, and the wave vectors of the band edges are added with no weight. The weighted point alone sets the Fermi level, so the occupations that VASP prints at the others mean nothing, and the edges are found by counting bands. Only differences from the same supercell at rest are used. A single edge's shift is measured from the cell's mean electrostatic potential, and only the gap's is free of that reference.

### The magnetic state

The crystal's own cell was first run in r²SCAN+rVV10+U with its moment free, at 600 eV and on a 5×4×3 mesh. VASP's last line, and its levels at the edges, were:

```
   1 F= -.36470049E+03 E0= -.36470049E+03  d E =-.220939E-74  mag=     4.0000
 spin component 2
 k-point    22 :       0.0000    0.5000    0.3333
  band No.  band energies     occupation
    131       8.0280      1.00000
    132       8.2336      1.00000
    133       9.2819      0.00000
    134       9.5213      0.00000
 spin component 2
 k-point     3 :       0.4000    0.0000    0.0000
  band No.  band energies     occupation
    131       7.9552      1.00000
    132       8.0353      1.00000
    133       9.1200      0.00000
    134       9.2201      0.00000
```

The moments within the atoms' spheres, in μB, are +2.34 on Cr, +2.33 on Cr, −0.56 on Ru and −0.56 on Ru, and the gap is 0.886 eV. Every supercell is held at this cell's net moment, 4 μB for each cell in it, and takes these edges' wave vectors. The supercells' energies can't be compared with this one, as their cutoff and wave vectors differ.

### The supercells and their phonons

A displaced supercell samples only the phonons whose waves fit it, so it should be wide in every direction. Among the multiples of the cell of its size, the roundest was taken, and a smaller one to show how much the size matters.

| Supercell | Atoms | Rows, in the cell's vectors | Lengths (Å) | Volume (Å³) |
| --- | --- | --- | --- | --- |
| Main | 90 | −1 0 1; −1 1 −1; −1 −1 0 | 9.63, 10.13, 10.69 | 911 |
| Small | 30 | 1 0 0; 0 1 0; 0 0 1 | 5.74, 7.00, 8.79 | 304 |

The phonons come from PET-MAD, a potential learned from r²SCAN, which is the one meant here unless another is named, by displacements of 0.02 Å at DFT's lattice. Its atoms were first relaxed, and moved by at most 0.162 Å. The modes are then laid on DFT's own positions. The main supercell has 267 modes besides the translations, all real. Their frequencies in THz are:

```
2.77 2.77 2.97 3.12 3.12 3.33 3.33 3.53 3.74 3.82 3.82 3.91 3.91 3.94 4.19 4.19
4.21 4.36 4.36 4.44 4.47 4.47 4.57 4.75 4.75 4.80 4.90 4.90 5.14 5.21 5.21 5.29
5.29 5.38 5.38 5.54 5.54 5.59 5.83 5.83 5.88 5.94 5.94 5.99 6.10 6.10 6.21 6.25
6.30 6.30 6.36 6.42 6.43 6.43 6.80 6.80 6.80 6.94 6.99 6.99 7.12 7.18 7.18 7.26
7.29 7.29 7.45 7.47 7.47 7.72 7.72 7.76 7.82 7.82 8.08 8.11 8.11 8.19 8.19 8.41
8.48 8.60 8.60 8.66 8.66 8.67 8.96 9.01 9.01 9.12 9.27 9.32 9.32 9.45 9.45 9.48
9.60 9.60 9.66 9.68 9.68 9.95 10.12 10.12 10.14 10.31 10.31 10.37 10.67 10.70 10.70 10.91
10.91 10.98 11.21 11.27 11.27 11.30 11.38 11.38 11.57 11.73 11.73 11.73 11.83 11.88 11.88 12.12
12.12 12.22 12.28 12.28 12.43 12.43 12.46 12.59 12.63 12.63 12.77 12.77 12.88 12.95 12.98 12.98
13.04 13.04 13.14 13.24 13.31 13.31 13.43 13.43 13.50 13.54 13.55 13.55 13.70 13.70 13.79 13.87
13.87 13.96 14.00 14.00 14.01 14.09 14.18 14.20 14.20 14.40 14.40 14.44 14.46 14.46 14.60 14.60
14.65 14.88 14.88 14.88 15.02 15.10 15.10 15.15 15.20 15.20 15.27 15.27 15.30 15.46 15.46 15.55
15.55 15.55 15.61 15.69 15.69 15.77 15.81 15.85 15.86 15.86 16.05 16.05 16.19 16.31 16.35 16.35
16.41 16.41 16.56 16.73 16.73 16.93 16.93 17.14 17.18 17.44 17.44 17.73 17.91 17.91 18.22 18.22
18.35 18.48 18.48 18.57 18.67 18.67 18.76 18.83 18.95 18.98 18.98 19.16 19.16 19.44 19.44 19.61
20.14 20.20 20.20 20.69 20.71 20.71 21.85 21.89 21.89 25.81 25.91 25.91 26.13 26.26 26.26 26.59
26.59 26.65 27.04 27.30 27.41 27.41 27.73 27.73 28.21 28.25 28.25
```

A mode of angular frequency ω has the mean square amplitude σ² = (ħ/2ω) coth(ħω/2kT), in coordinates weighted by the square root of the mass. Summed over the modes, that gives each element's root mean square displacement along one axis, in pm:

| T (K) | O | P | Cr | Ga | Ru |
| --- | --- | --- | --- | --- | --- |
| 0 | 5.0 | 3.8 | 3.5 | 3.8 | 2.8 |
| 75 | 5.0 | 3.8 | 3.6 | 4.2 | 2.9 |
| 150 | 5.3 | 4.1 | 4.0 | 5.1 | 3.3 |
| 300 | 6.2 | 5.0 | 5.1 | 6.9 | 4.3 |
| 600 | 8.1 | 6.6 | 6.9 | 9.6 | 6.0 |

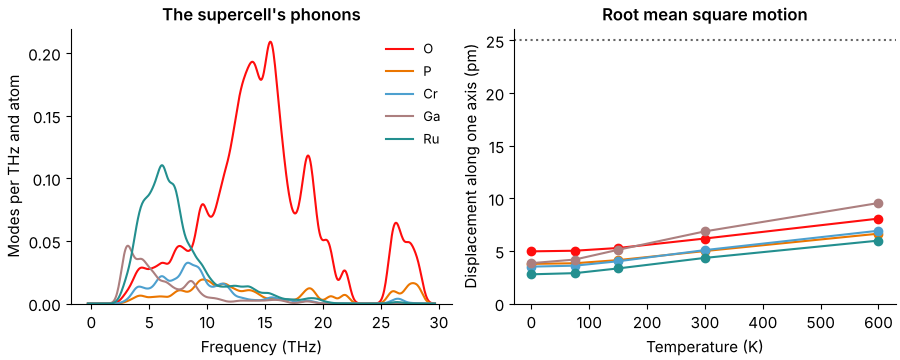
The phonons from which the supercell of 90 atoms is displaced, divided among the elements by their shares of each mode's kinetic energy (left), and each element's harmonic motion (right). Temperatures at which any element passes the dotted line aren't used.

Harmonic motion is taken as a guide only up to 25 pm, and the supercells are displaced as at 0, 300 and 600 K.

### The main supercell, of 90 atoms

At rest its 804 electrons fill 408 and 396 bands in the two spins. VASP's settings, its cycles and its levels round the gap were:

```
ENCUT = 500
EDIFF = 2.7e-05
NBANDS = 489
ISMEAR = 0
SIGMA = 0.02
ISPIN = 2
NUPDOWN = 12
LDAU = True
LDAUL = -1 -1 2 -1 2
LDAUU = 0.0 0.0 2.3 0.0 1.2
METAGGA = R2SCAN
LUSE_VDW = True
BPARAM = 11.95
CPARAM = 0.0093
ISYM = -1
```

```
       N       E                     dE             d eps       ncg     rms          rms(c)
DAV:   1     0.168994020779E+05    0.16899E+05   -0.40158E+05  6260   0.212E+03
DAV:   2     0.174269736479E+04   -0.15157E+05   -0.14641E+05  6090   0.110E+03
DAV:   3    -0.104571824441E+04   -0.27884E+04   -0.25832E+04 10200   0.429E+02
DAV:   4    -0.146373804096E+04   -0.41802E+03   -0.38725E+03 11300   0.260E+02
DAV:   5    -0.154460247714E+04   -0.80864E+02   -0.74646E+02 11760   0.902E+01
DAV:   6    -0.156536349631E+04   -0.20761E+02   -0.19236E+02 11470   0.481E+01    0.926E+01
DAV:   7    -0.108715219362E+04    0.47821E+03   -0.36816E+02 10240   0.844E+01    0.512E+01
DAV:   8    -0.108095225359E+04    0.61999E+01   -0.17067E+02 11100   0.437E+01    0.352E+01
DAV:   9    -0.108761904201E+04   -0.66668E+01   -0.43002E+01 11390   0.255E+01    0.280E+01
DAV:  10    -0.109236188435E+04   -0.47428E+01   -0.11953E+01 10940   0.151E+01    0.148E+01
DAV:  11    -0.109323405632E+04   -0.87217E+00   -0.66651E+00 11070   0.891E+00    0.625E+00
DAV:  12    -0.109392097434E+04   -0.68692E+00   -0.25467E+00 11190   0.880E+00    0.386E+00
DAV:  13    -0.109388085576E+04    0.40119E-01   -0.60468E-01 11100   0.350E+00    0.156E+00
DAV:  14    -0.109388104210E+04   -0.18634E-03   -0.17386E-01 11430   0.215E+00    0.110E+00
DAV:  15    -0.109388462254E+04   -0.35804E-02   -0.54550E-02 11490   0.968E-01    0.945E-01
DAV:  16    -0.109388653183E+04   -0.19093E-02   -0.19777E-02 11470   0.542E-01    0.726E-01
DAV:  17    -0.109388615731E+04    0.37452E-03   -0.12212E-02 11180   0.367E-01    0.337E-01
DAV:  18    -0.109388640493E+04   -0.24762E-03   -0.57070E-03 11220   0.352E-01    0.246E-01
DAV:  19    -0.109388638620E+04    0.18735E-04   -0.30783E-03 10560   0.141E-01    0.214E-01
DAV:  20    -0.109388623955E+04    0.14665E-03   -0.16754E-03  9000   0.116E-01    0.179E-01
DAV:  21    -0.109388522986E+04    0.10097E-02   -0.20638E-03  9970   0.162E-01    0.235E-01
DAV:  22    -0.109388619321E+04   -0.96335E-03   -0.14377E-03 10000   0.126E-01    0.286E-01
DAV:  23    -0.109388621370E+04   -0.20499E-04   -0.32755E-04  6080   0.540E-02    0.311E-01
DAV:  24    -0.109388622242E+04   -0.87113E-05   -0.18594E-04  5580   0.518E-02
   1 F= -.10938862E+04 E0= -.10938862E+04  d E =-.990939E-19  mag=    11.9999
       N       E                     dE             d eps       ncg     rms          rms(c)
DAV:   1    -0.109388565512E+04   -0.10939E+04   -0.19777E-04  5730   0.700E-02    0.490E-02
DAV:   2    -0.109388564117E+04    0.13957E-04   -0.10850E-04  5460   0.587E-02    0.462E-02
DAV:   3    -0.109388562898E+04    0.12191E-04   -0.95526E-05  5850   0.278E-02    0.597E-02
DAV:   4    -0.109388567646E+04   -0.47480E-04   -0.41355E-05  4910   0.396E-02    0.916E-02
DAV:   5    -0.109388553115E+04    0.14531E-03   -0.82612E-05  4880   0.387E-02    0.230E-02
DAV:   6    -0.109388557828E+04   -0.47131E-04   -0.21938E-05  4560   0.335E-02    0.431E-02
DAV:   7    -0.109388550720E+04    0.71079E-04   -0.32798E-05  4530   0.243E-02    0.116E-02
DAV:   8    -0.109388550672E+04    0.48608E-06   -0.12665E-05  4410   0.301E-02    0.811E-03
DAV:   9    -0.109388550524E+04    0.14704E-05   -0.10777E-05  4380   0.207E-02    0.842E-03
DAV:  10    -0.109388549643E+04    0.88187E-05   -0.10717E-05  4380   0.256E-02    0.420E-03
DAV:  11    -0.109388548696E+04    0.94626E-05   -0.10207E-05  4380   0.197E-02    0.234E-03
DAV:  12    -0.109388548482E+04    0.21464E-05   -0.91407E-06  4380   0.245E-02
   1 F= -.10938855E+04 E0= -.10938855E+04  d E =-.295745E-67  mag=    12.0000
```

```
 spin component 2
 k-point     2 :       0.3333    0.1667   -0.5000
  band No.  band energies     occupation
    391       7.9144      1.00000
    392       8.0115      1.00000
    393       8.0260      1.00000
    394       8.0330      1.00000
    395       8.0511      1.00000
    396       8.2335      1.00000
    397       9.1829      0.00000
    398       9.2081      0.00000
    399       9.2824      0.00000
    400       9.3212      0.00000
    401       9.3233      0.00000
    402       9.5213      0.00000
 spin component 2
 k-point     3 :      -0.4000   -0.4000   -0.4000
  band No.  band energies     occupation
    391       7.9552      1.00000
    392       7.9895      1.00000
    393       8.0260      1.00000
    394       8.0350      1.00000
    395       8.0871      1.00000
    396       8.1524      1.00000
    397       9.1201      0.00000
    398       9.2195      0.00000
    399       9.2235      0.00000
    400       9.2792      0.00000
    401       9.4021      0.00000
    402       9.5158      0.00000
```

In the supercell's zone the valence edge lies at (0.333, 0.167, −0.5) in spin 2, and the conduction edge at (−0.4, −0.4, −0.4) in spin 2. The gap at rest is 9.1201 − 8.2335 = 0.8866 eV, the energy is −1093.8855 eV, and the root mean square force 0.129 eV/Å.

Vibrations mix levels that are closer than a phonon's energy, which here reaches 117 meV. So each edge is followed as the mean of a group of levels, cut off at the widest spacing that starts within 100 meV of the edge and ends beyond 35 meV. That is one level for the valence edge, at 8.2335 eV, and one level for the conduction edge, at 9.1201 eV. Their separation at rest is 0.8866 eV, and its change is taken as the gap's shift.

Of this supercell's 19 runs that are shown, 12 met the energy's test with the density's residual, rms(c), still above 0.01, and were started once more from the orbitals reached. A second start is kept if it converges to an energy no more than 1 meV above the first's, as 10 did. Its results are then the ones shown, with both starts' cycles counted. The run at rest is one of those, so its cycles are in two parts.

#### Main supercell at 0 K

Pattern 1, forward: 12 cycles, last rms(c) 0.0005, energy −1089.7121 eV, root mean square force 1.032 eV/Å.

```
 spin component 2
 k-point     2 :       0.3333    0.1667   -0.5000
  band No.  band energies     occupation
    391       7.9005      1.00000
    392       7.9820      1.00000
    393       8.0059      1.00000
    394       8.0502      1.00000
    395       8.1397      1.00000
    396       8.3278      0.99998
    397       9.1076      0.00000
    398       9.1651      0.00000
    399       9.1972      0.00000
    400       9.2611      0.00000
    401       9.4167      0.00000
    402       9.5876      0.00000
 spin component 2
 k-point     3 :      -0.4000   -0.4000   -0.4000
  band No.  band energies     occupation
    391       7.8991      1.00000
    392       7.9857      1.00000
    393       8.0081      1.00000
    394       8.0357      1.00000
    395       8.1383      1.00000
    396       8.2908      1.00000
    397       9.0729      0.00000
    398       9.1421      0.00000
    399       9.1845      0.00000
    400       9.2607      0.00000
    401       9.4212      0.00000
    402       9.5760      0.00000
```

Pattern 1, reversed: 36 cycles, last rms(c) 0.0023, energy −1089.9056 eV, root mean square force 0.968 eV/Å.

```
 spin component 2
 k-point     2 :       0.3333    0.1667   -0.5000
  band No.  band energies     occupation
    391       7.9036      1.00000
    392       8.0504      1.00000
    393       8.0691      1.00000
    394       8.0856      1.00000
    395       8.1417      1.00000
    396       8.2764      1.00000
    397       9.1430      0.00000
    398       9.2227      0.00000
    399       9.3183      0.00000
    400       9.3582      0.00000
    401       9.4568      0.00000
    402       9.5671      0.00000
 spin component 2
 k-point     3 :      -0.4000   -0.4000   -0.4000
  band No.  band energies     occupation
    391       7.9243      1.00000
    392       8.0348      1.00000
    393       8.0735      1.00000
    394       8.1020      1.00000
    395       8.1410      1.00000
    396       8.2319      1.00000
    397       9.0801      0.00000
    398       9.2158      0.00000
    399       9.3191      0.00000
    400       9.3598      0.00000
    401       9.4475      0.00000
    402       9.5595      0.00000
```

Pattern 2, forward: 38 cycles, last rms(c) 0.0171, energy −1089.6991 eV, root mean square force 1.001 eV/Å.

```
 spin component 2
 k-point     2 :       0.3333    0.1667   -0.5000
  band No.  band energies     occupation
    391       7.9445      1.00000
    392       8.0424      1.00000
    393       8.1087      1.00000
    394       8.1407      1.00000
    395       8.2166      1.00000
    396       8.3851      1.00000
    397       9.2095      0.00000
    398       9.2445      0.00000
    399       9.3161      0.00000
    400       9.3609      0.00000
    401       9.4090      0.00000
    402       9.5486      0.00000
 spin component 2
 k-point     3 :      -0.4000   -0.4000   -0.4000
  band No.  band energies     occupation
    391       7.9802      1.00000
    392       8.0208      1.00000
    393       8.1018      1.00000
    394       8.1645      1.00000
    395       8.2175      1.00000
    396       8.3233      1.00000
    397       9.1189      0.00000
    398       9.2430      0.00000
    399       9.3187      0.00000
    400       9.3810      0.00000
    401       9.4105      0.00000
    402       9.5386      0.00000
```

Pattern 2, reversed: 35 cycles, last rms(c) 0.0066, energy −1090.0460 eV, root mean square force 0.932 eV/Å.

```
 spin component 2
 k-point     2 :       0.3333    0.1667   -0.5000
  band No.  band energies     occupation
    391       7.8655      1.00000
    392       7.9274      1.00000
    393       8.0160      1.00000
    394       8.0769      1.00000
    395       8.0840      1.00000
    396       8.2660      1.00000
    397       9.0153      0.00000
    398       9.1161      0.00000
    399       9.2100      0.00000
    400       9.2621      0.00000
    401       9.2940      0.00000
    402       9.5054      0.00000
 spin component 2
 k-point     3 :      -0.4000   -0.4000   -0.4000
  band No.  band energies     occupation
    391       7.8560      1.00000
    392       7.9288      1.00000
    393       8.0175      1.00000
    394       8.0529      1.00000
    395       8.1137      1.00000
    396       8.2207      1.00000
    397       9.0004      0.00000
    398       9.0822      0.00000
    399       9.1611      0.00000
    400       9.2228      0.00000
    401       9.3584      0.00000
    402       9.4997      0.00000
```

Pattern 3, forward: 29 cycles, last rms(c) 0.0096, energy −1089.7963 eV, root mean square force 0.971 eV/Å.

```
 spin component 2
 k-point     2 :       0.3333    0.1667   -0.5000
  band No.  band energies     occupation
    391       7.9475      1.00000
    392       7.9614      1.00000
    393       8.0319      1.00000
    394       8.0879      1.00000
    395       8.1623      1.00000
    396       8.3842      1.00000
    397       9.0993      0.00000
    398       9.1810      0.00000
    399       9.2789      0.00000
    400       9.3498      0.00000
    401       9.3862      0.00000
    402       9.5319      0.00000
 spin component 2
 k-point     3 :      -0.4000   -0.4000   -0.4000
  band No.  band energies     occupation
    391       7.9307      1.00000
    392       8.0005      1.00000
    393       8.0228      1.00000
    394       8.0892      1.00000
    395       8.1632      1.00000
    396       8.3451      1.00000
    397       9.0257      0.00000
    398       9.1620      0.00000
    399       9.2961      0.00000
    400       9.3510      0.00000
    401       9.3832      0.00000
    402       9.5244      0.00000
```

Pattern 3, reversed: 38 cycles, last rms(c) 0.0101, energy −1089.9188 eV, root mean square force 0.926 eV/Å.

```
 spin component 2
 k-point     2 :       0.3333    0.1667   -0.5000
  band No.  band energies     occupation
    391       7.8962      1.00000
    392       7.9871      1.00000
    393       8.0555      1.00000
    394       8.1010      1.00000
    395       8.1447      1.00000
    396       8.2563      1.00000
    397       9.1110      0.00000
    398       9.1383      0.00000
    399       9.2119      0.00000
    400       9.2620      0.00000
    401       9.4533      0.00000
    402       9.5927      0.00000
 spin component 2
 k-point     3 :      -0.4000   -0.4000   -0.4000
  band No.  band energies     occupation
    391       7.8970      1.00000
    392       7.9726      1.00000
    393       8.0627      1.00000
    394       8.0952      1.00000
    395       8.1297      1.00000
    396       8.2268      1.00000
    397       9.0818      0.00000
    398       9.1443      0.00000
    399       9.1716      0.00000
    400       9.2604      0.00000
    401       9.4511      0.00000
    402       9.5927      0.00000
```

| Pattern | Separation, forward (eV) | Reversed (eV) | Their mean (eV) | Less that at rest (meV) | Valence edge's shift (meV) | Conduction edge's shift (meV) |
| --- | --- | --- | --- | --- | --- | --- |
| 1 | 0.7451 | 0.8037 | 0.7744 | −112.2 | +68.6 | −43.6 |
| 2 | 0.7338 | 0.7344 | 0.7341 | −152.5 | +92.1 | −60.4 |
| 3 | 0.6415 | 0.8255 | 0.7335 | −153.1 | +86.8 | −66.3 |

The mean shift of the gap is −139.3 meV, with a standard error of 13.5 meV over the 3 patterns.

#### Main supercell at 300 K

Pattern 1, forward: 43 cycles, last rms(c) 0.0029, energy −1088.0513 eV, root mean square force 1.177 eV/Å.

```
 spin component 2
 k-point     2 :       0.3333    0.1667   -0.5000
  band No.  band energies     occupation
    391       7.9163      1.00000
    392       7.9944      1.00000
    393       8.0155      1.00000
    394       8.0618      1.00000
    395       8.1530      1.00000
    396       8.3677      1.00000
    397       9.0195      0.00000
    398       9.1306      0.00000
    399       9.1692      0.00000
    400       9.2002      0.00000
    401       9.3261      0.00000
    402       9.6232      0.00000
 spin component 2
 k-point     3 :      -0.4000   -0.4000   -0.4000
  band No.  band energies     occupation
    391       7.9226      1.00000
    392       7.9965      1.00000
    393       8.0178      1.00000
    394       8.0468      1.00000
    395       8.1528      1.00000
    396       8.3334      1.00000
    397       8.9946      0.00000
    398       9.0931      0.00000
    399       9.1681      0.00000
    400       9.2084      0.00000
    401       9.3263      0.00000
    402       9.5937      0.00000
```

Pattern 1, reversed: 24 cycles, last rms(c) 0.0530, energy −1088.2698 eV, root mean square force 1.088 eV/Å.

```
 spin component 2
 k-point     2 :       0.3333    0.1667   -0.5000
  band No.  band energies     occupation
    391       7.9290      1.00000
    392       8.0598      1.00000
    393       8.1007      1.00000
    394       8.1129      1.00000
    395       8.1700      1.00000
    396       8.2760      1.00000
    397       9.1064      0.00000
    398       9.2390      0.00000
    399       9.3452      0.00000
    400       9.3995      0.00000
    401       9.5151      0.00000
    402       9.5889      0.00000
 spin component 2
 k-point     3 :      -0.4000   -0.4000   -0.4000
  band No.  band energies     occupation
    391       7.9508      1.00000
    392       8.0510      1.00000
    393       8.1060      1.00000
    394       8.1273      1.00000
    395       8.1647      1.00000
    396       8.2318      1.00000
    397       9.0519      0.00000
    398       9.2317      0.00000
    399       9.3421      0.00000
    400       9.4000      0.00000
    401       9.4986      0.00000
    402       9.5816      0.00000
```

Pattern 2, forward: 24 cycles, last rms(c) 0.0373, energy −1088.1232 eV, root mean square force 1.121 eV/Å.

```
 spin component 2
 k-point     2 :       0.3333    0.1667   -0.5000
  band No.  band energies     occupation
    391       7.9831      1.00000
    392       8.0659      1.00000
    393       8.1265      1.00000
    394       8.1606      1.00000
    395       8.2611      1.00000
    396       8.4232      1.00000
    397       9.1925      0.00000
    398       9.2572      0.00000
    399       9.2857      0.00000
    400       9.3644      0.00000
    401       9.4361      0.00000
    402       9.5578      0.00000
 spin component 2
 k-point     3 :      -0.4000   -0.4000   -0.4000
  band No.  band energies     occupation
    391       8.0056      1.00000
    392       8.0417      1.00000
    393       8.1245      1.00000
    394       8.1851      1.00000
    395       8.2608      1.00000
    396       8.3650      1.00000
    397       9.1098      0.00000
    398       9.2529      0.00000
    399       9.2835      0.00000
    400       9.3787      0.00000
    401       9.4414      0.00000
    402       9.5473      0.00000
```

Pattern 2, reversed: 40 cycles, last rms(c) 0.0050, energy −1088.5740 eV, root mean square force 1.027 eV/Å.

```
 spin component 2
 k-point     2 :       0.3333    0.1667   -0.5000
  band No.  band energies     occupation
    391       7.8629      1.00000
    392       7.9205      1.00000
    393       8.0351      1.00000
    394       8.0769      1.00000
    395       8.1084      1.00000
    396       8.2811      1.00000
    397       9.0240      0.00000
    398       9.1209      0.00000
    399       9.2087      0.00000
    400       9.2342      0.00000
    401       9.2913      0.00000
    402       9.5131      0.00000
 spin component 2
 k-point     3 :      -0.4000   -0.4000   -0.4000
  band No.  band energies     occupation
    391       7.8552      1.00000
    392       7.9315      1.00000
    393       8.0224      1.00000
    394       8.0709      1.00000
    395       8.1302      1.00000
    396       8.2409      1.00000
    397       9.0080      0.00000
    398       9.0715      0.00000
    399       9.1739      0.00000
    400       9.2177      0.00000
    401       9.3357      0.00000
    402       9.5076      0.00000
```

Pattern 3, forward: 36 cycles, last rms(c) 0.0132, energy −1088.1295 eV, root mean square force 1.112 eV/Å.

```
 spin component 2
 k-point     2 :       0.3333    0.1667   -0.5000
  band No.  band energies     occupation
    391       7.9453      1.00000
    392       7.9787      1.00000
    393       8.0460      1.00000
    394       8.1117      1.00000
    395       8.1792      1.00000
    396       8.4264      1.00000
    397       9.0208      0.00000
    398       9.1307      0.00000
    399       9.2998      0.00000
    400       9.3687      0.00000
    401       9.4186      0.00000
    402       9.5441      0.00000
 spin component 2
 k-point     3 :      -0.4000   -0.4000   -0.4000
  band No.  band energies     occupation
    391       7.9370      1.00000
    392       8.0123      1.00000
    393       8.0334      1.00000
    394       8.1025      1.00000
    395       8.1775      1.00000
    396       8.3961      1.00000
    397       8.9588      0.00000
    398       9.1231      0.00000
    399       9.3107      0.00000
    400       9.3572      0.00000
    401       9.4113      0.00000
    402       9.5375      0.00000
```

Pattern 3, reversed: 38 cycles, last rms(c) 0.0025, energy −1088.3531 eV, root mean square force 1.030 eV/Å.

```
 spin component 2
 k-point     2 :       0.3333    0.1667   -0.5000
  band No.  band energies     occupation
    391       7.9328      1.00000
    392       7.9751      1.00000
    393       8.0751      1.00000
    394       8.1142      1.00000
    395       8.1700      1.00000
    396       8.3042      1.00000
    397       9.0609      0.00000
    398       9.1081      0.00000
    399       9.1657      0.00000
    400       9.2777      0.00000
    401       9.4506      0.00000
    402       9.6537      0.00000
 spin component 2
 k-point     3 :      -0.4000   -0.4000   -0.4000
  band No.  band energies     occupation
    391       7.9338      1.00000
    392       7.9719      1.00000
    393       8.0640      1.00000
    394       8.1239      1.00000
    395       8.1449      1.00000
    396       8.2862      1.00000
    397       9.0430      0.00000
    398       9.1072      0.00000
    399       9.1344      0.00000
    400       9.2742      0.00000
    401       9.4445      0.00000
    402       9.6433      0.00000
```

| Pattern | Separation, forward (eV) | Reversed (eV) | Their mean (eV) | Less that at rest (meV) | Valence edge's shift (meV) | Conduction edge's shift (meV) |
| --- | --- | --- | --- | --- | --- | --- |
| 1 | 0.6269 | 0.7759 | 0.7014 | −185.2 | +88.4 | −96.8 |
| 2 | 0.6866 | 0.7269 | 0.7067 | −179.9 | +118.7 | −61.2 |
| 3 | 0.5324 | 0.7388 | 0.6356 | −251.0 | +131.8 | −119.2 |

The mean shift of the gap is −205.4 meV, with a standard error of 22.9 meV over the 3 patterns.

#### Main supercell at 600 K

Pattern 1, forward: 50 cycles, last rms(c) 0.0034, energy −1084.3168 eV, root mean square force 1.524 eV/Å.

```
 spin component 2
 k-point     2 :       0.3333    0.1667   -0.5000
  band No.  band energies     occupation
    391       7.9379      1.00000
    392       8.0095      1.00000
    393       8.0260      1.00000
    394       8.0842      1.00000
    395       8.2009      1.00000
    396       8.4014      1.00000
    397       8.9648      0.00000
    398       9.0590      0.00000
    399       9.1541      0.00000
    400       9.1824      0.00000
    401       9.3079      0.00000
    402       9.6632      0.00000
 spin component 2
 k-point     3 :      -0.4000   -0.4000   -0.4000
  band No.  band energies     occupation
    391       7.9440      1.00000
    392       8.0107      1.00000
    393       8.0344      1.00000
    394       8.0688      1.00000
    395       8.1964      1.00000
    396       8.3728      1.00000
    397       8.9423      0.00000
    398       9.0415      0.00000
    399       9.1484      0.00000
    400       9.1931      0.00000
    401       9.2971      0.00000
    402       9.6095      0.00000
```

Pattern 1, reversed: 37 cycles, last rms(c) 0.0034, energy −1084.6346 eV, root mean square force 1.368 eV/Å.

```
 spin component 2
 k-point     2 :       0.3333    0.1667   -0.5000
  band No.  band energies     occupation
    391       7.9879      1.00000
    392       8.0869      1.00000
    393       8.1479      1.00000
    394       8.1627      1.00000
    395       8.2254      1.00000
    396       8.3052      1.00000
    397       9.0441      0.00000
    398       9.2580      0.00000
    399       9.3790      0.00000
    400       9.4364      0.00000
    401       9.5955      0.00000
    402       9.6296      0.00000
 spin component 2
 k-point     3 :      -0.4000   -0.4000   -0.4000
  band No.  band energies     occupation
    391       8.0033      1.00000
    392       8.0816      1.00000
    393       8.1508      1.00000
    394       8.1776      1.00000
    395       8.2191      1.00000
    396       8.2679      1.00000
    397       9.0012      0.00000
    398       9.2507      0.00000
    399       9.3731      0.00000
    400       9.4297      0.00000
    401       9.5782      0.00000
    402       9.6158      0.00000
```

Pattern 2, forward: 48 cycles, last rms(c) 0.0096, energy −1084.4997 eV, root mean square force 1.413 eV/Å.

```
 spin component 2
 k-point     2 :       0.3333    0.1667   -0.5000
  band No.  band energies     occupation
    391       8.0585      1.00000
    392       8.1102      1.00000
    393       8.1756      1.00000
    394       8.2336      1.00000
    395       8.3232      1.00000
    396       8.4920      1.00000
    397       9.1588      0.00000
    398       9.2525      0.00000
    399       9.2874      0.00000
    400       9.3823      0.00000
    401       9.4654      0.00000
    402       9.6029      0.00000
 spin component 2
 k-point     3 :      -0.4000   -0.4000   -0.4000
  band No.  band energies     occupation
    391       8.0540      1.00000
    392       8.0935      1.00000
    393       8.1897      1.00000
    394       8.2549      1.00000
    395       8.3297      1.00000
    396       8.4315      1.00000
    397       9.0907      0.00000
    398       9.2435      0.00000
    399       9.2885      0.00000
    400       9.3746      0.00000
    401       9.4783      0.00000
    402       9.5909      0.00000
```

Pattern 2, reversed: 40 cycles, last rms(c) 0.0014, energy −1085.2447 eV, root mean square force 1.264 eV/Å.

```
 spin component 2
 k-point     2 :       0.3333    0.1667   -0.5000
  band No.  band energies     occupation
    391       7.8656      1.00000
    392       7.9461      1.00000
    393       8.0511      1.00000
    394       8.0806      1.00000
    395       8.1441      1.00000
    396       8.2992      1.00000
    397       9.0042      0.00000
    398       9.0880      0.00000
    399       9.1794      0.00000
    400       9.2086      0.00000
    401       9.2768      0.00000
    402       9.5109      0.00000
 spin component 2
 k-point     3 :      -0.4000   -0.4000   -0.4000
  band No.  band energies     occupation
    391       7.8690      1.00000
    392       7.9621      1.00000
    393       8.0274      1.00000
    394       8.0898      1.00000
    395       8.1588      1.00000
    396       8.2642      1.00000
    397       8.9838      0.00000
    398       9.0390      0.00000
    399       9.1513      0.00000
    400       9.2119      0.00000
    401       9.2997      0.00000
    402       9.5046      0.00000
```

Pattern 3, forward: 43 cycles, last rms(c) 0.0062, energy −1084.4280 eV, root mean square force 1.421 eV/Å.

```
 spin component 2
 k-point     2 :       0.3333    0.1667   -0.5000
  band No.  band energies     occupation
    391       7.9712      1.00000
    392       8.0241      1.00000
    393       8.0866      1.00000
    394       8.1399      1.00000
    395       8.2282      1.00000
    396       8.5013      1.00000
    397       8.9312      0.00000
    398       9.0811      0.00000
    399       9.2995      0.00000
    400       9.3892      0.00000
    401       9.4596      0.00000
    402       9.5507      0.00000
 spin component 2
 k-point     3 :      -0.4000   -0.4000   -0.4000
  band No.  band energies     occupation
    391       7.9661      1.00000
    392       8.0443      1.00000
    393       8.0791      1.00000
    394       8.1354      1.00000
    395       8.2167      1.00000
    396       8.4810      1.00000
    397       8.8799      0.00000
    398       9.0788      0.00000
    399       9.2984      0.00000
    400       9.3793      0.00000
    401       9.4497      0.00000
    402       9.5443      0.00000
```

Pattern 3, reversed: 53 cycles, last rms(c) 0.0014, energy −1084.8740 eV, root mean square force 1.271 eV/Å.

```
 spin component 2
 k-point     2 :       0.3333    0.1667   -0.5000
  band No.  band energies     occupation
    391       7.9549      1.00000
    392       8.0055      1.00000
    393       8.1043      1.00000
    394       8.1411      1.00000
    395       8.1983      1.00000
    396       8.3876      1.00000
    397       9.0124      0.00000
    398       9.0729      0.00000
    399       9.1163      0.00000
    400       9.2840      0.00000
    401       9.4488      0.00000
    402       9.6988      0.00000
 spin component 2
 k-point     3 :      -0.4000   -0.4000   -0.4000
  band No.  band energies     occupation
    391       7.9575      1.00000
    392       8.0109      1.00000
    393       8.0763      1.00000
    394       8.1564      1.00000
    395       8.1775      1.00000
    396       8.3764      1.00000
    397       9.0015      0.00000
    398       9.0626      0.00000
    399       9.1006      0.00000
    400       9.2787      0.00000
    401       9.4406      0.00000
    402       9.6775      0.00000
```

| Pattern | Separation, forward (eV) | Reversed (eV) | Their mean (eV) | Less that at rest (meV) | Valence edge's shift (meV) | Conduction edge's shift (meV) |
| --- | --- | --- | --- | --- | --- | --- |
| 1 | 0.5409 | 0.6960 | 0.6185 | −268.2 | +119.8 | −148.4 |
| 2 | 0.5987 | 0.6846 | 0.6416 | −245.0 | +162.1 | −82.9 |
| 3 | 0.3786 | 0.6139 | 0.4962 | −390.4 | +211.0 | −179.4 |

The mean shift of the gap is −301.2 meV, with a standard error of 45.1 meV over the 3 patterns.

### The small supercell, of 30 atoms

At rest its 268 electrons fill 136 and 132 bands in the two spins. VASP's settings, its cycles and its levels round the gap were:

```
ENCUT = 500
EDIFF = 9e-06
NBANDS = 163
ISMEAR = 0
SIGMA = 0.02
ISPIN = 2
NUPDOWN = 4
LDAU = True
LDAUL = -1 -1 2 -1 2
LDAUU = 0.0 0.0 2.3 0.0 1.2
METAGGA = R2SCAN
LUSE_VDW = True
BPARAM = 11.95
CPARAM = 0.0093
ISYM = -1
```

```
       N       E                     dE             d eps       ncg     rms          rms(c)
DAV:   1     0.568562672703E+04    0.56856E+04   -0.13285E+05  2080   0.210E+03
DAV:   2     0.604759847631E+03   -0.50809E+04   -0.48836E+04  2128   0.108E+03
DAV:   3    -0.385895689791E+03   -0.99066E+03   -0.92341E+03  3544   0.439E+02
DAV:   4    -0.508686542899E+03   -0.12279E+03   -0.11505E+03  3928   0.196E+02
DAV:   5    -0.522481129660E+03   -0.13795E+02   -0.12669E+02  3824   0.494E+01
DAV:   6    -0.525470608014E+03   -0.29895E+01   -0.27777E+01  3928   0.198E+01    0.540E+01
DAV:   7    -0.364637838079E+03    0.16083E+03   -0.11099E+02  3552   0.843E+01    0.301E+01
DAV:   8    -0.361336929664E+03    0.33009E+01   -0.58954E+01  3640   0.462E+01    0.216E+01
DAV:   9    -0.362308915611E+03   -0.97199E+00   -0.10613E+01  3704   0.243E+01    0.174E+01
DAV:  10    -0.364028717060E+03   -0.17198E+01   -0.22827E+00  3568   0.150E+01    0.108E+01
DAV:  11    -0.364370613965E+03   -0.34190E+00   -0.14997E+00  3760   0.877E+00    0.522E+00
DAV:  12    -0.364682008759E+03   -0.31139E+00   -0.62867E-01  3656   0.104E+01    0.269E+00
DAV:  13    -0.364726065224E+03   -0.44056E-01   -0.15562E-01  3712   0.342E+00    0.109E+00
DAV:  14    -0.364722605232E+03    0.34600E-02   -0.25581E-02  3776   0.206E+00    0.936E-01
DAV:  15    -0.364722519781E+03    0.85451E-04   -0.63959E-03  3824   0.615E-01    0.971E-01
DAV:  16    -0.364722457844E+03    0.61936E-04   -0.11602E-03  3800   0.175E-01    0.113E+00
DAV:  17    -0.364722254565E+03    0.20328E-03   -0.61928E-03  3432   0.908E-01    0.452E-01
DAV:  18    -0.364722296180E+03   -0.41615E-04   -0.15018E-03  3632   0.209E-01    0.416E-01
DAV:  19    -0.364722252632E+03    0.43548E-04   -0.30838E-04  3464   0.103E-01    0.444E-01
DAV:  20    -0.364722135714E+03    0.11692E-03   -0.14784E-04  2768   0.902E-02    0.381E-01
DAV:  21    -0.364721866910E+03    0.26880E-03   -0.19519E-04  3440   0.116E-01    0.165E-01
DAV:  22    -0.364721745659E+03    0.12125E-03   -0.81486E-05  2400   0.615E-02    0.729E-02
DAV:  23    -0.364721715999E+03    0.29660E-04   -0.22611E-05  1824   0.414E-02    0.521E-02
DAV:  24    -0.364721705581E+03    0.10418E-04   -0.11643E-05  1496   0.487E-02    0.405E-02
DAV:  25    -0.364721672483E+03    0.33098E-04   -0.22621E-05  1728   0.432E-02    0.130E-02
DAV:  26    -0.364721664137E+03    0.83463E-05   -0.98110E-06  1504   0.453E-02
   1 F= -.36472166E+03 E0= -.36472166E+03  d E =-.456552E-18  mag=     4.0000
```

```
 spin component 2
 k-point     2 :       0.0000   -0.5000    0.3333
  band No.  band energies     occupation
    127       7.4300      1.00000
    128       7.5651      1.00000
    129       7.6754      1.00000
    130       7.7756      1.00000
    131       8.0360      1.00000
    132       8.2430      0.00000
    133       9.2715      0.00000
    134       9.5390      0.00000
    135      10.4522      0.00000
    136      10.5876      0.00000
    137      10.8045      0.00000
    138      10.8632      0.00000
 spin component 2
 k-point     3 :       0.4000    0.0000    0.0000
  band No.  band energies     occupation
    127       7.3441      1.00000
    128       7.4310      1.00000
    129       7.7038      1.00000
    130       7.7840      1.00000
    131       7.9583      1.00000
    132       8.0564      1.00000
    133       9.1180      0.00000
    134       9.2172      0.00000
    135       9.9289      0.00000
    136      10.3672      0.00000
    137      10.4195      0.00000
    138      10.4993      0.00000
```

In the supercell's zone the valence edge lies at (0, −0.5, 0.333) in spin 2, and the conduction edge at (0.4, 0, 0) in spin 2. The gap at rest is 9.1180 − 8.2430 = 0.8750 eV, the energy is −364.7217 eV, and the root mean square force 0.182 eV/Å.

Vibrations mix levels that are closer than a phonon's energy, which here reaches 117 meV. So each edge is followed as the mean of a group of levels, cut off at the widest spacing that starts within 100 meV of the edge and ends beyond 35 meV. That is one level for the valence edge, at 8.2430 eV, and the mean of 2 levels within 0.099 eV for the conduction edge, at 9.1676 eV. Their separation at rest is 0.9246 eV, and its change is taken as the gap's shift.

Of this supercell's 5 runs that are shown, 1 met the energy's test with the density's residual, rms(c), still above 0.01, and was started once more from the orbitals reached. A second start is kept if it converges to an energy no more than 1 meV above the first's, as 1 did. Its results are then the ones shown, with both starts' cycles counted.

#### Small supercell at 300 K

Pattern 1, forward: 23 cycles, last rms(c) 0.0016, energy −362.9942 eV, root mean square force 1.077 eV/Å.

```
 spin component 2
 k-point     2 :       0.0000   -0.5000    0.3333
  band No.  band energies     occupation
    127       7.4366      1.00000
    128       7.6716      1.00000
    129       7.7339      1.00000
    130       7.8814      1.00000
    131       8.0730      1.00000
    132       8.3242      0.21500
    133       9.2818      0.00000
    134       9.5640      0.00000
    135      10.3386      0.00000
    136      10.6279      0.00000
    137      10.7546      0.00000
    138      10.8878      0.00000
 spin component 2
 k-point     3 :       0.4000    0.0000    0.0000
  band No.  band energies     occupation
    127       7.4040      1.00000
    128       7.5531      1.00000
    129       7.7839      1.00000
    130       7.8915      1.00000
    131       7.9949      1.00000
    132       8.1519      1.00000
    133       9.1116      0.00000
    134       9.2994      0.00000
    135       9.9907      0.00000
    136      10.2868      0.00000
    137      10.4532      0.00000
    138      10.5808      0.00000
```

Pattern 1, reversed: 28 cycles, last rms(c) 0.0044, energy −362.8741 eV, root mean square force 1.007 eV/Å.

```
 spin component 2
 k-point     2 :       0.0000   -0.5000    0.3333
  band No.  band energies     occupation
    127       7.3041      1.00000
    128       7.5750      1.00000
    129       7.7012      1.00000
    130       7.7512      1.00000
    131       8.0231      1.00000
    132       8.2243      1.00000
    133       9.2127      0.00000
    134       9.5028      0.00000
    135      10.3071      0.00000
    136      10.5048      0.00000
    137      10.6853      0.00000
    138      10.8208      0.00000
 spin component 2
 k-point     3 :       0.4000    0.0000    0.0000
  band No.  band energies     occupation
    127       7.2911      1.00000
    128       7.4250      1.00000
    129       7.6397      1.00000
    130       7.8307      1.00000
    131       7.9549      1.00000
    132       8.0567      1.00000
    133       9.0198      0.00000
    134       9.1457      0.00000
    135       9.8757      0.00000
    136      10.2836      0.00000
    137      10.3250      0.00000
    138      10.4100      0.00000
```

Pattern 2, forward: 75 cycles, last rms(c) 0.0062, energy −362.8217 eV, root mean square force 1.008 eV/Å.

```
 spin component 2
 k-point     2 :       0.0000   -0.5000    0.3333
  band No.  band energies     occupation
    127       7.4362      1.00000
    128       7.4828      1.00000
    129       7.6886      1.00000
    130       7.8223      1.00000
    131       7.9474      1.00000
    132       8.3307      0.00000
    133       9.0290      0.00000
    134       9.3035      0.00000
    135      10.3412      0.00000
    136      10.7055      0.00000
    137      10.8093      0.00000
    138      10.8813      0.00000
 spin component 2
 k-point     3 :       0.4000    0.0000    0.0000
  band No.  band energies     occupation
    127       7.3609      1.00000
    128       7.4320      1.00000
    129       7.5756      1.00000
    130       7.7755      1.00000
    131       7.9672      1.00000
    132       8.1065      1.00000
    133       8.5163      0.00000
    134       8.9882      0.00000
    135      10.0739      0.00000
    136      10.2578      0.00000
    137      10.4251      0.00000
    138      10.5073      0.00000
```

Pattern 2, reversed: 27 cycles, last rms(c) 0.0022, energy −362.6484 eV, root mean square force 1.237 eV/Å.

```
 spin component 2
 k-point     2 :       0.0000   -0.5000    0.3333
  band No.  band energies     occupation
    127       7.4374      1.00000
    128       7.5637      1.00000
    129       7.7570      1.00000
    130       7.8876      1.00000
    131       8.1419      1.00000
    132       8.2473      1.00000
    133       9.6691      0.00000
    134       9.7841      0.00000
    135      10.2011      0.00000
    136      10.4542      0.00000
    137      10.6078      0.00000
    138      10.7406      0.00000
 spin component 2
 k-point     3 :       0.4000    0.0000    0.0000
  band No.  band energies     occupation
    127       7.3735      1.00000
    128       7.5404      1.00000
    129       7.6146      1.00000
    130       7.9195      1.00000
    131       8.0531      1.00000
    132       8.2493      1.00000
    133       9.2546      0.00000
    134       9.6827      0.00000
    135       9.8429      0.00000
    136      10.2730      0.00000
    137      10.3951      0.00000
    138      10.4974      0.00000
```

| Pattern | Separation, forward (eV) | Reversed (eV) | Their mean (eV) | Less that at rest (meV) | Valence edge's shift (meV) | Conduction edge's shift (meV) |
| --- | --- | --- | --- | --- | --- | --- |
| 1 | 0.8813 | 0.8585 | 0.8699 | −54.7 | +31.2 | −23.5 |
| 2 | 0.4215 | 1.2214 | 0.8215 | −103.1 | +46.0 | −57.2 |

The mean shift of the gap is −78.9 meV, with a standard error of 24.2 meV over the 2 patterns.

### Wider groups of levels

Displacements also make the edge's levels repel those a little further out. That narrows the gap in the real crystal too, but a supercell holds only a few of those levels, and one that happens to lie close can push far too hard. In a flat band the outermost level is also just that of the site which the displacements favour most. The mean of a wider group, cut off at the widest spacing between 0.15 and 0.35 eV from the edge, has none of these effects among its own levels, real or not, though it keeps those with deeper ones, and may take in other bands that move differently. Its difference from the edge's own shift is counted as an error. In the main supercell the wide groups have 1 and 4 of the valence and conduction levels, whose means lie 0.9771 eV apart at rest. In the small supercell the wide groups have 2 and 2 of the valence and conduction levels, whose means lie 1.0281 eV apart at rest.

| Supercell | T (K) | Pattern | Separation, forward (eV) | Reversed (eV) | Their mean less that at rest (meV) |
| --- | --- | --- | --- | --- | --- |
| Main | 0 | 1 | 0.8373 | 0.9673 | −74.8 |
| Main | 0 | 2 | 0.8803 | 0.8506 | −111.6 |
| Main | 0 | 3 | 0.8245 | 0.9082 | −110.7 |
| Main | 300 | 1 | 0.7484 | 0.9804 | −112.7 |
| Main | 300 | 2 | 0.8330 | 0.8367 | −142.2 |
| Main | 300 | 3 | 0.7611 | 0.8355 | −178.8 |
| Main | 600 | 1 | 0.6799 | 0.9585 | −157.9 |
| Main | 600 | 2 | 0.7573 | 0.7973 | −199.8 |
| Main | 600 | 3 | 0.6578 | 0.7232 | −286.6 |
| Small | 300 | 1 | 1.0069 | 0.9591 | −45.1 |
| Small | 300 | 2 | 0.6132 | 1.2741 | −84.5 |

### The amplitudes against DFT's forces

The displaced supercells also test the amplitudes. DFT's forces F do the work W = −F·u against the displacements u, which for harmonic motion is twice the energy E above rest. So 2E − W/2 is the quadratic part of DFT's energy, which should equal the potential's harmonic energy, and W/2 − E is the quartic part.

| T (K) | Pattern | Potential's harmonic energy (eV) | E, mean of the pair (eV) | W, mean of the pair (eV) | Quadratic part (eV) | Quartic part (eV) |
| --- | --- | --- | --- | --- | --- | --- |
| 0 | 1 | 3.456 | 4.077 | 8.241 | 4.033 | 0.044 |
| 0 | 2 | 3.456 | 4.013 | 8.046 | 4.003 | 0.010 |
| 0 | 3 | 3.456 | 4.028 | 8.078 | 4.017 | 0.011 |
| 300 | 1 | 4.708 | 5.725 | 11.596 | 5.652 | 0.073 |
| 300 | 2 | 4.708 | 5.537 | 11.108 | 5.520 | 0.017 |
| 300 | 3 | 4.708 | 5.644 | 11.330 | 5.623 | 0.021 |
| 600 | 1 | 7.591 | 9.410 | 19.152 | 9.243 | 0.166 |
| 600 | 2 | 7.591 | 9.013 | 18.151 | 8.951 | 0.062 |
| 600 | 3 | 7.591 | 9.234 | 18.612 | 9.163 | 0.071 |

The mean work over twice the potential's mean harmonic energy is r = 1.175 at 0 K, r = 1.205 at 300 K and r = 1.228 at 600 K. A ratio above 1, from either part, means that DFT's own amplitudes would be smaller. Their squares, and with them the shift, go as 1/√r at 0 K and nearer to 1/r when warm.

### Polar waves longer than the supercell

A periodic supercell holds no wave longer than itself, and so misses the long-range field of those longitudinal optical phonons, which binds a free electron and a free hole. That part is added by Fröhlich's model, to lowest order, over a sphere of wave vectors with the volume of the supercell's zone. Its radius is q = (6π²/911)^(1/3) = 0.4021 Å⁻¹. A phonon of energy ħω and strength s moves an edge of mass m into the gap by s (e²k/π) [(n + 1) arctan(q/k) + (n/2) ln|(q − k)/(q + k)|], where k = √(2mω/ħ), n is its Bose occupation and e² = 14.400 eV Å. The second term, for absorption, works against the first, so this part need not grow on warming. Its singularity at q = k is rounded off over a tenth of k.

The phonons and strengths are the poles of the inverse of the direction-averaged permittivity, from this polymorph's Born charges, modes at Γ and electronic permittivity, ε∞ = 6.211. Those three are taken from the calculation of the permittivity and Born charges, by perturbation theory and finite displacements. Poles with strengths under 0.0001 are left out. The rest add up to 0.0746, and all together would give 1/ε∞ less the inverse of the static permittivity. The bands' curvatures are second differences of VASP's r²SCAN levels in the relaxed structure, at each edge and 0.05 Å⁻¹ to either side of it:

| Inverse mass (1/mₑ) | Along x | Along y | Along z |
| --- | --- | --- | --- |
| Holes | 0.105 | 0.640 | 0.598 |
| Electrons | 0.409 | 0.315 | 0.378 |

The masses are the inverses of these. The formula is averaged over 400 directions d, along each of which the inverse mass is the sum of d²/m over x, y and z. Those masses are from a run without a U that started from parallel spins, and the permittivity has its own calculation's spin order and U, so they need not be of the supercell's electronic state.

| Phonon (meV) | Strength s | Hole at 0 K (meV) | Electron at 0 K (meV) | Hole at 300 K (meV) | Electron at 300 K (meV) | Hole at 600 K (meV) | Electron at 600 K (meV) |
| --- | --- | --- | --- | --- | --- | --- | --- |
| 15.06 | 0.0013 | 0.8 | 0.8 | 1.6 | 1.7 | 2.7 | 2.8 |
| 15.79 | 0.0006 | 0.4 | 0.4 | 0.7 | 0.8 | 1.2 | 1.3 |
| 16.84 | 0.0013 | 0.8 | 0.9 | 1.5 | 1.6 | 2.5 | 2.6 |
| 18.05 | 0.0003 | 0.2 | 0.2 | 0.4 | 0.4 | 0.6 | 0.7 |
| 18.35 | 0.0007 | 0.5 | 0.5 | 0.8 | 0.8 | 1.3 | 1.3 |
| 20.52 | 0.0001 | 0.1 | 0.1 | 0.1 | 0.1 | 0.2 | 0.2 |
| 22.25 | 0.0004 | 0.3 | 0.3 | 0.5 | 0.5 | 0.7 | 0.8 |
| 24.37 | 0.0004 | 0.3 | 0.3 | 0.4 | 0.4 | 0.6 | 0.6 |
| 24.81 | 0.0002 | 0.1 | 0.1 | 0.2 | 0.2 | 0.3 | 0.3 |
| 24.95 | 0.0006 | 0.4 | 0.5 | 0.6 | 0.7 | 0.9 | 1.0 |
| 25.90 | 0.0009 | 0.6 | 0.7 | 0.9 | 0.9 | 1.3 | 1.4 |
| 27.38 | 0.0002 | 0.1 | 0.1 | 0.2 | 0.2 | 0.2 | 0.2 |
| 27.85 | 0.0002 | 0.2 | 0.2 | 0.2 | 0.2 | 0.3 | 0.3 |
| 28.75 | 0.0002 | 0.2 | 0.2 | 0.2 | 0.3 | 0.4 | 0.4 |
| 29.13 | 0.0001 | 0.1 | 0.1 | 0.1 | 0.1 | 0.2 | 0.2 |
| 29.81 | 0.0002 | 0.2 | 0.2 | 0.2 | 0.2 | 0.3 | 0.3 |
| 30.85 | 0.0001 | 0.1 | 0.1 | 0.1 | 0.1 | 0.2 | 0.2 |
| 31.63 | 0.0002 | 0.1 | 0.1 | 0.2 | 0.2 | 0.2 | 0.2 |
| 33.00 | 0.0001 | 0.1 | 0.1 | 0.1 | 0.1 | 0.2 | 0.2 |
| 33.99 | 0.0003 | 0.3 | 0.3 | 0.3 | 0.4 | 0.5 | 0.5 |
| 34.60 | 0.0002 | 0.1 | 0.1 | 0.2 | 0.2 | 0.2 | 0.2 |
| 36.88 | 0.0002 | 0.1 | 0.2 | 0.2 | 0.2 | 0.2 | 0.2 |
| 37.33 | 0.0006 | 0.5 | 0.5 | 0.6 | 0.6 | 0.8 | 0.8 |
| 39.12 | 0.0003 | 0.3 | 0.3 | 0.3 | 0.3 | 0.4 | 0.5 |
| 40.25 | 0.0001 | 0.1 | 0.1 | 0.1 | 0.2 | 0.2 | 0.2 |
| 41.02 | 0.0004 | 0.3 | 0.3 | 0.4 | 0.4 | 0.5 | 0.5 |
| 41.96 | 0.0002 | 0.2 | 0.2 | 0.2 | 0.2 | 0.2 | 0.2 |
| 43.32 | 0.0005 | 0.4 | 0.4 | 0.5 | 0.5 | 0.6 | 0.6 |
| 45.26 | 0.0003 | 0.3 | 0.3 | 0.3 | 0.3 | 0.4 | 0.4 |
| 46.61 | 0.0009 | 0.8 | 0.9 | 0.9 | 0.9 | 1.1 | 1.2 |
| 47.62 | 0.0012 | 1.1 | 1.2 | 1.2 | 1.3 | 1.5 | 1.6 |
| 49.75 | 0.0001 | 0.1 | 0.1 | 0.1 | 0.1 | 0.2 | 0.2 |
| 51.56 | 0.0001 | 0.1 | 0.1 | 0.1 | 0.1 | 0.1 | 0.1 |
| 52.29 | 0.0015 | 1.4 | 1.5 | 1.5 | 1.6 | 1.8 | 1.9 |
| 55.79 | 0.0002 | 0.2 | 0.2 | 0.2 | 0.3 | 0.3 | 0.3 |
| 56.48 | 0.0005 | 0.5 | 0.5 | 0.5 | 0.5 | 0.6 | 0.6 |
| 57.12 | 0.0014 | 1.4 | 1.5 | 1.5 | 1.5 | 1.7 | 1.8 |
| 58.15 | 0.0006 | 0.6 | 0.7 | 0.7 | 0.7 | 0.8 | 0.8 |
| 59.10 | 0.0002 | 0.2 | 0.2 | 0.2 | 0.2 | 0.2 | 0.3 |
| 59.89 | 0.0006 | 0.6 | 0.6 | 0.6 | 0.6 | 0.7 | 0.7 |
| 60.74 | 0.0001 | 0.1 | 0.1 | 0.1 | 0.1 | 0.1 | 0.1 |
| 61.40 | 0.0005 | 0.5 | 0.5 | 0.5 | 0.5 | 0.6 | 0.6 |
| 62.33 | 0.0002 | 0.2 | 0.3 | 0.3 | 0.3 | 0.3 | 0.3 |
| 63.17 | 0.0001 | 0.1 | 0.1 | 0.1 | 0.1 | 0.1 | 0.1 |
| 63.81 | 0.0002 | 0.3 | 0.3 | 0.3 | 0.3 | 0.3 | 0.3 |
| 64.47 | 0.0017 | 1.7 | 1.8 | 1.8 | 1.8 | 2.0 | 2.1 |
| 65.12 | 0.0006 | 0.6 | 0.6 | 0.6 | 0.6 | 0.7 | 0.7 |
| 65.32 | 0.0014 | 1.4 | 1.5 | 1.5 | 1.5 | 1.6 | 1.7 |
| 66.40 | 0.0013 | 1.4 | 1.4 | 1.4 | 1.5 | 1.6 | 1.7 |
| 66.73 | 0.0001 | 0.1 | 0.1 | 0.1 | 0.1 | 0.1 | 0.1 |
| 68.52 | 0.0003 | 0.3 | 0.3 | 0.3 | 0.3 | 0.3 | 0.4 |
| 69.50 | 0.0020 | 2.1 | 2.2 | 2.2 | 2.3 | 2.4 | 2.5 |
| 70.74 | 0.0011 | 1.2 | 1.2 | 1.2 | 1.2 | 1.3 | 1.4 |
| 71.17 | 0.0008 | 0.8 | 0.8 | 0.8 | 0.8 | 0.9 | 0.9 |
| 71.42 | 0.0008 | 0.8 | 0.9 | 0.8 | 0.9 | 0.9 | 1.0 |
| 73.21 | 0.0003 | 0.3 | 0.3 | 0.3 | 0.3 | 0.3 | 0.3 |
| 73.82 | 0.0003 | 0.3 | 0.3 | 0.3 | 0.3 | 0.3 | 0.3 |
| 74.64 | 0.0019 | 2.0 | 2.1 | 2.0 | 2.1 | 2.2 | 2.3 |
| 75.69 | 0.0017 | 1.8 | 1.9 | 1.8 | 1.9 | 2.0 | 2.1 |
| 76.33 | 0.0023 | 2.5 | 2.6 | 2.5 | 2.6 | 2.7 | 2.9 |
| 77.40 | 0.0018 | 1.9 | 2.0 | 2.0 | 2.0 | 2.1 | 2.2 |
| 77.69 | 0.0037 | 4.1 | 4.2 | 4.1 | 4.3 | 4.4 | 4.6 |
| 80.63 | 0.0002 | 0.2 | 0.2 | 0.2 | 0.2 | 0.2 | 0.3 |
| 82.02 | 0.0001 | 0.1 | 0.1 | 0.1 | 0.1 | 0.1 | 0.1 |
| 86.26 | 0.0087 | 9.7 | 10.1 | 9.8 | 10.2 | 10.3 | 10.8 |
| 92.52 | 0.0004 | 0.5 | 0.5 | 0.5 | 0.5 | 0.5 | 0.5 |
| 95.59 | 0.0020 | 2.4 | 2.4 | 2.4 | 2.5 | 2.4 | 2.5 |
| 101.01 | 0.0105 | 12.3 | 12.7 | 12.3 | 12.8 | 12.6 | 13.1 |
| 115.91 | 0.0042 | 5.1 | 5.3 | 5.1 | 5.3 | 5.1 | 5.3 |
| 123.57 | 0.0065 | 8.1 | 8.3 | 8.1 | 8.3 | 8.1 | 8.3 |
| 129.31 | 0.0002 | 0.3 | 0.3 | 0.3 | 0.3 | 0.3 | 0.3 |
| Sum | 0.0746 | 78.4 | 81.2 | 83.6 | 86.9 | 94.2 | 98.7 |

Both edges move into the gap, so its shift is minus their sum. A band isn't parabolic over the whole sphere, so the sum is repeated with every mass halved and doubled, and the larger change is its error bar.

| T (K) | Shift of the gap (meV) | With the masses halved | Doubled | Error bar |
| --- | --- | --- | --- | --- |
| 0 | −159.6 | −127.7 | −191.2 | 31.9 |
| 300 | −170.4 | −138.2 | −198.3 | 32.2 |
| 600 | −192.9 | −163.9 | −202.9 | 29.0 |

Fröhlich's coupling constant, the sum of s e²k/2ħω averaged over directions, is 1.74 for holes and 1.79 for electrons with these masses. Thermally averaged masses and one effective phonon would give other constants.

### Thermal expansion

The supercells keep the static lattice. In the calculation of compression and biaxial strain, VASP's relaxations under pressure changed this polymorph's gap by dE/d ln V = −0.26 eV. The calculation of thermal expansion and heat capacity works to first order in the phonons' Grüneisen tensors, in the structure search's learned potential, which isn't PET-MAD. It gave the volume's expansion coefficient, in 10⁻⁶/K, as 5.0 at 100 K, 12.0 at 200 K, 16.4 at 300 K, 18.8 at 400 K and 21.0 at 600 K. That is joined by straight lines from zero at 0 K and integrated. This leaves out the expansion by zero-point motion, and takes the cell to swell in the shape in which it shrinks under pressure.

| T (K) | ΔV/V | Shift of the gap (meV) |
| --- | --- | --- |
| 300 | 0.00252 | −0.26 eV × 0.00252 = −0.7 |
| 600 | 0.00826 | −0.26 eV × 0.00826 = −2.2 |

### Error bars and the sum

The sampling error is the standard error over the patterns. The error from the choice of levels is the difference from the wide groups' mean shifts, of −99.0 meV at 0 K, −144.6 meV at 300 K and −214.7 meV at 600 K. The error from the size is the difference between the two supercells' wide groups at 300 K, |−144.6 − (−64.8)| = 79.8 meV, or that difference's standard error of 27.4 meV if it is more. It includes the smaller supercell's sampling noise and its coarser sum over the electrons' wave vectors, and tests no direction in which the two are equally long. At another temperature it is multiplied by the ratio of the wide groups' shifts, capped at 2. The error from the amplitudes is the shift times |1/√r − 1| at 0 K, and times |1/r − 1| above.

| T (K) | Sampling (meV) | Choice of levels (meV) | Supercell's size, by the wider groups (meV) | Amplitudes (meV) | In quadrature (meV) | DFT's restoring work over the harmonic one |
| --- | --- | --- | --- | --- | --- | --- |
| 0 | 13.5 | 40.2 | 54.6 | 10.8 | 70.0 | 1.18 |
| 300 | 22.9 | 60.8 | 79.8 | 34.9 | 108.6 | 1.20 |
| 600 | 45.1 | 86.4 | 118.5 | 55.9 | 163.3 | 1.23 |

The parts add up as follows, and their bars in quadrature.

| T (K) | In the supercell (meV) | By longer polar waves (meV) | By expansion (meV) | In all (meV) | In all, as a share of the gap at rest (%) |
| --- | --- | --- | --- | --- | --- |
| 0 | −139 ± 70 | −160 ± 32 | 0 | −299 ± 77 | −33.7 ± 8.7 |
| 300 | −205 ± 109 | −170 ± 32 | −1 | −376 ± 113 | −42.4 ± 12.7 |
| 600 | −301 ± 163 | −193 ± 29 | −2 | −496 ± 166 | −55.9 ± 18.7 |

Between 300 and 600 K the slope is (−496 − (−376))/300 = −0.400 meV/K. The patterns' own slopes in the supercell are −0.277, −0.217 and −0.465 meV/K, with a standard error of 0.075. The errors from the levels, the size and the amplitudes change between those temperatures by 0.085, 0.129 and 0.070 meV/K, and all four in quadrature give ±0.185 meV/K.

If one phonon of energy E did it all, the supercell's shift would be A coth(E/2kT). A least-squares fit to the three temperatures gives A = −147.1 meV and E = 53.9 meV, and misses by at most 16.4 meV. Fitted one at a time, the patterns give 48.6, 77.5 and 44.3 meV, a standard error of 10.4. Fitted in the same way, the wider groups of levels give 53.5. The supercell's mean phonon has 51.8 meV.

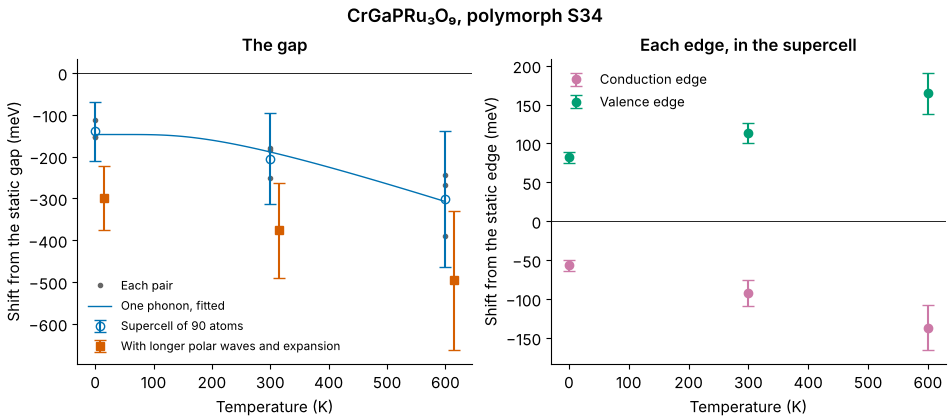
The gap's shift from its value with the atoms at rest, with its error bars (left), and each edge's shift in the main supercell, with its standard error (right). Points of one temperature are set a little apart.

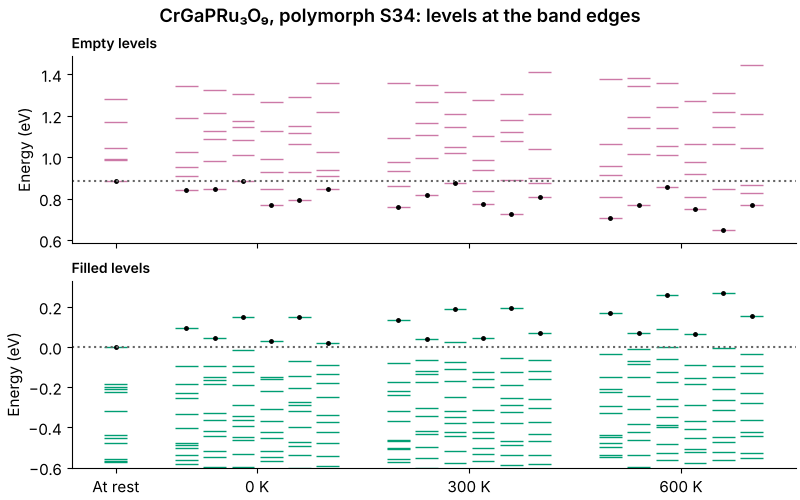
The levels at each band edge's wave vector in the main supercell, at rest and in each displaced arrangement that is used, measured from the highest filled level at rest. Black dots are the means that stand for the edges, and the dotted lines are those at rest.

### Limits

In 5 of the main supercell's 19 runs the energy had converged but the density's residual, rms(c), was still above 0.01, at up to 0.053. Such a run's levels may not have settled, which no bar covers.

No bar covers the functional's error in the coupling, or the error of the expansion's part. Self-trapping, spin disorder and spin–orbit coupling are left out. Each edge is followed at one wave vector and in one spin, and another may pass it.

The phonons are those of the potential's own structure, whose atoms lie up to 0.16 Å from DFT's.

The longer polar waves' part is for a free electron and a free hole, and would be smaller for a bound pair. Its bar is from halving and doubling the masses. They come from a run without a U that started from parallel spins, so this state's own may lie outside that range.

The Born charges, modes and permittivity behind the longer polar waves are of a cell that was relaxed again for the permittivity's calculation, which says that the structure changed. So they need not be of the supercell's structure, which no bar covers.

The expansion by zero-point motion is left out.

### Wall time and hardware

Phonons by finite displacements in PET-MAD, supercells of 90 and 30 atoms: 72 s of wall time on 16 virtual x86-64 CPUs (Intel(R) Xeon(R) Processor @ 2.80GHz), loading included
The supercells ran on VASP 6.6.1, in the patched build r9

## Absorption with the atoms in motion, of CrGaPRu3O9 in polymorph S34

Structure: S34 (P1), 30 atoms
Spins: collinear, with opposed sublattices (Cr↑, Cr↑, Ru↓, Ru↓), held fully ordered at every temperature; U − J: Cr 2.3 eV, Ru 1.2 eV, from the calculation of the Hubbard U in polymorph F2

Displacing a supercell's atoms lets light drive transitions that the static crystal forbids, by momentum or by symmetry, and it shifts and smears the allowed ones. So the independent-particle spectrum of the main supercell of 90 atoms, from the calculation of the gap against temperature, is compared at rest and as displaced for 300 K. Each is VASP's, in r²SCAN+rVV10+U at the held density, on a 3×3×3 mesh of 14 distinct wave vectors, with Gaussians of 0.1 eV. It is used up to 4.84 eV, within which the empty bands cover every transition. The density comes from one wave vector and the mesh need not have the crystal's symmetry, so directions that should be alike can differ a little.

### At rest

The least gap on the mesh is 0.8424 eV. VASP printed these diagonal components:

```
  frequency dependent IMAGINARY DIELECTRIC FUNCTION (independent particle, no local field effects) density-density
     E(ev)      X         Y         Z
    0.000000   -0.000000   -0.000000   -0.000000
    0.100000    0.000000    0.000000    0.000000
    0.200000    0.000000    0.000000    0.000000
    0.300000    0.000000    0.000000    0.000000
    0.400000    0.000000    0.000000    0.000000
    0.500000    0.000000    0.000000    0.000000
    0.600000    0.000000    0.000000    0.000000
    0.700000    0.000006    0.000004    0.000001
    0.800000    0.001100    0.000891    0.000157
    0.900000    0.033907    0.030377    0.008340
    1.000000    0.247375    0.241867    0.122838
    1.100000    0.621309    0.765993    0.668137
    1.200000    0.835919    1.320017    1.779831
    1.300000    1.071288    1.435028    2.476266
    1.400000    1.272511    1.591714    2.590840
    1.500000    1.511618    1.761740    2.289089
    1.600000    1.487185    1.595207    1.604881
    1.700000    1.312215    1.659860    1.648065
    1.800000    1.312069    2.055028    1.558490
    1.900000    1.584371    2.216220    1.457785
    2.000000    1.675582    1.982216    1.625040
    2.100000    1.822271    1.979494    2.120830
    2.200000    2.337945    2.192352    3.060871
    2.300000    3.259171    2.505232    4.121499
    2.400000    3.834495    2.819003    4.267686
    2.500000    4.009648    2.973275    4.199910
    2.600000    4.305206    2.877199    4.057638
    2.700000    6.312778    2.680892    3.701757
    2.800000   12.419765    2.534875    3.019830
    2.900000   18.792936    2.891794    2.343680
    3.000000   21.677384    3.135135    2.188421
    3.100000   16.400367    2.910088    2.396728
    3.200000    9.461851    2.740690    2.786466
    3.300000    6.281508    2.661543    3.327417
    3.400000    4.753957    2.722723    3.427589
    3.500000    3.719714    2.899719    3.323988
    3.600000    3.415401    2.985847    3.353450
    3.700000    3.250834    3.147918    3.298683
    3.800000    3.439407    3.481338    3.498576
    3.900000    3.776017    3.829440    3.810323
    4.000000    3.775334    3.986932    4.006936
    4.100000    3.678168    4.098024    4.148635
    4.200000    3.557970    4.181380    4.317175
    4.300000    3.565363    4.211456    4.419345
    4.400000    3.764127    4.266277    4.398291
    4.500000    4.354139    4.411294    4.492164
    4.600000    4.795901    4.351296    4.808317
    4.700000    5.300942    4.301704    4.773762
    4.800000    5.693275    4.251721    4.318699
```

### At 300 K, pattern 1, forward

The least gap on the mesh is 0.6156 eV. VASP printed these diagonal components:

```
  frequency dependent IMAGINARY DIELECTRIC FUNCTION (independent particle, no local field effects) density-density
     E(ev)      X         Y         Z
    0.000000   -0.000000   -0.000000   -0.000000
    0.100000    0.000049    0.000012    0.000008
    0.200000    0.000031    0.000008    0.000006
    0.300000    0.000011    0.000004    0.000003
    0.400000    0.000060    0.000013    0.000012
    0.500000    0.003907    0.001180    0.000860
    0.600000    0.050913    0.023850    0.015689
    0.700000    0.257593    0.146684    0.086491
    0.800000    1.013233    0.474243    0.275900
    0.900000    1.672094    0.917628    0.557298
    1.000000    1.525912    1.403540    1.167064
    1.100000    1.817010    1.819545    2.169400
    1.200000    2.547924    1.849209    2.553087
    1.300000    2.725102    1.709494    2.357227
    1.400000    2.565316    1.756308    2.155432
    1.500000    2.378352    1.913374    1.839902
    1.600000    2.241777    1.912247    1.758609
    1.700000    2.491706    1.767686    1.715253
    1.800000    2.919018    1.918454    1.601376
    1.900000    3.118777    2.181197    1.744090
    2.000000    3.485360    2.185364    2.257481
    2.100000    4.683191    2.227165    2.740421
    2.200000    6.608191    2.347179    3.266209
    2.300000    8.407619    2.577454    3.566059
    2.400000    8.668062    2.882093    3.750962
    2.500000    7.683658    3.152062    3.809225
    2.600000    7.424814    3.247335    3.851003
    2.700000    9.299894    3.114831    3.731536
    2.800000    9.947885    2.974320    3.410064
    2.900000    9.651502    2.994613    3.181839
    3.000000    9.662640    2.961042    2.931587
    3.100000    9.121207    2.837087    2.775796
    3.200000    6.935697    2.729250    2.852461
    3.300000    6.142348    2.783607    3.050921
    3.400000    5.285700    2.913464    3.334967
    3.500000    4.511459    3.138150    3.578538
    3.600000    3.888160    3.349533    3.690354
    3.700000    3.580550    3.590361    3.794076
    3.800000    3.534182    3.776874    3.841875
    3.900000    3.585088    3.967509    3.892867
    4.000000    3.630803    4.159548    3.970898
    4.100000    3.784368    4.236718    4.053857
    4.200000    3.957518    4.206956    4.094340
    4.300000    4.219228    4.215144    4.168233
    4.400000    4.480019    4.200740    4.263885
    4.500000    4.689090    4.182558    4.320855
    4.600000    5.209570    4.153229    4.205024
    4.700000    5.469898    4.205534    3.979644
    4.800000    5.653792    4.230212    3.805227
```

### At 300 K, pattern 1, reversed

The least gap on the mesh is 0.7326 eV. VASP printed these diagonal components:

```
  frequency dependent IMAGINARY DIELECTRIC FUNCTION (independent particle, no local field effects) density-density
     E(ev)      X         Y         Z
    0.000000    0.000000    0.000000   -0.000000
    0.100000    0.000000    0.000000    0.000000
    0.200000    0.000000    0.000000    0.000000
    0.300000    0.000000    0.000000    0.000000
    0.400000    0.000000    0.000000    0.000000
    0.500000    0.000002    0.000009    0.000002
    0.600000    0.000372    0.001508    0.000396
    0.700000    0.013089    0.043510    0.014522
    0.800000    0.105950    0.262634    0.114845
    0.900000    0.298345    0.630598    0.319230
    1.000000    0.431098    0.870295    0.582232
    1.100000    0.546283    0.892218    1.051278
    1.200000    0.740590    1.221903    1.742424
    1.300000    1.088208    1.522373    2.256302
    1.400000    1.363992    1.780938    2.527496
    1.500000    1.340442    1.958148    2.501318
    1.600000    1.268736    1.937220    2.310268
    1.700000    1.514147    1.990686    2.131952
    1.800000    1.826129    2.070587    2.379955
    1.900000    2.151079    2.273509    2.999137
    2.000000    2.301295    2.507913    3.707115
    2.100000    2.516310    2.704763    3.879985
    2.200000    2.836014    2.834881    3.244824
    2.300000    3.208324    2.883913    2.931573
    2.400000    3.985019    3.016092    3.355785
    2.500000    5.105960    3.269169    3.637997
    2.600000    6.543118    3.494027    3.660566
    2.700000    7.806699    3.506619    3.734630
    2.800000    9.021348    3.539302    3.640117
    2.900000   10.708456    3.500863    3.278624
    3.000000   11.886705    3.377716    3.107776
    3.100000   11.528807    3.209668    3.005741
    3.200000    9.263356    3.061325    2.987049
    3.300000    7.505094    3.036728    3.006008
    3.400000    8.178905    3.028067    3.191278
    3.500000    9.546684    3.136438    3.504724
    3.600000    9.116845    3.272091    3.765612
    3.700000    7.503728    3.319710    3.838515
    3.800000    5.414592    3.511961    3.962887
    3.900000    4.307830    3.680836    4.123868
    4.000000    4.015783    3.806111    4.232817
    4.100000    3.902737    3.923741    4.379655
    4.200000    3.863977    4.062247    4.396775
    4.300000    3.920965    4.134708    4.354218
    4.400000    4.047659    4.145378    4.287544
    4.500000    4.525686    4.192374    4.301870
    4.600000    5.109332    4.213049    4.341022
    4.700000    5.246486    4.213940    4.369393
    4.800000    5.235499    4.400108    4.293420
```

### At 300 K, pattern 2, forward

The least gap on the mesh is 0.6440 eV. VASP printed these diagonal components:

```
  frequency dependent IMAGINARY DIELECTRIC FUNCTION (independent particle, no local field effects) density-density
     E(ev)      X         Y         Z
    0.000000    0.000000    0.000000    0.000000
    0.100000    0.000001    0.000001    0.000001
    0.200000    0.000002    0.000002    0.000001
    0.300000    0.000003    0.000002    0.000001
    0.400000    0.000003    0.000002    0.000001
    0.500000    0.000209    0.000323    0.000072
    0.600000    0.007385    0.015266    0.003580
    0.700000    0.077012    0.186422    0.049206
    0.800000    0.356836    0.780676    0.242504
    0.900000    0.745568    1.399291    0.539790
    1.000000    0.975381    1.421042    1.097515
    1.100000    1.348045    1.528028    2.331915
    1.200000    1.853216    1.586780    2.972899
    1.300000    2.171555    1.591327    2.857052
    1.400000    2.209834    1.814366    2.713029
    1.500000    2.011607    1.835808    2.533120
    1.600000    2.024031    1.975552    2.153010
    1.700000    2.108913    2.215690    1.980846
    1.800000    2.157488    2.210876    2.212948
    1.900000    2.357484    2.206290    2.806122
    2.000000    2.859975    2.372553    3.319846
    2.100000    3.248829    2.798606    3.299488
    2.200000    3.990461    3.012929    3.447489
    2.300000    5.388760    3.172409    3.834721
    2.400000    7.254425    3.264351    3.830549
    2.500000    8.435556    3.057495    3.632070
    2.600000    7.907830    3.024007    3.593687
    2.700000    7.398132    3.074121    3.484105
    2.800000    7.961146    3.048850    3.076526
    2.900000    8.753849    3.096072    2.988651
    3.000000   10.408302    3.185884    2.986711
    3.100000   13.362457    3.122406    2.992672
    3.200000   13.062998    3.067273    3.152372
    3.300000    9.236116    3.039936    3.454956
    3.400000    6.233121    3.203703    3.621098
    3.500000    4.567429    3.285381    3.599451
    3.600000    3.812725    3.235625    3.587896
    3.700000    3.788567    3.299610    3.558858
    3.800000    3.892039    3.475851    3.593579
    3.900000    3.949389    3.666712    3.716374
    4.000000    4.034869    3.816939    3.882438
    4.100000    4.030410    3.989741    4.195227
    4.200000    4.091413    4.062877    4.375948
    4.300000    4.361625    4.137417    4.360506
    4.400000    4.945230    4.229386    4.321864
    4.500000    5.085247    4.268667    4.209163
    4.600000    4.986113    4.217092    4.143867
    4.700000    5.218541    4.206568    4.195861
    4.800000    5.603903    4.252027    4.263993
```

### At 300 K, pattern 2, reversed

The least gap on the mesh is 0.6092 eV. VASP printed these diagonal components:

```
  frequency dependent IMAGINARY DIELECTRIC FUNCTION (independent particle, no local field effects) density-density
     E(ev)      X         Y         Z
    0.000000   -0.000000   -0.000000   -0.000000
    0.100000    0.000010    0.000008    0.000005
    0.200000    0.000009    0.000006    0.000004
    0.300000    0.000004    0.000003    0.000003
    0.400000    0.000013    0.000121    0.000127
    0.500000    0.001290    0.012519    0.015656
    0.600000    0.026990    0.216722    0.338200
    0.700000    0.156594    0.790770    1.489421
    0.800000    0.408240    1.044349    1.823426
    0.900000    0.763392    1.116704    1.203004
    1.000000    1.241634    1.303512    1.009444
    1.100000    1.242554    1.199644    1.370182
    1.200000    1.110454    1.125363    1.613243
    1.300000    1.393296    1.371439    1.706980
    1.400000    1.657313    1.666989    1.912241
    1.500000    1.704802    1.652217    1.811524
    1.600000    1.630930    1.748876    1.930336
    1.700000    1.715786    1.970929    2.380231
    1.800000    2.102259    2.101314    2.491045
    1.900000    2.449140    2.375055    2.269540
    2.000000    2.726430    2.620998    2.388021
    2.100000    3.111340    2.616397    2.724222
    2.200000    3.925614    2.626908    3.232020
    2.300000    5.077905    2.682134    3.605613
    2.400000    6.482293    2.773273    3.758302
    2.500000    8.267321    2.790910    3.572714
    2.600000   10.106828    2.855658    3.346540
    2.700000   11.577817    2.982636    3.438993
    2.800000   10.837149    2.933694    3.508798
    2.900000    8.469496    2.910030    3.583806
    3.000000    7.184300    3.070461    3.372301
    3.100000    7.513439    3.258301    3.248634
    3.200000    9.966279    3.182193    3.273718
    3.300000   11.289197    2.984333    3.266472
    3.400000    8.108088    2.885203    3.278227
    3.500000    5.399067    2.926034    3.356800
    3.600000    4.453773    3.082900    3.535974
    3.700000    4.028138    3.257004    3.718249
    3.800000    3.838485    3.610707    4.024158
    3.900000    3.755362    4.007777    4.335337
    4.000000    3.764078    4.222708    4.447113
    4.100000    3.916429    4.204885    4.276160
    4.200000    3.965778    4.247034    4.198106
    4.300000    3.982814    4.365103    4.284845
    4.400000    4.194566    4.380746    4.373397
    4.500000    4.553482    4.348173    4.401999
    4.600000    5.041997    4.328107    4.381580
    4.700000    5.463992    4.448103    4.323950
    4.800000    5.541398    4.564337    4.209223
```

### The onset and the weight

VASP's data file has the same curves more finely. Averaged over the three directions, over steps of 0.02 eV, and over each pair of arrangements, they are:

```
E (eV), at rest, pattern 1, pattern 2
0.42 0.0000 0.0000 0.0001
0.44 0.0000 0.0001 0.0004
0.46 0.0000 0.0002 0.0010
0.48 0.0000 0.0005 0.0023
0.50 0.0000 0.0010 0.0052
0.52 0.0000 0.0020 0.0108
0.54 0.0000 0.0036 0.0208
0.56 0.0000 0.0062 0.0377
0.58 0.0000 0.0100 0.0641
0.60 0.0000 0.0156 0.1022
0.62 0.0000 0.0233 0.1535
0.64 0.0000 0.0338 0.2177
0.66 0.0000 0.0481 0.2926
0.68 0.0000 0.0676 0.3744
0.70 0.0000 0.0942 0.4580
0.72 0.0000 0.1298 0.5384
0.74 0.0000 0.1760 0.6117
0.76 0.0001 0.2332 0.6756
0.78 0.0003 0.3003 0.7297
0.80 0.0008 0.3747 0.7756
0.82 0.0017 0.4525 0.8156
0.84 0.0037 0.5297 0.8524
0.86 0.0073 0.6031 0.8881
0.88 0.0138 0.6707 0.9243
0.90 0.0246 0.7322 0.9614
0.92 0.0413 0.7883 0.9995
0.94 0.0659 0.8406 1.0390
0.96 0.1003 0.8911 1.0805
0.98 0.1462 0.9424 1.1253
1.00 0.2049 0.9971 1.1751
1.02 0.2769 1.0578 1.2313
1.04 0.3622 1.1267 1.2942
1.06 0.4598 1.2047 1.3627
1.08 0.5682 1.2910 1.4337
1.10 0.6856 1.3827 1.5030
1.12 0.8096 1.4756 1.5657
1.14 0.9378 1.5649 1.6179
1.16 1.0670 1.6463 1.6581
1.18 1.1930 1.7167 1.6875
1.20 1.3111 1.7751 1.7102
1.22 1.4161 1.8224 1.7309
1.24 1.5038 1.8604 1.7538
1.26 1.5726 1.8917 1.7812
1.28 1.6234 1.9186 1.8133
1.30 1.6604 1.9430 1.8487
1.32 1.6892 1.9656 1.8853
1.34 1.7160 1.9862 1.9208
1.36 1.7457 2.0038 1.9527
1.38 1.7802 2.0169 1.9784
1.40 1.8183 2.0245 1.9949
1.42 1.8551 2.0262 2.0002
1.44 1.8833 2.0225 1.9935
1.46 1.8954 2.0143 1.9761
1.48 1.8856 2.0027 1.9515
1.50 1.8529 1.9885 1.9251
1.52 1.8006 1.9722 1.9022
1.54 1.7364 1.9545 1.8877
1.56 1.6698 1.9362 1.8843
1.58 1.6100 1.9191 1.8925
1.60 1.5635 1.9051 1.9109
1.62 1.5335 1.8965 1.9368
1.64 1.5198 1.8949 1.9670
1.66 1.5191 1.9010 1.9989
1.68 1.5272 1.9148 2.0308
1.70 1.5402 1.9356 2.0620
1.72 1.5555 1.9624 2.0926
1.74 1.5727 1.9945 2.1227
1.76 1.5923 2.0314 2.1526
1.78 1.6153 2.0731 2.1825
1.80 1.6420 2.1196 2.2127
1.82 1.6710 2.1706 2.2442
1.84 1.6995 2.2261 2.2784
1.86 1.7241 2.2853 2.3168
1.88 1.7422 2.3474 2.3608
1.90 1.7523 2.4114 2.4110
1.92 1.7552 2.4761 2.4672
1.94 1.7534 2.5410 2.5282
1.96 1.7512 2.6063 2.5915
1.98 1.7526 2.6725 2.6544
2.00 1.7616 2.7410 2.7143
2.02 1.7806 2.8124 2.7695
2.04 1.8111 2.8873 2.8200
2.06 1.8534 2.9651 2.8675
2.08 1.9079 3.0449 2.9152
2.10 1.9751 3.1253 2.9670
2.12 2.0559 3.2055 3.0264
2.14 2.1517 3.2850 3.0962
2.16 2.2631 3.3641 3.1775
2.18 2.3901 3.4433 3.2703
2.20 2.5311 3.5229 3.3731
2.22 2.6830 3.6035 3.4838
2.24 2.8413 3.6849 3.5998
2.26 3.0006 3.7668 3.7189
2.28 3.1540 3.8484 3.8393
2.30 3.2940 3.9290 3.9603
2.32 3.4135 4.0073 4.0817
2.34 3.5072 4.0824 4.2034
2.36 3.5736 4.1530 4.3251
2.38 3.6156 4.2179 4.4449
2.40 3.6398 4.2758 4.5600
2.42 3.6552 4.3252 4.6668
2.44 3.6694 4.3653 4.7616
2.46 3.6868 4.3964 4.8421
2.48 3.7073 4.4209 4.9073
2.50 3.7273 4.4433 4.9587
2.52 3.7422 4.4693 4.9992
2.54 3.7490 4.5049 5.0334
2.56 3.7482 4.5548 5.0658
2.58 3.7450 4.6214 5.1004
2.60 3.7477 4.7043 5.1394
2.62 3.7673 4.8006 5.1824
2.64 3.8155 4.9050 5.2268
2.66 3.9035 5.0106 5.2684
2.68 4.0410 5.1104 5.3025
2.70 4.2356 5.1980 5.3251
2.72 4.4909 5.2696 5.3335
2.74 4.8051 5.3245 5.3270
2.76 5.1700 5.3651 5.3060
2.78 5.5713 5.3960 5.2719
2.80 5.9916 5.4221 5.2272
2.82 6.4148 5.4471 5.1748
2.84 6.8303 5.4729 5.1184
2.86 7.2347 5.4997 5.0621
2.88 7.6281 5.5265 5.0104
2.90 8.0080 5.5526 4.9679
2.92 8.3626 5.5772 4.9392
2.94 8.6684 5.6002 4.9288
2.96 8.8943 5.6217 4.9404
2.98 9.0090 5.6405 4.9760
3.00 8.9916 5.6539 5.0361
3.02 8.8368 5.6564 5.1188
3.04 8.5565 5.6402 5.2205
3.06 8.1756 5.5972 5.3360
3.08 7.7249 5.5213 5.4590
3.10 7.2350 5.4112 5.5825
3.12 6.7329 5.2713 5.6990
3.14 6.2410 5.1117 5.8007
3.16 5.7781 4.9451 5.8799
3.18 5.3603 4.7844 5.9305
3.20 5.0005 4.6396 5.9487
3.22 4.7062 4.5170 5.9328
3.24 4.4780 4.4188 5.8832
3.26 4.3090 4.3440 5.8010
3.28 4.1856 4.2903 5.6873
3.30 4.0909 4.2552 5.5434
3.32 4.0081 4.2369 5.3720
3.34 3.9245 4.2349 5.1783
3.36 3.8335 4.2491 4.9706
3.38 3.7353 4.2790 4.7594
3.40 3.6351 4.3227 4.5560
3.42 3.5405 4.3763 4.3693
3.44 3.4586 4.4341 4.2053
3.46 3.3937 4.4893 4.0660
3.48 3.3467 4.5357 3.9507
3.50 3.3152 4.5683 3.8569
3.52 3.2952 4.5849 3.7815
3.54 3.2821 4.5854 3.7220
3.56 3.2719 4.5717 3.6762
3.58 3.2621 4.5467 3.6423
3.60 3.2515 4.5134 3.6187
3.62 3.2405 4.4741 3.6037
3.64 3.2306 4.4301 3.5960
3.66 3.2242 4.3816 3.5945
3.68 3.2241 4.3284 3.5988
3.70 3.2332 4.2710 3.6088
3.72 3.2542 4.2111 3.6245
3.74 3.2889 4.1516 3.6461
3.76 3.3381 4.0961 3.6731
3.78 3.4006 4.0475 3.7046
3.80 3.4734 4.0077 3.7392
3.82 3.5515 3.9770 3.7753
3.84 3.6288 3.9548 3.8109
3.86 3.6993 3.9397 3.8449
3.88 3.7585 3.9306 3.8762
3.90 3.8045 3.9266 3.9050
3.92 3.8385 3.9272 3.9317
3.94 3.8638 3.9322 3.9571
3.96 3.8845 3.9413 3.9816
3.98 3.9038 3.9540 4.0053
4.00 3.9230 3.9694 4.0279
4.02 3.9413 3.9864 4.0485
4.04 3.9566 4.0036 4.0662
4.06 3.9671 4.0198 4.0808
4.08 3.9727 4.0343 4.0924
4.10 3.9749 4.0467 4.1021
4.12 3.9767 4.0574 4.1111
4.14 3.9812 4.0669 4.1207
4.16 3.9901 4.0761 4.1315
4.18 4.0033 4.0859 4.1436
4.20 4.0188 4.0971 4.1569
4.22 4.0339 4.1099 4.1711
4.24 4.0464 4.1242 4.1864
4.26 4.0553 4.1394 4.2037
4.28 4.0611 4.1545 4.2243
4.30 4.0654 4.1687 4.2490
4.32 4.0705 4.1817 4.2781
4.34 4.0786 4.1939 4.3107
4.36 4.0921 4.2065 4.3448
4.38 4.1131 4.2207 4.3778
4.40 4.1436 4.2378 4.4072
4.42 4.1844 4.2582 4.4314
4.44 4.2353 4.2818 4.4498
4.46 4.2940 4.3084 4.4629
4.48 4.3566 4.3374 4.4718
4.50 4.4189 4.3689 4.4777
4.52 4.4770 4.4027 4.4822
4.54 4.5286 4.4383 4.4868
4.56 4.5737 4.4744 4.4931
4.58 4.6140 4.5087 4.5027
4.60 4.6518 4.5381 4.5168
4.62 4.6887 4.5602 4.5358
4.64 4.7242 4.5741 4.5593
4.66 4.7556 4.5805 4.5861
4.68 4.7791 4.5817 4.6144
4.70 4.7914 4.5809 4.6427
4.72 4.7918 4.5807 4.6695
4.74 4.7829 4.5829 4.6935
4.76 4.7698 4.5879 4.7136
4.78 4.7590 4.5950 4.7288
4.80 4.7551 4.6030 4.7388
4.82 4.7595 4.6111 4.7437
```

Each is summed from zero, a row standing for 0.01 eV on either side, and the table gives the photon energy by which the area reaches each value. Areas are used since the mesh leaves spikes in the curve itself.

| Area under ε₂ from zero (eV) | Reached at rest by (eV) | At 300 K, pattern 1 (eV) | At 300 K, pattern 2 (eV) | Shift (meV) |
| --- | --- | --- | --- | --- |
| 0.01 | 0.999 | 0.737 | 0.639 | −311 ± 49 |
| 0.03 | 1.061 | 0.809 | 0.699 | −307 ± 55 |
| 0.1 | 1.155 | 0.922 | 0.808 | −290 ± 57 |
| 0.3 | 1.297 | 1.110 | 1.011 | −236 ± 50 |
| 1 | 1.707 | 1.483 | 1.423 | −254 ± 30 |
| 3 | 2.524 | 2.274 | 2.246 | −264 ± 14 |

The area in each window, in eV, shows how the motion changes the absorption there.

| Window (eV) | At rest | At 300 K |
| --- | --- | --- |
| 0.0 to 0.5 | 0.0000 | 0.0001 ± 0.0001 |
| 0.5 to 1.0 | 0.0102 | 0.2281 ± 0.0587 |
| 1.0 to 1.5 | 0.6549 | 0.8643 ± 0.0004 |
| 1.5 to 2.0 | 0.8281 | 1.0792 ± 0.0090 |
| 2.0 to 2.5 | 1.4181 | 1.8584 ± 0.0119 |
| 2.5 to 3.0 | 2.8387 | 2.5787 ± 0.0142 |
| 3.0 to 3.5 | 2.6088 | 2.4937 ± 0.1202 |
| 3.5 to 4.0 | 1.7365 | 1.9881 ± 0.1109 |
| 4.0 to 4.5 | 2.0357 | 2.0944 ± 0.0231 |

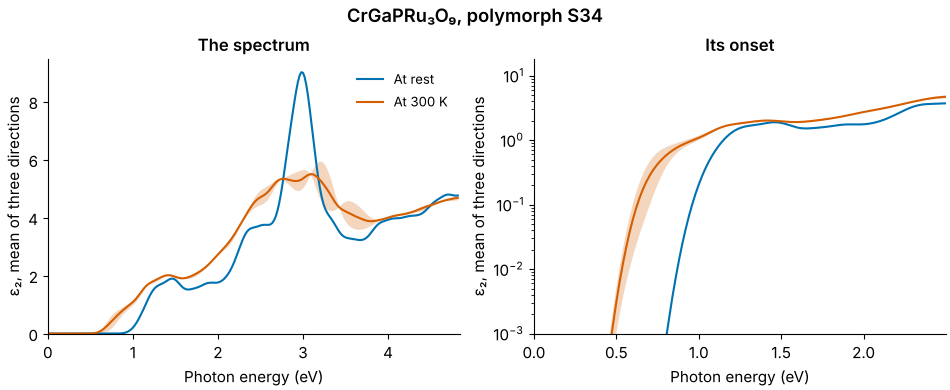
The imaginary part of the permittivity in a supercell of 90 atoms, at rest and displaced as at 300 K, on a linear and a logarithmic scale. The shading spans the two pairs of arrangements. Both curves have the same Gaussian smearing of 0.1 eV.

### Limits

The mesh's least gap at rest is 0.84 eV, against 0.89 eV at the wave vectors where the gap's shift is followed. A mesh this coarse can leave false peaks in either curve, and no finer one was tried.

The smallest areas can follow the smearing's tail and each arrangement's outermost levels, whose least gaps on the mesh are 0.62, 0.73, 0.64 and 0.61 eV. Those depend on the supercell's size, so these shifts aren't the gap's.

Electrons and holes don't interact, the gap is that of r²SCAN+rVV10+U, and spin–orbit coupling, thermal expansion and polar waves longer than the supercell are left out.

The bars are half the difference between two pairs of arrangements, and at least one in the last digit. They cover sampling alone, and two pairs can agree by chance.

The displacements are those of PET-MAD's harmonic phonons, and DFT's restoring work on them is 1.20 times the harmonic one.

### Wall time and hardware

The supercells ran on VASP 6.6.1, in the patched builds r9 and r10
